# Simulated properties of TbPrHf2F14, polymorph F1 (part 1 of 3)

The nominal charges in TbPrHf2F14 are Tb +3, Pr +3, Hf +4 and F -1. A structure search gave the polymorphs and their orderings their names. “The learned potential” is the interatomic potential of that search. PET-MAD and PET-OMat are open learned potentials, and are named wherever they're used. Our DFT code, like VASP, is a plane-wave DFT code. These logs supplement a report on the compound, whose other calculations supply the inputs that aren't derived here.

F1-2, one ordering of polymorph F1, as relaxed in r²SCAN+rVV10 with no U, in fractional coordinates:
P-1; a 5.627, b 9.097, c 11.330, α 73.0, β 89.9, γ 89.9
Tb 2i 0.260 0.079 0.234
Pr 2i 0.242 0.580 0.735
Hf 2i 0.254 0.736 0.041
Hf 2i 0.243 0.221 0.546
F 2i 0.955 0.128 0.087
F 2i 0.593 0.187 0.268
F 2i 0.736 0.418 0.053
F 2i 0.942 0.311 0.461
F 2i 0.892 0.699 0.770
F 2i 0.445 0.366 0.420
F 2i 0.446 0.174 0.047
F 2i 0.219 0.379 0.636
F 2i 0.031 0.362 0.864
F 2i 0.554 0.409 0.826
F 2i 0.729 0.111 0.864
F 2i 0.758 0.922 0.558
F 2i 0.956 0.925 0.324
F 2i 0.473 0.873 0.354
Tb has 8 F at 2.19–2.36 Å; Pr has 8 F at 2.31–2.43 Å; Hf has 6 F at 1.99–2.01 Å.
By those neighbours, no two Tb share an anion; no two Pr share an anion; no two Hf share an anion. All the bonds between cations and anions together form a three-dimensional network.

F1-1, one ordering of polymorph F1, as relaxed in r²SCAN+rVV10 with no U, in fractional coordinates:
P21; a 9.096, b 5.617, c 11.347, α 90.0, β 107.0, γ 90.0
Tb 2a 0.331 0.036 0.516
Pr 2a 0.173 0.518 0.985
Hf 2a 0.023 0.535 0.300
Hf 2a 0.482 0.024 0.214
F 2a 0.624 0.230 0.339
F 2a 0.549 0.864 0.517
F 2a 0.330 0.018 0.310
F 2a 0.428 0.220 0.700
F 2a 0.066 0.161 0.021
F 2a 0.365 0.498 0.881
F 2a 0.170 0.538 0.199
F 2a 0.392 0.312 0.117
F 2a 0.128 0.256 0.399
F 2a 0.338 0.833 0.080
F 2a 0.169 0.738 0.427
F 2a 0.066 0.333 0.788
F 2a 0.884 0.329 0.172
F 2a 0.865 0.550 0.390
Tb has 8 F at 2.20–2.33 Å; Pr has 8 F at 2.30–2.44 Å; Hf has 6 F at 1.99–2.01 Å.
By those neighbours, the Tb polyhedra share corners with one another and form chains; the Pr polyhedra share corners with one another and form chains; no two Hf share an anion. All the bonds between cations and anions together form a three-dimensional network.

S4, one ordering of polymorph F1, as relaxed in r²SCAN+rVV10 with no U, in fractional coordinates:
Pc; a 9.082, b 5.616, c 12.280, α 90.0, β 118.0, γ 90.0
Tb 2a 0.809 0.490 0.484
Pr 2a 0.182 0.009 0.015
Hf 2a 0.727 0.993 0.706
Hf 2a 0.273 0.504 0.793
F 2a 0.291 0.308 0.665
F 2a 0.029 0.641 0.480
F 2a 0.024 0.508 0.691
F 2a 0.726 0.303 0.298
F 2a 0.717 0.794 0.333
F 2a 0.276 0.812 0.712
F 2a 0.481 0.033 0.114
F 2a 0.975 0.986 0.801
F 2a 0.272 0.213 0.886
F 2a 0.726 0.274 0.605
F 2a 0.260 0.689 0.927
F 2a 0.743 0.789 0.577
F 2a 0.522 0.522 0.886
F 2a 0.953 0.844 0.019
Tb has 8 F at 2.19–2.37 Å; Pr has 8 F at 2.30–2.41 Å; Hf has 6 F at 1.99–2.01 Å.
By those neighbours, no two Tb share an anion; no two Pr share an anion; no two Hf share an anion. All the bonds between cations and anions together form a three-dimensional network.

A calculation below may use another cell or other axes, or relax the structure again.

## Magnetism of TbPrHf2F14, polymorph F1

These runs look for the magnetic ground state. They fix a Hubbard U, try several fillings of the open shells, and go on to compare spin orders where there are any to compare.

Starting structure, polymorph F1 (state F1-SQS), from a relaxation in r²SCAN+rVV10 that was later run again
atoms  volume (Å³ an atom)
36     15.385

Our DFT code, linear response in r²SCAN+U, polymorph F1, in a first state, with U in = Pr 4.0 eV, Tb 4.0 eV, cell repeated 2×1×1
Crystal: 72 atoms, lattice volume = 1107.713 Å³
Pr (atom 28 and its equivalents): n₀ = 2.1436, χ₀ = -0.0355 eV⁻¹, χ = -0.0338 eV⁻¹, U = 1.425 eV
Pr (atom 29 and its equivalents): n₀ = 2.1436, χ₀ = -0.0355 eV⁻¹, χ = -0.0338 eV⁻¹, U = 1.425 eV
Tb (atom 30 and its equivalents): n₀ = 8.0100, χ₀ = -0.0137 eV⁻¹, χ = -0.0135 eV⁻¹, U = 1.136 eV
Tb (atom 31 and its equivalents): n₀ = 8.0100, χ₀ = -0.0137 eV⁻¹, χ = -0.0135 eV⁻¹, U = 1.136 eV

Mean energy of the shell's filled levels (eV), polymorph F1, and the U at which r²SCAN+U meets HSE06: U in + (HSE06 − at U in) / (at U in + 1 − at U in)
element  measured from                      HSE06  at U in  at U in + 1  U (eV)
Pr       the mean of the filled F p levels  3.904  2.559    2.045        1.39
Tb       the mean of the filled F p levels  0.243  -0.482   -1.029       2.67

Our DFT code, linear response in r²SCAN+U, polymorph F1, in the lowest state of the search below, with U in = Pr 1.39 eV, Tb 2.67 eV, cell repeated 2×1×1
Crystal: 72 atoms, lattice volume = 1107.713 Å³
The response gave no U.

Mean energy of the shell's filled levels (eV), polymorph F1, and the U at which r²SCAN+U meets HSE06: U in + (HSE06 − at U in) / (at U in + 1 − at U in)
element  measured from                      HSE06  at U in  at U in + 1  U (eV)
Pr       the mean of the filled F p levels  3.904  3.901    3.387        1.38
Tb       the mean of the filled F p levels  0.243  0.248    -0.303       2.68

U by element, polymorph F1. The U used comes from the state before the last search, as the mean over that element's sites, and the last column is how far it moves when recalculated in that search's lowest state
element  U used (eV)  from              change (eV)
Pr       1.39         matched to HSE06  -0.01
Tb       2.67         matched to HSE06  0.01

Occupation-matrix control in r²SCAN+U, polymorph F1, Pr with 2 electrons: 37 of 37 starts converged (its two orbital bases give 37 distinct high-spin fillings), and the lowest 10 are listed.

start                          above lowest (eV an ion)  gap (eV)  moments (μB)
↑ x3 y(z2-x2), ↓ none          0.0000                    2.54      Pr +1.90,+1.90 Tb +5.89,+5.89
↑ yz2 x(x2-3y2), ↓ none        0.0000                    2.54      Pr +1.90,+1.90 Tb +5.89,+5.89
↑ y3 z3, ↓ none                0.0000                    2.54      Pr +1.90,+1.90 Tb +5.89,+5.89
↑ x3 z3, ↓ none                0.0000                    2.54      Pr +1.90,+1.90 Tb +5.89,+5.89
↑ y(z2-x2) xyz, ↓ none         0.0000                    2.54      Pr +1.90,+1.90 Tb +5.89,+5.89
↑ x3 z(x2-y2), ↓ none          0.0000                    2.54      Pr +1.90,+1.90 Tb +5.89,+5.89
↑ z(x2-y2) xyz, ↓ none         0.0000                    2.54      Pr +1.90,+1.90 Tb +5.89,+5.89
↑ x(x2-3y2) y(3x2-y2), ↓ none  0.0118                    2.51      Pr +1.90,+1.90 Tb +5.89,+5.89
↑ x(y2-z2) xyz, ↓ none         0.0217                    2.52      Pr +1.90,+1.90 Tb +5.89,+5.89
↑ y3 x(y2-z2), ↓ none          0.0252                    2.53      Pr +1.90,+1.90 Tb +5.89,+5.89

Occupation-matrix control in r²SCAN+U, polymorph F1, Tb with 8 electrons: 11 of 11 starts converged (its two orbital bases give 11 distinct high-spin fillings), and the lowest 10 are listed. Heights are counted from the state that the search began with, which lies below them all.

start                                                       above lowest (eV an ion)  gap (eV)  moments (μB)
↑ z3 xz2 yz2 z(x2-y2) xyz x(x2-3y2) y(3x2-y2), ↓ yz2        0.0019                    2.54      Pr +1.90,+1.90 Tb +5.89,+5.89
↑ x3 y3 z3 x(y2-z2) y(z2-x2) z(x2-y2) xyz, ↓ y(z2-x2)       0.0021                    2.54      Pr +1.90,+1.90 Tb +5.89,+5.89
↑ z3 xz2 yz2 z(x2-y2) xyz x(x2-3y2) y(3x2-y2), ↓ xz2        0.0495                    2.49      Pr +1.90,+1.90 Tb +5.89,+5.89
↑ x3 y3 z3 x(y2-z2) y(z2-x2) z(x2-y2) xyz, ↓ x(y2-z2)       0.0501                    2.49      Pr +1.90,+1.90 Tb +5.89,+5.89
↑ x3 y3 z3 x(y2-z2) y(z2-x2) z(x2-y2) xyz, ↓ z(x2-y2)       0.0883                    2.44      Pr +1.90,+1.90 Tb +5.89,+5.89
↑ x3 y3 z3 x(y2-z2) y(z2-x2) z(x2-y2) xyz, ↓ xyz            0.1102                    2.40      Pr +1.90,+1.90 Tb +5.89,+5.89
↑ x3 y3 z3 x(y2-z2) y(z2-x2) z(x2-y2) xyz, ↓ z3             0.2036                    2.12      Pr +1.90,+1.90 Tb +5.89,+5.89
↑ x3 y3 z3 x(y2-z2) y(z2-x2) z(x2-y2) xyz, ↓ x3             0.2150                    2.11      Pr +1.90,+1.90 Tb +5.89,+5.89
↑ x3 y3 z3 x(y2-z2) y(z2-x2) z(x2-y2) xyz, ↓ y3             0.2267                    2.09      Pr +1.90,+1.90 Tb +5.89,+5.89
↑ z3 xz2 yz2 z(x2-y2) xyz x(x2-3y2) y(3x2-y2), ↓ y(3x2-y2)  0.2527                    2.07      Pr +1.90,+1.90 Tb +5.89,+5.89

U-ramping in r²SCAN+U, polymorph F1
share of U  E (eV)         gap (eV)
0           -119486.82231  0.618
0.1         -119486.88327  0.777
0.2         -119486.81369  0.973
0.4         -119486.67795  1.367
0.6         -119486.5463   1.761
0.8         -119486.41856  2.154
1           -119486.29445  2.535

The routes to the ground state at that U, polymorph F1. Each is named for its start, which the run is free to leave. The fillings tried have the nominal charge's count of electrons, or one within an electron of it. Where none of them beat the state that the search began with, an element's lowest filling is that state's
route                          E (eV)         gap (eV)  moments (μB)
lowest of all                  -119486.2953   2.52      Pr -1.90,-1.90 Tb +5.89,+5.89
each element's lowest filling  -119486.29505  2.537     Pr +1.90,+1.90 Tb +5.89,+5.89
Our code's search              -119486.2953   2.52      Pr -1.90,-1.90 Tb +5.89,+5.89
U-ramping                      -119486.29445  2.535     Pr +1.90,+1.90 Tb +5.89,+5.89

Unlike fillings after relaxation of the cell and atoms in r²SCAN+U+D4, polymorph F1. The spin orders are calculated on filling 1
state      atoms  volume (Å³ an atom)  space group  E (eV)         gap (eV)  moments (μB)
filling 1  36     15.685               P-1          -119487.79844  2.531     Pr +1.90,+1.90 Tb +5.90,+5.90
filling 2  36     15.694               P1           -119487.77534  2.516     Pr +1.90,+1.90 Tb +5.90,+5.89
filling 3  36     15.688               P1           -119487.77538  2.517     Pr +1.90,+1.90 Tb +5.90,+5.89

The same in HSE06+D4, polymorph F1
state      E (eV)         gap (eV)  moments (μB)
filling 1  -119350.96951  5.216     Pr +1.90,-1.90 Tb +5.89,+5.89
filling 3  -119350.94675  5.189     Pr +1.90,-1.90 Tb +5.89,+5.89

The primitive cell to which the supercells and wavevectors below refer, and its spins, polymorph F1
a =   5.6855   0.0002  -0.0000  (Å; length 5.685)
b =   0.0131   9.1336   0.0043  (Å; length 9.134)
c =   0.0138   3.3457  10.8753  (Å; length 11.378)
element  fractional position   moment (μB)
Pr       0.2427 0.5797 0.7343  +1.90
Pr       0.7578 0.4210 0.2652  +1.90
Tb       0.2588 0.0792 0.2340  +5.90
Tb       0.7417 0.9216 0.7655  +5.90

Collinear spin orders in r²SCAN+U, polymorph F1, with the occupation matrices held (which in tests changed such energies by up to about a third): the lowest 14 of 34, each against parallel spins in its own supercell (rows of the matrix on the primitive cell)
supercell    spins     above parallel (meV a primitive cell)  gap (eV)
100/010/001  uudd      -0.305                                 2.53
100/011/002  ududdudu  -0.302                                 2.53
100/010/002  uudddduu  -0.302                                 2.53
100/010/002  ududdudu  -0.302                                 2.53
100/020/001  uudddduu  -0.300                                 2.53
100/011/002  uudddduu  -0.297                                 2.53
100/020/001  ududdudu  -0.294                                 2.54
100/010/001  udud      -0.287                                 2.54
101/011/002  uudddduu  -0.201                                 2.53
101/010/002  ududdudu  -0.199                                 2.53
110/020/001  ududdudu  -0.198                                 2.53
200/010/001  uudddduu  -0.197                                 2.53
101/011/002  ududdudu  -0.191                                 2.53
101/011/002  uduududu  -0.172                                 2.53

The order that is called the lowest from here on, polymorph F1
uudd in 100/010/001

Our DFT code, HSE06, polymorph F1, the lowest order, run in supercell 100/010/002
Crystal: 72 atoms, lattice volume = 1129.316 Å³
Magnetization: -16.0000 μB (356.0000 up, 372.0000 down)
Absolute magnetization: 32.2367 μB (∫|ρ↑−ρ↓|, with the PAW one-centre terms)
E sigma→0 (E₀):  -238695.895855 eV

Our DFT code, HSE06, polymorph F1, a rival (uudddduu in 100/010/002), run in supercell 100/010/002
Crystal: 72 atoms, lattice volume = 1129.316 Å³
Magnetization: -8.0000 μB (360.0000 up, 368.0000 down)
Absolute magnetization: 32.2385 μB (∫|ρ↑−ρ↓|, with the PAW one-centre terms)
E sigma→0 (E₀):  -238695.895785 eV

That rival above the lowest order, polymorph F1. It is the closest among the orders that fit one supercell with the lowest, kept their moments before the hybrid and differ from it in the fitted pairs' alignments. The hybrid's difference is rounded to a hundredth of a meV
functional  meV a primitive cell
r²SCAN+U    0.003
HSE06       0.040
other orders that lie below that rival in r²SCAN+U and weren't run in HSE06: 1, the nearest within 0.003 meV of the lowest
in the hybrid's run of the rival, some moments turned over or changed size, so its difference can't be relied on to rank these two orders

Classical Monte Carlo on the fitted couplings, without anisotropy, polymorph F1. Those that aren't determined keep the damped fit's own values. The order parameter m is the root of the spins' share in their strongest wavevector, and the other columns are the largest cell's. χ is from the net moment's mean square with nothing subtracted, so in a cell with a net moment it grows with the cell
T (K)   m, 384 spins  m, 1440 spins  m, 4480 spins  C (k_B a spin)  χ (μB/T a spin)  net moment / saturation  wavevector
0.0214  0.871         0.872          0.875          0.77            1.44e+05         0.449                    0 0 0
0.0283  0.822         0.829          0.829          1.11            9.74e+04         0.426                    0 0 0
0.0376  0.747         0.770          0.771          1.02            6.35e+04         0.396                    0 0 0
0.0499  0.610         0.655          0.659          1.36            3.51e+04         0.339                    0 0 0
0.0662  0.485         0.471          0.395          1.26            9.59e+03         0.203                    0 0 0
0.0879  0.371         0.247          0.159          1.13            310              0.039                    0 0.1 0.125
0.117   0.326         0.189          0.115          0.88            97.7             0.025                    0 0 0.125
0.155   0.277         0.158          0.096          0.85            40.6             0.019                    0 0.1 0.125

Peaks in that Monte Carlo, polymorph F1
spins  peak of m's variance (K)  maximum of smoothed C (K)  its height (k_B a spin)
384    0.05                      0.00641 (the coldest run)  1.21
1440   0.07                      0.0879                     1.37
4480   0.07                      0.0662                     1.28
peak of m's variance for 8 sets of couplings drawn from the fit's errors, each cooled through half as many temperatures, 384 spins (K): 0.06, 0.02, 0.11, 0.09, 0.08, 0.11, 0.11, 0.13
their standard deviation (K): 0.04
m at the lowest temperature (0.00641 K), from the smallest cell to the largest: 0.965, 0.965, 0.964
the largest cell's strongest wavevector at the 34 temperatures below the peak: 0 0 0 at 34
its highest m there: 0.964

The lowest order after its own relaxation in r²SCAN+U+D4, polymorph F1
state         atoms  volume (Å³ an atom)  space group  E (eV)         gap (eV)  moments (μB)
lowest order  36     15.685               P-1          -119487.79877  2.531     Pr +1.90,+1.90 Tb -5.90,-5.90



Our DFT code, the run with spin–orbit coupling, polymorph F1. Fully relativistic potentials give this energy a zero of its own.
r²SCAN+U gives a shell that isn't half full too little orbital moment, in an f shell by several times, so its orbital and total moments here are unreliable
Magnetization: |M| = 11.9248 μB,  M = (-11.9248, -0.0006, -0.0003) μB
E sigma→0 (E₀):  -119313.267348 eV
--- Hubbard shell moments (per corrected site; Tr N in electrons; μ in μ_B) ---
  shell 0 (Pr): Tr N=2.1870  μ_S=(-1.9530, -0.0009, +0.0002)  μ_L=(+0.4188, +0.0178, -0.0026)  μ=(-1.5343, +0.0169, -0.0024)
  shell 1 (Pr): Tr N=2.1870  μ_S=(+1.9530, +0.0009, -0.0001)  μ_L=(-0.4185, -0.0180, +0.0025)  μ=(+1.5345, -0.0171, +0.0023)
  shell 2 (Tb): Tr N=8.0141  μ_S=(-5.8667, -0.0002, -0.0001)  μ_L=(-0.4025, -0.0029, +0.0003)  μ=(-6.2693, -0.0031, +0.0002)
  shell 3 (Tb): Tr N=8.0141  μ_S=(-5.8667, -0.0002, -0.0001)  μ_L=(-0.4025, -0.0029, +0.0003)  μ=(-6.2692, -0.0031, +0.0002)

Our DFT code, high-frequency dielectric response in HSE06, polymorph F1
The run left the spins that it started with, so it sets no share of exact exchange, and the final method is HSE06+D4.

On the structure relaxed in HSE06+D4, polymorph F1 (36 atoms, P-1, 15.855 Å³ an atom). The gaps are between the points of a coarse k-mesh, and so are upper limits
method and order          E (eV)         gap (eV)  net moment (μB)  moments (μB)
HSE06+D4, lowest order    -119350.98478  5.205     -8.0             Pr +1.90,+1.90 Tb -5.89,-5.89
HSE06+D4, parallel spins  -119350.98469  5.206     16.0             Pr +1.89,+1.89 Tb +5.89,+5.89

The lowest order's own cell after that relaxation, and its moments over 0.3 μB, polymorph F1
a =   5.7328   0.0019   0.0013  (Å; length 5.733)
b =   0.0158   9.1514   0.0177  (Å; length 9.151)
c =   0.0174   3.3682  10.8863  (Å; length 11.395)
element  fractional position   moment (μB)
Pr       0.2436 0.5797 0.7341  +1.90
Pr       0.7570 0.4211 0.2654  +1.90
Tb       0.2584 0.0792 0.2338  -5.89
Tb       0.7422 0.9216 0.7657  -5.89

### Limits

An order is the lowest only among the collinear ones that were tried, and on the one state of the open shells that they started from. Any temperature is for classical spins with fitted couplings. For an open f shell that isn't half filled, those leave out the shell's large anisotropy, and the temperature is no prediction.

## Charges and bonding of TbPrHf2F14 in polymorph F1

Values are weighted means over 2 orderings of this polymorph, ordering F1-2 (P-1) (68%) and ordering F1-1 (P21) (26%), which together stand for 95% of its weight at 300 K. Each one's share includes the orderings that it stands for, which have no DFT of their own.

Bader's analysis divides space at the surfaces across which the electron density has no gradient, so that each nucleus has a basin. The basins were found in the density of all electrons, rebuilt from the projector-augmented waves, with the weights of Yu and Trinkle in critic2. The smooth valence density was then added up in them, since a grid can't resolve the cusps at the nuclei.

### Ordering F1-2 (P-1)

The cell has 36 atoms, and these vectors in Å, which fix the axes x, y and z and all fractional coordinates: a₁ = (5.6274, 0.0005, 0.0007); a₂ = (0.0136, 9.0970, 0.0003); a₃ = (0.0190, 3.3108, 10.8353). The 4f electrons of Pr and Tb are kept in the core, so their levels, moments and transitions are left out. The density is that of r²SCAN+rVV10 in VASP at 600 eV, on a 3×2×2 mesh of k-points, and is tabulated on a grid of 90×144×162 points.

```
       N       E                     dE             d eps       ncg     rms          rms(c)
DAV:   1    -0.543061881804E+03   -0.54306E+03   -0.12146E+01  3664   0.143E+01    0.861E+01
DAV:   2    -0.542664895546E+03    0.39699E+00   -0.17379E+00  4160   0.753E+00    0.529E+01
DAV:   3    -0.542666210683E+03   -0.13151E-02   -0.40619E-01  4352   0.274E+00    0.350E+00
DAV:   4    -0.542650293796E+03    0.15917E-01   -0.11043E-01  4240   0.195E+00    0.249E+00
DAV:   5    -0.542649661517E+03    0.63228E-03   -0.10361E-02  4376   0.568E-01    0.190E+00
DAV:   6    -0.542649582183E+03    0.79334E-04   -0.81798E-04  4312   0.179E-01    0.129E-01
DAV:   7    -0.542649566932E+03    0.15251E-04   -0.63793E-05  3312   0.604E-02    0.755E-02
DAV:   8    -0.542649566338E+03    0.59385E-06   -0.16926E-05  2360   0.259E-02
   1 F= -.54264957E+03 E0= -.54264957E+03  d E =-.129426E-40
```

This is critic2's table, with the atoms in order of atomic number. Volumes are in bohr³, each of 0.14818 Å³. The last column has the valence electrons in each basin, and the columns cp, ncp and mult, which label the sites, aren't used. Nor are Pop and Lap, the sums of the whole density and its Laplacian, which the cusps spoil.

```
* Integrated atomic properties
# Integrable properties 1 to 4
# Id   cp   ncp   Name  Z   mult     Volume            Pop             Lap          electrons
  1    1    1      F    9   --   1.09406627E+02  9.79318444E+00  9.54851311E-02  7.73837900E+00
  2    2    2      F    9   --   1.03009337E+02  9.75249823E+00 -4.72680298E-01  7.78093038E+00
  3    3    3      F    9   --   1.04496628E+02  9.72543508E+00 -1.26033385E+00  7.74679406E+00
  4    4    4      F    9   --   1.14288203E+02  9.72994674E+00 -4.38164420E-02  7.75058246E+00
  5    5    5      F    9   --   1.06364720E+02  9.74549734E+00 -2.06517055E-01  7.78069676E+00
  6    6    6      F    9   --   1.13674351E+02  9.85276219E+00 -3.41880120E-02  7.74632140E+00
  7    7    7      F    9   --   1.12087695E+02  9.78120417E+00 -2.46536628E-01  7.74230828E+00
  8    8    8      F    9   --   1.17212289E+02  9.75345057E+00  8.30117513E-01  7.74936555E+00
  9    9    3      F    9   --   1.04496628E+02  9.72543508E+00 -1.26033385E+00  7.74679406E+00
  10   10   9      F    9   --   1.13537243E+02  9.87288482E+00  5.27922332E-02  7.74577812E+00
  11   11   9      F    9   --   1.13537243E+02  9.87288482E+00  5.27922331E-02  7.74577812E+00
  12   12   10     F    9   --   1.12353591E+02  9.80093500E+00  3.87810590E-02  7.74982616E+00
  13   13   10     F    9   --   1.12353591E+02  9.80093500E+00  3.87810590E-02  7.74982616E+00
  14   14   11     F    9   --   1.12100502E+02  9.78383295E+00 -5.50896860E+00  7.73999842E+00
  15   15   4      F    9   --   1.14288203E+02  9.72994674E+00 -4.38164446E-02  7.75058246E+00
  16   16   2      F    9   --   1.03009337E+02  9.75249823E+00 -4.72680299E-01  7.78093038E+00
  17   17   12     F    9   --   1.01862630E+02  9.75560648E+00  3.64883996E+00  7.74040987E+00
  18   18   1      F    9   --   1.09406627E+02  9.79318444E+00  9.54851303E-02  7.73837900E+00
  19   19   5      F    9   --   1.06364720E+02  9.74549734E+00 -2.06517056E-01  7.78069676E+00
  20   20   7      F    9   --   1.12087695E+02  9.78120417E+00 -2.46536628E-01  7.74230828E+00
  21   21   6      F    9   --   1.13674351E+02  9.85276219E+00 -3.41880148E-02  7.74632140E+00
  22   22   11     F    9   --   1.12100502E+02  9.78383295E+00 -5.50896860E+00  7.73999842E+00
  23   23   12     F    9   --   1.01862630E+02  9.75560648E+00  3.64883996E+00  7.74040987E+00
  24   24   13     F    9   --   1.06947420E+02  9.73752341E+00 -6.31961595E-02  7.73843263E+00
  25   25   13     F    9   --   1.06947420E+02  9.73752341E+00 -6.31961592E-02  7.73843263E+00
  26   26   14     F    9   --   1.11535481E+02  9.70765303E+00  4.65565703E-02  7.73708048E+00
  27   27   14     F    9   --   1.11535481E+02  9.70765303E+00  4.65565706E-02  7.73708048E+00
  28   28   8      F    9   --   1.17212289E+02  9.75345057E+00  8.30117513E-01  7.74936555E+00
  29   29   15     Pr   59  --   1.10326990E+02  5.53673541E+01  3.73013643E+00  8.55859568E+00
  30   30   15     Pr   59  --   1.10326990E+02  5.53673541E+01  3.73013643E+00  8.55859568E+00
  31   31   16     Tb   65  --   8.82453577E+01  6.08083384E+01 -4.63406489E+00  6.66279434E+00
  32   32   16     Tb   65  --   8.82453577E+01  6.08083384E+01 -4.63406489E+00  6.66279434E+00
  33   33   17     Hf   72  --   6.70445667E+01  7.00722087E+01  4.07120902E+00  9.14629202E+00
  34   34   17     Hf   72  --   6.70445667E+01  7.00722087E+01  4.07120902E+00  9.14629202E+00
  35   35   18     Hf   72  --   6.70836970E+01  6.61503030E+01 -4.36159800E-02  9.14541381E+00
  36   36   18     Hf   72  --   6.70836970E+01  6.61503030E+01 -4.36159800E-02  9.14541381E+00
------------------------------------------------------------------------------------------------
  Sum                            3.74315466E+03  7.78381237E+02 -6.20514057E-12  2.83999999E+02
```

critic2 took 7.1 s, reading the grids included, with 16 threads (AMD EPYC).

The basins hold 284.000 of the cell's 284 valence electrons, and fill 554.68 of its 554.68 Å³. An atom's charge is the valence count that the calculation gives it, less the electrons N in its basin. Its radius is that of a sphere of the basin's volume.

| Site | Atoms | Fractional position | Valence | N | Charge (e) | Volume (Å³) | Radius (Å) |
| --- | --- | --- | --- | --- | --- | --- | --- |
| Tb | 2 | 0.260 0.079 0.234 | 9 | 6.663 | +2.337 | 13.08 | 1.46 |
| Pr | 2 | 0.242 0.580 0.735 | 11 | 8.559 | +2.441 | 16.35 | 1.57 |
| Hf1 | 2 | 0.254 0.736 0.041 | 12 | 9.146 | +2.854 | 9.94 | 1.33 |
| Hf2 | 2 | 0.243 0.221 0.546 | 12 | 9.145 | +2.855 | 9.94 | 1.33 |
| F1 | 2 | 0.955 0.128 0.087 | 7 | 7.738 | -0.738 | 16.21 | 1.57 |
| F2 | 2 | 0.593 0.187 0.268 | 7 | 7.781 | -0.781 | 15.26 | 1.54 |
| F3 | 2 | 0.736 0.418 0.053 | 7 | 7.747 | -0.747 | 15.48 | 1.55 |
| F4 | 2 | 0.942 0.311 0.461 | 7 | 7.751 | -0.751 | 16.94 | 1.59 |
| F5 | 2 | 0.892 0.699 0.770 | 7 | 7.781 | -0.781 | 15.76 | 1.56 |
| F6 | 2 | 0.445 0.366 0.420 | 7 | 7.746 | -0.746 | 16.84 | 1.59 |
| F7 | 2 | 0.446 0.174 0.047 | 7 | 7.742 | -0.742 | 16.61 | 1.58 |
| F8 | 2 | 0.219 0.379 0.636 | 7 | 7.749 | -0.749 | 17.37 | 1.61 |
| F9 | 2 | 0.031 0.362 0.864 | 7 | 7.746 | -0.746 | 16.82 | 1.59 |
| F10 | 2 | 0.554 0.409 0.826 | 7 | 7.750 | -0.750 | 16.65 | 1.58 |
| F11 | 2 | 0.729 0.111 0.864 | 7 | 7.740 | -0.740 | 16.61 | 1.58 |
| F12 | 2 | 0.758 0.922 0.558 | 7 | 7.740 | -0.740 | 15.09 | 1.53 |
| F13 | 2 | 0.956 0.925 0.324 | 7 | 7.738 | -0.738 | 15.85 | 1.56 |
| F14 | 2 | 0.473 0.873 0.354 | 7 | 7.737 | -0.737 | 16.53 | 1.58 |

For an error bar the charges were found again in r²SCAN with lighter settings: 500 eV, a 2×1×1 mesh, a grid of 72×108×144 points and no rVV10.

```
* Integrated atomic properties
# Integrable properties 1 to 4
# Id   cp   ncp   Name  Z   mult     Volume            Pop             Lap          electrons
  1    1    1      F    9   --   1.09435537E+02  9.70607309E+00  2.11482451E-01  7.73878489E+00
  2    2    2      F    9   --   1.02435588E+02  9.74115335E+00 -9.13483446E-02  7.78031859E+00
  3    3    3      F    9   --   1.05053576E+02  9.83233822E+00 -4.14170469E-01  7.74877503E+00
  4    4    4      F    9   --   1.14782817E+02  9.72164241E+00 -1.22634822E-01  7.75148532E+00
  5    5    5      F    9   --   1.05843920E+02  9.71465072E+00  7.75635763E-02  7.78028602E+00
  6    6    6      F    9   --   1.13291329E+02  9.67866697E+00 -1.20703216E-01  7.74687114E+00
  7    7    7      F    9   --   1.12326546E+02  9.90396391E+00 -9.72775256E-03  7.74303218E+00
  8    8    8      F    9   --   1.16530024E+02  9.76973580E+00  1.32460239E-02  7.74915500E+00
  9    9    3      F    9   --   1.05053576E+02  9.83233822E+00 -4.14170469E-01  7.74877503E+00
  10   10   9      F    9   --   1.12890606E+02  9.71229804E+00 -2.18948763E-01  7.74546950E+00
  11   11   9      F    9   --   1.12890606E+02  9.71229804E+00 -2.18948763E-01  7.74546950E+00
  12   12   10     F    9   --   1.11871519E+02  1.01058828E+01 -3.74152708E-02  7.74967010E+00
  13   13   10     F    9   --   1.11871519E+02  1.01058828E+01 -3.74152708E-02  7.74967010E+00
  14   14   11     F    9   --   1.11854924E+02  9.69135515E+00 -3.90720068E-01  7.73988004E+00
  15   15   4      F    9   --   1.14782817E+02  9.72164241E+00 -1.22634822E-01  7.75148532E+00
  16   16   2      F    9   --   1.02435588E+02  9.74115335E+00 -9.13483446E-02  7.78031859E+00
  17   17   12     F    9   --   1.02302296E+02  9.63751435E+00  2.05379250E+00  7.74227873E+00
  18   18   1      F    9   --   1.09435537E+02  9.70607309E+00  2.11482451E-01  7.73878489E+00
  19   19   5      F    9   --   1.05843920E+02  9.71465072E+00  7.75635763E-02  7.78028602E+00
  20   20   7      F    9   --   1.12326546E+02  9.90396391E+00 -9.72775226E-03  7.74303218E+00
  21   21   6      F    9   --   1.13291329E+02  9.67866697E+00 -1.20703216E-01  7.74687114E+00
  22   22   11     F    9   --   1.11854924E+02  9.69135515E+00 -3.90720068E-01  7.73988004E+00
  23   23   12     F    9   --   1.02302296E+02  9.63751435E+00  2.05379250E+00  7.74227873E+00
  24   24   13     F    9   --   1.06302800E+02  9.79050857E+00 -8.50732646E-02  7.73782443E+00
  25   25   13     F    9   --   1.06302800E+02  9.79050857E+00 -8.50732645E-02  7.73782443E+00
  26   26   14     F    9   --   1.10626750E+02  9.84547347E+00  1.50112298E-01  7.73631989E+00
  27   27   14     F    9   --   1.10626750E+02  9.84547347E+00  1.50112298E-01  7.73631989E+00
  28   28   8      F    9   --   1.16530024E+02  9.76973580E+00  1.32460238E-02  7.74915500E+00
  29   29   15     Pr   59  --   1.10547304E+02  5.18951209E+01  2.07160130E-01  8.55545681E+00
  30   30   15     Pr   59  --   1.10547304E+02  5.18951209E+01  2.07160130E-01  8.55545681E+00
  31   31   16     Tb   65  --   8.86162065E+01  5.78047852E+01 -1.50734065E+00  6.66132338E+00
  32   32   16     Tb   65  --   8.86162065E+01  5.78047852E+01 -1.50734065E+00  6.66132338E+00
  33   33   17     Hf   72  --   6.73674325E+01  6.36547175E+01  6.94139828E-01  9.14667876E+00
  34   34   17     Hf   72  --   6.73674325E+01  6.36547175E+01  6.94139828E-01  9.14667876E+00
  35   35   18     Hf   72  --   6.73833740E+01  6.33553300E+01 -3.91476068E-01  9.14585301E+00
  36   36   18     Hf   72  --   6.73833740E+01  6.33553300E+01 -3.91476068E-01  9.14585301E+00
  37    --   --    ??   --  --   1.78767787E-01  9.94358885E-05  7.02262530E-04  9.92095848E-05
  38    --   --    ??   --  --   1.78767787E-01  9.94358885E-05  7.02262530E-04  9.92095848E-05
  39    --   --    ??   --  --   1.22241144E+00  2.76589715E-04  2.79910623E-02  2.76048006E-04
  40    --   --    ??   --  --   1.22241144E+00  2.76589715E-04  2.79910623E-02  2.76048006E-04
  41    --   --    ??   --  --   7.13600989E-01  1.64313529E-04 -4.66314431E-02  1.64045619E-04
  42    --   --    ??   --  --   7.13600989E-01  1.64313529E-04 -4.66314430E-02  1.64045619E-04
------------------------------------------------------------------------------------------------
  Sum                            3.74315466E+03  7.47123502E+02 -8.84592399E-12  2.84000004E+02
```

critic2 took 3.4 s, reading the grids included, with 16 threads (AMD EPYC).

Then they were found with those settings in the hybrid HSE06.

```
       N       E                     dE             d eps       ncg     rms          rms(c)
DAV:   1    -0.317411923192E+03   -0.31741E+03   -0.68928E+00   784   0.100E+01    0.192E+02
DAV:   2    -0.317475421431E+03   -0.63498E-01   -0.45466E-01  1088   0.253E+00    0.188E+02
DAV:   3    -0.317459855815E+03    0.15566E-01   -0.27504E-02  1064   0.585E-01    0.151E+02
DAV:   4    -0.317452443484E+03    0.74123E-02   -0.88341E-03   832   0.339E-01    0.117E+02
DAV:   5    -0.317449667582E+03    0.27759E-02   -0.44695E-03   752   0.239E-01    0.907E+01
DAV:   6    -0.317448729022E+03    0.93856E-03   -0.23642E-03   752   0.182E-01    0.699E+01
DAV:   7    -0.317448435625E+03    0.29340E-03   -0.94986E-04   544   0.144E-01    0.535E+01
DAV:   8    -0.317448388011E+03    0.47613E-04   -0.75024E-04   512   0.127E-01    0.414E+01
DAV:   9    -0.317448421228E+03   -0.33216E-04   -0.50281E-04   488   0.129E-01    0.316E+01
DAV:  10    -0.317448489025E+03   -0.67797E-04   -0.54050E-04   472   0.975E-02    0.244E+01
DAV:  11    -0.317448543964E+03   -0.54940E-04   -0.21418E-04   424   0.867E-02    0.187E+01
DAV:  12    -0.317448584335E+03   -0.40370E-04   -0.16314E-04   400   0.636E-02    0.146E+01
DAV:  13    -0.317448614804E+03   -0.30470E-04   -0.10927E-04   400   0.632E-02    0.113E+01
DAV:  14    -0.317448636319E+03   -0.21514E-04   -0.80109E-05   400   0.440E-02
   1 F= -.31744864E+03 E0= -.31744864E+03  d E =-.202657E-49
```

```
* Integrated atomic properties
# Integrable properties 1 to 4
# Id   cp   ncp   Name  Z   mult     Volume            Pop             Lap          electrons
  1    1    1      F    9   --   1.09604984E+02  9.71323387E+00  2.15025696E-01  7.74593981E+00
  2    2    2      F    9   --   1.02626001E+02  9.74641354E+00 -1.06331282E-01  7.78526044E+00
  3    3    3      F    9   --   1.05292450E+02  9.83841544E+00 -3.05733602E-01  7.75475065E+00
  4    4    4      F    9   --   1.15045829E+02  9.72754487E+00 -1.33181876E-01  7.75723115E+00
  5    5    5      F    9   --   1.06064341E+02  9.72000943E+00  7.68133929E-02  7.78529145E+00
  6    6    6      F    9   --   1.13574536E+02  9.68507601E+00 -1.24327764E-01  7.75308565E+00
  7    7    7      F    9   --   1.12522867E+02  9.91060855E+00 -6.38847435E-02  7.74976553E+00
  8    8    8      F    9   --   1.16547301E+02  9.77574155E+00 -5.14190852E-02  7.75499416E+00
  9    9    3      F    9   --   1.05292463E+02  9.83841507E+00 -3.05729195E-01  7.75475146E+00
  10   10   9      F    9   --   1.13081878E+02  9.71858255E+00 -2.16265695E-01  7.75159719E+00
  11   11   9      F    9   --   1.13081886E+02  9.71858287E+00 -2.16266235E-01  7.75159746E+00
  12   12   10     F    9   --   1.12053109E+02  1.01116559E+01 -2.56056101E-02  7.75539873E+00
  13   13   10     F    9   --   1.12053118E+02  1.01116560E+01 -2.56045220E-02  7.75539887E+00
  14   14   11     F    9   --   1.11738905E+02  9.69806288E+00 -3.61550736E-01  7.74658130E+00
  15   15   4      F    9   --   1.15045814E+02  9.72754473E+00 -1.33182778E-01  7.75723028E+00
  16   16   2      F    9   --   1.02626019E+02  9.74641376E+00 -1.06332506E-01  7.78526120E+00
  17   17   12     F    9   --   1.02469438E+02  9.64462823E+00  2.06667052E+00  7.74936881E+00
  18   18   1      F    9   --   1.09604974E+02  9.71323377E+00  2.15024642E-01  7.74594005E+00
  19   19   5      F    9   --   1.06064319E+02  9.72000913E+00  7.68126330E-02  7.78529064E+00
  20   20   7      F    9   --   1.12522862E+02  9.91060809E+00 -6.38873014E-02  7.74976575E+00
  21   21   6      F    9   --   1.13574523E+02  9.68507560E+00 -1.24328792E-01  7.75308477E+00
  22   22   11     F    9   --   1.11738892E+02  9.69806302E+00 -3.61552873E-01  7.74658122E+00
  23   23   12     F    9   --   1.02469437E+02  9.64462818E+00  2.06667121E+00  7.74936921E+00
  24   24   13     F    9   --   1.06377014E+02  9.79713793E+00 -7.06853044E-02  7.74447002E+00
  25   25   13     F    9   --   1.06377008E+02  9.79713798E+00 -7.06859668E-02  7.74447026E+00
  26   26   14     F    9   --   1.10736832E+02  9.85240686E+00  1.60988958E-01  7.74328987E+00
  27   27   14     F    9   --   1.10736836E+02  9.85240708E+00  1.60989173E-01  7.74328986E+00
  28   28   8      F    9   --   1.16547290E+02  9.77574149E+00 -5.14183606E-02  7.75499382E+00
  29   29   15     Pr   59  --   1.09416599E+02  5.18881873E+01  7.83236576E-02  8.54898135E+00
  30   30   15     Pr   59  --   1.09416617E+02  5.18882017E+01  7.83279922E-02  8.54898274E+00
  31   31   16     Tb   65  --   8.83216064E+01  5.77894230E+01 -1.53885093E+00  6.64644232E+00
  32   32   16     Tb   65  --   8.83216040E+01  5.77894227E+01 -1.53885236E+00  6.64644262E+00
  33   33   17     Hf   72  --   6.69174495E+01  6.36217547E+01  7.31582981E-01  9.11395535E+00
  34   34   17     Hf   72  --   6.69174486E+01  6.36217543E+01  7.31583634E-01  9.11395607E+00
  35   35   18     Hf   72  --   6.69356518E+01  6.33223807E+01 -3.21246357E-01  9.11307686E+00
  36   36   18     Hf   72  --   6.69356579E+01  6.33223812E+01 -3.21246776E-01  9.11307865E+00
  37    --   --    ??   --  --   1.84445874E-01  9.43846706E-05  1.16878951E-03  9.47099370E-05
  38    --   --    ??   --  --   1.84445644E-01  9.43843799E-05  1.16877194E-03  9.47094699E-05
  39    --   --    ??   --  --   1.27452082E+00  2.57459417E-04  2.77094629E-02  2.60735599E-04
  40    --   --    ??   --  --   1.27452087E+00  2.57459450E-04  2.77085888E-02  2.60742670E-04
  41    --   --    ??   --  --   7.91584486E-01  1.60361017E-04 -3.91996417E-02  1.63890924E-04
  42    --   --    ??   --  --   7.91584857E-01  1.60361124E-04 -3.91998043E-02  1.63888407E-04
------------------------------------------------------------------------------------------------
  Sum                            3.74315466E+03  7.47123564E+02 -3.26012134E-12  2.84000004E+02
```

The error bar is the root of the sum of the squares of the two changes in each element's mean. It covers the settings and the choice between these two functionals, and not the choice of how to divide space.

| Element | First run (e) | Lighter settings (e) | HSE06 (e) | ± |
| --- | --- | --- | --- | --- |
| Tb | +2.337 | +2.339 | +2.354 | 0.015 |
| Pr | +2.441 | +2.444 | +2.451 | 0.007 |
| Hf | +2.854 | +2.854 | +2.886 | 0.033 |
| F | -0.749 | -0.749 | -0.756 | 0.006 |

Hirshfeld's rule divides space otherwise. It shares the density at each point among the atoms in proportion to their free, neutral densities, and usually gives smaller charges. Here it was applied to the smooth valence density of the first run.

```
* Integrated atomic properties
# Integrable properties 1 to 4
# Id   cp   ncp   Name  Z   mult     Volume            Pop             Lap          electrons
  1    1    1      F    9   --   6.62899045E+01  9.26192622E+00 -2.20521405E+00  7.20067503E+00
  2    2    2      F    9   --   6.50429217E+01  9.26334992E+00 -2.07591721E+00  7.28603129E+00
  3    3    3      F    9   --   6.55224433E+01  9.19249334E+00 -2.22979811E+00  7.20919449E+00
  4    4    4      F    9   --   6.78939817E+01  9.20052702E+00 -2.22349231E+00  7.21647752E+00
  5    5    5      F    9   --   6.59610922E+01  9.25255664E+00 -2.08438879E+00  7.28202260E+00
  6    6    6      F    9   --   6.77737638E+01  9.32187127E+00 -2.23227960E+00  7.21084474E+00
  7    7    7      F    9   --   6.67208296E+01  9.24854554E+00 -2.21428904E+00  7.20284394E+00
  8    8    8      F    9   --   6.84604090E+01  9.23090720E+00 -2.19222291E+00  7.22187445E+00
  9    9    3      F    9   --   6.55224433E+01  9.19249334E+00 -2.22979811E+00  7.20919449E+00
  10   10   9      F    9   --   6.78280129E+01  9.34727511E+00 -2.21229080E+00  7.21535034E+00
  11   11   9      F    9   --   6.78280129E+01  9.34727511E+00 -2.21229080E+00  7.21535034E+00
  12   12   10     F    9   --   6.73183325E+01  9.27254144E+00 -2.23467102E+00  7.21658943E+00
  13   13   10     F    9   --   6.73183325E+01  9.27254144E+00 -2.23467102E+00  7.21658943E+00
  14   14   11     F    9   --   6.66817852E+01  9.26017928E+00 -2.17515010E+00  7.20900897E+00
  15   15   4      F    9   --   6.78939817E+01  9.20052702E+00 -2.22349231E+00  7.21647752E+00
  16   16   2      F    9   --   6.50429217E+01  9.26334992E+00 -2.07591721E+00  7.28603129E+00
  17   17   12     F    9   --   6.42456323E+01  9.22062992E+00 -2.21715909E+00  7.19914680E+00
  18   18   1      F    9   --   6.62899045E+01  9.26192622E+00 -2.20521405E+00  7.20067503E+00
  19   19   5      F    9   --   6.59610922E+01  9.25255664E+00 -2.08438879E+00  7.28202260E+00
  20   20   7      F    9   --   6.67208296E+01  9.24854554E+00 -2.21428904E+00  7.20284394E+00
  21   21   6      F    9   --   6.77737638E+01  9.32187127E+00 -2.23227960E+00  7.21084474E+00
  22   22   11     F    9   --   6.66817852E+01  9.26017928E+00 -2.17515010E+00  7.20900897E+00
  23   23   12     F    9   --   6.42456323E+01  9.22062992E+00 -2.21715909E+00  7.19914680E+00
  24   24   13     F    9   --   6.54325767E+01  9.20756459E+00 -2.21610897E+00  7.20095771E+00
  25   25   13     F    9   --   6.54325767E+01  9.20756459E+00 -2.21610897E+00  7.20095771E+00
  26   26   14     F    9   --   6.67541962E+01  9.17917320E+00 -2.19147097E+00  7.20159237E+00
  27   27   14     F    9   --   6.67541962E+01  9.17917320E+00 -2.19147097E+00  7.20159237E+00
  28   28   8      F    9   --   6.84604090E+01  9.23090720E+00 -2.19222291E+00  7.22187445E+00
  29   29   15     Pr   59  --   2.70032368E+02  5.70123505E+01  7.51682521E+00  1.02059313E+01
  30   30   15     Pr   59  --   2.70032368E+02  5.70123505E+01  7.51682521E+00  1.02059313E+01
  31   31   16     Tb   65  --   2.24935124E+02  6.24139244E+01  7.01351140E+00  8.30133420E+00
  32   32   16     Tb   65  --   2.24935124E+02  6.24139244E+01  7.01351140E+00  8.30133420E+00
  33   33   17     Hf   72  --   2.22792765E+02  7.21137434E+01  8.08603504E+00  1.12110129E+01
  34   34   17     Hf   72  --   2.22792765E+02  7.21137434E+01  8.08603504E+00  1.12110129E+01
  35   35   18     Hf   72  --   2.21891193E+02  6.81910596E+01  8.08808132E+00  1.12091113E+01
  36   36   18     Hf   72  --   2.21891193E+02  6.81910596E+01  8.08808132E+00  1.12091113E+01
------------------------------------------------------------------------------------------------
  Sum                            3.74315466E+03  7.78381237E+02  3.10702575E-10  2.83999999E+02
```

critic2 took 15.3 s, reading the grids included, with 16 threads (AMD EPYC).

| Element | Valence | Mean N | Hirshfeld charge (e) | Bader charge (e) |
| --- | --- | --- | --- | --- |
| Tb | 9 | 8.301 | +0.699 | +2.337 |
| Pr | 11 | 10.206 | +0.794 | +2.441 |
| Hf | 12 | 11.210 | +0.790 | +2.854 |
| F | 7 | 7.219 | -0.219 | -0.749 |

The nominal charges are oxidation states that were assumed with the composition, and not calculated, so they need not be this structure's. Against them the mean Bader charges are Tb +2.34 for +3 (78%), Pr +2.44 for +3 (81%), Hf +2.85 for +4 (71%) and F -0.75 for -1 (75%).

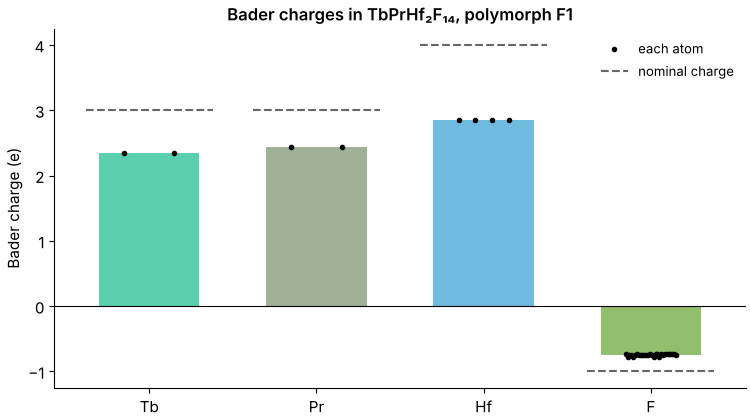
Ordering F1-2 (P-1). The Bader charge of each atom (dots) and each element's mean (bars), with the assumed nominal charges (dashed).

Neighbours are pairs with no third atom in the sphere that they span, and within 1.2 times either atom's nearest distance, with each distance scaled by the two covalent radii. A contact with under a fifth of the density of the densest one between the same elements is left out, as is one whose line dips twice. Along each pair's straight line the density of all electrons was interpolated, and its least value found. That lies close to the bond critical point of an unbent bond. It is low where closed shells touch, and higher where electrons are shared. Its place divides the distance into two radii.

| Pair | Distance (Å) | In the cell | Least density (e/Å³) | First radius (Å) | Second radius (Å) |
| --- | --- | --- | --- | --- | --- |
| Hf1–F9 | 1.992 | 2 | 0.755 | 1.06 | 0.94 |
| Hf1–F1 | 1.994 | 2 | 0.753 | 1.06 | 0.94 |
| Hf2–F8 | 1.994 | 2 | 0.750 | 1.06 | 0.94 |
| Hf2–F6 | 1.994 | 2 | 0.754 | 1.06 | 0.94 |
| Hf1–F11 | 1.995 | 2 | 0.745 | 1.06 | 0.94 |
| Hf1–F3 | 1.996 | 2 | 0.752 | 1.06 | 0.94 |
| Hf2–F12 | 1.996 | 2 | 0.751 | 1.06 | 0.94 |
| Hf2–F14 | 1.997 | 2 | 0.745 | 1.06 | 0.94 |
| Hf1–F10 | 2.003 | 2 | 0.733 | 1.06 | 0.94 |
| Hf2–F4 | 2.005 | 2 | 0.731 | 1.06 | 0.94 |
| Hf2–F13 | 2.006 | 2 | 0.724 | 1.06 | 0.94 |
| Hf1–F7 | 2.011 | 2 | 0.720 | 1.07 | 0.95 |
| Tb–F5 | 2.185 | 2 | 0.514 | 1.18 | 1.01 |
| Tb–F2 | 2.203 | 2 | 0.491 | 1.19 | 1.01 |
| Tb–F13 | 2.258 | 2 | 0.411 | 1.22 | 1.04 |
| Tb–F7 | 2.290 | 2 | 0.380 | 1.24 | 1.05 |
| Tb–F14 | 2.300 | 2 | 0.368 | 1.24 | 1.06 |
| Tb–F11 | 2.303 | 2 | 0.364 | 1.24 | 1.06 |
| Tb–F1 | 2.348 | 2 | 0.325 | 1.27 | 1.08 |
| Tb–F12 | 2.360 | 2 | 0.316 | 1.27 | 1.09 |
| Pr–F2 | 2.309 | 2 | 0.427 | 1.27 | 1.04 |
| Pr–F5 | 2.336 | 2 | 0.399 | 1.28 | 1.05 |
| Pr–F10 | 2.372 | 2 | 0.354 | 1.30 | 1.07 |
| Pr–F4 | 2.382 | 2 | 0.347 | 1.31 | 1.07 |
| Pr–F9 | 2.405 | 2 | 0.327 | 1.32 | 1.08 |
| Pr–F8 | 2.405 | 2 | 0.326 | 1.32 | 1.08 |
| Pr–F3 | 2.418 | 2 | 0.318 | 1.33 | 1.09 |
| Pr–F6 | 2.429 | 2 | 0.308 | 1.34 | 1.09 |

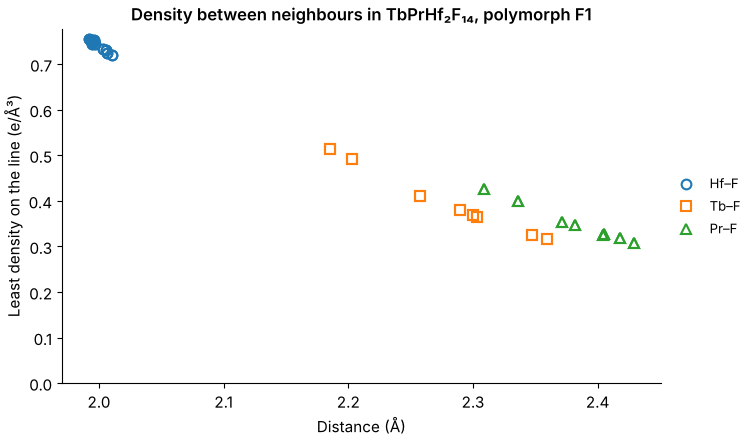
Ordering F1-2 (P-1). The least electron density on the straight line between each pair of neighbours, against their distance.

This is the density in e/Å³ along the densest contact of each pair of elements, against the share of the way from the first atom to the second.

| Share | Hf–F, 1.99 Å | Tb–F, 2.19 Å | Pr–F, 2.31 Å |
| --- | --- | --- | --- |
| 0.15 | 94.5 | 62.5 | 45.6 |
| 0.20 | 27.9 | 18.6 | 14.4 |
| 0.25 | 11.5 | 7.54 | 5.38 |
| 0.30 | 6.05 | 4.1 | 2.96 |
| 0.35 | 3.32 | 2.37 | 1.85 |
| 0.40 | 1.84 | 1.36 | 1.14 |
| 0.45 | 1.11 | 0.812 | 0.71 |
| 0.50 | 0.8 | 0.565 | 0.488 |
| 0.55 | 0.77 | 0.518 | 0.427 |
| 0.60 | 0.965 | 0.637 | 0.506 |
| 0.65 | 1.43 | 0.963 | 0.763 |
| 0.70 | 2.27 | 1.62 | 1.32 |
| 0.75 | 3.71 | 2.82 | 2.38 |
| 0.80 | 6.08 | 4.98 | 4.38 |
| 0.85 | 9.47 | 8.42 | 7.76 |

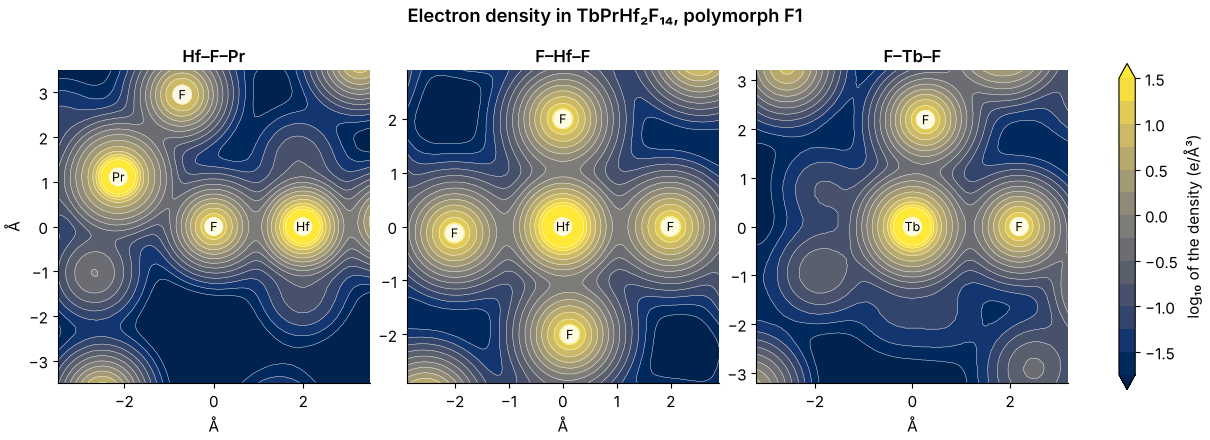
Ordering F1-2 (P-1). The density of all electrons in planes through Hf–F–Pr, F–Hf–F and F–Tb–F, with contours a quarter of a decade apart. Atoms within 0.35 Å of a plane are labelled.

The electron localisation function, ELF, is near 1 where electrons pair, 0.5 in a uniform gas, and near 0 between closed shells. It was found from the smooth valence orbitals on a grid of 36×56×70 points, so it is only qualitative near a nucleus, and means nothing inside the cores. These are its values along the same lines.

| Share | Hf–F | Tb–F | Pr–F |
| --- | --- | --- | --- |
| 0.25 | 0.87 | 0.22 | 0.78 |
| 0.30 | 0.86 | 0.33 | 0.80 |
| 0.35 | 0.80 | 0.36 | 0.78 |
| 0.40 | 0.58 | 0.30 | 0.70 |
| 0.45 | 0.29 | 0.21 | 0.47 |
| 0.50 | 0.16 | 0.16 | 0.21 |
| 0.55 | 0.22 | 0.22 | 0.13 |
| 0.60 | 0.46 | 0.41 | 0.27 |
| 0.65 | 0.70 | 0.65 | 0.56 |
| 0.70 | 0.81 | 0.80 | 0.76 |
| 0.75 | 0.81 | 0.83 | 0.83 |

| Pair | Mean ELF where the density is least |
| --- | --- |
| Hf–F | 0.17 |
| Tb–F | 0.14 |
| Pr–F | 0.10 |

Its maxima above 0.6 that lie over 0.45 Å from every nucleus mark bonding pairs, lone pairs, or the closed outer shell of an anion or a cation. One this close to a heavy atom can lie inside its core. In a void with almost no density the function is unreliable. Those over 0.5 Å beyond the nearest atom's covalent radius aren't listed. This is the highest beside each site.

| Nearest site | ELF | Fractional position | Distance (Å) | Next nearest | Its distance (Å) |
| --- | --- | --- | --- | --- | --- |
| Hf2 | 0.88 | 0.194 0.268 0.514 | 0.55 | F4 | 1.55 |
| Hf1 | 0.88 | 0.194 0.696 0.029 | 0.55 | F3 | 1.63 |
| F7 | 0.85 | 0.389 0.161 0.014 | 0.53 | Hf1 | 2.23 |
| F4 | 0.85 | 0.111 0.661 0.514 | 0.53 | Hf2 | 2.27 |
| F12 | 0.85 | 0.778 0.982 0.543 | 0.53 | Hf2 | 2.35 |
| F3 | 0.85 | 0.722 0.482 0.029 | 0.58 | Hf1 | 2.35 |
| F6 | 0.85 | 0.444 0.429 0.414 | 0.55 | Hf2 | 2.33 |
| F14 | 0.85 | 0.611 0.161 0.643 | 0.56 | Tb | 2.33 |
| F9 | 0.85 | 0.889 0.679 0.129 | 0.57 | Hf1 | 2.27 |
| F1 | 0.85 | 0.083 0.929 0.900 | 0.54 | Hf1 | 2.22 |
| F10 | 0.85 | 0.389 0.571 0.214 | 0.54 | Hf1 | 2.22 |
| F13 | 0.84 | 0.111 0.054 0.714 | 0.57 | Hf2 | 2.19 |
| F5 | 0.84 | 0.861 0.661 0.814 | 0.55 | Tb | 2.37 |
| F2 | 0.84 | 0.639 0.179 0.229 | 0.54 | Tb | 2.31 |
| F8 | 0.84 | 0.861 0.589 0.357 | 0.55 | Pr | 2.17 |
| F11 | 0.84 | 0.639 0.089 0.857 | 0.56 | Tb | 2.15 |
| Pr | 0.83 | 0.139 0.536 0.714 | 0.78 | F8 | 1.94 |

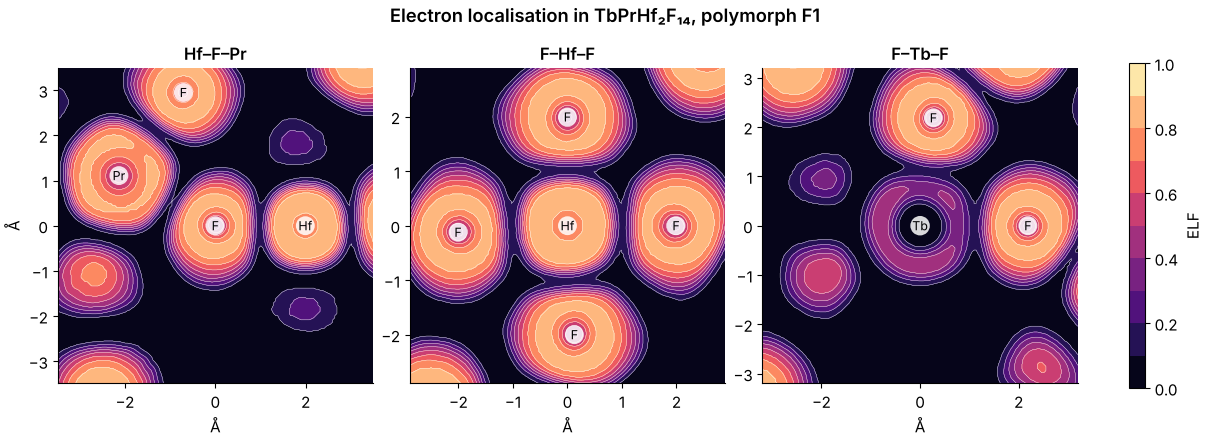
Ordering F1-2 (P-1). The electron localisation function of the valence electrons in planes through Hf–F–Pr, F–Hf–F and F–Tb–F. Atoms within 0.35 Å of a plane are labelled, and values inside their cores mean nothing. Any specks or ragged edges where the density is low are numerical noise.

VASP averages an electron's electrostatic energy in the smooth density over a small sphere round each nucleus. Between atoms of one element, a lower energy tends to bind the core electrons more tightly. It isn't a core level, which also feels exchange and correlation, and the true shape of the atom's own shells inside its sphere. So calculated core levels can split by more or less. These are VASP's values in eV, with the atoms in order of atomic number.

```
 average (electrostatic) potential at core
       1-120.9913       2-120.0881       3-120.9263       4-121.0331       5-120.1328
       6-120.9947       7-121.0711       8-120.9688       9-120.9263      10-121.0180
      11-121.0180      12-121.0288      13-121.0288      14-121.0322      15-121.0331
      16-120.0881      17-120.9239      18-120.9913      19-120.1328      20-121.0711
      21-120.9947      22-121.0322      23-120.9239      24-121.1240      25-121.1240
      26-121.1023      27-121.1023      28-120.9688      29 -43.4964      30 -43.4964
      31 -40.9907      32 -40.9907      33 -97.6062      34 -97.6062      35 -97.6247
      36 -97.6247
```

| Site | Energy at the core (eV) | Below the element's mean (eV) | Madelung potential of the Bader charges (V) | Of the nominal charges (V) |
| --- | --- | --- | --- | --- |
| Tb | -40.991 | 0.00 | -21.81 | -28.34 |
| Pr | -43.496 | 0.00 | -21.36 | -27.03 |
| Hf1 | -97.606 | -0.01 | -26.56 | -36.63 |
| Hf2 | -97.625 | +0.01 | -26.55 | -36.63 |
| F1 | -120.991 | +0.10 | +9.17 | +12.65 |
| F2 | -120.088 | -0.80 | +8.77 | +10.86 |
| F3 | -120.926 | +0.04 | +9.46 | +12.71 |
| F4 | -121.033 | +0.14 | +9.52 | +12.75 |
| F5 | -120.133 | -0.76 | +8.77 | +10.82 |
| F6 | -120.995 | +0.11 | +9.32 | +12.50 |
| F7 | -121.071 | +0.18 | +9.41 | +12.93 |
| F8 | -120.969 | +0.08 | +9.19 | +12.34 |
| F9 | -121.018 | +0.13 | +9.28 | +12.51 |
| F10 | -121.029 | +0.14 | +9.36 | +12.51 |
| F11 | -121.032 | +0.14 | +9.12 | +12.60 |
| F12 | -120.924 | +0.04 | +9.37 | +12.88 |
| F13 | -121.124 | +0.24 | +9.33 | +12.82 |
| F14 | -121.102 | +0.21 | +9.24 | +12.75 |

The Madelung potentials are Ewald sums over point charges at the other nuclei. A higher one binds electrons more tightly, but it leaves out the atom's own charge and the shapes of its neighbours, so it need not follow small shifts. Their energy, E = ½ Σ qV, is -9.76 eV per atom with the Bader charges and -17.58 with the nominal ones.

### Ordering F1-1 (P21)

The cell has 36 atoms, and these vectors in Å, which fix the axes x, y and z and all fractional coordinates: a₁ = (0.0000, -5.6166, 0.0000); a₂ = (-9.0960, 0.0000, -0.0003); a₃ = (3.3111, 0.0000, -10.8534). The 4f electrons of Pr and Tb are kept in the core, so their levels, moments and transitions are left out. The density is that of r²SCAN+rVV10 in VASP at 600 eV, on a 3×2×2 mesh of k-points, and is tabulated on a grid of 90×144×180 points.

```
       N       E                     dE             d eps       ncg     rms          rms(c)
DAV:   1    -0.543030511855E+03   -0.54303E+03   -0.12114E+01  3712   0.143E+01    0.865E+01
DAV:   2    -0.542639321733E+03    0.39119E+00   -0.17196E+00  4160   0.746E+00    0.529E+01
DAV:   3    -0.542640107030E+03   -0.78530E-03   -0.39867E-01  4320   0.270E+00    0.360E+00
DAV:   4    -0.542624889386E+03    0.15218E-01   -0.10539E-01  4272   0.190E+00    0.253E+00
DAV:   5    -0.542624187387E+03    0.70200E-03   -0.99776E-03  4352   0.569E-01    0.190E+00
DAV:   6    -0.542624119768E+03    0.67618E-04   -0.80638E-04  4400   0.174E-01    0.199E-01
DAV:   7    -0.542624096455E+03    0.23313E-04   -0.80660E-05  3784   0.644E-02    0.848E-02
DAV:   8    -0.542624094291E+03    0.21640E-05   -0.14969E-05  2456   0.254E-02
   1 F= -.54262409E+03 E0= -.54262409E+03  d E =-.115609E-51
```

This is critic2's table, with the atoms in order of atomic number. Volumes are in bohr³, each of 0.14818 Å³. The last column has the valence electrons in each basin, and the columns cp, ncp and mult, which label the sites, aren't used. Nor are Pop and Lap, the sums of the whole density and its Laplacian, which the cusps spoil.

```
* Integrated atomic properties
# Integrable properties 1 to 4
# Id   cp   ncp   Name  Z   mult     Volume            Pop             Lap          electrons
  1    1    1      F    9   --   1.09499720E+02  9.81952848E+00  9.74072274E-03  7.73726495E+00
  2    2    2      F    9   --   1.02473187E+02  9.88009730E+00 -4.98654753E-01  7.76879824E+00
  3    3    3      F    9   --   1.02058780E+02  9.71430789E+00  5.54781633E+00  7.73929788E+00
  4    4    4      F    9   --   1.11426247E+02  9.77881063E+00  3.75569701E-01  7.74219957E+00
  5    5    5      F    9   --   1.06671810E+02  9.75284422E+00  1.72311916E-01  7.79333979E+00
  6    6    1      F    9   --   1.09499720E+02  9.81952848E+00  9.74072375E-03  7.73726495E+00
  7    7    4      F    9   --   1.11426247E+02  9.77881063E+00  3.75569699E-01  7.74219957E+00
  8    8    6      F    9   --   1.16600156E+02  9.72581714E+00  1.49521515E+00  7.74932007E+00
  9    9    7      F    9   --   1.04840348E+02  9.71389872E+00 -1.80137209E+00  7.75044821E+00
  10   10   8      F    9   --   1.14001143E+02  9.78444903E+00 -1.85839560E-01  7.74460080E+00
  11   11   9      F    9   --   1.11195953E+02  9.74673119E+00 -2.18483836E-01  7.73742845E+00
  12   12   10     F    9   --   1.11029518E+02  9.74069160E+00  3.20708995E-02  7.74882412E+00
  13   13   11     F    9   --   1.07572530E+02  9.72260532E+00  8.23109358E-02  7.73881519E+00
  14   14   6      F    9   --   1.16600156E+02  9.72581714E+00  1.49521515E+00  7.74932007E+00
  15   15   12     F    9   --   1.13983417E+02  9.76916216E+00  1.24851833E-01  7.75008803E+00
  16   16   5      F    9   --   1.06671810E+02  9.75284422E+00  1.72311916E-01  7.79333979E+00
  17   17   7      F    9   --   1.04840348E+02  9.71389872E+00 -1.80137209E+00  7.75044821E+00
  18   18   13     F    9   --   1.13727469E+02  9.73021005E+00 -2.48716342E-01  7.74767840E+00
  19   19   2      F    9   --   1.02473187E+02  9.88009730E+00 -4.98654753E-01  7.76879824E+00
  20   20   12     F    9   --   1.13983417E+02  9.76916216E+00  1.24851834E-01  7.75008803E+00
  21   21   13     F    9   --   1.13727469E+02  9.73021005E+00 -2.48716344E-01  7.74767840E+00
  22   22   14     F    9   --   1.13182077E+02  9.70292927E+00  4.32501463E+00  7.74105561E+00
  23   23   3      F    9   --   1.02058780E+02  9.71430789E+00  5.54781633E+00  7.73929788E+00
  24   24   11     F    9   --   1.07572530E+02  9.72260532E+00  8.23109360E-02  7.73881519E+00
  25   25   10     F    9   --   1.11029518E+02  9.74069160E+00  3.20708998E-02  7.74882412E+00
  26   26   9      F    9   --   1.11195953E+02  9.74673119E+00 -2.18483837E-01  7.73742845E+00
  27   27   8      F    9   --   1.14001143E+02  9.78444903E+00 -1.85839560E-01  7.74460080E+00
  28   28   14     F    9   --   1.13182077E+02  9.70292927E+00  4.32501463E+00  7.74105561E+00
  29   29   15     Pr   59  --   1.10155297E+02  5.45428124E+01  7.34256325E-02  8.56236381E+00
  30   30   15     Pr   59  --   1.10155297E+02  5.45428124E+01  7.34256325E-02  8.56236381E+00
  31   31   16     Tb   65  --   8.84649888E+01  6.13957357E+01 -4.48826894E+00  6.65861098E+00
  32   32   16     Tb   65  --   8.84649888E+01  6.13957357E+01 -4.48826894E+00  6.65861098E+00
  33   33   17     Hf   72  --   6.71521005E+01  6.97722137E+01 -2.28319434E+00  9.14524094E+00
  34   34   18     Hf   72  --   6.69142389E+01  6.62433077E+01 -2.51379789E+00  9.14462502E+00
  35   35   18     Hf   72  --   6.69142389E+01  6.62433077E+01 -2.51379789E+00  9.14462502E+00
  36   36   17     Hf   72  --   6.71521005E+01  6.97722137E+01 -2.28319434E+00  9.14524094E+00
------------------------------------------------------------------------------------------------
  Sum                            3.74189796E+03  7.77072305E+02 -5.83519899E-11  2.84000000E+02
```

critic2 took 5.9 s, reading the grids included, with 16 threads (Intel(R) Xeon(R) Processor @ 2.80GHz).

The basins hold 284.000 of the cell's 284 valence electrons, and fill 554.49 of its 554.49 Å³. An atom's charge is the valence count that the calculation gives it, less the electrons N in its basin. Its radius is that of a sphere of the basin's volume.

| Site | Atoms | Fractional position | Valence | N | Charge (e) | Volume (Å³) | Radius (Å) |
| --- | --- | --- | --- | --- | --- | --- | --- |
| Tb | 2 | 0.464 0.669 0.484 | 9 | 6.659 | +2.341 | 13.11 | 1.46 |
| Pr | 2 | 0.982 0.827 0.015 | 11 | 8.562 | +2.438 | 16.32 | 1.57 |
| Hf1 | 2 | 0.965 0.977 0.700 | 12 | 9.145 | +2.855 | 9.95 | 1.33 |
| Hf2 | 2 | 0.476 0.518 0.786 | 12 | 9.145 | +2.855 | 9.92 | 1.33 |
| F1 | 2 | 0.270 0.376 0.661 | 7 | 7.737 | -0.737 | 16.23 | 1.57 |
| F2 | 2 | 0.636 0.451 0.483 | 7 | 7.769 | -0.769 | 15.18 | 1.54 |
| F3 | 2 | 0.482 0.670 0.690 | 7 | 7.739 | -0.739 | 15.12 | 1.53 |
| F4 | 2 | 0.280 0.572 0.300 | 7 | 7.742 | -0.742 | 16.51 | 1.58 |
| F5 | 2 | 0.339 0.934 0.979 | 7 | 7.793 | -0.793 | 15.81 | 1.56 |
| F6 | 2 | 0.003 0.635 0.119 | 7 | 7.749 | -0.749 | 17.28 | 1.60 |
| F7 | 2 | 0.962 0.830 0.801 | 7 | 7.750 | -0.750 | 15.54 | 1.55 |
| F8 | 2 | 0.188 0.608 0.883 | 7 | 7.745 | -0.745 | 16.89 | 1.59 |
| F9 | 2 | 0.244 0.872 0.601 | 7 | 7.737 | -0.737 | 16.48 | 1.58 |
| F10 | 2 | 0.667 0.662 0.920 | 7 | 7.749 | -0.749 | 16.45 | 1.58 |
| F11 | 2 | 0.762 0.831 0.573 | 7 | 7.739 | -0.739 | 15.94 | 1.56 |
| F12 | 2 | 0.167 0.934 0.212 | 7 | 7.750 | -0.750 | 16.89 | 1.59 |
| F13 | 2 | 0.171 0.116 0.828 | 7 | 7.748 | -0.748 | 16.85 | 1.59 |
| F14 | 2 | 0.950 0.135 0.610 | 7 | 7.741 | -0.741 | 16.77 | 1.59 |

For an error bar the charges were found again in r²SCAN with lighter settings: 500 eV, a 2×1×1 mesh, a grid of 72×108×144 points and no rVV10.

```
* Integrated atomic properties
# Integrable properties 1 to 4
# Id   cp   ncp   Name  Z   mult     Volume            Pop             Lap          electrons
  1    1    1      F    9   --   1.09340437E+02  9.63179895E+00  4.25560087E-01  7.73720321E+00
  2    2    2      F    9   --   1.02279905E+02  9.75818241E+00 -2.62079569E-01  7.76904593E+00
  3    3    3      F    9   --   1.02248379E+02  9.70404871E+00 -9.96419615E-01  7.73961249E+00
  4    4    4      F    9   --   1.11994870E+02  9.81192023E+00  5.31420535E-01  7.74302530E+00
  5    5    5      F    9   --   1.06418188E+02  9.80580934E+00  7.84327782E-01  7.79434237E+00
  6    6    1      F    9   --   1.09340437E+02  9.63179895E+00  4.25560087E-01  7.73720321E+00
  7    7    4      F    9   --   1.11994870E+02  9.81192023E+00  5.31420536E-01  7.74302530E+00
  8    8    6      F    9   --   1.15885007E+02  9.70151579E+00  2.54030625E+00  7.74874810E+00
  9    9    7      F    9   --   1.04950612E+02  9.67581492E+00 -2.21194058E+00  7.75080481E+00
  10   10   8      F    9   --   1.13416983E+02  9.67825823E+00 -4.26519311E-01  7.74455090E+00
  11   11   9      F    9   --   1.10679703E+02  9.65034051E+00 -1.83143863E-01  7.73720646E+00
  12   12   10     F    9   --   1.10409990E+02  9.68140058E+00  5.28165083E-02  7.74873526E+00
  13   13   11     F    9   --   1.06988285E+02  9.70294743E+00  1.29032393E-01  7.73828821E+00
  14   14   6      F    9   --   1.15885007E+02  9.70151579E+00  2.54030625E+00  7.74874810E+00
  15   15   12     F    9   --   1.13936923E+02  9.76735348E+00 -6.79189932E-01  7.75037434E+00
  16   16   5      F    9   --   1.06418188E+02  9.80580934E+00  7.84327782E-01  7.79434237E+00
  17   17   7      F    9   --   1.04950612E+02  9.67581492E+00 -2.21194058E+00  7.75080481E+00
  18   18   13     F    9   --   1.13157879E+02  9.66014122E+00 -1.53731728E-01  7.74753361E+00
  19   19   2      F    9   --   1.02279905E+02  9.75818241E+00 -2.62079569E-01  7.76904593E+00
  20   20   12     F    9   --   1.13936923E+02  9.76735348E+00 -6.79189932E-01  7.75037434E+00
  21   21   13     F    9   --   1.13157879E+02  9.66014122E+00 -1.53731728E-01  7.74753361E+00
  22   22   14     F    9   --   1.13119519E+02  9.66760034E+00 -4.68101219E-01  7.74090574E+00
  23   23   3      F    9   --   1.02248379E+02  9.70404871E+00 -9.96419615E-01  7.73961249E+00
  24   24   11     F    9   --   1.06988285E+02  9.70294743E+00  1.29032393E-01  7.73828821E+00
  25   25   10     F    9   --   1.10409990E+02  9.68140058E+00  5.28165083E-02  7.74873526E+00
  26   26   9      F    9   --   1.10679703E+02  9.65034051E+00 -1.83143863E-01  7.73720646E+00
  27   27   8      F    9   --   1.13416983E+02  9.67825823E+00 -4.26519311E-01  7.74455090E+00
  28   28   14     F    9   --   1.13119519E+02  9.66760034E+00 -4.68101219E-01  7.74090574E+00
  29   29   15     Pr   59  --   1.10320600E+02  5.42545930E+01  3.16710095E+00  8.55955820E+00
  30   30   15     Pr   59  --   1.10320600E+02  5.42545930E+01  3.16710095E+00  8.55955820E+00
  31   31   16     Tb   65  --   8.86831995E+01  5.76581651E+01  1.70303014E-01  6.65690590E+00
  32   32   16     Tb   65  --   8.86831995E+01  5.76581651E+01  1.70303014E-01  6.65690590E+00
  33   33   17     Hf   72  --   6.74642945E+01  6.21597367E+01 -1.02971242E+00  9.14650553E+00
  34   34   18     Hf   72  --   6.72987591E+01  6.90523864E+01 -1.06069826E+00  9.14594082E+00
  35   35   18     Hf   72  --   6.72987591E+01  6.90523864E+01 -1.06069826E+00  9.14594082E+00
  36   36   17     Hf   72  --   6.74642945E+01  6.21597367E+01 -1.02971242E+00  9.14650553E+00
  37    --   --    ??   --  --   2.72382945E-01  1.63980641E-04  6.61540865E-03  1.63480967E-04
  38    --   --    ??   --  --   2.72382945E-01  1.63980641E-04  6.61540865E-03  1.63480967E-04
  39    --   --    ??   --  --   3.67940685E-01  1.54971009E-04 -1.94599502E-01  1.54471089E-04
  40    --   --    ??   --  --   3.67940685E-01  1.54971009E-04 -1.94599502E-01  1.54471089E-04
  41    --   --    ??   --  --   1.23145296E+00  2.77541127E-04 -1.71353943E-01  2.76349003E-04
  42    --   --    ??   --  --   1.23145296E+00  2.77541127E-04 -1.71353943E-01  2.76349003E-04
  43    --   --    ??   --  --   4.83671879E-01  1.12164511E-04  3.00070035E-02  1.11530822E-04
  44    --   --    ??   --  --   4.83671879E-01  1.12164511E-04  3.00070035E-02  1.11530822E-04
------------------------------------------------------------------------------------------------
  Sum                            3.74189796E+03  7.58045444E+02 -2.25185010E-11  2.83999986E+02
```

critic2 took 3.6 s, reading the grids included, with 16 threads (AMD EPYC).

Then they were found with those settings in the hybrid HSE06.

```
       N       E                     dE             d eps       ncg     rms          rms(c)
DAV:   1    -0.317389406858E+03   -0.31739E+03   -0.68974E+00   800   0.100E+01    0.192E+02
DAV:   2    -0.317453008280E+03   -0.63601E-01   -0.45195E-01  1096   0.252E+00    0.188E+02
DAV:   3    -0.317437659080E+03    0.15349E-01   -0.27627E-02  1072   0.597E-01    0.151E+02
DAV:   4    -0.317430409341E+03    0.72497E-02   -0.88813E-03   840   0.338E-01    0.117E+02
DAV:   5    -0.317427699445E+03    0.27099E-02   -0.44292E-03   752   0.234E-01    0.906E+01
DAV:   6    -0.317426760607E+03    0.93884E-03   -0.21921E-03   728   0.180E-01    0.694E+01
DAV:   7    -0.317426471702E+03    0.28890E-03   -0.11078E-03   552   0.144E-01    0.541E+01
DAV:   8    -0.317426414307E+03    0.57395E-04   -0.65640E-04   528   0.120E-01    0.411E+01
DAV:   9    -0.317426432739E+03   -0.18432E-04   -0.48498E-04   440   0.127E-01    0.313E+01
DAV:  10    -0.317426482124E+03   -0.49385E-04   -0.38175E-04   440   0.918E-02    0.244E+01
DAV:  11    -0.317426523334E+03   -0.41210E-04   -0.22311E-04   400   0.887E-02    0.188E+01
DAV:  12    -0.317426556820E+03   -0.33486E-04   -0.17093E-04   400   0.682E-02    0.146E+01
DAV:  13    -0.317426583021E+03   -0.26201E-04   -0.12077E-04   400   0.645E-02    0.113E+01
DAV:  14    -0.317426602250E+03   -0.19229E-04   -0.87383E-05   400   0.483E-02
   1 F= -.31742660E+03 E0= -.31742660E+03  d E =-.139775E-22
```

```
* Integrated atomic properties
# Integrable properties 1 to 4
# Id   cp   ncp   Name  Z   mult     Volume            Pop             Lap          electrons
  1    1    1      F    9   --   1.09562725E+02  9.63893941E+00  4.74193421E-01  7.74443130E+00
  2    2    2      F    9   --   1.02406622E+02  9.76461012E+00 -2.51312056E-01  7.77558171E+00
  3    3    3      F    9   --   1.02394344E+02  9.71096034E+00 -1.19534886E+00  7.74658095E+00
  4    4    4      F    9   --   1.12181516E+02  9.81847084E+00  5.51530698E-01  7.74971875E+00
  5    5    5      F    9   --   1.06707622E+02  9.80988854E+00  8.19443475E-01  7.79763862E+00
  6    6    1      F    9   --   1.09562714E+02  9.63893979E+00  4.74197606E-01  7.74443101E+00
  7    7    4      F    9   --   1.12181502E+02  9.81847091E+00  5.51530829E-01  7.74971828E+00
  8    8    6      F    9   --   1.15915477E+02  9.70747652E+00  2.52294174E+00  7.75448731E+00
  9    9    7      F    9   --   1.05196331E+02  9.68207794E+00 -2.19033926E+00  7.75686382E+00
  10   10   8      F    9   --   1.13597115E+02  9.68461091E+00 -4.25285370E-01  7.75066977E+00
  11   11   9      F    9   --   1.10795233E+02  9.65732529E+00 -1.93921888E-01  7.74427858E+00
  12   12   10     F    9   --   1.10597309E+02  9.68739468E+00  5.09974514E-02  7.75442808E+00
  13   13   11     F    9   --   1.07052709E+02  9.70958060E+00  1.28987486E-01  7.74503206E+00
  14   14   6      F    9   --   1.15915520E+02  9.70747708E+00  2.52293944E+00  7.75448791E+00
  15   15   12     F    9   --   1.14216346E+02  9.77339677E+00 -6.61779969E-01  7.75623867E+00
  16   16   5      F    9   --   1.06707624E+02  9.80988797E+00  8.19442261E-01  7.79763861E+00
  17   17   7      F    9   --   1.05196308E+02  9.68207794E+00 -2.19033828E+00  7.75686342E+00
  18   18   13     F    9   --   1.13449482E+02  9.66665196E+00 -1.33935423E-01  7.75378478E+00
  19   19   2      F    9   --   1.02406598E+02  9.76460985E+00 -2.51313661E-01  7.77558097E+00
  20   20   12     F    9   --   1.14216354E+02  9.77339750E+00 -6.61781691E-01  7.75623900E+00
  21   21   13     F    9   --   1.13449496E+02  9.66665194E+00 -1.33936424E-01  7.75378522E+00
  22   22   14     F    9   --   1.12971635E+02  9.67437432E+00 -4.78849655E-01  7.74777642E+00
  23   23   3      F    9   --   1.02394347E+02  9.71096033E+00 -1.19534246E+00  7.74658069E+00
  24   24   11     F    9   --   1.07052671E+02  9.70958042E+00  1.28984949E-01  7.74503121E+00
  25   25   10     F    9   --   1.10597316E+02  9.68739433E+00  5.09970482E-02  7.75442759E+00
  26   26   9      F    9   --   1.10795226E+02  9.65732540E+00 -1.93921356E-01  7.74427863E+00
  27   27   8      F    9   --   1.13597114E+02  9.68461099E+00 -4.25287426E-01  7.75067012E+00
  28   28   14     F    9   --   1.12971643E+02  9.67437395E+00 -4.78848620E-01  7.74777664E+00
  29   29   15     Pr   59  --   1.09199231E+02  5.42477262E+01  3.13345787E+00  8.55260093E+00
  30   30   15     Pr   59  --   1.09199217E+02  5.42477160E+01  3.13345649E+00  8.55260090E+00
  31   31   16     Tb   65  --   8.83882535E+01  5.76429148E+01  1.82453273E-01  6.64235482E+00
  32   32   16     Tb   65  --   8.83882518E+01  5.76429148E+01  1.82455307E-01  6.64235477E+00
  33   33   17     Hf   72  --   6.70056403E+01  6.21267976E+01 -9.73405722E-01  9.11373634E+00
  34   34   18     Hf   72  --   6.68591993E+01  6.90192913E+01 -9.34876146E-01  9.11312034E+00
  35   35   18     Hf   72  --   6.68592034E+01  6.90192923E+01 -9.34894156E-01  9.11312120E+00
  36   36   17     Hf   72  --   6.70056440E+01  6.21267977E+01 -9.73406156E-01  9.11373697E+00
  37    --   --    ??   --  --   2.77355086E-01  1.54388705E-04  6.94975912E-03  1.54812771E-04
  38    --   --    ??   --  --   2.77355053E-01  1.54388452E-04  6.94974277E-03  1.54811985E-04
  39    --   --    ??   --  --   3.74042987E-01  1.43590490E-04 -2.65205834E-01  1.45098244E-04
  40    --   --    ??   --  --   3.74042707E-01  1.43590338E-04 -2.65205950E-01  1.45094036E-04
  41    --   --    ??   --  --   1.28904998E+00  2.60540502E-04 -1.92133266E-01  2.63594440E-04
  42    --   --    ??   --  --   1.28904858E+00  2.60539504E-04 -1.92133218E-01  2.63595200E-04
  43    --   --    ??   --  --   5.11763502E-01  1.03868708E-04  2.54458669E-02  1.06293933E-04
  44    --   --    ??   --  --   5.11763032E-01  1.03868389E-04  2.54481283E-02  1.06288892E-04
------------------------------------------------------------------------------------------------
  Sum                            3.74189796E+03  7.58046292E+02 -3.24709877E-11  2.83999986E+02
```

The error bar is the root of the sum of the squares of the two changes in each element's mean. It covers the settings and the choice between these two functionals, and not the choice of how to divide space.

| Element | First run (e) | Lighter settings (e) | HSE06 (e) | ± |
| --- | --- | --- | --- | --- |
| Tb | +2.341 | +2.343 | +2.358 | 0.015 |
| Pr | +2.438 | +2.440 | +2.447 | 0.008 |
| Hf | +2.855 | +2.854 | +2.887 | 0.033 |
| F | -0.749 | -0.749 | -0.756 | 0.006 |

Hirshfeld's rule divides space otherwise. It shares the density at each point among the atoms in proportion to their free, neutral densities, and usually gives smaller charges. Here it was applied to the smooth valence density of the first run.

```
* Integrated atomic properties
# Integrable properties 1 to 4
# Id   cp   ncp   Name  Z   mult     Volume            Pop             Lap          electrons
  1    1    1      F    9   --   6.64339091E+01  9.28952274E+00 -2.20393060E+00  7.20062522E+00
  2    2    2      F    9   --   6.46719356E+01  9.39070921E+00 -2.05839705E+00  7.27117803E+00
  3    3    3      F    9   --   6.43259976E+01  9.17867323E+00 -2.21232727E+00  7.19706285E+00
  4    4    4      F    9   --   6.66520700E+01  9.24659477E+00 -2.21446489E+00  7.20299794E+00
  5    5    5      F    9   --   6.64047493E+01  9.26041337E+00 -2.11776072E+00  7.29807353E+00
  6    6    1      F    9   --   6.64339091E+01  9.28952274E+00 -2.20393060E+00  7.20062522E+00
  7    7    4      F    9   --   6.66520700E+01  9.24659477E+00 -2.21446489E+00  7.20299794E+00
  8    8    6      F    9   --   6.80469857E+01  9.20210944E+00 -2.19982875E+00  7.22049193E+00
  9    9    7      F    9   --   6.54499270E+01  9.17904718E+00 -2.22765964E+00  7.21107938E+00
  10   10   8      F    9   --   6.80250035E+01  9.25855183E+00 -2.20869592E+00  7.21389650E+00
  11   11   9      F    9   --   6.66194290E+01  9.21933169E+00 -2.19208295E+00  7.20295169E+00
  12   12   10     F    9   --   6.67939011E+01  9.21110453E+00 -2.24048709E+00  7.21430063E+00
  13   13   11     F    9   --   6.57408978E+01  9.19495729E+00 -2.20439324E+00  7.20366229E+00
  14   14   6      F    9   --   6.80469857E+01  9.20210944E+00 -2.19982875E+00  7.22049193E+00
  15   15   12     F    9   --   6.77631997E+01  9.23919325E+00 -2.22354549E+00  7.21543120E+00
  16   16   5      F    9   --   6.64047493E+01  9.26041337E+00 -2.11776072E+00  7.29807353E+00
  17   17   7      F    9   --   6.54499270E+01  9.17904718E+00 -2.22765964E+00  7.21107938E+00
  18   18   13     F    9   --   6.75841786E+01  9.19738648E+00 -2.22696745E+00  7.21032322E+00
  19   19   2      F    9   --   6.46719356E+01  9.39070921E+00 -2.05839705E+00  7.27117803E+00
  20   20   12     F    9   --   6.77631997E+01  9.23919325E+00 -2.22354549E+00  7.21543120E+00
  21   21   13     F    9   --   6.75841786E+01  9.19738648E+00 -2.22696745E+00  7.21032322E+00
  22   22   14     F    9   --   6.71349655E+01  9.18016606E+00 -2.15818605E+00  7.21132777E+00
  23   23   3      F    9   --   6.43259976E+01  9.17867323E+00 -2.21232727E+00  7.19706285E+00
  24   24   11     F    9   --   6.57408978E+01  9.19495729E+00 -2.20439324E+00  7.20366229E+00
  25   25   10     F    9   --   6.67939011E+01  9.21110453E+00 -2.24048709E+00  7.21430063E+00
  26   26   9      F    9   --   6.66194290E+01  9.21933169E+00 -2.19208295E+00  7.20295169E+00
  27   27   8      F    9   --   6.80250035E+01  9.25855183E+00 -2.20869592E+00  7.21389650E+00
  28   28   14     F    9   --   6.71349655E+01  9.18016606E+00 -2.15818605E+00  7.21132777E+00
  29   29   15     Pr   59  --   2.68390354E+02  5.61860894E+01  7.47260578E+00  1.02110245E+01
  30   30   15     Pr   59  --   2.68390354E+02  5.61860894E+01  7.47260578E+00  1.02110245E+01
  31   31   16     Tb   65  --   2.25996291E+02  6.30030477E+01  7.05546195E+00  8.29590288E+00
  32   32   16     Tb   65  --   2.25996291E+02  6.30030477E+01  7.05546195E+00  8.29590288E+00
  33   33   17     Hf   72  --   2.24349873E+02  7.18134915E+01  8.06409917E+00  1.12097932E+01
  34   34   18     Hf   72  --   2.20565315E+02  6.82857629E+01  8.09656021E+00  1.12098773E+01
  35   35   18     Hf   72  --   2.20565315E+02  6.82857629E+01  8.09656021E+00  1.12098773E+01
  36   36   17     Hf   72  --   2.24349873E+02  7.18134915E+01  8.06409917E+00  1.12097932E+01
------------------------------------------------------------------------------------------------
  Sum                            3.74189796E+03  7.77072305E+02  1.39335654E-10  2.84000000E+02
```

critic2 took 19.8 s, reading the grids included, with 16 threads (Intel(R) Xeon(R) Processor @ 2.80GHz).

| Element | Valence | Mean N | Hirshfeld charge (e) | Bader charge (e) |
| --- | --- | --- | --- | --- |
| Tb | 9 | 8.296 | +0.704 | +2.341 |
| Pr | 11 | 10.211 | +0.789 | +2.438 |
| Hf | 12 | 11.210 | +0.790 | +2.855 |
| F | 7 | 7.220 | -0.220 | -0.749 |

The nominal charges are oxidation states that were assumed with the composition, and not calculated, so they need not be this structure's. Against them the mean Bader charges are Tb +2.34 for +3 (78%), Pr +2.44 for +3 (81%), Hf +2.86 for +4 (71%) and F -0.75 for -1 (75%).

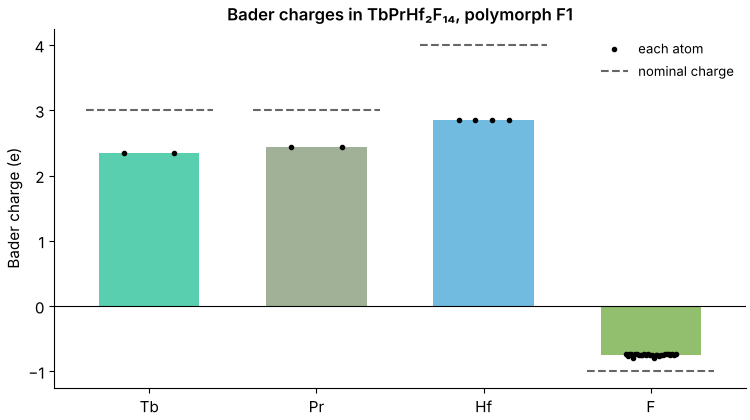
Ordering F1-1 (P21). The Bader charge of each atom (dots) and each element's mean (bars), with the assumed nominal charges (dashed).

Neighbours are pairs with no third atom in the sphere that they span, and within 1.2 times either atom's nearest distance, with each distance scaled by the two covalent radii. A contact with under a fifth of the density of the densest one between the same elements is left out, as is one whose line dips twice. Along each pair's straight line the density of all electrons was interpolated, and its least value found. That lies close to the bond critical point of an unbent bond. It is low where closed shells touch, and higher where electrons are shared. Its place divides the distance into two radii.

| Pair | Distance (Å) | In the cell | Least density (e/Å³) | First radius (Å) | Second radius (Å) |
| --- | --- | --- | --- | --- | --- |
| Hf2–F8 | 1.991 | 2 | 0.758 | 1.06 | 0.94 |
| Hf1–F13 | 1.993 | 2 | 0.754 | 1.06 | 0.94 |
| Hf2–F6 | 1.993 | 2 | 0.751 | 1.06 | 0.94 |
| Hf2–F1 | 1.994 | 2 | 0.752 | 1.06 | 0.94 |
| Hf2–F3 | 1.995 | 2 | 0.752 | 1.06 | 0.94 |
| Hf1–F14 | 1.996 | 2 | 0.745 | 1.06 | 0.94 |
| Hf1–F9 | 1.998 | 2 | 0.742 | 1.06 | 0.94 |
| Hf1–F7 | 1.998 | 2 | 0.749 | 1.06 | 0.94 |
| Hf1–F12 | 2.001 | 2 | 0.740 | 1.06 | 0.94 |
| Hf2–F10 | 2.001 | 2 | 0.737 | 1.06 | 0.94 |
| Hf1–F11 | 2.007 | 2 | 0.722 | 1.06 | 0.94 |
| Hf2–F4 | 2.014 | 2 | 0.712 | 1.07 | 0.95 |
| Tb–F2 | 2.199 | 2 | 0.495 | 1.19 | 1.01 |
| Tb–F2 | 2.229 | 2 | 0.458 | 1.20 | 1.03 |
| Tb–F11 | 2.259 | 2 | 0.410 | 1.22 | 1.04 |
| Tb–F4 | 2.273 | 2 | 0.397 | 1.23 | 1.05 |
| Tb–F9 | 2.297 | 2 | 0.371 | 1.24 | 1.06 |
| Tb–F14 | 2.328 | 2 | 0.341 | 1.26 | 1.07 |
| Tb–F3 | 2.332 | 2 | 0.340 | 1.26 | 1.07 |
| Tb–F1 | 2.332 | 2 | 0.338 | 1.26 | 1.07 |
| Pr–F5 | 2.299 | 2 | 0.438 | 1.26 | 1.03 |
| Pr–F5 | 2.316 | 2 | 0.420 | 1.27 | 1.04 |
| Pr–F10 | 2.365 | 2 | 0.359 | 1.30 | 1.06 |
| Pr–F6 | 2.387 | 2 | 0.340 | 1.31 | 1.07 |
| Pr–F12 | 2.397 | 2 | 0.334 | 1.32 | 1.08 |
| Pr–F8 | 2.410 | 2 | 0.323 | 1.33 | 1.08 |
| Pr–F7 | 2.438 | 2 | 0.303 | 1.34 | 1.10 |
| Pr–F13 | 2.442 | 2 | 0.298 | 1.34 | 1.10 |

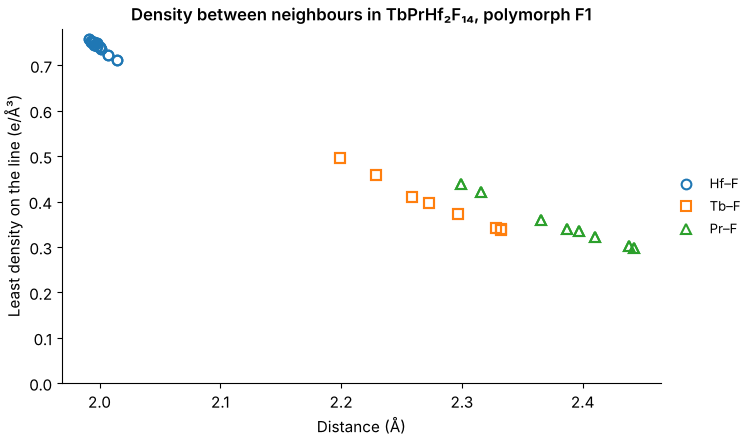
Ordering F1-1 (P21). The least electron density on the straight line between each pair of neighbours, against their distance.

This is the density in e/Å³ along the densest contact of each pair of elements, against the share of the way from the first atom to the second.

| Share | Hf–F, 1.99 Å | Tb–F, 2.20 Å | Pr–F, 2.30 Å |
| --- | --- | --- | --- |
| 0.15 | 94.6 | 61.1 | 46.2 |
| 0.20 | 27.9 | 18.1 | 14.7 |
| 0.25 | 11.6 | 7.38 | 5.46 |
| 0.30 | 6.06 | 4.02 | 3 |
| 0.35 | 3.32 | 2.31 | 1.87 |
| 0.40 | 1.85 | 1.32 | 1.16 |
| 0.45 | 1.11 | 0.785 | 0.725 |
| 0.50 | 0.802 | 0.545 | 0.5 |
| 0.55 | 0.773 | 0.499 | 0.438 |
| 0.60 | 0.968 | 0.616 | 0.519 |
| 0.65 | 1.43 | 0.934 | 0.78 |
| 0.70 | 2.27 | 1.58 | 1.34 |
| 0.75 | 3.72 | 2.77 | 2.42 |
| 0.80 | 6.09 | 4.91 | 4.43 |
| 0.85 | 9.47 | 8.34 | 7.82 |

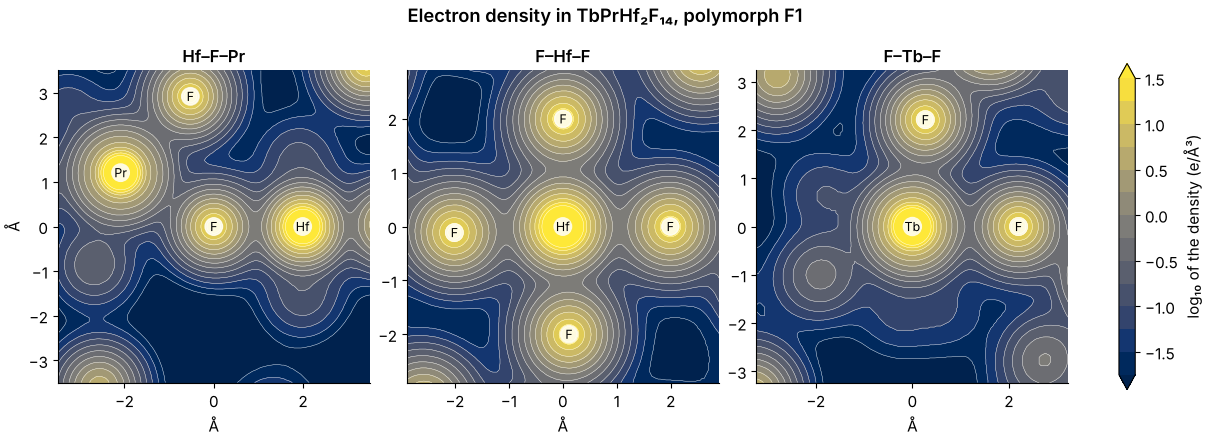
Ordering F1-1 (P21). The density of all electrons in planes through Hf–F–Pr, F–Hf–F and F–Tb–F, with contours a quarter of a decade apart. Atoms within 0.35 Å of a plane are labelled.

The electron localisation function, ELF, is near 1 where electrons pair, 0.5 in a uniform gas, and near 0 between closed shells. It was found from the smooth valence orbitals on a grid of 36×56×70 points, so it is only qualitative near a nucleus, and means nothing inside the cores. These are its values along the same lines.

| Share | Hf–F | Tb–F | Pr–F |
| --- | --- | --- | --- |
| 0.25 | 0.87 | 0.22 | 0.77 |
| 0.30 | 0.86 | 0.33 | 0.79 |
| 0.35 | 0.80 | 0.37 | 0.78 |
| 0.40 | 0.58 | 0.31 | 0.69 |
| 0.45 | 0.29 | 0.21 | 0.47 |
| 0.50 | 0.16 | 0.16 | 0.21 |
| 0.55 | 0.22 | 0.21 | 0.13 |
| 0.60 | 0.46 | 0.41 | 0.28 |
| 0.65 | 0.70 | 0.65 | 0.56 |
| 0.70 | 0.81 | 0.80 | 0.76 |
| 0.75 | 0.81 | 0.83 | 0.83 |

| Pair | Mean ELF where the density is least |
| --- | --- |
| Hf–F | 0.17 |
| Tb–F | 0.14 |
| Pr–F | 0.10 |

Its maxima above 0.6 that lie over 0.45 Å from every nucleus mark bonding pairs, lone pairs, or the closed outer shell of an anion or a cation. One this close to a heavy atom can lie inside its core. In a void with almost no density the function is unreliable. Those over 0.5 Å beyond the nearest atom's covalent radius aren't listed. This is the highest beside each site.

| Nearest site | ELF | Fractional position | Distance (Å) | Next nearest | Its distance (Å) |
| --- | --- | --- | --- | --- | --- |
| Hf1 | 0.88 | 0.444 0.982 0.257 | 0.53 | F12 | 1.66 |
| Hf2 | 0.88 | 0.917 0.446 0.229 | 0.53 | F3 | 1.64 |
| F3 | 0.85 | 0.472 0.732 0.714 | 0.56 | Hf2 | 2.32 |
| F12 | 0.85 | 0.111 0.911 0.243 | 0.56 | Hf1 | 2.24 |
| F4 | 0.85 | 0.861 0.429 0.729 | 0.56 | Hf2 | 2.33 |
| F7 | 0.85 | 0.944 0.768 0.786 | 0.55 | Hf1 | 2.38 |
| F8 | 0.85 | 0.611 0.429 0.114 | 0.56 | Hf2 | 2.32 |
| F1 | 0.85 | 0.750 0.679 0.329 | 0.55 | Hf2 | 2.27 |
| F9 | 0.85 | 0.306 0.911 0.586 | 0.56 | F14 | 2.28 |
| F13 | 0.85 | 0.167 0.179 0.843 | 0.55 | Hf1 | 2.35 |
| F11 | 0.85 | 0.806 0.821 0.529 | 0.54 | Hf1 | 2.23 |
| F2 | 0.84 | 0.583 0.429 0.514 | 0.55 | Tb | 2.32 |
| F10 | 0.84 | 0.611 0.696 0.957 | 0.54 | Hf2 | 2.26 |
| F5 | 0.84 | 0.417 0.911 0.000 | 0.56 | Pr | 2.46 |
| F6 | 0.84 | 0.528 0.393 0.929 | 0.54 | Hf2 | 2.25 |
| F14 | 0.84 | 0.389 0.821 0.400 | 0.56 | Tb | 1.95 |
| Pr | 0.83 | 0.583 0.232 0.986 | 0.78 | F8 | 1.85 |

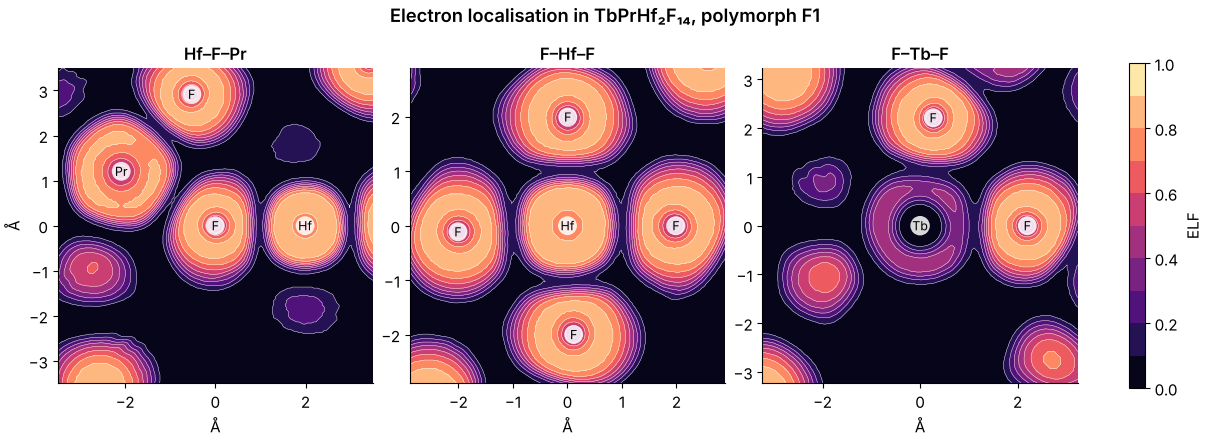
Ordering F1-1 (P21). The electron localisation function of the valence electrons in planes through Hf–F–Pr, F–Hf–F and F–Tb–F. Atoms within 0.35 Å of a plane are labelled, and values inside their cores mean nothing. Any specks or ragged edges where the density is low are numerical noise.

VASP averages an electron's electrostatic energy in the smooth density over a small sphere round each nucleus. Between atoms of one element, a lower energy tends to bind the core electrons more tightly. It isn't a core level, which also feels exchange and correlation, and the true shape of the atom's own shells inside its sphere. So calculated core levels can split by more or less. These are VASP's values in eV, with the atoms in order of atomic number.

```
 average (electrostatic) potential at core
       1-121.0210       2-120.1326       3-120.9786       4-121.0982       5-120.0827
       6-121.0210       7-121.0982       8-121.0085       9-120.8672      10-121.0232
      11-121.0974      12-121.0569      13-121.0885      14-121.0085      15-121.0005
      16-120.0827      17-120.8672      18-120.9690      19-120.1326      20-121.0005
      21-120.9690      22-120.9725      23-120.9786      24-121.0885      25-121.0569
      26-121.0974      27-121.0232      28-120.9725      29 -43.4594      30 -43.4594
      31 -41.0380      32 -41.0380      33 -97.6024      34 -97.6214      35 -97.6214
      36 -97.6024
```

| Site | Energy at the core (eV) | Below the element's mean (eV) | Madelung potential of the Bader charges (V) | Of the nominal charges (V) |
| --- | --- | --- | --- | --- |
| Tb | -41.038 | 0.00 | -21.79 | -28.26 |
| Pr | -43.459 | 0.00 | -21.37 | -27.09 |
| Hf1 | -97.602 | -0.01 | -26.57 | -36.61 |
| Hf2 | -97.621 | +0.01 | -26.56 | -36.66 |
| F1 | -121.021 | +0.14 | +9.20 | +12.69 |
| F2 | -120.133 | -0.75 | +8.71 | +11.13 |
| F3 | -120.979 | +0.09 | +9.41 | +12.93 |
| F4 | -121.098 | +0.21 | +9.46 | +12.96 |
| F5 | -120.083 | -0.80 | +8.83 | +10.53 |
| F6 | -121.008 | +0.12 | +9.25 | +12.40 |
| F7 | -120.867 | -0.02 | +9.45 | +12.68 |
| F8 | -121.023 | +0.14 | +9.25 | +12.45 |
| F9 | -121.097 | +0.21 | +9.27 | +12.81 |
| F10 | -121.057 | +0.17 | +9.39 | +12.52 |
| F11 | -121.088 | +0.20 | +9.30 | +12.81 |
| F12 | -121.001 | +0.12 | +9.47 | +12.72 |
| F13 | -120.969 | +0.08 | +9.30 | +12.49 |
| F14 | -120.972 | +0.09 | +9.04 | +12.49 |

The Madelung potentials are Ewald sums over point charges at the other nuclei. A higher one binds electrons more tightly, but it leaves out the atom's own charge and the shapes of its neighbours, so it need not follow small shifts. Their energy, E = ½ Σ qV, is -9.77 eV per atom with the Bader charges and -17.58 with the nominal ones.

### Means over the orderings

The weights are scaled to add to one: 0.724 and 0.276. The spread is the weighted standard deviation.

| Element | Bader charge (e) | Spread between orderings (e) | Volume (Å³) |
| --- | --- | --- | --- |
| Tb | +2.338 | 0.002 | 13.09 |
| Pr | +2.440 | 0.002 | 16.34 |
| Hf | +2.854 | 0.000 | 9.94 |
| F | -0.749 | 0.000 | 16.29 |

| Pair | Distance (Å) | Least density (e/Å³) | Orderings that have it |
| --- | --- | --- | --- |
| Hf–F | 1.999 | 0.743 | F1-2 (P-1) and F1-1 (P21) |
| Tb–F | 2.281 | 0.396 | F1-2 (P-1) and F1-1 (P21) |
| Pr–F | 2.382 | 0.351 | F1-2 (P-1) and F1-1 (P21) |

## Elastic constants of TbPrHf2F14, polymorph F1

The elastic tensor says how hard the crystal is to deform in each way, and so whether it is mechanically stable, how stiff a polycrystal or a film of it would be, and how fast sound travels in it. It is found here by straining the cell a little, relaxing the atoms and reading the stress.

The runs' final points are from VASP's build patched-r9.

This polymorph has several orderings, and the values are for one of them: F1-2, 36 atoms in P-1, standing for 68% of the weight at 300 K.

### The set-up

The calculations are in VASP, with the projector augmented-wave method, plane waves up to 600 eV and r²SCAN+rVV10. The cell has 36 atoms, and its k-mesh is 3×2×2, centred on Γ. There is no spin polarisation or spin–orbit coupling. The 4f electrons of Pr are frozen in the core, as in the trivalent ion, so any moment of theirs, its coupling to strain and any change of valence are left out. The 4f electrons of Tb are frozen in the core, as in the trivalent ion, so any moment of theirs, its coupling to strain and any change of valence are left out. Every distorted cell keeps that mesh and the same Fourier grids, of which the finer is 90×144×162, so that the errors of the grids cancel between cells. VASP calculates one fixed geometry at a time, which is called a point, and a quasi-Newton optimiser outside it moves the atoms between points, with a first guess at the curvatures that it corrects as it goes. The first point of a run starts from rough orbitals in PBE.

These settings move the minimum a little, so the cell was relaxed again, from where an earlier relaxation had ended, and then the atoms alone. The points' volumes were 554.68, 543.65, 554.48, 541.85, 554.08, 554.08, 554.08 and 554.08 Å³. The second is a deliberate change, which tests the stress against the energy. A soft crystal's stress depends strongly on where its atoms sit, so the limit on forces is 3 meV/Å, or 6 after eight points. VASP's input for the last of these points was:

```
ENCUT = 600
PREC = Normal
LASPH = True
GGA_COMPAT = False
LMAXMIX = 6
LREAL = False
ISIF = 2
ALGO = Normal
EDIFF = 1.8e-06
NELM = 100
NELMIN = 5
NBANDS = 175
ISMEAR = 0
SIGMA = 0.03
NGXF = 90
NGYF = 144
NGZF = 162
NGX = 36
NGY = 60
NGZ = 72
AMIX = 0.4
AMIX_MAG = 0.6
BMIX_MAG = 0.3
AMIN = 0.1
METAGGA = R2SCAN
LUSE_VDW = True
IVDW_NL = 2
BPARAM = 11.95
CPARAM = 0.0093
```

At the first point the electrons settled in these cycles, whose columns are the step, the energy in eV, its change, the change of the band energy, the number of evaluations, and the residuals of the orbitals and of the density:

```
DAV:   1    -0.543060054608E+03   -0.54306E+03   -0.12238E+01  3700   0.144E+01    0.857E+01
DAV:   2    -0.542664960959E+03    0.39509E+00   -0.17694E+00  4160   0.755E+00    0.530E+01
DAV:   3    -0.542666416652E+03   -0.14557E-02   -0.40923E-01  4330   0.256E+00    0.290E+00
DAV:   4    -0.542650564287E+03    0.15852E-01   -0.10960E-01  4280   0.194E+00    0.230E+00
DAV:   5    -0.542649957966E+03    0.60632E-03   -0.99496E-03  4360   0.565E-01    0.181E+00
DAV:   6    -0.542649871234E+03    0.86732E-04   -0.73865E-04  4260   0.162E-01    0.224E-01
DAV:   7    -0.542649850180E+03    0.21054E-04   -0.88849E-05  5010   0.673E-02    0.844E-02
DAV:   8    -0.542649848415E+03    0.17651E-05   -0.83080E-06  2950   0.175E-02
```

For each point the next listing has VASP's last cycle, its energy in eV and its stress, and then the largest force. The stress is in kbar, in the order xx, yy, zz, xy, yz, zx, and is positive in compression. Below, stresses are multiplied by −0.1, to be in GPa and positive in tension, and are put in the order xx, yy, zz, yz, xz, xy.

```
point 1
DAV:   8    -0.542649848415E+03    0.17651E-05   -0.83080E-06  2950   0.175E-02
   1 F= -.54264985E+03 E0= -.54264985E+03  d E =-.361713E-28
  in kB      -3.20983    -3.28796    -3.23518     0.00293    -0.00163     0.00131
  largest force 1.6 meV/Å
point 2
DAV:  13    -0.542622157189E+03    0.32285E-06   -0.10374E-06  1940   0.116E-02
   1 F= -.54262216E+03 E0= -.54262216E+03  d E =-.170192E-52
  in kB       4.25352     5.09257     5.08703    -0.16729     0.25028     0.05022
  largest force 18.6 meV/Å
point 3
DAV:  14    -0.542649817824E+03   -0.45480E-06   -0.13943E-06  1820   0.106E-02
   1 F= -.54264982E+03 E0= -.54264982E+03  d E =-.416098E-23
  in kB      -3.17394    -3.18199    -3.16893    -0.00096    -0.00170    -0.00167
  largest force 3.1 meV/Å
point 4
DAV:  12    -0.542591132815E+03   -0.11082E-05   -0.99926E-06  2870   0.182E-02
   1 F= -.54259113E+03 E0= -.54259113E+03  d E =-.200983E-50
  in kB       0.88706     6.25421     3.00801    -0.20659     0.69938    -0.24660
  largest force 105.6 meV/Å
point 5
DAV:  13    -0.542649963918E+03    0.41435E-06   -0.62772E-06  2450   0.140E-02
   1 F= -.54264996E+03 E0= -.54264996E+03  d E =-.243051E-23
  in kB      -2.96017    -2.88334    -2.94628    -0.00554    -0.01585     0.00348
  largest force 3.5 meV/Å
point 6
DAV:   5    -0.542649962977E+03    0.41473E-07   -0.22392E-07  1760   0.260E-03
   1 F= -.54264996E+03 E0= -.54264996E+03  d E =-.342750E-23
  in kB      -2.93395    -2.85908    -2.91591    -0.00531    -0.01677     0.00367
  largest force 3.1 meV/Å
point 7
DAV:   5    -0.542649973790E+03   -0.61287E-06   -0.84217E-06  2900   0.142E-02
   1 F= -.54264997E+03 E0= -.54264997E+03  d E =-.388719E-23
  in kB      -2.89654    -2.80573    -2.88360     0.01076    -0.02281    -0.00596
  largest force 1.0 meV/Å
point 8
DAV:   5    -0.542649973797E+03    0.18816E-07   -0.17360E-07  1730   0.233E-03
   1 F= -.54264997E+03 E0= -.54264997E+03  d E =-.493768E-23
  in kB      -2.89359    -2.80251    -2.87895     0.00958    -0.02248    -0.00590
  largest force 0.7 meV/Å
```

The last point's cell, and its atoms' positions in Å and forces in eV/Å, follow. The atoms are in the order 28 F, 2 Pr, 2 Tb and 4 Hf.

```
  volume of cell :      554.08
      direct lattice vectors                 reciprocal lattice vectors
     5.624820395 -0.000152676 -0.000005277     0.177783447 -0.000276742 -0.000253846
     0.014154264  9.092222707  0.000774531     0.000002954  0.109986966 -0.033605527
     0.020622768  3.310355905 10.834410265     0.000000086 -0.000007863  0.092300919

 POSITION                                       TOTAL-FORCE (eV/Angst)
 -----------------------------------------------------------------------------------
      5.37413      1.44599      0.94007         0.000009     -0.000113     -0.000314
      3.34502      2.58566      2.90415         0.000061     -0.000076     -0.000369
      4.14703      3.97483      0.57232         0.000128      0.000634     -0.000027
      5.31116      4.35119      4.99073        -0.000191     -0.000069     -0.000323
      5.04324      8.90250      8.33892        -0.000209     -0.000026      0.000265
      2.51532      4.72155      4.55131        -0.000053      0.000303      0.000230
      2.50684      1.74560      0.51089         0.000038      0.000090     -0.000485
      1.24953      5.55340      6.89348        -0.000040      0.000064      0.000294
      1.51256      8.42760     10.26286        -0.000128     -0.000634      0.000027
      0.20071      6.15241      9.36393        -0.000158      0.000058      0.000377
      5.45888      6.25001      1.47125         0.000158     -0.000058     -0.000377
      3.14053      6.44980      8.94504        -0.000207     -0.000469      0.000472
      2.51907      5.95263      1.89014         0.000207      0.000469     -0.000472
      4.11840      3.86428      9.35805         0.000038      0.000119      0.000315
      0.34844      8.05123      5.84445         0.000191      0.000069      0.000323
      2.31458      9.81676      7.93103        -0.000061      0.000076      0.000369
      4.28612     10.23160      6.04250        -0.000289     -0.000095      0.000656
      0.28547     10.95644      9.89511        -0.000009      0.000113      0.000314
      0.61635      3.49993      2.49626         0.000209      0.000026     -0.000265
      3.15276     10.65683     10.32429        -0.000038     -0.000090      0.000485
      3.14427      7.68087      6.28387         0.000053     -0.000303     -0.000230
      1.54120      8.53814      1.47713        -0.000038     -0.000119     -0.000315
      1.37347      2.17082      4.79268         0.000289      0.000095     -0.000656
      5.39635      9.48134      3.51224         0.000048     -0.000147     -0.000045
      0.26325      2.92109      7.32294        -0.000048      0.000147      0.000045
      2.68104      9.10904      3.83826         0.000104      0.000060     -0.000160
      2.97856      3.29338      6.99692        -0.000104     -0.000060      0.000160
      4.41007      6.84903      3.94170         0.000040     -0.000064     -0.000294
      1.38626      7.70337      7.95913        -0.000027     -0.000102      0.000108
      4.27334      4.69906      2.87605         0.000027      0.000102     -0.000108
      1.47022      1.48891      2.53605        -0.000085      0.000007      0.000059
      4.18938     10.91351      8.29913         0.000085     -0.000007     -0.000059
      1.44154      6.83199      0.44874         0.000176      0.000096      0.000064
      4.21806      5.57043     10.38644        -0.000176     -0.000096     -0.000064
      1.38156      3.81797      5.91972         0.000154      0.000155     -0.000257
      4.27803      8.58446      4.91546        -0.000154     -0.000155      0.000257
 -----------------------------------------------------------------------------------
    total drift:                               -0.000000      0.000000     -0.000000
```

This is the unstrained structure of polymorph F1. Reduced by its symmetry, with the conventional cell in Å and degrees and one atom of each site, it is:

```
P-1; a 5.625, b 9.092, c 11.329, α 73.0, β 89.9, γ 89.9
Tb 2i 0.260 0.079 0.234
Pr 2i 0.242 0.580 0.735
Hf 2i 0.254 0.736 0.041
Hf 2i 0.243 0.221 0.546
F 2i 0.955 0.127 0.087
F 2i 0.593 0.187 0.268
F 2i 0.736 0.418 0.053
F 2i 0.942 0.311 0.461
F 2i 0.892 0.699 0.770
F 2i 0.445 0.366 0.420
F 2i 0.445 0.175 0.047
F 2i 0.219 0.379 0.636
F 2i 0.032 0.362 0.864
F 2i 0.554 0.409 0.826
F 2i 0.729 0.111 0.864
F 2i 0.758 0.922 0.558
F 2i 0.956 0.925 0.324
F 2i 0.473 0.873 0.354
Tb has 8 F at 2.19–2.36 Å; Pr has 8 F at 2.31–2.43 Å; Hf has 6 F at 1.99–2.01 Å.
```

Tensors and directions refer to the frame that has x along a and y along b. In it the conventional cell's vectors, in Å, are:

```
a = 5.6248 -0.0002 0.0000
b = 0.0142 9.0922 0.0008
c = 0.0206 3.3104 10.8344
```

### The strained cells

Hooke's law in Voigt's notation is σ = C ε, where the indices 1 to 6 stand for xx, yy, zz, yz, xz and xy, and a shear is the engineering strain, twice the tensor's entry. The symmetry of this cell leaves 21 independent constants. Each strain gives six stresses, and 6 strains fix them all. Each is taken with both signs, and half the difference of the two stresses is used, which cancels the stress at rest and the term of second order. In each run the first point has the atoms carried along by the strain, and the later ones relax them at a fixed cell. The last geometry is calculated again, from its own orbitals, since the stress settles later than the energy. The forces' change between such repeats is their noise, and can take them a little over the limit.

Strain 1 is ε₁ = 1%.

```
point 1
DAV:   9    -0.542617208367E+03    0.93001E-06   -0.37813E-06  2520   0.119E-02
   1 F= -.54261721E+03 E0= -.54261721E+03  d E =-.191811E-22
  in kB     -21.54599    -9.85308   -12.96783     0.07193     3.85292     0.02328
  largest force 216.0 meV/Å
point 2
DAV:  11    -0.542640436642E+03    0.30446E-06   -0.24163E-06  2032   0.160E-02
   1 F= -.54264044E+03 E0= -.54264044E+03  d E =-.492626E-24
  in kB      -8.30449    -5.00530    -6.55476     0.11229     1.54094     0.01707
  largest force 15.2 meV/Å
point 3
DAV:   6    -0.542640520422E+03   -0.11891E-05   -0.19049E-06  2168   0.916E-03
   1 F= -.54264052E+03 E0= -.54264052E+03  d E =-.115251E-23
  in kB      -8.39813    -4.82925    -6.45109     0.09473     1.62388     0.00419
  largest force 2.0 meV/Å
point 4
DAV:   6    -0.542640515912E+03   -0.16915E-05   -0.21039E-06  2152   0.172E-02
   1 F= -.54264052E+03 E0= -.54264052E+03  d E =-.121987E-23
  in kB      -8.27233    -4.68304    -6.33476     0.05020     1.64671    -0.01677
  largest force 3.6 meV/Å
point 5
DAV:  14    -0.542640536394E+03   -0.36682E-07   -0.25542E-08  1600   0.107E-03
   1 F= -.54264054E+03 E0= -.54264054E+03  d E =-.116218E-23
  in kB      -8.30721    -4.75236    -6.38669     0.07558     1.62601    -0.00833
  largest force 1.2 meV/Å
point 6
DAV:  14    -0.542640536376E+03    0.11023E-08   -0.92205E-10  1600   0.214E-04
   1 F= -.54264054E+03 E0= -.54264054E+03  d E =-.118075E-23
  in kB      -8.30890    -4.75426    -6.38830     0.07559     1.62590    -0.00838
  largest force 1.1 meV/Å
```

The last point's cell, positions and forces are:

```
  volume of cell :      559.62
      direct lattice vectors                 reciprocal lattice vectors
     5.681068600 -0.000152700 -0.000005300     0.176023214 -0.000276742 -0.000253846
     0.014295800  9.092222700  0.000774500     0.000002925  0.109986966 -0.033605526
     0.020829000  3.310355900 10.834410300     0.000000086 -0.000007863  0.092300919

 POSITION                                       TOTAL-FORCE (eV/Angst)
 -----------------------------------------------------------------------------------
      5.44435      1.46096      0.92228        -0.000175      0.000115      0.000155
      3.34946      2.60214      2.89702         0.000316     -0.000363     -0.000333
      4.18823      3.97337      0.57905        -0.000224      0.000077      0.000059
      5.39727      4.37362      4.98776         0.000094     -0.000603      0.000438
      5.11825      8.91561      8.32729         0.000186     -0.000306      0.000137
      2.56071      4.70435      4.57074        -0.000342     -0.000391     -0.000299
      2.55870      1.72088      0.51687        -0.000157      0.000481     -0.000250
      1.28707      5.54408      6.90607        -0.000640     -0.000096     -0.000553
      1.52796      8.42905     10.25613         0.000224     -0.000077     -0.000059
      0.16767      6.17822      9.34425        -0.000042     -0.000215      0.000481
      5.54852      6.22421      1.49093         0.000042      0.000215     -0.000481
      3.14939      6.45140      8.96341         0.000305      0.000344     -0.000152
      2.56680      5.95103      1.87177        -0.000305     -0.000344      0.000152
      4.18334      3.87085      9.34819         0.000146     -0.000083      0.000033
      0.31893      8.02881      5.84742        -0.000094      0.000603     -0.000438
      2.36673      9.80029      7.93816        -0.000316      0.000363      0.000333
      4.32744     10.23507      6.04205         0.000014      0.000269     -0.000025
      0.27184     10.94147      9.91290         0.000175     -0.000115     -0.000155
      0.59794      3.48681      2.50789        -0.000186      0.000306     -0.000137
      3.15750     10.68155     10.31831         0.000157     -0.000481      0.000250
      3.15548      7.69808      6.26444         0.000342      0.000391      0.000299
      1.53285      8.53157      1.48699        -0.000146      0.000083     -0.000033
      1.38875      2.16736      4.79313        -0.000014     -0.000269      0.000025
      5.45798      9.48899      3.52178        -0.000137      0.000193      0.000049
      0.25821      2.91344      7.31340         0.000137     -0.000193     -0.000049
      2.72903      9.12792      3.82230         0.000287      0.000253      0.000511
      2.98716      3.27450      7.01288        -0.000287     -0.000253     -0.000511
      4.42912      6.85835      3.92911         0.000640      0.000096      0.000553
      1.40049      7.70517      7.95091         0.000052      0.000207      0.000185
      4.31570      4.69726      2.88427        -0.000052     -0.000207     -0.000185
      1.48172      1.49006      2.53124         0.000048     -0.000228      0.000011
      4.23448     10.91236      8.30394        -0.000048      0.000228     -0.000011
      1.45711      6.82784      0.45076        -0.000140      0.000102      0.000026
      4.25908      5.57458     10.38442         0.000140     -0.000102     -0.000026
      1.39922      3.81087      5.92496         0.000795      0.000622      0.000405
      4.31697      8.59156      4.91022        -0.000795     -0.000622     -0.000405
 -----------------------------------------------------------------------------------
    total drift:                                0.000000      0.000000      0.000000
```

Strain 1 reversed is ε₁ = −1%.

```
point 1
DAV:   9    -0.542615703555E+03    0.88540E-06   -0.37685E-06  2416   0.134E-02
   1 F= -.54261570E+03 E0= -.54261570E+03  d E =-.273652E-15
  in kB      16.74563     4.60096     7.83455    -0.04894    -4.20846    -0.03121
  largest force 234.1 meV/Å
point 2
DAV:  14    -0.542639076599E+03   -0.48749E-09   -0.19667E-08  1600   0.108E-03
   1 F= -.54263908E+03 E0= -.54263908E+03  d E =-.499129E-45
  in kB       0.82164    -1.90878    -0.30549    -0.26710    -1.42936     0.05142
  largest force 18.4 meV/Å
point 3
DAV:   9    -0.542639789434E+03   -0.11279E-05   -0.11472E-06  1984   0.835E-03
   1 F= -.54263979E+03 E0= -.54263979E+03  d E =-.387665E-46
  in kB       2.76245    -0.53404     0.99521    -0.05589    -1.75955    -0.00163
  largest force 3.3 meV/Å
point 4
DAV:   6    -0.542639812716E+03   -0.10669E-06   -0.10010E-06  1832   0.995E-03
   1 F= -.54263981E+03 E0= -.54263981E+03  d E =-.369646E-46
  in kB       2.66119    -0.65048     0.87938    -0.06394    -1.72324     0.03083
  largest force 1.5 meV/Å
point 5
DAV:  14    -0.542639815961E+03    0.79308E-09   -0.22830E-08  1600   0.566E-04
   1 F= -.54263982E+03 E0= -.54263982E+03  d E =-.337650E-46
  in kB       2.54879    -0.75140     0.78168    -0.09028    -1.72071     0.02823
  largest force 1.8 meV/Å
point 6
DAV:  14    -0.542639815967E+03    0.10914E-10   -0.71121E-10  1600   0.155E-04
   1 F= -.54263982E+03 E0= -.54263982E+03  d E =-.337256E-46
  in kB       2.55015    -0.74967     0.78326    -0.09020    -1.72060     0.02818
  largest force 1.8 meV/Å
```

The last point's cell, positions and forces are:

```
  volume of cell :      548.54
      direct lattice vectors                 reciprocal lattice vectors
     5.568572200 -0.000152700 -0.000005300     0.179579239 -0.000276743 -0.000253847
     0.014012800  9.092222700  0.000774500     0.000002984  0.109986966 -0.033605526
     0.020416600  3.310355900 10.834410300     0.000000088 -0.000007863  0.092300919

 POSITION                                       TOTAL-FORCE (eV/Angst)
 -----------------------------------------------------------------------------------
      5.30769      1.43045      0.95468        -0.000460      0.000798     -0.000682
      3.33934      2.57075      2.91258         0.000106      0.000089     -0.000298
      4.10972      3.97541      0.56590        -0.000181     -0.000240     -0.000258
      5.22732      4.33272      4.99374        -0.000236     -0.000029     -0.001038
      4.96882      8.89092      8.34929        -0.000120      0.000268      0.000346
      2.47039      4.73891      4.53302         0.000507     -0.000370      0.000206
      2.45939      1.76971      0.50751         0.000094      0.000375     -0.000137
      1.21797      5.56209      6.88376        -0.000509     -0.000171     -0.000159
      1.49328      8.42702     10.26928         0.000181      0.000240      0.000258
      0.23391      6.12623      9.38090         0.000408      0.000210      0.000701
      5.36909      6.27620      1.45428        -0.000408     -0.000210     -0.000701
      3.13220      6.44965      8.92911         0.000799     -0.000445      0.000552
      2.47080      5.95278      1.90607        -0.000799      0.000445     -0.000552
      4.05293      3.85803      9.36658        -0.000650      0.001089      0.001161
      0.37568      8.06971      5.84144         0.000236      0.000029      0.001038
      2.26366      9.83168      7.92260        -0.000106     -0.000089      0.000298
      4.24541     10.22786      6.04257        -0.000514     -0.000111     -0.000035
      0.29531     10.97198      9.88050         0.000460     -0.000798      0.000682
      0.63418      3.51151      2.48589         0.000120     -0.000268     -0.000346
      3.14362     10.63271     10.32767        -0.000094     -0.000375      0.000137
      3.13261      7.66351      6.30216        -0.000507      0.000370     -0.000206
      1.55008      8.54439      1.46860         0.000650     -0.001089     -0.001161
      1.35759      2.17457      4.79261         0.000514      0.000111      0.000035
      5.33476      9.47200      3.50222         0.000052      0.000348      0.000895
      0.26824      2.93043      7.33296        -0.000052     -0.000348     -0.000895
      2.63314      9.09141      3.85463        -0.000482      0.000556     -0.000964
      2.96986      3.31101      6.98054         0.000482     -0.000556      0.000964
      4.38503      6.84034      3.95142         0.000509      0.000171      0.000159
      1.37215      7.70164      7.96717        -0.000263     -0.000735     -0.000657
      4.23085      4.70079      2.86801         0.000263      0.000735      0.000657
      1.45921      1.48749      2.54133        -0.000182     -0.000198     -0.000578
      4.14379     10.91493      8.29385         0.000182      0.000198      0.000578
      1.42417      6.83653      0.44744         0.000656      0.001613      0.000575
      4.17883      5.56590     10.38774        -0.000656     -0.001613     -0.000575
      1.36420      3.82554      5.91478        -0.000682      0.000003     -0.000113
      4.23880      8.57688      4.92040         0.000682     -0.000003      0.000113
 -----------------------------------------------------------------------------------
    total drift:                               -0.000000      0.000000      0.000000
```

Strain 2 is ε₂ = 1%.

```
point 1
DAV:   9    -0.542613946192E+03    0.12012E-05   -0.38374E-06  2504   0.126E-02
   1 F= -.54261395E+03 E0= -.54261395E+03  d E =-.274978E-33
  in kB      -9.97591   -23.88924   -12.24108    -0.09243    -4.69929     0.05573
  largest force 237.2 meV/Å
point 2
DAV:  10    -0.542635735302E+03   -0.70868E-06   -0.32433E-06  2264   0.138E-02
   1 F= -.54263574E+03 E0= -.54263574E+03  d E =-.558993E-26
  in kB      -5.17682   -11.12725    -6.76695     0.01347    -1.83607    -0.10273
  largest force 21.1 meV/Å
point 3
DAV:   6    -0.542635876549E+03    0.38697E-06   -0.34272E-06  2288   0.191E-02
   1 F= -.54263588E+03 E0= -.54263588E+03  d E =-.545462E-23
  in kB      -4.90678   -11.53641    -6.68306    -0.11591    -2.07976    -0.11382
  largest force 2.4 meV/Å
point 4
DAV:   6    -0.542635850655E+03    0.14444E-05   -0.34830E-06  2344   0.226E-02
   1 F= -.54263585E+03 E0= -.54263585E+03  d E =-.906073E-21
  in kB      -4.81950   -11.50746    -6.62522    -0.20396    -2.08524    -0.09993
  largest force 3.8 meV/Å
point 5
DAV:  14    -0.542635870012E+03   -0.11511E-07   -0.43885E-08  1600   0.919E-04
   1 F= -.54263587E+03 E0= -.54263587E+03  d E =-.795913E-18
  in kB      -4.84756   -11.45761    -6.63101    -0.14478    -2.07051    -0.09629
  largest force 0.9 meV/Å
point 6
DAV:  14    -0.542635870015E+03   -0.41146E-08   -0.14904E-09  1600   0.203E-04
   1 F= -.54263587E+03 E0= -.54263587E+03  d E =-.398354E-17
  in kB      -4.84654   -11.45678    -6.63009    -0.14490    -2.07055    -0.09633
  largest force 0.9 meV/Å
```

The last point's cell, positions and forces are:

```
  volume of cell :      559.62
      direct lattice vectors                 reciprocal lattice vectors
     5.624820400 -0.000154200 -0.000005300     0.177783446 -0.000274002 -0.000253846
     0.014154300  9.183144900  0.000774500     0.000002954  0.108897986 -0.033605527
     0.020622800  3.343459500 10.834410300     0.000000087 -0.000007785  0.092300919

 POSITION                                       TOTAL-FORCE (eV/Angst)
 -----------------------------------------------------------------------------------
      5.38434      1.45869      0.93404        -0.000020      0.000079      0.000258
      3.33033      2.63155      2.90302         0.000690     -0.000081      0.000567
      4.13717      3.98037      0.57771        -0.000081     -0.000523     -0.000018
      5.32664      4.43219      4.98309         0.000289      0.000402      0.000073
      5.05963      9.00935      8.34157        -0.000278      0.000059     -0.000586
      2.52630      4.76353      4.55605        -0.000578     -0.000387      0.000104
      2.52059      1.72931      0.51977         0.000369     -0.000456      0.000227
      1.27809      5.59791      6.91338        -0.000490     -0.000314     -0.000390
      1.52242      8.54608     10.25747         0.000081      0.000523      0.000018
      0.19126      6.23511      9.36777         0.000132      0.000155     -0.000041
      5.46834      6.29134      1.46741        -0.000132     -0.000155      0.000041
      3.12479      6.50501      8.96239         0.000277      0.000163     -0.000202
      2.53481      6.02144      1.87278        -0.000277     -0.000163      0.000202
      4.13527      3.91064      9.34064         0.000320     -0.000001      0.000060
      0.33296      8.09426      5.85209        -0.000289     -0.000402     -0.000073
      2.32926      9.89490      7.93216        -0.000690      0.000081     -0.000567
      4.29929     10.30406      6.04651        -0.000153     -0.000316     -0.000357
      0.27526     11.06776      9.90114         0.000020     -0.000079     -0.000258
      0.59997      3.51710      2.49361         0.000278     -0.000059      0.000586
      3.13901     10.79714     10.31541        -0.000369      0.000456     -0.000227
      3.13330      7.76292      6.27913         0.000578      0.000387     -0.000104
      1.52433      8.61581      1.49453        -0.000320      0.000001     -0.000060
      1.36031      2.22239      4.78867         0.000153      0.000316      0.000357
      5.40951      9.56846      3.52719         0.000058     -0.000086      0.000014
      0.25008      2.95799      7.30799        -0.000058      0.000086     -0.000014
      2.68787      9.22931      3.84577         0.000041      0.000478      0.000197
      2.97173      3.29714      6.98941        -0.000041     -0.000478     -0.000197
      4.38151      6.92854      3.92180         0.000490      0.000314      0.000390
      1.38891      7.78190      7.96601         0.000058      0.000011      0.000601
      4.27069      4.74455      2.86917        -0.000058     -0.000011     -0.000601
      1.46745      1.50832      2.54149         0.000043      0.000092     -0.000507
      4.19214     11.01813      8.29369        -0.000043     -0.000092      0.000507
      1.44116      6.91566      0.45154         0.000625      0.000001     -0.000229
      4.21844      5.61079     10.38364        -0.000625     -0.000001      0.000229
      1.38184      3.86802      5.92257         0.000664      0.000511     -0.000299
      4.27776      8.65843      4.91261        -0.000664     -0.000511      0.000299
 -----------------------------------------------------------------------------------
    total drift:                                0.000000      0.000000      0.000000
```

Strain 2 reversed is ε₂ = −1%.

```
point 1
DAV:   9    -0.542610498913E+03    0.10929E-05   -0.41790E-06  2464   0.149E-02
   1 F= -.54261050E+03 E0= -.54261050E+03  d E =-.436362E-11
  in kB       4.47875    19.66579     7.06318     0.11553     5.24656    -0.06641
  largest force 260.4 meV/Å
point 2
DAV:  14    -0.542633514022E+03    0.24738E-09   -0.49645E-09  1600   0.299E-04
   1 F= -.54263351E+03 E0= -.54263351E+03  d E =-.403113E-12
  in kB      -2.16254     4.36231    -0.09941     0.16450     1.93789     0.00381
  largest force 24.2 meV/Å
point 3
DAV:  10    -0.542633983323E+03   -0.18718E-06   -0.98249E-07  1872   0.785E-03
   1 F= -.54263398E+03 E0= -.54263398E+03  d E =-.227591E-12
  in kB      -0.71001     5.87614     1.07875     0.19171     2.08361     0.09144
  largest force 6.6 meV/Å
point 4
DAV:   7    -0.542634023620E+03   -0.97012E-06   -0.12071E-06  2112   0.129E-02
   1 F= -.54263402E+03 E0= -.54263402E+03  d E =-.333293E-12
  in kB      -1.02971     5.48923     0.76756     0.23340     1.98111     0.04069
  largest force 3.2 meV/Å
point 5
DAV:  14    -0.542634037331E+03   -0.10186E-08   -0.35296E-08  1600   0.744E-04
   1 F= -.54263404E+03 E0= -.54263404E+03  d E =-.299984E-12
  in kB      -0.98773     5.64967     0.87134     0.20716     2.06818     0.05829
  largest force 0.8 meV/Å
point 6
DAV:  14    -0.542634037337E+03   -0.13642E-08   -0.13084E-09  1600   0.294E-04
   1 F= -.54263404E+03 E0= -.54263404E+03  d E =-.304575E-12
  in kB      -0.98729     5.65036     0.87148     0.20706     2.06821     0.05830
  largest force 0.7 meV/Å
```

The last point's cell, positions and forces are:

```
  volume of cell :      548.54
      direct lattice vectors                 reciprocal lattice vectors
     5.624820400 -0.000151200 -0.000005300     0.177783446 -0.000279538 -0.000253846
     0.014154300  9.001300500  0.000774500     0.000002955  0.111097945 -0.033605526
     0.020622800  3.277252300 10.834410300     0.000000087 -0.000007942  0.092300919

 POSITION                                       TOTAL-FORCE (eV/Angst)
 -----------------------------------------------------------------------------------
      5.36602      1.43571      0.94480        -0.000037      0.000330     -0.000417
      3.36116      2.53932      2.90416        -0.000055     -0.000044     -0.000124
      4.16280      3.97146      0.56399         0.000011     -0.000078     -0.000195
      5.29665      4.26089      4.99502        -0.000063     -0.000436      0.000067
      5.02494      8.79390      8.33669         0.000111     -0.000159     -0.000043
      2.50708      4.67524      4.54717        -0.000237     -0.000179     -0.000049
      2.49293      1.77137      0.50354         0.000247      0.000085     -0.000199
      1.21823      5.51097      6.86397         0.000083      0.000218     -0.000147
      1.49679      8.30694     10.27119        -0.000011      0.000078      0.000195
      0.20680      6.06387      9.35167        -0.000517      0.000044     -0.000176
      5.45280      6.21453      1.48351         0.000517     -0.000044      0.000176
      3.15314      6.39190      8.92777        -0.000201     -0.000347      0.000189
      2.50645      5.88651      1.90740         0.000201      0.000347     -0.000189
      4.09587      3.81386      9.38390         0.000198      0.000010      0.000231
      0.36294      8.01752      5.84016         0.000063      0.000436     -0.000067
      2.29844      9.73909      7.93102         0.000055      0.000044      0.000124
      4.26793     10.16196      6.03822        -0.000381      0.000118     -0.000038
      0.29357     10.84269      9.89038         0.000037     -0.000330      0.000417
      0.63465      3.48451      2.49849        -0.000111      0.000159      0.000043
      3.16667     10.50703     10.33163        -0.000247     -0.000085      0.000199
      3.15252      7.60316      6.28801         0.000237      0.000179      0.000049
      1.56372      8.46454      1.45128        -0.000198     -0.000010     -0.000231
      1.39166      2.11644      4.79696         0.000381     -0.000118      0.000038
      5.38592      9.39279      3.49723         0.000151     -0.000185      0.000002
      0.27368      2.88561      7.33795        -0.000151      0.000185     -0.000002
      2.67754      8.98556      3.82448         0.000559     -0.000147     -0.000419
      2.98206      3.29284      7.01070        -0.000559      0.000147      0.000419
      4.44137      6.76743      3.97121        -0.000083     -0.000218      0.000147
      1.38274      7.62491      7.95288        -0.000032     -0.000146      0.000013
      4.27686      4.65349      2.88230         0.000032      0.000146     -0.000013
      1.47398      1.47088      2.53035         0.000014     -0.000033      0.000046
      4.18562     10.80753      8.30483        -0.000014      0.000033     -0.000046
      1.44166      6.74790      0.44691        -0.000165     -0.000209      0.000164
      4.21793      5.53050     10.38827         0.000165      0.000209     -0.000164
      1.38171      3.76559      5.91697         0.000108     -0.000233      0.000138
      4.27789      8.51281      4.91821        -0.000108      0.000233     -0.000138
 -----------------------------------------------------------------------------------
    total drift:                                0.000000      0.000000     -0.000000
```

Strain 3 is ε₃ = 1%.

```
point 1
DAV:   9    -0.542619943913E+03    0.11687E-05   -0.43762E-06  2456   0.151E-02
   1 F= -.54261994E+03 E0= -.54261994E+03  d E =-.316159E-44
  in kB     -13.00862   -12.21381   -20.39024    -0.01809     0.42072    -0.16919
  largest force 149.2 meV/Å
point 2
DAV:  11    -0.542634625782E+03    0.22697E-06   -0.23047E-06  2000   0.153E-02
   1 F= -.54263463E+03 E0= -.54263463E+03  d E =-.951011E-22
  in kB      -6.32842    -6.45577   -11.89187    -0.06490    -0.05938     0.06598
  largest force 9.0 meV/Å
point 3
DAV:   7    -0.542634621800E+03   -0.59081E-06   -0.24836E-06  2176   0.248E-02
   1 F= -.54263462E+03 E0= -.54263462E+03  d E =-.688869E-22
  in kB      -5.99342    -6.23575   -11.60756    -0.12535    -0.02090     0.07731
  largest force 3.9 meV/Å
point 4
DAV:   6    -0.542634673822E+03   -0.95138E-06   -0.39979E-06  2440   0.136E-02
   1 F= -.54263467E+03 E0= -.54263467E+03  d E =-.549216E-22
  in kB      -6.18244    -6.40423   -11.86096    -0.13969    -0.04672     0.06602
  largest force 2.2 meV/Å
point 5
DAV:  14    -0.542634647616E+03    0.10547E-06   -0.60961E-08  1624   0.258E-03
   1 F= -.54263465E+03 E0= -.54263465E+03  d E =-.589988E-22
  in kB      -6.53939    -6.74551   -12.25403    -0.13324    -0.10850     0.05810
  largest force 2.7 meV/Å
point 6
DAV:  14    -0.542634685438E+03   -0.26401E-07   -0.20572E-08  1600   0.747E-04
   1 F= -.54263469E+03 E0= -.54263469E+03  d E =-.621251E-22
  in kB      -6.37542    -6.60172   -12.06931    -0.13090    -0.08924     0.06439
  largest force 0.9 meV/Å
point 7
DAV:  14    -0.542634685435E+03   -0.10368E-08   -0.76826E-10  1600   0.196E-04
   1 F= -.54263469E+03 E0= -.54263469E+03  d E =-.622367E-22
  in kB      -6.37610    -6.60227   -12.07001    -0.13091    -0.08909     0.06444
  largest force 1.0 meV/Å
```

The last point's cell, positions and forces are:

```
  volume of cell :      559.62
      direct lattice vectors                 reciprocal lattice vectors
     5.624820400 -0.000152700 -0.000005400     0.177783446 -0.000276742 -0.000251333
     0.014154300  9.092222700  0.000782200     0.000002954  0.109986965 -0.033272798
     0.020622800  3.310355900 10.942754400     0.000000088 -0.000007862  0.091387048

 POSITION                                       TOTAL-FORCE (eV/Angst)
 -----------------------------------------------------------------------------------
      5.38789      1.44473      0.94091        -0.000026     -0.000027     -0.000113
      3.33473      2.59474      2.93039        -0.000080      0.000032     -0.000010
      4.15813      3.96286      0.59449        -0.000035     -0.000137      0.000248
      5.32986      4.37008      5.02363         0.000138      0.000075     -0.000047
      5.05405      8.91554      8.41317         0.000076      0.000193     -0.000115
      2.52981      4.71781      4.60654        -0.000056     -0.000073      0.000178
      2.52593      1.72786      0.53700         0.000495     -0.000785      0.000451
      1.26122      5.54553      6.96669        -0.000145     -0.000166     -0.000051
      1.50147      8.43957     10.34904         0.000035      0.000137     -0.000248
      0.18868      6.16206      9.45665        -0.000032      0.000153      0.000082
      5.47092      6.24037      1.48688         0.000032     -0.000153     -0.000082
      3.12547      6.45826      9.07465        -0.000175      0.000169      0.000214
      2.53413      5.94416      1.86888         0.000175     -0.000169     -0.000214
      4.12267      3.87509      9.44488         0.000222      0.000040     -0.000239
      0.32974      8.03235      5.91990        -0.000138     -0.000075      0.000047
      2.32487      9.80769      8.01314         0.000080     -0.000032      0.000010
      4.28051     10.22356      6.10976        -0.000114     -0.000101      0.000043
      0.27171     10.95769     10.00262         0.000026      0.000027      0.000113
      0.60555      3.48688      2.53036        -0.000076     -0.000193      0.000115
      3.13367     10.67457     10.40653        -0.000495      0.000785     -0.000451
      3.12978      7.68462      6.33699         0.000056      0.000073     -0.000178
      1.53693      8.52734      1.49866        -0.000222     -0.000040      0.000239
      1.37908      2.17887      4.83377         0.000114      0.000101     -0.000043
      5.40482      9.48201      3.57266         0.000077      0.000110      0.000127
      0.25478      2.92042      7.37087        -0.000077     -0.000110     -0.000127
      2.68809      9.11700      3.87982         0.000108      0.000073      0.000050
      2.97151      3.28542      7.06371        -0.000108     -0.000073     -0.000050
      4.39838      6.85689      3.97684         0.000145      0.000166      0.000051
      1.38613      7.69895      8.03925        -0.000017      0.000050      0.000163
      4.27346      4.70347      2.90428         0.000017     -0.000050     -0.000163
      1.47071      1.48129      2.56458         0.000005     -0.000042      0.000104
      4.18889     10.92113      8.37895        -0.000005      0.000042     -0.000104
      1.43833      6.83365      0.44293        -0.000027     -0.000103      0.000088
      4.22127      5.56878     10.50060         0.000027      0.000103     -0.000088
      1.38423      3.81823      5.97092         0.000106     -0.000183      0.000215
      4.27537      8.58419      4.97261        -0.000106      0.000183     -0.000215
 -----------------------------------------------------------------------------------
    total drift:                                0.000000      0.000000      0.000000
```

Strain 3 reversed is ε₃ = −1%.

```
point 1
DAV:   9    -0.542617797532E+03    0.97953E-06   -0.37845E-06  2528   0.120E-02
   1 F= -.54261780E+03 E0= -.54261780E+03  d E =-.834813E-16
  in kB       7.78563     7.09118    15.45572     0.03605    -0.50449     0.18189
  largest force 156.7 meV/Å
point 2
DAV:  14    -0.542632618105E+03   -0.10914E-09   -0.50556E-09  1600   0.240E-04
   1 F= -.54263262E+03 E0= -.54263262E+03  d E =-.138654E-51
  in kB      -0.14461     0.17028     5.63128     0.19694    -0.15232    -0.13625
  largest force 15.4 meV/Å
point 3
DAV:   8    -0.542632928391E+03   -0.17947E-05   -0.29304E-06  2240   0.249E-02
   1 F= -.54263293E+03 E0= -.54263293E+03  d E =-.218281E-52
  in kB       0.99196     1.24313     6.58527     0.17791    -0.11079    -0.08386
  largest force 3.4 meV/Å
point 4
DAV:   8    -0.542632660324E+03   -0.10893E-05   -0.13067E-06  1960   0.119E-02
   1 F= -.54263266E+03 E0= -.54263266E+03  d E =-.143579E-52
  in kB       1.28205     1.67041     6.94332     0.17557     0.05326    -0.05313
  largest force 3.2 meV/Å
point 5
DAV:  14    -0.542632894446E+03    0.98116E-08   -0.24707E-08  1600   0.717E-04
   1 F= -.54263289E+03 E0= -.54263289E+03  d E =-.413209E-52
  in kB       1.02426     1.32278     6.67994     0.18580    -0.05174    -0.07123
  largest force 2.5 meV/Å
point 6
DAV:  14    -0.542632919014E+03   -0.93132E-09   -0.12515E-08  1576   0.560E-04
   1 F= -.54263292E+03 E0= -.54263292E+03  d E =-.588936E-52
  in kB       0.96906     1.26344     6.64112     0.19522    -0.06418    -0.07106
  largest force 1.8 meV/Å
point 7
DAV:  14    -0.542632956635E+03    0.10223E-08   -0.32847E-08  1600   0.673E-04
   1 F= -.54263296E+03 E0= -.54263296E+03  d E =-.767990E-52
  in kB       0.79360     1.04101     6.43651     0.19670    -0.13861    -0.08645
  largest force 0.8 meV/Å
point 8
DAV:  14    -0.542632956641E+03   -0.40745E-09   -0.10032E-09  1528   0.171E-04
   1 F= -.54263296E+03 E0= -.54263296E+03  d E =-.767841E-52
  in kB       0.79238     1.03984     6.43548     0.19674    -0.13843    -0.08659
  largest force 0.7 meV/Å
```

The last point's cell, positions and forces are:

```
  volume of cell :      548.54
      direct lattice vectors                 reciprocal lattice vectors
     5.624820400 -0.000152700 -0.000005200     0.177783446 -0.000276742 -0.000256411
     0.014154300  9.092222700  0.000766800     0.000002954  0.109986966 -0.033944976
     0.020622800  3.310355900 10.726066200     0.000000086 -0.000007863  0.093233252

 POSITION                                       TOTAL-FORCE (eV/Angst)
 -----------------------------------------------------------------------------------
      5.36199      1.44952      0.93689        -0.000352      0.000133     -0.000013
      3.35538      2.57678      2.87515        -0.000141     -0.000022     -0.000038
      4.13805      3.98866      0.54794         0.000110     -0.000277     -0.000018
      5.29317      4.32991      4.95758         0.000337     -0.000106     -0.000201
      5.03251      8.88907      8.26406         0.000001      0.000049     -0.000063
      2.50356      4.72215      4.49841        -0.000278     -0.000343      0.000523
      2.48623      1.76917      0.48267         0.000197      0.000030      0.000067
      1.23834      5.56231      6.81769        -0.000053     -0.000332     -0.000264
      1.52154      8.41376     10.17889        -0.000110      0.000277      0.000018
      0.21175      6.14202      9.26850        -0.000040     -0.000283      0.000017
      5.44785      6.26041      1.45833         0.000040      0.000283     -0.000017
      3.15566      6.44009      8.81332         0.000088     -0.000004      0.000132
      2.50393      5.96234      1.91351        -0.000088      0.000004     -0.000132
      4.11224      3.85140      9.27609         0.000126      0.000180      0.000284
      0.36643      8.07251      5.76925        -0.000337      0.000106      0.000201
      2.30422      9.82564      7.85168         0.000141      0.000022      0.000038
      4.29061     10.24056      5.97416        -0.000303     -0.000526     -0.000091
      0.29761     10.95291      9.78994         0.000352     -0.000133      0.000013
      0.62709      3.51336      2.46277        -0.000001     -0.000049      0.000063
      3.17337     10.63326     10.24416        -0.000197     -0.000030     -0.000067
      3.15604      7.68028      6.22841         0.000278      0.000343     -0.000523
      1.54736      8.55102      1.45074        -0.000126     -0.000180     -0.000284
      1.36899      2.16187      4.75266         0.000303      0.000526      0.000091
      5.38995      9.47891      3.45046        -0.000133      0.000011      0.000732
      0.26965      2.92351      7.27637         0.000133     -0.000011     -0.000732
      2.67610      9.10196      3.79279         0.000396     -0.000009      0.000093
      2.98350      3.30047      6.93404        -0.000396      0.000009     -0.000093
      4.42126      6.84011      3.90913         0.000053      0.000332      0.000264
      1.38640      7.70759      7.87914        -0.000144     -0.000114     -0.000149
      4.27320      4.69484      2.84769         0.000144      0.000114      0.000149
      1.46994      1.49701      2.50595        -0.000057     -0.000264     -0.000105
      4.18965     10.90542      8.22088         0.000057      0.000264      0.000105
      1.44505      6.82916      0.45556         0.000141     -0.000112     -0.000225
      4.21455      5.57326     10.27127        -0.000141      0.000112      0.000225
      1.37873      3.81679      5.86949        -0.000309     -0.000458      0.000049
      4.28087      8.58563      4.85733         0.000309      0.000458     -0.000049
 -----------------------------------------------------------------------------------
    total drift:                                0.000000      0.000000      0.000000
```

Strain 4 is ε₄ = 1.5%.

```
point 1
DAV:   9    -0.542616228944E+03    0.89689E-06   -0.37771E-06  2456   0.129E-02
   1 F= -.54261623E+03 E0= -.54261623E+03  d E =-.506734E-42
  in kB       3.23158    -9.94386    -1.99312     0.12599   -13.06379    -0.10201
  largest force 193.3 meV/Å
point 2
DAV:   9    -0.542632301452E+03    0.70859E-06   -0.13304E-05  3736   0.277E-02
   1 F= -.54263230E+03 E0= -.54263230E+03  d E =-.126913E-33
  in kB      -0.80500    -5.78602    -2.93173    -0.13641    -6.43372     0.07845
  largest force 16.7 meV/Å
point 3
DAV:   6    -0.542632399862E+03   -0.53268E-06   -0.32210E-06  2352   0.189E-02
   1 F= -.54263240E+03 E0= -.54263240E+03  d E =-.316552E-32
  in kB      -0.47244    -5.83776    -2.82905    -0.10550    -6.68603     0.10922
  largest force 2.4 meV/Å
point 4
DAV:   6    -0.542632428130E+03   -0.65946E-06   -0.32406E-06  2296   0.164E-02
   1 F= -.54263243E+03 E0= -.54263243E+03  d E =-.228051E-32
  in kB      -0.25879    -5.92820    -2.82655    -0.10080    -6.92953     0.10082
  largest force 6.4 meV/Å
point 5
DAV:  14    -0.542632433897E+03    0.87311E-09   -0.15312E-08  1600   0.828E-04
   1 F= -.54263243E+03 E0= -.54263243E+03  d E =-.377684E-32
  in kB      -0.38292    -5.84821    -2.80917    -0.11187    -6.78314     0.09537
  largest force 0.8 meV/Å
point 6
DAV:  14    -0.542632433910E+03    0.98953E-09   -0.12038E-09  1600   0.187E-04
   1 F= -.54263243E+03 E0= -.54263243E+03  d E =-.390489E-32
  in kB      -0.38312    -5.84840    -2.80943    -0.11184    -6.78316     0.09527
  largest force 0.7 meV/Å
```

The last point's cell, positions and forces are:

```
  volume of cell :      554.05
      direct lattice vectors                 reciprocal lattice vectors
     5.624820400 -0.000152700 -0.000006400     0.177783446 -0.000274854 -0.000251785
     0.014154300  9.092228500  0.068966200     0.000002954  0.110245209 -0.034432366
     0.020622800  3.391614000 10.859238000     0.000000086 -0.000700159  0.092306170

 POSITION                                       TOTAL-FORCE (eV/Angst)
 -----------------------------------------------------------------------------------
      5.37380      1.42776      0.96541         0.000011      0.000540      0.000076
      3.33886      2.61276      2.92517         0.000161     -0.000145      0.000113
      4.15442      3.96130      0.59646        -0.000081      0.000500      0.000002
      5.31831      4.41702      5.01226         0.000004     -0.000510      0.000072
      5.05153      8.97210      8.41769        -0.000075      0.000002     -0.000227
      2.51683      4.77634      4.56921         0.000085     -0.000481      0.000354
      2.50971      1.73527      0.53154        -0.000046      0.000219      0.000025
      1.26235      5.59392      6.94879        -0.000231      0.000113     -0.000568
      1.50518      8.52239     10.33173         0.000081     -0.000500     -0.000002
      0.22204      6.20981      9.43256        -0.000271      0.000253     -0.000434
      5.43756      6.27388      1.49564         0.000271     -0.000253      0.000434
      3.15860      6.53633      9.00066        -0.000344     -0.000499     -0.000427
      2.50099      5.94736      1.92754         0.000344      0.000499      0.000427
      4.11659      3.94740      9.37476         0.000226     -0.000273      0.000647
      0.34129      8.06667      5.91593        -0.000004      0.000510     -0.000072
      2.32074      9.87093      8.00303        -0.000161      0.000145     -0.000113
      4.28667     10.25762      6.11585        -0.000015      0.000543      0.000090
      0.28579     11.05593      9.96279        -0.000011     -0.000540     -0.000076
      0.60807      3.51159      2.51051         0.000075     -0.000002      0.000227
      3.14988     10.74842     10.39666         0.000046     -0.000219     -0.000025
      3.14277      7.70735      6.35899        -0.000085      0.000481     -0.000354
      1.54301      8.53629      1.55344        -0.000226      0.000273     -0.000647
      1.37292      2.22607      4.81234         0.000015     -0.000543     -0.000090
      5.39206      9.51723      3.59660         0.000267     -0.000118     -0.000253
      0.26754      2.96646      7.33159        -0.000267      0.000118      0.000253
      2.66632      9.13663      3.92864         0.000321      0.000167     -0.000470
      2.99328      3.34706      6.99956        -0.000321     -0.000167      0.000470
      4.39725      6.88977      3.97941         0.000231     -0.000113      0.000568
      1.38575      7.76076      8.02946         0.000116     -0.000053      0.000316
      4.27385      4.72293      2.89874        -0.000116      0.000053     -0.000316
      1.46990      1.50566      2.55453        -0.000008     -0.000162     -0.000227
      4.18969     10.97803      8.37367         0.000008      0.000162      0.000227
      1.43617      6.84824      0.49229         0.000111      0.000079      0.000296
      4.22343      5.63545     10.43591        -0.000111     -0.000079     -0.000296
      1.38602      3.87623      5.93894        -0.000006     -0.000052      0.000180
      4.27357      8.60746      4.98926         0.000006      0.000052     -0.000180
 -----------------------------------------------------------------------------------
    total drift:                                0.000000      0.000000      0.000000
```

Strain 4 reversed is ε₄ = −1.5%.

```
point 1
DAV:  10    -0.542615802044E+03    0.76929E-07   -0.13981E-06  2032   0.117E-02
   1 F= -.54261580E+03 E0= -.54261580E+03  d E =-.106674E-41
  in kB      -8.77908     5.03867    -3.30298    -0.09802    13.28408     0.09130
  largest force 211.6 meV/Å
point 2
DAV:  11    -0.542632580562E+03   -0.77722E-06   -0.22310E-06  2024   0.169E-02
   1 F= -.54263258E+03 E0= -.54263258E+03  d E =-.130110E-39
  in kB      -5.21938     0.10552    -3.04064     0.22308     6.45939    -0.15583
  largest force 13.4 meV/Å
point 3
DAV:   7    -0.542632698068E+03   -0.45628E-06   -0.20531E-06  2120   0.162E-02
   1 F= -.54263270E+03 E0= -.54263270E+03  d E =-.681603E-39
  in kB      -5.32875     0.32388    -2.90100     0.18043     6.73377    -0.09735
  largest force 1.8 meV/Å
point 4
DAV:   5    -0.542632698574E+03    0.17917E-07   -0.18353E-07  1632   0.245E-03
   1 F= -.54263270E+03 E0= -.54263270E+03  d E =-.112471E-38
  in kB      -5.30825     0.34324    -2.87989     0.18160     6.73358    -0.09909
  largest force 1.9 meV/Å
```

The last point's cell, positions and forces are:

```
  volume of cell :      554.05
      direct lattice vectors                 reciprocal lattice vectors
     5.624820400 -0.000152700 -0.000004200     0.177783446 -0.000278662 -0.000255936
     0.014154300  9.092216900 -0.067417200     0.000002955  0.109741097 -0.032782468
     0.020622800  3.229097800 10.809582600     0.000000088  0.000684433  0.092306052

 POSITION                                       TOTAL-FORCE (eV/Angst)
 -----------------------------------------------------------------------------------
      5.37586      1.46618      0.91315         0.000925     -0.000769      0.000570
      3.35246      2.55757      2.88187        -0.000135      0.000202      0.000413
      4.14075      3.98868      0.54758         0.000304     -0.000413     -0.001076
      5.30608      4.28489      4.96852        -0.000824      0.000175      0.000200
      5.03361      8.83081      8.26090         0.000120     -0.000364      0.000040
      2.51694      4.66398      4.53640         0.000105      0.000139     -0.001095
      2.50488      1.75814      0.48914        -0.000558     -0.000462      0.000123
      1.23759      5.51054      6.83945        -0.000463      0.001486     -0.000620
      1.51885      8.33248     10.19458        -0.000304      0.000413      0.001076
      0.18206      6.09416      9.29559        -0.000023      0.000619     -0.000125
      5.47754      6.22700      1.44657         0.000023     -0.000619      0.000125
      3.12490      6.36561      8.88812        -0.000834      0.000706     -0.001531
      2.53470      5.95555      1.85404         0.000834     -0.000706      0.001531
      4.12002      3.78119      9.34309         0.001383     -0.000918      0.000509
      0.35351      8.03628      5.77364         0.000824     -0.000175     -0.000200
      2.30713      9.76359      7.86029         0.000135     -0.000202     -0.000413
      4.28374     10.20533      5.96996        -0.000564     -0.001144     -0.001128
      0.28374     10.85499      9.82901        -0.000925      0.000769     -0.000570
      0.62599      3.49035      2.48126        -0.000120      0.000364     -0.000040
      3.15472     10.56302     10.25302         0.000558      0.000462     -0.000123
      3.14266      7.65718      6.20576        -0.000105     -0.000139      0.001095
      1.53958      8.53997      1.39907        -0.001383      0.000918     -0.000509
      1.37586      2.11584      4.77221         0.000564      0.001144      0.001128
      5.40096      9.44856      3.42815        -0.000181     -0.000302      0.000456
      0.25864      2.87261      7.31401         0.000181      0.000302     -0.000456
      2.69531      9.08197      3.74608        -0.000898     -0.000024      0.000003
      2.96429      3.23920      6.99609         0.000898      0.000024     -0.000003
      4.42200      6.81062      3.90271         0.000463     -0.001486      0.000620
      1.38680      7.64683      7.88829        -0.000266      0.001117      0.000052
      4.27279      4.67433      2.85387         0.000266     -0.001117     -0.000052
      1.47085      1.47411      2.51576        -0.000065      0.000577     -0.000077
      4.18875     10.84705      8.22640         0.000065     -0.000577      0.000077
      1.44599      6.81476      0.40706        -0.000286     -0.000296     -0.001661
      4.21361      5.50641     10.33510         0.000286      0.000296      0.001661
      1.37767      3.75813      5.90223        -0.000142     -0.001711     -0.000365
      4.28192      8.56303      4.83994         0.000142      0.001711      0.000365
 -----------------------------------------------------------------------------------
    total drift:                               -0.000000      0.000000      0.000000
```

Strain 5 is ε₅ = 1.5%.

```
point 1
DAV:   9    -0.542611783217E+03    0.11516E-05   -0.39635E-06  2432   0.136E-02
   1 F= -.54261178E+03 E0= -.54261178E+03  d E =-.743250E-11
  in kB      -2.52082    -2.60831    -2.86810     5.85155    -0.30064   -14.64266
  largest force 175.6 meV/Å
point 2
DAV:   9    -0.542625919098E+03    0.35983E-06   -0.26184E-06  2112   0.182E-02
   1 F= -.54262592E+03 E0= -.54262592E+03  d E =-.698048E-50
  in kB      -2.90183    -3.03408    -2.66240     3.37052    -0.02819    -9.01694
  largest force 11.6 meV/Å
point 3
DAV:   6    -0.542625920552E+03    0.18063E-06   -0.73768E-06  3032   0.233E-02
   1 F= -.54262592E+03 E0= -.54262592E+03  d E =-.906908E-48
  in kB      -3.03140    -2.95163    -2.73174     3.45578     0.07539    -9.11248
  largest force 2.2 meV/Å
point 4
DAV:   5    -0.542625920360E+03    0.25648E-07   -0.36771E-07  1704   0.601E-03
   1 F= -.54262592E+03 E0= -.54262592E+03  d E =-.365394E-46
  in kB      -3.01276    -2.93409    -2.71270     3.45740     0.07560    -9.11170
  largest force 3.4 meV/Å
```

The last point's cell, positions and forces are:

```
  volume of cell :      554.05
      direct lattice vectors                 reciprocal lattice vectors
     5.624820400 -0.000152700  0.042180900     0.177795350 -0.000276742 -0.001587312
     0.014160100  9.092222700  0.000880700     0.000255010  0.109986966 -0.033607439
     0.101880900  3.310355900 10.834565000    -0.000692210 -0.000007863  0.092306110

 POSITION                                       TOTAL-FORCE (eV/Angst)
 -----------------------------------------------------------------------------------
      5.36852      1.44722      0.97929         0.001083     -0.000576      0.000381
      3.36626      2.58789      2.91139         0.000035     -0.000863      0.001322
      4.16104      3.97937      0.59711        -0.000594     -0.000272      0.000679
      5.36358      4.35814      5.01987         0.000466     -0.001400      0.001818
      5.10346      8.90495      8.38970         0.000278      0.000195     -0.001195
      2.56206      4.73293      4.57033        -0.001327     -0.001738      0.000633
      2.49735      1.74908      0.52093         0.001153     -0.000234      0.001095
      1.29507      5.55435      6.90473         0.000104     -0.000284     -0.000523
      1.57982      8.42305     10.28052         0.000594      0.000272     -0.000679
      0.29502      6.13304      9.36673        -0.001429      0.000719     -0.000788
      5.44584      6.26939      1.51090         0.001429     -0.000719      0.000788
      3.22671      6.46404      8.97571        -0.000873     -0.000948     -0.001403
      2.51415      5.93839      1.90192         0.000873      0.000948      0.001403
      4.18687      3.86739      9.38365        -0.000121     -0.000780     -0.000486
      0.37728      8.04429      5.85776        -0.000466      0.001400     -0.001818
      2.37460      9.81454      7.96624        -0.000035      0.000863     -0.001322
      4.33230     10.22507      6.08068        -0.000186      0.000455     -0.001131
      0.37234     10.95521      9.89834        -0.001083      0.000576     -0.000381
      0.63740      3.49748      2.48793        -0.000278     -0.000195      0.001195
      3.24351     10.65335     10.35669        -0.001153      0.000234     -0.001095
      3.17881      7.66949      6.30730         0.001327      0.001738     -0.000633
      1.55400      8.53504      1.49398         0.000121      0.000780      0.000486
      1.40856      2.17735      4.79695         0.000186     -0.000455      0.001131
      5.43474      9.47862      3.55315        -0.001082     -0.000066      0.001262
      0.30613      2.92381      7.32447         0.001082      0.000066     -0.001262
      2.72675      9.11823      3.86311         0.000172     -0.000710      0.001707
      3.01411      3.28419      7.01451        -0.000172      0.000710     -0.001707
      4.44579      6.84807      3.97290        -0.000104      0.000284      0.000523
      1.44439      7.70138      7.97645        -0.000040     -0.000471      0.002742
      4.29647      4.70104      2.90118         0.000040      0.000471     -0.002742
      1.49311      1.48887      2.54418        -0.000052      0.000409     -0.003362
      4.24775     10.91355      8.33345         0.000052     -0.000409      0.003362
      1.44089      6.83141      0.45966        -0.000768     -0.001271     -0.000232
      4.29997      5.57102     10.41796         0.000768      0.001271      0.000232
      1.42415      3.82222      5.92779         0.000210      0.001289     -0.000066
      4.31671      8.58021      4.94984        -0.000210     -0.001289      0.000066
 -----------------------------------------------------------------------------------
    total drift:                               -0.000000      0.000000      0.000000
```

Strain 5 reversed is ε₅ = −1.5%.

```
point 1
DAV:   9    -0.542611840192E+03    0.11333E-05   -0.32923E-06  2408   0.135E-02
   1 F= -.54261184E+03 E0= -.54261184E+03  d E =-.666647E-34
  in kB      -2.58677    -2.78096    -2.32531    -5.82886    -0.11237    14.63122
  largest force 183.6 meV/Å
point 2
DAV:  14    -0.542625565090E+03   -0.47658E-08   -0.30585E-08  1648   0.700E-04
   1 F= -.54262557E+03 E0= -.54262557E+03  d E =-.299058E-31
  in kB      -2.79910    -2.69216    -2.87016    -3.36225    -0.19592     9.07074
  largest force 13.1 meV/Å
point 3
DAV:   6    -0.542625631006E+03   -0.92859E-07   -0.19847E-06  1912   0.190E-02
   1 F= -.54262563E+03 E0= -.54262563E+03  d E =-.522336E-31
  in kB      -2.87880    -2.67615    -2.90257    -3.42724    -0.15427     9.31041
  largest force 1.4 meV/Å
point 4
DAV:   5    -0.542625631436E+03    0.57640E-07   -0.89190E-08  1632   0.228E-03
   1 F= -.54262563E+03 E0= -.54262563E+03  d E =-.550724E-31
  in kB      -2.86809    -2.66670    -2.89098    -3.42845    -0.15308     9.30658
  largest force 1.2 meV/Å
```

The last point's cell, positions and forces are:

```
  volume of cell :      554.05
      direct lattice vectors                 reciprocal lattice vectors
     5.624820400 -0.000152700 -0.042191500     0.177791545 -0.000276743  0.001079591
     0.014148500  9.092222700  0.000668300    -0.000249102  0.109986965 -0.033607395
    -0.060635300  3.310355900 10.834255600     0.000692383 -0.000007862  0.092306112

 POSITION                                       TOTAL-FORCE (eV/Angst)
 -----------------------------------------------------------------------------------
      5.37675      1.44058      0.90128        -0.000414      0.000607      0.000099
      3.32364      2.58516      2.89381        -0.000054     -0.000055      0.000254
      4.13414      3.97133      0.54478         0.000017     -0.000456     -0.000012
      5.25773      4.34318      4.95964         0.000987     -0.000017      0.000303
      4.98420      8.90129      8.29202         0.000155      0.000495     -0.000048
      2.46784      4.71241      4.53206        -0.000663     -0.000539     -0.000086
      2.51438      1.74425      0.49856         0.000293      0.000103      0.000356
      1.20045      5.55342      6.88158        -0.000200     -0.000091      0.000008
      1.44419      8.43110     10.24795        -0.000017      0.000456      0.000012
      0.11120      6.16694      9.36594        -0.000423      0.000162      0.000323
      5.46713      6.23548      1.42679         0.000423     -0.000162     -0.000323
      3.05874      6.43617      8.91280         0.000293     -0.000133     -0.000461
      2.51960      5.96626      1.87993        -0.000293      0.000133      0.000461
      4.04715      3.86068      9.33243         0.000042     -0.000307     -0.000327
      0.32060      8.05925      5.83310        -0.000987      0.000017     -0.000303
      2.25469      9.81726      7.89893         0.000054      0.000055     -0.000254
      4.23895     10.23672      6.00581        -0.000018     -0.000560     -0.000233
      0.20158     10.96185      9.89146         0.000414     -0.000607     -0.000099
      0.59414      3.50113      2.50072        -0.000155     -0.000495      0.000048
      3.06396     10.65817     10.29417        -0.000293     -0.000103     -0.000356
      3.11050      7.69002      6.26067         0.000663      0.000539      0.000086
      1.53119      8.54174      1.46030        -0.000042      0.000307      0.000327
      1.33938      2.16571      4.78693         0.000018      0.000560      0.000233
      5.35843      9.48378      3.47268         0.000128     -0.000172     -0.000369
      0.21990      2.91865      7.32005        -0.000128      0.000172      0.000369
      2.63660      9.09911      3.81459         0.000219      0.000234      0.000376
      2.94173      3.30331      6.97814        -0.000219     -0.000234     -0.000376
      4.37788      6.84900      3.91115         0.000200      0.000091     -0.000008
      1.32726      7.70439      7.94499        -0.000173      0.000187      0.000241
      4.25108      4.69804      2.84775         0.000173     -0.000187     -0.000241
      1.44844      1.48878      2.52866        -0.000003      0.000041     -0.000271
      4.12989     10.91365      8.26408         0.000003     -0.000041      0.000271
      1.44191      6.83358      0.43735        -0.000198     -0.000357     -0.001082
      4.13643      5.56885     10.35538         0.000198      0.000357      0.001082
      1.33804      3.81522      5.91051         0.000247     -0.000378     -0.000515
      4.24029      8.58720      4.88223        -0.000247      0.000378      0.000515
 -----------------------------------------------------------------------------------
    total drift:                               -0.000000      0.000000      0.000000
```

Strain 6 is ε₆ = 1.5%.

```
point 1
DAV:   9    -0.542624768159E+03    0.11977E-05   -0.31300E-06  2416   0.127E-02
   1 F= -.54262477E+03 E0= -.54262477E+03  d E =-.761512E-40
  in kB      -2.67122    -2.85271    -2.82552    -9.69749     0.03635     5.82628
  largest force 119.8 meV/Å
point 2
DAV:  11    -0.542636605211E+03    0.38885E-06   -0.11469E-06  1832   0.158E-02
   1 F= -.54263661E+03 E0= -.54263661E+03  d E =-.867252E-41
  in kB      -2.51372    -2.97629    -3.07025    -5.11394    -0.41851     3.37235
  largest force 8.7 meV/Å
point 3
DAV:   7    -0.542636721727E+03   -0.17555E-05   -0.18295E-06  2232   0.135E-02
   1 F= -.54263672E+03 E0= -.54263672E+03  d E =-.432606E-35
  in kB      -2.80344    -3.06618    -3.07911    -5.18103    -0.22851     3.49623
  largest force 4.8 meV/Å
point 4
DAV:   7    -0.542636722988E+03   -0.55346E-06   -0.97436E-07  2024   0.816E-03
   1 F= -.54263672E+03 E0= -.54263672E+03  d E =-.577315E-31
  in kB      -2.76380    -3.11991    -3.13325    -5.17321    -0.30135     3.51075
  largest force 1.2 meV/Å
point 5
DAV:  14    -0.542636723197E+03   -0.22083E-08   -0.48775E-09  1600   0.449E-04
   1 F= -.54263672E+03 E0= -.54263672E+03  d E =-.111893E-30
  in kB      -2.74984    -3.10810    -3.12062    -5.17256    -0.30259     3.50920
  largest force 1.3 meV/Å
```

The last point's cell, positions and forces are:

```
  volume of cell :      554.05
      direct lattice vectors                 reciprocal lattice vectors
     5.624819300  0.042033500 -0.000005300     0.177795522 -0.001610209 -0.000253847
     0.082346000  9.092328900  0.000774500    -0.000821995  0.109993130 -0.033605527
     0.045450500  3.310510600 10.834410300     0.000000146 -0.000007864  0.092300919

 POSITION                                       TOTAL-FORCE (eV/Angst)
 -----------------------------------------------------------------------------------
      5.40992      1.49165      0.94288         0.000302     -0.000730     -0.000211
      3.36703      2.61305      2.90557         0.000129      0.000344      0.000056
      4.15604      4.00619      0.57296         0.000479      0.000197      0.000335
      5.31495      4.38817      4.99791        -0.000554      0.000540      0.000029
      5.11243      8.93652      8.33826         0.000276      0.000452      0.000067
      2.52421      4.73616      4.55461        -0.000709     -0.000164      0.000156
      2.54743      1.75833      0.51603         0.000410      0.000261     -0.000016
      1.26505      5.56580      6.89371         0.000681      0.000061      0.000486
      1.59658      8.43869     10.26222        -0.000479     -0.000197     -0.000335
      0.26276      6.16427      9.37742        -0.000412     -0.000818      0.000586
      5.48986      6.28060      1.45776         0.000412      0.000818     -0.000586
      3.20688      6.46425      8.93084         0.000351      0.000740      0.000230
      2.54573      5.98063      1.90434        -0.000351     -0.000740     -0.000230
      4.16509      3.89725      9.36035        -0.001241      0.000143     -0.000294
      0.43766      8.05670      5.83726         0.000554     -0.000540     -0.000029
      2.38559      9.83182      7.92961        -0.000129     -0.000344     -0.000056
      4.34855     10.26361      6.04180         0.000492     -0.000001      0.000151
      0.34270     10.95322      9.89230        -0.000302      0.000730      0.000211
      0.64019      3.50835      2.49692        -0.000276     -0.000452     -0.000067
      3.20519     10.68655     10.31915        -0.000410     -0.000261      0.000016
      3.22840      7.70872      6.28057         0.000709      0.000164     -0.000156
      1.58753      8.54762      1.47483         0.001241     -0.000143      0.000294
      1.40406      2.18126      4.79337        -0.000492      0.000001     -0.000151
      5.48582      9.53219      3.52310        -0.000235     -0.000533      0.000097
      0.26679      2.91269      7.31208         0.000235      0.000533     -0.000097
      2.77067      9.12043      3.82019        -0.000168      0.000305      0.000310
      2.98195      3.32444      7.01499         0.000168     -0.000305     -0.000310
      4.48757      6.87908      3.94147        -0.000681     -0.000061     -0.000486
      1.46014      7.71443      7.95732         0.000149      0.000560     -0.000399
      4.29247      4.73044      2.87786        -0.000149     -0.000560      0.000399
      1.49706      1.50017      2.53574         0.000241      0.000282      0.000173
      4.25556     10.94470      8.29944        -0.000241     -0.000282     -0.000173
      1.47478      6.84172      0.44899        -0.000726      0.000125      0.000449
      4.27783      5.60316     10.38619         0.000726     -0.000125     -0.000449
      1.38936      3.82738      5.92184         0.000195      0.000153     -0.000256
      4.36325      8.61749      4.91334        -0.000195     -0.000153      0.000256
 -----------------------------------------------------------------------------------
    total drift:                                0.000000      0.000000      0.000000
```

Strain 6 reversed is ε₆ = −1.5%.

```
point 1
DAV:   9    -0.542624596048E+03    0.10327E-05   -0.39162E-06  2456   0.138E-02
   1 F= -.54262460E+03 E0= -.54262460E+03  d E =-.409277E-51
  in kB      -2.86117    -2.55541    -2.75414     9.70937    -0.19053    -5.83936
  largest force 124.5 meV/Å
point 2
DAV:  11    -0.542636076681E+03   -0.49495E-07   -0.88522E-07  1848   0.128E-02
   1 F= -.54263608E+03 E0= -.54263608E+03  d E =-.130271E-48
  in kB      -3.11665    -2.83977    -2.79440     5.05902    -0.09204    -3.35002
  largest force 8.3 meV/Å
point 3
DAV:   8    -0.542636193097E+03   -0.63133E-06   -0.15224E-06  2016   0.129E-02
   1 F= -.54263619E+03 E0= -.54263619E+03  d E =-.104770E-41
  in kB      -2.88416    -2.44907    -2.52821     5.25528     0.01807    -3.47695
  largest force 3.2 meV/Å
point 4
DAV:   5    -0.542636194707E+03    0.13072E-06   -0.67383E-06  2872   0.984E-03
   1 F= -.54263619E+03 E0= -.54263619E+03  d E =-.393122E-40
  in kB      -2.90592    -2.47733    -2.56502     5.25955     0.02611    -3.49470
  largest force 1.7 meV/Å
point 5
DAV:  14    -0.542636194025E+03    0.56571E-08   -0.29341E-08  1600   0.803E-04
   1 F= -.54263619E+03 E0= -.54263619E+03  d E =-.694973E-38
  in kB      -2.97295    -2.59334    -2.65141     5.25930     0.00725    -3.52677
  largest force 6.5 meV/Å
point 6
DAV:  14    -0.542636209340E+03   -0.32160E-08   -0.21876E-08  1600   0.679E-04
   1 F= -.54263621E+03 E0= -.54263621E+03  d E =-.605326E-37
  in kB      -2.93955    -2.52805    -2.59531     5.23394     0.01387    -3.48787
  largest force 1.1 meV/Å
point 7
DAV:  14    -0.542636209348E+03   -0.20482E-08   -0.10075E-09  1600   0.146E-04
   1 F= -.54263621E+03 E0= -.54263621E+03  d E =-.107856E-36
  in kB      -2.93976    -2.52824    -2.59557     5.23387     0.01383    -3.48785
  largest force 1.1 meV/Å
```

The last point's cell, positions and forces are:

```
  volume of cell :      554.05
      direct lattice vectors                 reciprocal lattice vectors
     5.624821500 -0.042338900 -0.000005300     0.177791373  0.001056693 -0.000253846
    -0.054037400  9.092116500  0.000774500     0.000827904  0.109993175 -0.033605526
    -0.004204900  3.310201200 10.834410300     0.000000028 -0.000007862  0.092300919

 POSITION                                       TOTAL-FORCE (eV/Angst)
 -----------------------------------------------------------------------------------
      5.33887      1.40279      0.93724        -0.000429      0.000310     -0.000478
      3.32357      2.55839      2.90109         0.000114     -0.000120      0.000042
      4.13592      3.94330      0.57196         0.000265     -0.000975     -0.000471
      5.30928      4.31654      4.98358        -0.000103     -0.000218      0.000218
      4.97341      8.86755      8.33975        -0.000140      0.000081     -0.000124
      2.50753      4.70560      4.54945         0.000050      0.000157     -0.000425
      2.46642      1.73119      0.50464         0.000027      0.000976     -0.000016
      1.23626      5.53927      6.89654         0.000005      0.000117     -0.000582
      1.43066      8.41668     10.26322        -0.000265      0.000975      0.000471
      0.14001      6.14105      9.35251        -0.000086     -0.000025     -0.000309
      5.42657      6.21892      1.48267         0.000086      0.000025      0.000309
      3.07597      6.43609      8.95824         0.000320      0.000045      0.000340
      2.49060      5.92389      1.87694        -0.000320     -0.000045     -0.000340
      4.07371      3.83220      9.35475        -0.000662     -0.000107      0.000274
      0.25730      8.04344      5.85160         0.000103      0.000218     -0.000218
      2.24301      9.80159      7.93409        -0.000114      0.000120     -0.000042
      4.22164     10.19905      6.04368         0.000323     -0.000367     -0.000234
      0.22771     10.95719      9.89794         0.000429     -0.000310      0.000478
      0.59317      3.49243      2.49543         0.000140     -0.000081      0.000124
      3.10016     10.62879     10.33054        -0.000027     -0.000976      0.000016
      3.05905      7.65438      6.28573        -0.000050     -0.000157      0.000425
      1.49287      8.52778      1.48043         0.000662      0.000107     -0.000274
      1.34494      2.16093      4.79150        -0.000323      0.000367      0.000234
      5.30689      9.43318      3.50237         0.000266     -0.000125     -0.000045
      0.25969      2.92680      7.33281        -0.000266      0.000125      0.000045
      2.59184      9.09769      3.85468         0.000454     -0.000033      0.000313
      2.97474      3.26229      6.98050        -0.000454      0.000033     -0.000313
      4.33031      6.82071      3.93864        -0.000005     -0.000117      0.000582
      1.31218      7.69219      7.96052        -0.000545     -0.000550      0.000312
      4.25440      4.66779      2.87466         0.000545      0.000550     -0.000312
      1.44378      1.47833      2.53529        -0.000399     -0.000119     -0.000148
      4.12280     10.88164      8.29989         0.000399      0.000119      0.000148
      1.40841      6.82169      0.44884        -0.000207     -0.000869     -0.000170
      4.15817      5.53829     10.38634         0.000207      0.000869      0.000170
      1.37410      3.80792      5.91857         0.000548     -0.000199      0.000341
      4.19248      8.55206      4.91661        -0.000548      0.000199     -0.000341
 -----------------------------------------------------------------------------------
    total drift:                                0.000000      0.000000      0.000000
```

### From the stresses to their changes

With a finite basis, VASP's normal stresses carry an offset, which its energies don't, and which falls as one over the volume. It can be read from any strain that changes the volume, provided that both its cells settled and stayed in the same state. Between the two signs, Simpson's rule gives the work per volume as (σ₊ + 4σ₀ + σ₋)·ε/3, and the excess of that over the rise in energy per volume, divided by the change in relative volume, is the offset.

| strain | work (MPa) | rise in energy (MPa) | change in relative volume | offset (GPa) |
| --- | --- | --- | --- | --- |
| 1 | 5.78 | -0.21 | 0.020 | 0.299 |
| 2 | 5.67 | -0.53 | 0.020 | 0.310 |
| 3 | 5.72 | -0.50 | 0.020 | 0.311 |

Their median, 0.310 GPa, times the unstrained volume over the cell's own, is taken off every normal stress from here on. The values span 0.012 GPa. That leaves the unstrained cell with a stress of -0.021 -0.030 -0.022 0.002 0.001 -0.001 GPa.

Strain 1. Less the offset, the relaxed stress is 0.524 0.168 0.332 -0.163 0.001 -0.008 GPa, and the opposite strain's -0.568 -0.238 -0.392 0.172 -0.003 0.009. Half their difference is 0.546 0.203 0.362 -0.167 0.002 -0.008 GPa. From the first points, with the atoms clamped, it is 1.918 0.726 1.043 -0.403 -0.003 -0.006 GPa. The atoms relaxed away from where the strain put them. Taking half the difference between the two signs, the root mean square and the largest shift of each element are, in mÅ: F 29.5 and 47.4; Pr 8.3 and 8.3; Tb 6.2 and 6.2; Hf 7.7 and 9.7.

Strain 2. Less the offset, the relaxed stress is 0.178 0.839 0.356 0.207 0.010 0.014 GPa, and the opposite strain's -0.215 -0.878 -0.400 -0.207 -0.006 -0.021. Half their difference is 0.196 0.858 0.378 0.207 0.008 0.018 GPa. From the first points, with the atoms clamped, it is 0.726 2.181 0.968 0.497 -0.006 0.010 GPa. The atoms relaxed away from where the strain put them. Taking half the difference between the two signs, the root mean square and the largest shift of each element are, in mÅ: F 30.9 and 45.1; Pr 7.4 and 7.4; Tb 7.5 and 7.5; Hf 14.6 and 15.7.

Strain 3. Less the offset, the relaxed stress is 0.331 0.353 0.900 0.009 -0.006 0.013 GPa, and the opposite strain's -0.392 -0.417 -0.957 0.014 0.009 -0.020. Half their difference is 0.362 0.385 0.928 -0.002 -0.008 0.016 GPa. From the first points, with the atoms clamped, it is 1.043 0.968 1.795 -0.046 0.018 0.003 GPa. The atoms relaxed away from where the strain put them. Taking half the difference between the two signs, the root mean square and the largest shift of each element are, in mÅ: F 23.4 and 44.8; Pr 4.3 and 4.3; Tb 8.8 and 8.8; Hf 10.3 and 11.5.

Strain 4. Less the offset, the relaxed stress is -0.272 0.275 -0.029 0.678 -0.010 0.011 GPa, and the opposite strain's 0.221 -0.344 -0.022 -0.673 0.010 -0.018. Half their difference is -0.246 0.310 -0.004 0.676 -0.010 0.015 GPa. From the first points, with the atoms clamped, it is -0.601 0.749 -0.065 1.317 0.010 -0.011 GPa. The atoms relaxed away from where the strain put them. Taking half the difference between the two signs, the root mean square and the largest shift of each element are, in mÅ: F 23.4 and 32.4; Pr 13.1 and 13.1; Tb 8.9 and 8.9; Hf 17.5 and 18.4.

Strain 5. Less the offset, the relaxed stress is -0.009 -0.017 -0.039 -0.008 0.911 -0.346 GPa, and the opposite strain's -0.023 -0.043 -0.021 0.015 -0.931 0.343. Half their difference is 0.007 0.013 -0.009 -0.011 0.921 -0.344 GPa. From the first points, with the atoms clamped, it is -0.003 -0.009 0.027 0.009 1.464 -0.584 GPa. The atoms relaxed away from where the strain put them. Taking half the difference between the two signs, the root mean square and the largest shift of each element are, in mÅ: F 15.8 and 27.5; Pr 5.7 and 5.7; Tb 4.7 and 4.7; Hf 4.1 and 4.1.

Strain 6. Less the offset, the relaxed stress is -0.035 0.001 0.002 0.030 -0.351 0.517 GPa, and the opposite strain's -0.016 -0.057 -0.051 -0.001 0.349 -0.523. Half their difference is -0.009 0.029 0.026 0.016 -0.350 0.520 GPa. From the first points, with the atoms clamped, it is -0.009 0.015 0.004 -0.011 -0.583 0.970 GPa. The atoms relaxed away from where the strain put them. Taking half the difference between the two signs, the root mean square and the largest shift of each element are, in mÅ: F 22.7 and 30.9; Pr 16.3 and 16.3; Tb 15.5 and 15.5; Hf 19.6 and 21.1.

### Checks

The energies give a second estimate of each strain's stiffness, ε·Cε/|ε|², which owes nothing to the stresses. It can be much noisier, since the number of plane waves changes in steps with the cell, and so is only a check against gross errors. The sag is the work done on a cell, by the trapezoid rule, less its rise in energy, as a mean over the two signs. It is near zero if the response is linear, and large if the atoms or electrons fell into another state.

| strain | stiffness from the stresses (GPa) | from the energies (GPa) | mean sag (meV/atom) | largest shift of an atom (mÅ) | largest stress that the fit misses (GPa) |
| --- | --- | --- | --- | --- | --- |
| 1 | 54.6 | 56.7 | -0.010 | 47.8 | 0.004 |
| 2 | 85.8 | 86.9 | -0.005 | 49.2 | 0.004 |
| 3 | 92.8 | 93.4 | -0.003 | 45.9 | 0.004 |
| 4 | 45.1 | 44.7 | 0.003 | 33.5 | 0.001 |
| 5 | 61.4 | 62.2 | -0.009 | 30.9 | 0.003 |
| 6 | 34.7 | 34.7 | 0.000 | 32.0 | 0.003 |

To test the k-mesh, strain 1's relaxed cells were calculated again on a 4×3×2 mesh, without relaxing further. Less the offset, the stress came out, in GPa, as:

```
strain 1          0.5230 0.1685 0.3313 -0.1624 0.0006 -0.0076
strain 1 reversed -0.5680 -0.2380 -0.3923 0.1717 -0.0027 0.0091
```

Divided by the strain's smallest component, 1%, the change in half their difference moves a constant by at most 0.06 GPa.

To test the strain's size, strain 6 was repeated at half of it.

For ε₆ = 0.75%, the points were:

```
point 1
DAV:   9    -0.542643559668E+03    0.10775E-05   -0.31338E-06  2448   0.126E-02
   1 F= -.54264356E+03 E0= -.54264356E+03  d E =-.276545E-33
  in kB      -2.85670    -2.88724    -2.91748    -4.84484     0.02118     2.91789
  largest force 60.5 meV/Å
point 2
DAV:  14    -0.542646613471E+03    0.13119E-07   -0.51659E-09  1624   0.625E-04
   1 F= -.54264661E+03 E0= -.54264661E+03  d E =-.240515E-33
  in kB      -2.71523    -2.84226    -2.95180    -2.54160    -0.16338     1.69670
  largest force 3.7 meV/Å
point 3
DAV:   6    -0.542646633646E+03   -0.11452E-05   -0.23035E-06  2192   0.158E-02
   1 F= -.54264663E+03 E0= -.54264663E+03  d E =-.374640E-33
  in kB      -2.86890    -2.92896    -2.99138    -2.54255    -0.09906     1.73388
  largest force 2.0 meV/Å
point 4
DAV:   6    -0.542646635556E+03   -0.27734E-06   -0.85279E-07  1872   0.829E-03
   1 F= -.54264664E+03 E0= -.54264664E+03  d E =-.464863E-33
  in kB      -2.81990    -2.92612    -2.99330    -2.55176    -0.13027     1.73954
  largest force 1.0 meV/Å
point 5
DAV:  14    -0.542646635831E+03   -0.18081E-08   -0.27274E-09  1600   0.241E-04
   1 F= -.54264664E+03 E0= -.54264664E+03  d E =-.511800E-33
  in kB      -2.81269    -2.91913    -2.98635    -2.55116    -0.12990     1.73991
  largest force 0.7 meV/Å
```

For ε₆ = −0.75%, the points were:

```
point 1
DAV:   9    -0.542643748111E+03    0.13210E-05   -0.37763E-06  2480   0.134E-02
   1 F= -.54264375E+03 E0= -.54264375E+03  d E =-.266154E-45
  in kB      -2.95204    -2.74094    -2.88224     4.86096    -0.09188    -2.91963
  largest force 61.7 meV/Å
point 2
DAV:   9    -0.542646584178E+03    0.17971E-05   -0.63049E-06  2280   0.231E-02
   1 F= -.54264658E+03 E0= -.54264658E+03  d E =-.356961E-42
  in kB      -3.01970    -2.81360    -2.82372     2.53996    -0.00105    -1.68298
  largest force 4.3 meV/Å
point 3
DAV:   7    -0.542646563305E+03   -0.79217E-06   -0.13148E-05  3744   0.204E-02
   1 F= -.54264656E+03 E0= -.54264656E+03  d E =-.188515E-38
  in kB      -2.85114    -2.57589    -2.69655     2.72861     0.00546    -1.71928
  largest force 2.6 meV/Å
point 4
DAV:   6    -0.542646604918E+03   -0.84470E-07   -0.84705E-07  1808   0.109E-02
   1 F= -.54264660E+03 E0= -.54264660E+03  d E =-.173305E-37
  in kB      -2.85683    -2.60629    -2.70220     2.69440     0.00704    -1.75598
  largest force 1.4 meV/Å
point 5
DAV:  14    -0.542646210901E+03    0.49447E-07   -0.44743E-08  1640   0.151E-03
   1 F= -.54264621E+03 E0= -.54264621E+03  d E =-.661317E-37
  in kB      -3.07839    -2.98937    -2.86595     2.48021    -0.02608    -1.88802
  largest force 12.0 meV/Å
point 6
DAV:  14    -0.542646640582E+03   -0.29304E-07   -0.85721E-08  1624   0.176E-03
   1 F= -.54264664E+03 E0= -.54264664E+03  d E =-.244783E-36
  in kB      -2.87286    -2.63976    -2.71012     2.63062     0.00510    -1.75110
  largest force 1.0 meV/Å
point 7
DAV:  14    -0.542646640621E+03   -0.51114E-08   -0.21936E-09  1600   0.240E-04
   1 F= -.54264664E+03 E0= -.54264664E+03  d E =-.350622E-36
  in kB      -2.87528    -2.64223    -2.71277     2.63067     0.00523    -1.75103
  largest force 0.8 meV/Å
```

Less the offset, the relaxed stress is -0.029 -0.018 -0.011 0.013 -0.174 0.255 GPa, and the opposite strain's -0.023 -0.046 -0.039 -0.001 0.175 -0.263. Half their difference is -0.003 0.014 0.014 0.007 -0.175 0.259 GPa. Doubled, that is -0.006 0.028 0.027 0.014 -0.349 0.518 GPa, against the whole strain's -0.009 0.029 0.026 0.016 -0.350 0.520. The difference has a part of 0.0010 GPa that is common to the three normal stresses, and at most 0.0023 GPa besides. The first is read as noise in the pressure, which any strain would have, and over a normal strain of 1% it is 0.10 GPa in a constant. The second holds noise as well as any curvature, and over the whole strain's smallest component, 1.5%, it is 0.15 GPa.

### The tensor

A least-squares fit of a tensor with the crystal's symmetry to all these stresses has 15 to spare. It leaves at most 0.36 GPa unexplained in a constant, and a standard deviation of 0.23 GPa. With the atoms relaxed it is, in GPa:

```
    54.6     20.0     36.2    -16.5      0.4     -0.7
    20.0     85.8     38.2     20.7      0.9      1.9
    36.2     38.2     92.8     -0.2     -0.6      1.7
   -16.5     20.7     -0.2     45.1     -0.7      1.0
     0.4      0.9     -0.6     -0.7     61.4    -23.1
    -0.7      1.9      1.7      1.0    -23.1     34.7
```

With the atoms clamped it is:

```
   191.8     72.6    104.3    -40.1     -0.2     -0.6
    72.6    218.1     96.8     49.9     -0.6      1.0
   104.3     96.8    179.5     -4.4      1.8      0.2
   -40.1     49.9     -4.4     87.8      0.6     -0.8
    -0.2     -0.6      1.8      0.6     97.6    -38.9
    -0.6      1.0      0.2     -0.8    -38.9     64.7
```

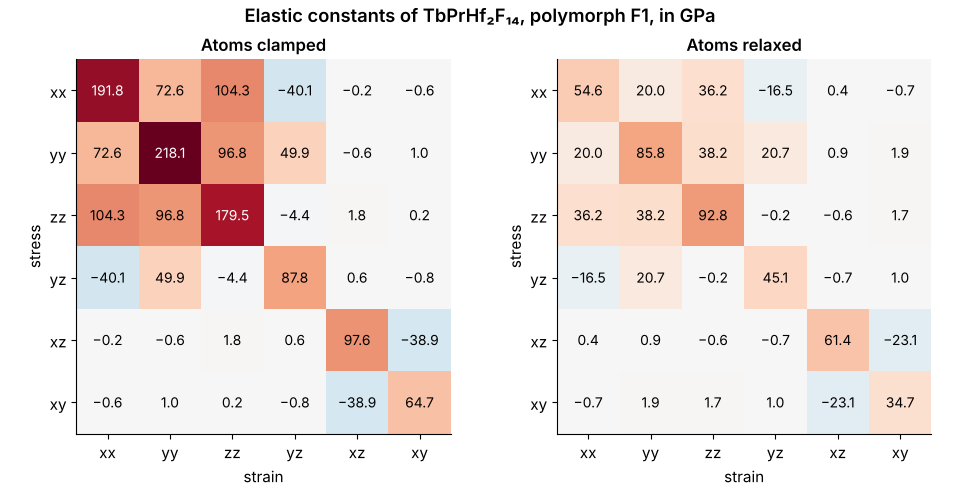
The elastic constants of polymorph F1 in GPa, with the atoms carried along by the strain (left) and after they relax (right). The atoms' own relaxation lowers the six diagonal constants by 37 to 72%.

The error bar of a constant is taken as the root of the summed squares of the fit's scatter, the change with the mesh and the change with the size of the strain, which is √(0.23² + 0.06² + 0.15²) = 0.28 GPa. A constant with an index of 1, 2 or 3 also has the noise in the pressure, which makes √(0.28² + 0.10²) = 0.30 GPa. It covers those alone, as far as the runs here test them. It leaves out the cutoff, the Fourier grids, the limit on forces, the stress left in the unstrained cell, the functional's error and the effect of temperature.

A crystal is mechanically stable if every strain costs energy, which needs all six eigenvalues to be positive in Kelvin's form, where each shear's row and column is multiplied by √2. They are 23.7, 41.4, 42.8, 111.1, 146.2 and 150.4 GPa. It is mechanically stable, since the tensor's least eigenvalue is 23.7 GPa, for a strain in the proportions ε₁ = 1, ε₂ = −0.37, ε₃ = −0.32, ε₄ = 0.72, ε₅ = 0.06, ε₆ = 0.11. This tests uniform strains only. The atoms relax within each strained cell's own size and symmetry, so an unstable vibration need not show.

### A polycrystal's moduli

The compliance is the tensor's inverse. In 1/TPa it is:

```
   31.41    -6.59    -9.51    14.46     0.46     1.34
   -6.59    17.91    -4.81   -10.64    -0.79    -1.08
   -9.51    -4.81    16.46    -1.18     0.03    -0.69
   14.46   -10.64    -1.18    32.37     0.54     0.34
    0.46    -0.79     0.03     0.54    21.79    14.57
    1.34    -1.08    -0.69     0.34    14.57    38.66
```

Voigt's bound gives every grain the same strain. With A = C₁₁ + C₂₂ + C₃₃ = 233.3, B = C₁₂ + C₁₃ + C₂₃ = 94.3 and D = C₄₄ + C₅₅ + C₆₆ = 141.1 GPa, the bulk modulus is (A + 2B)/9 = 46.9 GPa and the shear modulus (A − B + 3D)/15 = 37.5 GPa. Reuss's bound gives every grain the same stress. The same sums of the compliance are A′ = 65.78, B′ = -20.91 and D′ = 92.82 per TPa, so the bulk modulus is 1/(A′ + 2B′) = 41.7 GPa and the shear modulus 15/(4A′ − 4B′ + 3D′) = 24.0 GPa.

Hill's means of the two bounds are K = 44.3 GPa and G = 30.7 GPa. Young's modulus is then 9KG/(3K + G) = 74.9 GPa, and Poisson's ratio (3K − 2G)/(6K + 2G) = 0.218. The universal index of anisotropy comes from the ratios of the bounds, as 5 × 37.494/23.991 + 46.876/41.731 − 6 = 2.94, where an isotropic solid has 0. The bounds are so far apart that the means are only a rough guide.

Pugh's ratio K/G is 1.44. The larger it is, the more easily the crystal shears for its resistance to compression.

### How it depends on direction

Written with four indices, C_ijkl is the entry of Voigt's matrix, and S_ijkl is that of the compliance above, halved for each of its two pairs of indices that is a shear. Along a unit vector n, Young's modulus is 1/(S_ijkl n_i n_j n_k n_l), and the linear compressibility, by which a pressure shortens that direction, is S_ijkk n_i n_j. The shear modulus and Poisson's ratio also depend on a second direction at right angles, so the table has their ranges. The squares of the three sound speeds are the eigenvalues of C_ijkl n_j n_l over the density. The directions are those of the conventional cell.

| direction | Young's modulus (GPa) | linear compressibility (1/TPa) | shear modulus (GPa) | Poisson's ratio | sound speeds (km/s) |
| --- | --- | --- | --- | --- | --- |
| [1 0 0] | 31.8 | 15.31 | 21.2 to 74.7 | 0.02 to 0.49 | 1.96, 3.14, 3.68 |
| [0 1 0] | 55.8 | 6.51 | 25.8 to 30.9 | 0.26 to 0.37 | 2.50, 2.57, 4.14 |
| [0 0 1] | 68.6 | 3.26 | 31.9 to 36.7 | 0.35 to 0.42 | 2.88, 2.89, 4.31 |
| [1 1 0] | 60.6 | 8.76 | 13.8 to 58.1 | -0.03 to 0.50 | 1.64, 3.29, 3.97 |
| [1 −1 0] | 58.0 | 9.13 | 14.7 to 59.6 | -0.02 to 0.49 | 1.71, 3.34, 3.88 |
| [1 0 1] | 71.4 | 5.49 | 16.9 to 60.5 | -0.02 to 0.63 | 1.96, 3.34, 4.33 |
| [1 0 −1] | 72.2 | 5.79 | 17.6 to 58.4 | -0.02 to 0.60 | 1.97, 3.28, 4.35 |
| [0 1 1] | 125.9 | 5.93 | 21.3 to 22.1 | 0.08 to 0.17 | 2.03, 2.06, 4.87 |
| [0 1 −1] | 57.1 | 2.02 | 20.3 to 74.5 | 0.03 to 0.85 | 1.99, 3.68, 4.20 |
| [1 1 1] | 94.2 | 6.76 | 20.9 to 24.3 | 0.02 to 0.34 | 1.96, 2.39, 4.70 |
| [1 1 −1] | 94.9 | 4.34 | 18.2 to 22.6 | 0.06 to 0.53 | 1.98, 2.52, 4.84 |
| [1 −1 1] | 94.5 | 4.30 | 17.4 to 23.5 | 0.07 to 0.53 | 1.96, 2.55, 4.84 |
| [1 −1 −1] | 89.9 | 7.06 | 21.5 to 26.0 | 0.06 to 0.31 | 1.98, 2.44, 4.65 |

Over all directions, given as Cartesian unit vectors, Young's modulus runs from 31.7 GPa along (1.00, 0.06, 0.04) to 136.0 GPa along (0.63, -0.39, 0.67), and the linear compressibility runs from 1.78 per TPa along (0.01, -0.27, 0.96) to 15.32 per TPa along (1.00, -0.03, -0.01). The shear modulus runs from 12.1 to 74.7 GPa, and Poisson's ratio from -0.19 to 0.85. For some directions of pull it widens sideways, with a negative Poisson's ratio.

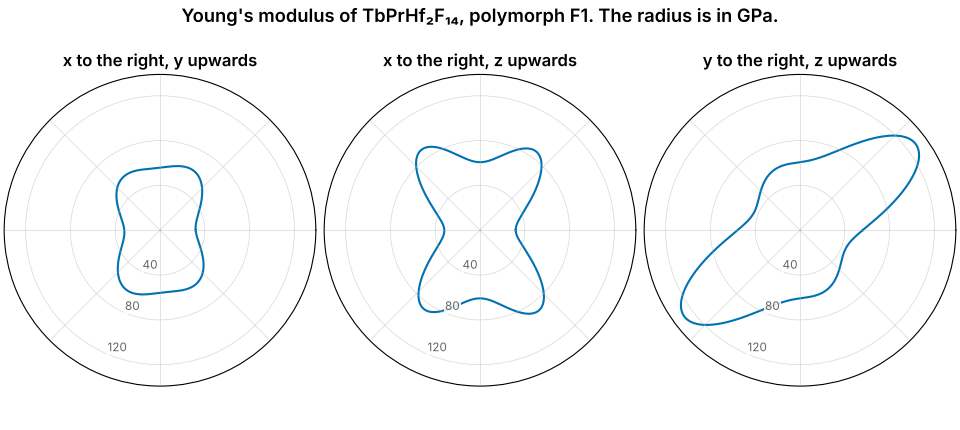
Young's modulus of polymorph F1 along each direction in the three Cartesian planes. An isotropic solid would give three equal circles. Over all directions, in these planes or not, it runs from 31.7 to 136.0 GPa.

### Sound and the Debye temperature

With the standard atomic masses, the cell's 1845.58 u in 554.08 Å³ make a density ρ of 5.531 g/cm³. In a polycrystal the longitudinal speed is √((K + 4G/3)/ρ) = 3.927 km/s and the transverse √(G/ρ) = 2.358 km/s. With these as v_l and v_t, Debye's mean speed is v = [(2/v_t³ + 1/v_l³)/3]^(−1/3) = 2.608 km/s. Averaging the single crystal's own 1/v³ over directions gives 2.469 km/s instead. With 36 atoms in the cell, Debye's wave number is k_D = (6π² N/V)^(1/3) = 1.5670 per Å, and the Debye temperature is ħ k_D v/k_B = 312 K. It governs the lattice's heat capacity at low temperatures, and ignores the optical branches.

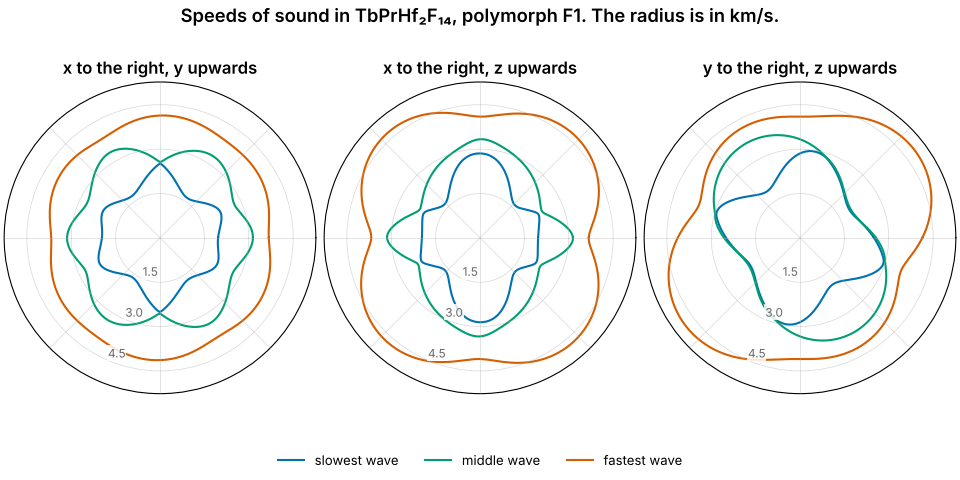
The phase speeds of the three sound waves of polymorph F1 along each direction in the three Cartesian planes. In these planes the slowest falls to 1.61 km/s, and the fastest reaches 4.88 km/s.

For error bars, the working above was repeated on 1,000 tensors. In each, every independent constant was shifted by a Gaussian draw with a standard deviation of 0.28 GPa. The noise in the pressure, 0.10 GPa, was drawn once for all the constants whose indices are both at most 3, and separately for each that has one such index. Half the range that holds the middle 68% of the results gives K = 44.3 ± 0.2 GPa, G = 30.7 ± 0.1 GPa, a Young's modulus of 74.9 ± 0.3 GPa, a Poisson's ratio of 0.218 ± 0.001, a longitudinal speed of 3.93 ± 0.01 km/s, a transverse speed of 2.36 ± 0.01 km/s and a Debye temperature of 312 ± 1 K. These leave out the uncertainty of Hill's mean itself, which the bounds put within ±2.6 GPa for K and ±6.8 GPa for G.

### Films

A film that is held to a substrate has an equal strain e in its plane and no stress on its faces. Its energy per volume is M e², where M is the plane's biaxial modulus, and its strain along the normal is proportional to e. The tensor gives these for the low-index planes:

| plane | biaxial modulus (GPa) | normal strain over e | energy at a misfit of 2% (meV/atom) |
| --- | --- | --- | --- |
| (1 0 0) | 98.4 | -1.03 | 3.8 |
| (0 1 0) | 65.6 | -1.02 | 2.5 |
| (0 0 1) | 60.2 | -0.80 | 2.3 |
| (1 1 0) | 105.3 | -0.79 | 4.0 |
| (1 0 1) | 104.8 | -0.78 | 4.0 |
| (1 0 −1) | 111.4 | -0.73 | 4.3 |
| (1 −1 0) | 114.5 | -0.70 | 4.4 |
| (0 1 1) | 119.7 | -0.21 | 4.6 |
| (0 1 −1) | 81.8 | -0.71 | 3.1 |
| (1 1 1) | 81.1 | -1.06 | 3.1 |
| (1 1 −1) | 140.2 | 0.02 | 5.4 |
| (1 −1 1) | 144.1 | 0.07 | 5.5 |
| (1 −1 −1) | 88.3 | -1.01 | 3.4 |

### How far to trust it

These are the constants of a perfect crystal at 0 K without vibrations. Warming usually softens a crystal, and pores soften a polycrystal much more. No error bar here covers the functional's own error.

## Compression and biaxial strain of TbPrHf2F14, polymorph F1

The elastic constants hold for small strains. These calculations go further, to see how the crystal stiffens under pressure, which of its bonds give way, and what it would cost to hold it to a substrate. They also follow its gap.

The runs' final points are from VASP's build patched-r9.

This polymorph has several orderings, and the values are for one of them: F1-2, 36 atoms in P-1, standing for 68% of the weight at 300 K.

### The set-up

The settings and the unstrained structure are those of the elastic constants: VASP with plane waves up to 600 eV and r²SCAN+rVV10, in a cell of 36 atoms with a 3×2×2 k-mesh. There is no spin polarisation or spin–orbit coupling. The 4f electrons of Pr are frozen in the core, as in the trivalent ion, so any moment of theirs, its coupling to strain and any change of valence are left out. The 4f electrons of Tb are frozen in the core, as in the trivalent ion, so any moment of theirs, its coupling to strain and any change of valence are left out. Normal stresses first have the finite basis's offset taken off, which the strained cells put at 0.310 GPa, with tension positive, times the unstrained volume over the cell's own. The unstrained cell keeps a stress of -0.021 -0.030 -0.022 0.002 0.001 -0.001 GPa, with tension positive and in the order xx, yy, zz, yz, xz, xy. All pressures, stresses and energies here are counted from the unstrained cell's. A gap is the least over the k-mesh and the two k-points at which an earlier k-mesh had its band edges, so an edge that moved elsewhere, or to another k-point that was equivalent before the strain, would be missed. The k-points are in the calculated cell's reciprocal vectors. A relaxation starts from a guess in the open learned potential PET-OMat, as far as that stays near the start, and DFT takes it to forces under 10 meV/Å, or 20 after eight points. One that doesn't get there may end by repeating its best geometry. For each point the listings have VASP's last cycle, its energy in eV and its stress, and then the largest force. The stress is in kbar, in the order xx, yy, zz, xy, yz, zx, and is positive in compression, so a tenth of the mean of the first three is a pressure in GPa. The unstrained cell's last point was:

```
DAV:   5    -0.542649973797E+03    0.18816E-07   -0.17360E-07  1730   0.233E-03
   1 F= -.54264997E+03 E0= -.54264997E+03  d E =-.493768E-23
  in kB      -2.89359    -2.80251    -2.87895     0.00958    -0.02248    -0.00590
```

The levels, in eV, are:

```
on the mesh  k = 0.0000 0.0000 0.0000  highest filled -2.0939  lowest empty 5.8100
on the mesh  k = 0.0000 0.0000 0.5000  highest filled -2.1025  lowest empty 5.7778
at an edge   k = 0.0000 0.0000 0.0000  highest filled -2.0939  lowest empty 5.8100
at an edge   k = 0.0000 0.0000 0.5000  highest filled -2.1024  lowest empty 5.7778
```

The gap is 5.7778 − (-2.0939) = 7.8717 eV.

### Under pressure

At each pressure the cell and the atoms relax to the least enthalpy, E + PV. The cell keeps its atoms and whatever symmetry it has, so a transition that needs a larger or less symmetric one would not show. Space groups are those found within 0.01 Å.

At a target of 1.50 GPa the points were:

```
point 1
DAV:  14    -0.542567399979E+03   -0.10405E-08   -0.10907E-08  1720   0.468E-04
   1 F= -.54256740E+03 E0= -.54256740E+03  d E =-.639532E-19
  in kB      10.27756    11.16786    10.81693    -0.15997     0.16892     0.06751
  largest force 20.2 meV/Å
point 2
DAV:  14    -0.542548625347E+03    0.31978E-08   -0.42118E-09  1600   0.439E-04
   1 F= -.54254863E+03 E0= -.54254863E+03  d E =-.984450E-20
  in kB      11.69471    11.99535    11.95598     0.03667    -0.05720    -0.04006
  largest force 3.3 meV/Å
```

The last point's cell, positions and forces are:

```
  volume of cell :      533.41
      direct lattice vectors                 reciprocal lattice vectors
     5.486546041 -0.001199115 -0.000245620     0.182263966 -0.000246872 -0.000247655
     0.012147496  8.992661789 -0.024181086     0.000022790  0.111112017 -0.033370507
     0.019072375  3.244316149 10.802441480     0.000004195  0.000248717  0.092496961

 POSITION                                       TOTAL-FORCE (eV/Angst)
 -----------------------------------------------------------------------------------
      5.20157      1.39465      0.96564        -0.000448     -0.000299     -0.000051
      3.34863      2.49293      2.91246         0.001329      0.000365     -0.000845
      4.08600      3.97972      0.52947         0.001159      0.000422      0.000314
      5.08194      4.15600      4.97522         0.000356      0.001084      0.000621
      4.84123      8.73489      8.31328        -0.001880     -0.000809     -0.002270
      2.39727      4.69702      4.49077        -0.001465     -0.000403     -0.000088
      2.36771      1.87138      0.49195        -0.001469      0.000713      0.000755
      1.10500      5.52585      6.77785        -0.001374     -0.000680     -0.000955
      1.43176      8.25606     10.24854        -0.001159     -0.000422     -0.000314
      0.26767      5.95437      9.32858         0.002573     -0.001682     -0.001228
      5.25010      6.28140      1.44944        -0.002573      0.001682      0.001228
      3.11927      6.33668      8.84110         0.000206      0.000287      0.000266
      2.39850      5.89910      1.93691        -0.000206     -0.000287     -0.000266
      3.89575      3.74725      9.40978        -0.002148      0.000230      0.000484
      0.43582      8.07978      5.80279        -0.000356     -0.001084     -0.000621
      2.16914      9.74285      7.86555        -0.001329     -0.000365      0.000845
      4.15545     10.13914      5.99200         0.000957      0.000254     -0.000798
      0.31619     10.84112      9.81237         0.000448      0.000299      0.000051
      0.67654      3.50089      2.46474         0.001880      0.000809      0.002270
      3.15006     10.36440     10.28607         0.001469     -0.000713     -0.000755
      3.12050      7.53876      6.28724         0.001465      0.000403      0.000088
      1.62201      8.48853      1.36824         0.002148     -0.000230     -0.000484
      1.36231      2.09664      4.78601        -0.000957     -0.000254      0.000798
      5.24484      9.32520      3.42476        -0.000142     -0.000836     -0.000396
      0.27293      2.91058      7.35325         0.000142      0.000836      0.000396
      2.57522      8.91279      3.80710         0.000426     -0.000105      0.000008
      2.94255      3.32299      6.97092        -0.000426      0.000105     -0.000008
      4.41276      6.70993      4.00016         0.001374      0.000680      0.000955
      1.34597      7.58883      7.93066         0.001055      0.000225     -0.001192
      4.17179      4.64695      2.84735        -0.001055     -0.000225      0.001192
      1.44912      1.45860      2.53018         0.000649     -0.000433      0.000332
      4.06864     10.77718      8.24783        -0.000649      0.000433     -0.000332
      1.40261      6.74865      0.42684         0.000644     -0.000751      0.000891
      4.11516      5.48713     10.35117        -0.000644      0.000751     -0.000891
      1.33242      3.76043      5.88505        -0.000873     -0.000256     -0.000942
      4.18534      8.47535      4.89296         0.000873      0.000256      0.000942
 -----------------------------------------------------------------------------------
    total drift:                               -0.000000      0.000000      0.000000
```

The levels, in eV, are:

```
on the mesh  k = 0.0000 0.0000 0.0000  highest filled -1.8402  lowest empty 6.1634
on the mesh  k = 0.0000 0.0000 0.5000  highest filled -1.8491  lowest empty 6.1234
at an edge   k = 0.0000 0.0000 0.0000  highest filled -1.8399  lowest empty 6.1634
at an edge   k = 0.0000 0.0000 0.5000  highest filled -1.8488  lowest empty 6.1235
```

The gap is 6.1234 − (-1.8399) = 7.9633 eV.

At a target of 3.00 GPa the points were:

```
point 1
DAV:   8    -0.542252145385E+03    0.16653E-05   -0.11580E-05  3280   0.241E-02
   1 F= -.54225215E+03 E0= -.54225215E+03  d E =-.925336E-12
  in kB      22.67320    23.75007    23.21692    -0.48596     0.44225     0.02316
  largest force 32.8 meV/Å
point 2
DAV:  11    -0.542165603226E+03   -0.16154E-05   -0.21047E-06  1976   0.169E-02
   1 F= -.54216560E+03 E0= -.54216560E+03  d E =-.759750E-16
  in kB      26.34606    26.89661    26.91625    -0.04753    -0.05544     0.03610
  largest force 5.8 meV/Å
point 3
DAV:  14    -0.542146497732E+03   -0.22192E-08   -0.72461E-09  1600   0.580E-04
   1 F= -.54214650E+03 E0= -.54214650E+03  d E =-.100752E-15
  in kB      26.86166    26.97696    26.97806     0.00122    -0.06212     0.01343
  largest force 5.0 meV/Å
```

The last point's cell, positions and forces are:

```
  volume of cell :      504.59
      direct lattice vectors                 reciprocal lattice vectors
     5.289205044  0.000757653  0.004172657     0.189064688 -0.000318768 -0.000397336
     0.014694087  8.808850727 -0.075119563     0.000009549  0.113243602 -0.032666255
     0.027958502  3.116342094 10.803383328    -0.000072957  0.000787544  0.092336609

 POSITION                                       TOTAL-FORCE (eV/Angst)
 -----------------------------------------------------------------------------------
      5.00164      1.26015      0.96937        -0.001087      0.000357     -0.002286
      3.35622      2.35554      2.92875         0.001398      0.001299     -0.000989
      4.05924      3.93698      0.48770         0.000690      0.000109     -0.000783
      4.77954      3.84709      4.93915        -0.001688     -0.000009     -0.001319
      4.58126      8.46884      8.26508        -0.002396      0.000132     -0.000293
      2.25720      4.67068      4.45923        -0.001099      0.001513      0.000873
      2.21724      2.06126      0.51875         0.000517     -0.000186      0.001232
      0.84070      5.47020      6.61411        -0.001371      0.001312      0.000566
      1.27262      7.98897     10.24473        -0.000690     -0.000109      0.000783
      0.33970      5.60360      9.27383         0.003577      0.000080     -0.000529
      4.99216      6.32235      1.45861        -0.003577     -0.000080      0.000529
      3.07847      6.11591      8.78050         0.002834     -0.001241      0.000658
      2.25338      5.81004      1.95194        -0.002834      0.001241     -0.000658
      3.50183      3.54218      9.54886        -0.001336      0.001354      0.000069
      0.55231      8.07886      5.79329         0.001688      0.000009      0.001319
      1.97564      9.57041      7.80369        -0.001398     -0.001299      0.000989
      3.95289      9.93692      5.93750         0.000012     -0.000476     -0.000056
      0.33022     10.66580      9.76307         0.001087     -0.000357      0.002286
      0.75060      3.45711      2.46736         0.002396     -0.000132      0.000293
      3.11461      9.86469     10.21368        -0.000517      0.000186     -0.001232
      3.07466      7.25527      6.27321         0.001099     -0.001513     -0.000873
      1.83002      8.38377      1.18358         0.001336     -0.001354     -0.000069
      1.37897      1.98903      4.79493        -0.000012      0.000476      0.000056
      5.08139      9.00149      3.32303        -0.001384     -0.001021     -0.000489
      0.25046      2.92446      7.40941         0.001384      0.001021      0.000489
      2.48436      8.57214      3.74148        -0.001234     -0.000336     -0.000316
      2.84750      3.35381      6.99096         0.001234      0.000336      0.000316
      4.49115      6.45575      4.11833         0.001371     -0.001312     -0.000566
      1.30629      7.36517      7.91542         0.001797      0.000914     -0.001801
      4.02557      4.56078      2.81701        -0.001797     -0.000914      0.001801
      1.43642      1.38653      2.53697        -0.000778     -0.000614     -0.000390
      3.89544     10.53942      8.19546         0.000778      0.000614      0.000390
      1.34212      6.63054      0.37684         0.001205      0.004755     -0.000975
      3.98974      5.29542     10.35560        -0.001205     -0.004755      0.000975
      1.25099      3.67474      5.85151        -0.000067      0.002472     -0.000871
      4.08086      8.25121      4.88092         0.000067     -0.002472      0.000871
 -----------------------------------------------------------------------------------
    total drift:                               -0.000000     -0.000000     -0.000000
```

The levels, in eV, are:

```
on the mesh  k = 0.0000 0.0000 0.0000  highest filled -1.4093  lowest empty 6.6531
on the mesh  k = 0.3333 0.0000 0.0000  highest filled -1.5244  lowest empty 6.6234
at an edge   k = 0.0000 0.0000 0.0000  highest filled -1.4092  lowest empty 6.6532
at an edge   k = 0.0000 0.0000 0.5000  highest filled -1.4190  lowest empty 6.6565
```

The gap is 6.6234 − (-1.4092) = 8.0326 eV.

At a target of 7.00 GPa the points were:

```
point 1
DAV:   8    -0.541413217491E+03    0.13178E-05   -0.14219E-05  3696   0.295E-02
   1 F= -.54141322E+03 E0= -.54141322E+03  d E =-.202026E-15
  in kB      54.84283    55.10291    58.72467    -1.20833    -2.48208     0.60236
  largest force 215.7 meV/Å
point 2
DAV:  12    -0.541144116709E+03    0.11071E-05   -0.14708E-05  3008   0.205E-02
   1 F= -.54114412E+03 E0= -.54114412E+03  d E =-.101617E-10
  in kB      60.31515    63.28733    65.84029    -0.31109    -1.44044     0.19996
  largest force 83.2 meV/Å
point 3
DAV:  13    -0.540960310896E+03    0.71243E-06   -0.22987E-06  1928   0.178E-02
   1 F= -.54096031E+03 E0= -.54096031E+03  d E =-.154427E-38
  in kB      59.60762    64.78820    66.16897     0.07326    -1.03778     0.16611
  largest force 85.3 meV/Å
point 4
DAV:  10    -0.540815940336E+03    0.16996E-05   -0.92818E-06  2872   0.275E-02
   1 F= -.54081594E+03 E0= -.54081594E+03  d E =-.409429E-30
  in kB      59.84278    67.53730    67.19667     0.46844    -0.18918     0.21439
  largest force 85.0 meV/Å
point 5
DAV:  10    -0.540695012343E+03    0.84743E-06   -0.34823E-06  2256   0.159E-02
   1 F= -.54069501E+03 E0= -.54069501E+03  d E =-.146826E-27
  in kB      60.41610    68.50548    67.41100     0.53238     0.13122     0.21364
  largest force 86.3 meV/Å
point 6
DAV:  10    -0.540595310902E+03    0.57134E-06   -0.23826E-06  2200   0.117E-02
   1 F= -.54059531E+03 E0= -.54059531E+03  d E =-.260301E-24
  in kB      62.18664    69.30562    67.58584     0.63643     0.12025     0.29194
  largest force 79.7 meV/Å
point 7
DAV:  10    -0.540480656282E+03    0.52626E-06   -0.63093E-06  2544   0.158E-02
   1 F= -.54048066E+03 E0= -.54048066E+03  d E =-.369172E-15
  in kB      64.19579    68.83291    66.84329     0.65995     0.35868     0.25472
  largest force 95.0 meV/Å
point 8
DAV:  13    -0.540367301757E+03    0.26717E-06   -0.41396E-06  2112   0.175E-02
   1 F= -.54036730E+03 E0= -.54036730E+03  d E =-.669314E-12
  in kB      68.21246    69.24700    66.69380     0.72622     0.02830     0.57505
  largest force 115.3 meV/Å
point 9
DAV:  12    -0.540252330494E+03   -0.27787E-06   -0.97496E-06  3208   0.260E-02
   1 F= -.54025233E+03 E0= -.54025233E+03  d E =-.109956E-24
  in kB      66.33869    65.23804    64.18005    -0.17344    -0.37659    -0.26078
  largest force 341.3 meV/Å
point 10
DAV:  11    -0.540401285199E+03   -0.78651E-06   -0.24612E-06  2024   0.177E-02
   1 F= -.54040129E+03 E0= -.54040129E+03  d E =-.599253E-45
  in kB      65.98872    68.42659    66.31200     0.44080    -0.35124     0.05918
  largest force 44.6 meV/Å
point 11
DAV:  12    -0.540420688256E+03   -0.40191E-06   -0.59362E-06  2472   0.122E-02
   1 F= -.54042069E+03 E0= -.54042069E+03  d E =-.151052E-37
  in kB      61.92418    66.06114    63.83440     0.39384    -0.47943     0.10858
  largest force 78.3 meV/Å
point 12
DAV:  12    -0.540356735903E+03    0.51228E-06   -0.24270E-06  1856   0.220E-02
   1 F= -.54035674E+03 E0= -.54035674E+03  d E =-.505563E-30
  in kB      61.98822    65.11174    63.13546    -0.78110    -0.86639    -0.25398
  largest force 94.2 meV/Å
point 13
DAV:  12    -0.540237913825E+03   -0.37335E-06   -0.52326E-06  2288   0.175E-02
   1 F= -.54023791E+03 E0= -.54023791E+03  d E =-.493407E-21
  in kB      65.98847    65.15243    64.36260    -0.21000    -1.06128     0.61875
  largest force 206.8 meV/Å
point 14
DAV:  12    -0.540188658855E+03   -0.10245E-05   -0.11978E-05  3632   0.267E-02
   1 F= -.54018866E+03 E0= -.54018866E+03  d E =-.830087E-19
  in kB      63.08901    61.91243    65.40513    -1.66171    -3.05431     1.68595
  largest force 248.0 meV/Å
point 15
DAV:  12    -0.540166928081E+03    0.63057E-07   -0.30759E-06  2072   0.210E-02
   1 F= -.54016693E+03 E0= -.54016693E+03  d E =-.703055E-16
  in kB      62.61742    64.80575    69.90002     0.45279    -2.00526     0.53172
  largest force 205.9 meV/Å
point 16
DAV:  13    -0.540053687469E+03    0.11108E-05   -0.55991E-06  2752   0.232E-02
   1 F= -.54005369E+03 E0= -.54005369E+03  d E =-.266722E-29
  in kB      58.61348    61.78852    63.26398     1.40665    -0.84617    -0.66975
  largest force 187.6 meV/Å
point 17
DAV:  12    -0.539842616303E+03    0.59972E-06   -0.17623E-06  2040   0.103E-02
   1 F= -.53984262E+03 E0= -.53984262E+03  d E =-.217704E-62
  in kB      67.93974    60.28196    60.54547    -0.46642    -1.22830    -1.75385
  largest force 473.9 meV/Å
point 18
DAV:  12    -0.539695798422E+03   -0.59546E-06   -0.26175E-06  2152   0.126E-02
   1 F= -.53969580E+03 E0= -.53969580E+03  d E =-.116058E-50
  in kB      65.09027    57.94461    58.35702     1.28514     0.00377    -2.57355
  largest force 676.1 meV/Å
point 19
DAV:  11    -0.539430229148E+03   -0.35061E-06   -0.25136E-06  2304   0.126E-02
   1 F= -.53943023E+03 E0= -.53943023E+03  d E =-.554686E-44
  in kB      78.36159    70.29078    77.07265     2.12415     4.98672    -0.26901
  largest force 677.5 meV/Å
point 20
DAV:  11    -0.539731834965E+03   -0.12411E-05   -0.15587E-05  4264   0.237E-02
   1 F= -.53973183E+03 E0= -.53973183E+03  d E =-.553465E-48
  in kB      70.31863    72.98727    64.57083     1.93529    -0.96587     2.36213
  largest force 384.2 meV/Å
point 21
DAV:  10    -0.539740290470E+03    0.10788E-05   -0.46439E-06  2552   0.158E-02
   1 F= -.53974029E+03 E0= -.53974029E+03  d E =-.234552E-24
  in kB      65.74439    67.35076    67.19925     0.35925    -2.26789     0.98198
  largest force 217.2 meV/Å
point 22
DAV:  11    -0.539644348302E+03    0.34562E-06   -0.27557E-06  2048   0.179E-02
   1 F= -.53964435E+03 E0= -.53964435E+03  d E =-.796487E-38
  in kB      70.19078    70.78205    75.82729    -0.02876     0.57328    -1.81845
  largest force 167.4 meV/Å
point 23
DAV:  11    -0.539697685936E+03    0.15947E-05   -0.24900E-06  2032   0.223E-02
   1 F= -.53969769E+03 E0= -.53969769E+03  d E =-.172449E-40
  in kB      65.43206    66.17632    67.63660     2.65623     2.18637    -0.51237
  largest force 302.3 meV/Å
point 24
DAV:  10    -0.539695558342E+03    0.16519E-05   -0.15848E-05  3768   0.417E-02
   1 F= -.53969556E+03 E0= -.53969556E+03  d E =-.471836E-30
  in kB      66.92064    68.74786    70.21797     0.23356    -0.16203    -1.41676
  largest force 111.9 meV/Å
point 25
DAV:   8    -0.539731439683E+03    0.16455E-05   -0.12410E-05  3648   0.193E-02
   1 F= -.53973144E+03 E0= -.53973144E+03  d E =-.177447E-26
  in kB      65.50787    65.83122    65.69364    -0.29341     0.58857    -0.37605
  largest force 92.7 meV/Å
point 26
DAV:   9    -0.539708319110E+03   -0.15592E-05   -0.10301E-05  3640   0.183E-02
   1 F= -.53970832E+03 E0= -.53970832E+03  d E =-.485060E-23
  in kB      64.94389    67.81115    64.41637     0.26620    -0.19365     0.23997
  largest force 103.6 meV/Å
point 27
DAV:   8    -0.539720316700E+03   -0.74668E-06   -0.16226E-05  3936   0.208E-02
   1 F= -.53972032E+03 E0= -.53972032E+03  d E =-.386196E-23
  in kB      64.12904    65.98038    65.06273     0.52059    -0.03482     0.45243
  largest force 126.5 meV/Å
point 28
DAV:  10    -0.539726102872E+03    0.26277E-06   -0.52859E-06  2368   0.143E-02
   1 F= -.53972610E+03 E0= -.53972610E+03  d E =-.240868E-34
  in kB      66.62298    65.17437    64.81313    -1.24198    -0.07178    -2.07473
  largest force 181.4 meV/Å
point 29
DAV:  10    -0.539707199185E+03   -0.62599E-06   -0.13065E-05  3728   0.295E-02
   1 F= -.53970720E+03 E0= -.53970720E+03  d E =-.109637E-26
  in kB      66.29920    66.78969    66.35118    -0.43368     0.19710    -0.22680
  largest force 54.7 meV/Å
point 30
DAV:   8    -0.539705508382E+03   -0.56263E-06   -0.43284E-06  2368   0.225E-02
   1 F= -.53970551E+03 E0= -.53970551E+03  d E =-.147668E-25
  in kB      65.74032    66.92130    66.81546    -0.32473     0.06578    -0.36501
  largest force 34.7 meV/Å
```

The last point's cell, positions and forces are:

```
  volume of cell :      414.84
      direct lattice vectors                 reciprocal lattice vectors
     4.495013459  0.092821928 -0.002067333     0.222556587 -0.004263685 -0.000439248
     0.174137236  9.151920716 -0.604492559    -0.002232014  0.107466697 -0.027894441
     0.068920040  2.575752320  9.917881643    -0.000089650  0.006549181  0.099127732

 POSITION                                       TOTAL-FORCE (eV/Angst)
 -----------------------------------------------------------------------------------
      0.17794      1.14310      0.42866        -0.003631      0.015605     -0.003726
      3.36381      1.89087      2.80278        -0.002263     -0.011612      0.009522
      3.46263      6.68102      9.32622        -0.006518     -0.006376     -0.010917
      3.89924      3.90188      4.22610         0.011405     -0.001134      0.013962
      3.96339      8.31936      7.32138        -0.003122      0.005887     -0.000412
      1.78086      4.74309      3.98555         0.001025      0.011309     -0.006903
      2.44387      2.32454      0.66482        -0.002047     -0.000901      0.010668
      0.70825      5.63248      6.08884        -0.009726      0.030392      0.012774
      1.27544      5.13947     -0.01490         0.006518      0.006376      0.010917
      1.01830      5.43394      8.58936        -0.006203     -0.011366      0.009350
      3.71977      6.38655      0.72196         0.006203      0.011366     -0.009350
      3.03492      5.38725      7.16603        -0.021512      0.004407     -0.026837
      1.70315      6.43325      2.14530         0.021512     -0.004407      0.026837
      2.51701      3.10394      8.69043        -0.016134     -0.004425      0.000001
      0.83883      7.91861      5.08522        -0.011405      0.001134     -0.013962
      1.37426      9.92962      6.50854         0.002263      0.011612     -0.009522
      3.65875      9.81242      4.83313         0.004803      0.011325      0.007453
      4.56013     10.67739      8.88266         0.003631     -0.015605      0.003726
      0.77469      3.50113      1.98994         0.003122     -0.005887      0.000412
      2.29420      9.49595      8.64651         0.002047      0.000901     -0.010668
      2.95721      7.07741      5.32577        -0.001025     -0.011309      0.006903
      2.22106      8.71655      0.62089         0.016134      0.004425     -0.000001
      1.07932      2.00808      4.47819        -0.004803     -0.011325     -0.007453
      4.54005      8.52799      1.93421         0.007937      0.025577     -0.021112
      0.19803      3.29250      7.37711        -0.007937     -0.025577      0.021112
      2.13250      8.80149      3.15334         0.004696      0.006400      0.007001
      2.60557      3.01901      6.15798        -0.004696     -0.006400     -0.007001
      4.02982      6.18802      3.22248         0.009726     -0.030392     -0.012774
      1.70336      7.39740      7.33790         0.001558     -0.022345     -0.018357
      3.03471      4.42310      1.97342        -0.001558      0.022345      0.018357
      1.20667      1.29899      2.38442        -0.014114     -0.011964      0.008939
      3.53140     10.52150      6.92690         0.014114      0.011964     -0.008939
      1.06278      7.10583      0.38440        -0.011308     -0.027601      0.010426
      3.67529      4.71467      8.92692         0.011308      0.027601     -0.010426
      0.91058      3.78891      5.44033         0.010390      0.000487      0.006851
      3.82749      8.03158      3.87099        -0.010390     -0.000487     -0.006851
 -----------------------------------------------------------------------------------
    total drift:                                0.000000     -0.000000      0.000000
```

The levels, in eV, are:

```
on the mesh  k = 0.3333 0.5000 0.5000  highest filled 0.9160  lowest empty 8.0976
on the mesh  k = 0.3333 0.0000 0.5000  highest filled 0.9071  lowest empty 8.0242
at an edge   k = 0.0000 0.0000 0.0000  highest filled 0.8690  lowest empty 8.1478
at an edge   k = 0.0000 0.0000 0.5000  highest filled 0.8785  lowest empty 8.1126
```

The gap is 8.0242 − 0.9160 = 7.1082 eV.

Together, the points are:

| pressure (GPa) | volume (Å³/atom) | energy (meV/atom) | a, b, c (Å) | space group | gap (eV) | Hf–F (Å) | Pr–F (Å) | Tb–F (Å) |
| --- | --- | --- | --- | --- | --- | --- | --- | --- |
| 0.000 | 15.391 | 0.00 | 5.6248, 9.0922, 11.3289 | P-1 | 7.872 | 1.9984 | 2.3814 | 2.2805 |
| 1.486 | 14.817 | 2.82 | 5.4865, 8.9927, 11.2791 | P-1 | 7.963 | 1.9940 | 2.3713 | 2.2689 |
| 3.010 | 14.016 | 13.99 | 5.2892, 8.8092, 11.2439 | P-1 | 8.033 | 1.9915 | 2.3656 | 2.2607 |
| 7.039 | 11.523 | 81.79 | 4.4960, 9.1735, 10.2471 | P-1 | 7.108 | 2.0049 | 2.4705 | 2.2855 |

By 3.01 GPa the crystal's lengths have changed by -3.07% on average, and its mean bond lengths by -0.35% for Hf–F, -0.66% for Pr–F and -0.87% for Tb–F. The columns of bonds follow the same pairs of atoms at every pressure, those that at rest are within 1.2 times an atom's nearest distance and under 1 Å longer than the sum of the covalent radii, or else under 1.1 times that sum, counting only a cation's distances to anions. No kind of bond shortens nearly as much as the cell, so the volume is lost largely by bending or from the spaces between the polyhedra.

The Birch–Murnaghan equation of third order is P = (3K/2)(x⁷ − x⁵)[1 + (3/4)(K′ − 4)(x² − 1)], with x = (V₀/V)^(1/3). With V₀ held at 15.391 Å³/atom, a fit to 3 points gives K = 42.6 GPa and K′ = -3.73. It returns the pressures 0.000 1.486 3.010 GPa, and misses none by more than 0.000. A single crystal under pressure has the same stress everywhere, so K should equal Reuss's bound from the elastic tensor, which is 41.7 GPa.

The parabola through the three points nearest to zero pressure gives the gap a slope of +69.6 meV/GPa. Against the logarithm of the volume the slope, which is the gap's deformation potential, is -2.88 eV.

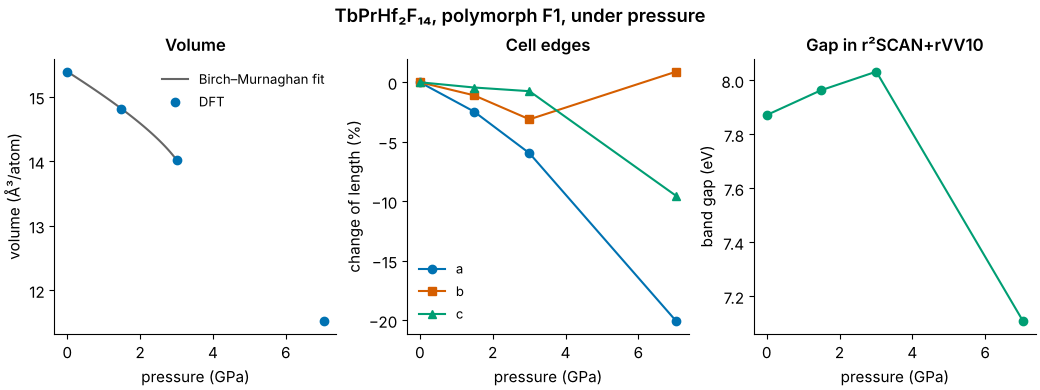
The volume of polymorph F1 against pressure (left), and the change in its cell's edges (middle) and its gap in DFT (right). That is the conventional P-1 cell of these runs, whose a, b and c at rest are 5.62, 9.09 and 11.33 Å. At 7.04 GPa the volume is 25.1% smaller than at rest.

### As a strained film

The (0 0 1) planes are the lattice's most widely spaced, with the normal (0.00, 0.00, 1.00), and are the one orientation tried for a film. That plane is stretched or squeezed equally in all directions, as a substrate would hold it, with a positive misfit for a stretch, while the atoms, the thickness and the tilt of the cell's third axis relax. The cell is bulk crystal, with no surface or interface.

At a misfit of -2.0% the points were:

```
point 1
DAV:  14    -0.542568464638E+03   -0.83273E-08   -0.10014E-08  1720   0.528E-04
   1 F= -.54256846E+03 E0= -.54256846E+03  d E =-.393903E-60
  in kB       5.07825     9.47776    -4.08313    -0.32516     0.14319     0.17574
  largest force 21.6 meV/Å
point 2
DAV:   9    -0.542569404507E+03   -0.19179E-07   -0.45915E-06  2216   0.132E-02
   1 F= -.54256940E+03 E0= -.54256940E+03  d E =-.148746E-63
  in kB       5.50385     9.99370    -3.02103     0.11168    -0.00483    -0.00864
  largest force 2.9 meV/Å
```

The last point's cell, positions and forces are:

```
  volume of cell :      540.51
      direct lattice vectors                 reciprocal lattice vectors
     5.512324216 -0.000149935  0.002237287     0.181411804 -0.000282099 -0.000322864
     0.013872604  8.910377126  0.009442464     0.000016525  0.112263844 -0.033192391
     0.024652413  3.254675824 11.008029708    -0.000036885 -0.000096240  0.090871315

 POSITION                                       TOTAL-FORCE (eV/Angst)
 -----------------------------------------------------------------------------------
      5.24514      1.37307      0.98564         0.000067     -0.000146     -0.000615
      3.34640      2.48881      2.96559        -0.000157     -0.000201      0.001059
      4.14057      3.94579      0.58562         0.001536     -0.002360      0.000529
      5.14086      4.15609      5.05664         0.000872      0.000191      0.001424
      4.88952      8.70299      8.48032         0.000720     -0.000143     -0.000989
      2.42770      4.67587      4.59412        -0.000735     -0.000565      0.000003
      2.41402      1.82831      0.54021        -0.000146      0.000172     -0.000783
      1.12404      5.48281      6.92499        -0.000484     -0.000235      0.000568
      1.41028      8.21911     10.43409        -0.001536      0.002360     -0.000529
      0.26429      5.92873      9.52087        -0.000643     -0.001088      0.000562
      5.28656      6.23617      1.49884         0.000643      0.001088     -0.000562
      3.13541      6.36936      9.10340        -0.000099      0.000276     -0.001325
      2.41544      5.79555      1.91631         0.000099     -0.000276      0.001325
      3.92537      3.77928      9.57196        -0.002044     -0.000217     -0.000600
      0.40999      8.00882      5.96307        -0.000872     -0.000191     -0.001424
      2.20445      9.67610      8.05412         0.000157      0.000201     -0.001059
      4.15143     10.07694      6.15034         0.000797     -0.000264     -0.000650
      0.30571     10.79183     10.03407        -0.000067      0.000146      0.000615
      0.66133      3.46191      2.53939        -0.000720      0.000143      0.000989
      3.13683     10.33659     10.47950         0.000146     -0.000172      0.000783
      3.12315      7.48903      6.42559         0.000735      0.000565     -0.000003
      1.62548      8.38562      1.44775         0.002044      0.000217      0.000600
      1.39942      2.08796      4.86937        -0.000797      0.000264      0.000650
      5.27214      9.28859      3.57591        -0.000166     -0.001201      0.000169
      0.27871      2.87631      7.44380         0.000166      0.001201     -0.000169
      2.59978      8.83562      3.91611        -0.000524      0.000330      0.002395
      2.95107      3.32928      7.10360         0.000524     -0.000330     -0.002395
      4.42681      6.68209      4.09472         0.000484      0.000235     -0.000568
      1.35378      7.53697      8.09819         0.001584     -0.000316      0.000625
      4.19707      4.62793      2.92152        -0.001584      0.000316     -0.000625
      1.46082      1.43526      2.58388         0.000296     -0.001730     -0.000783
      4.09003     10.72965      8.43583        -0.000296      0.001730      0.000783
      1.39893      6.68139      0.43408         0.001875     -0.001142     -0.001385
      4.15191      5.48351     10.58563        -0.001875      0.001142      0.001385
      1.35093      3.73784      5.98287         0.000391      0.000006     -0.001263
      4.19992      8.42706      5.03684        -0.000391     -0.000006      0.001263
 -----------------------------------------------------------------------------------
    total drift:                                0.000000      0.000000      0.000000
```

The levels, in eV, are:

```
on the mesh  k = 0.0000 0.0000 0.0000  highest filled -1.9526  lowest empty 6.0527
on the mesh  k = 0.0000 0.0000 0.5000  highest filled -1.9622  lowest empty 6.0044
at an edge   k = 0.0000 0.0000 0.0000  highest filled -1.9525  lowest empty 6.0527
at an edge   k = 0.0000 0.0000 0.5000  highest filled -1.9622  lowest empty 6.0044
```

The gap is 6.0044 − (-1.9525) = 7.9569 eV.

At a misfit of +2.0% the points were:

```
point 1
DAV:  14    -0.542564135599E+03   -0.61591E-08   -0.12116E-08  1744   0.548E-04
   1 F= -.54256414E+03 E0= -.54256414E+03  d E =-.827187E-14
  in kB     -11.98574   -17.97647    -1.83302     0.13504    -0.34307     0.03195
  largest force 15.7 meV/Å
point 2
DAV:  10    -0.542564987853E+03    0.15722E-06   -0.82397E-07  1800   0.976E-03
   1 F= -.54256499E+03 E0= -.54256499E+03  d E =-.540359E-12
  in kB     -12.64200   -18.35256    -2.79542     0.02359    -0.02907    -0.00924
  largest force 1.8 meV/Å
```

The last point's cell, positions and forces are:

```
  volume of cell :      567.14
      direct lattice vectors                 reciprocal lattice vectors
     5.737316770 -0.000155408 -0.000867580     0.174297463 -0.000271425 -0.000231459
     0.014437351  9.274068001 -0.003534669    -0.000002237  0.107814550 -0.034108100
     0.019403153  3.371604630 10.657526862     0.000014188  0.000035736  0.093819068

 POSITION                                       TOTAL-FORCE (eV/Angst)
 -----------------------------------------------------------------------------------
      5.51090      1.49662      0.88598        -0.000909      0.000248     -0.000681
      3.33670      2.70006      2.84069        -0.000171      0.000008      0.000189
      4.20611      4.00602      0.55681        -0.000416     -0.000649      0.000141
      5.47535      4.50539      4.91316        -0.000073     -0.000137     -0.000587
      5.21437      9.12354      8.19176        -0.000259      0.000846     -0.000317
      2.59879      4.77782      4.51035         0.000099     -0.000413      0.000243
      2.60286      1.70990      0.49627         0.000373      0.000310     -0.000171
      1.34165      5.63677      6.82594         0.000455     -0.000719     -0.000433
      1.56504      8.63950     10.09631         0.000416      0.000649     -0.000141
      0.13065      6.33845      9.16934        -0.001146     -0.000042     -0.000725
      5.64050      6.30707      1.48378         0.001146      0.000042      0.000725
      3.15351      6.55185      8.80431         0.000440     -0.000962      0.000507
      2.61765      6.09367      1.84881        -0.000440      0.000962     -0.000507
      4.25335      3.94651      9.16714         0.001055     -0.000100      0.001494
      0.29580      8.14013      5.73996         0.000073      0.000137      0.000587
      2.43446      9.94546      7.81243         0.000171     -0.000008     -0.000189
      4.39489     10.39834      5.93298         0.000164     -0.000062      0.000248
      0.26026     11.14890      9.76715         0.000909     -0.000248      0.000681
      0.55679      3.52198      2.46136         0.000259     -0.000846      0.000317
      3.16830     10.93562     10.15685        -0.000373     -0.000310      0.000171
      3.17237      7.86770      6.14277        -0.000099      0.000413     -0.000243
      1.51781      8.69901      1.48599        -0.001055      0.000100     -0.001494
      1.37626      2.24718      4.72014        -0.000164      0.000062     -0.000248
      5.53487      9.66583      3.45660        -0.000569     -0.000242      0.000996
      0.23629      2.97969      7.19653         0.000569      0.000242     -0.000996
      2.78700      9.36986      3.74165         0.000704     -0.000350      0.000043
      2.98416      3.27566      6.91147        -0.000704      0.000350     -0.000043
      4.42951      7.00875      3.82719        -0.000455      0.000719      0.000433
      1.41990      7.86398      7.82129        -0.000511      0.000042      0.000572
      4.35126      4.78154      2.83183         0.000511     -0.000042     -0.000572
      1.48759      1.53915      2.48840         0.001013      0.000094      0.000001
      4.28357     11.10636      8.16472        -0.001013     -0.000094     -0.000001
      1.47658      6.98625      0.46398        -0.001137     -0.000171     -0.000141
      4.29458      5.65927     10.18915         0.001137      0.000171      0.000141
      1.40913      3.89826      5.85055         0.000822      0.000560      0.000771
      4.36203      8.74726      4.80258        -0.000822     -0.000560     -0.000771
 -----------------------------------------------------------------------------------
    total drift:                                0.000000      0.000000      0.000000
```

The levels, in eV, are:

```
on the mesh  k = 0.0000 0.0000 0.0000  highest filled -2.1725  lowest empty 5.5769
on the mesh  k = 0.0000 0.5000 0.5000  highest filled -2.1765  lowest empty 5.5746
at an edge   k = 0.0000 0.0000 0.0000  highest filled -2.1724  lowest empty 5.5769
at an edge   k = 0.0000 0.0000 0.5000  highest filled -2.1804  lowest empty 5.5782
```

The gap is 5.5746 − (-2.1724) = 7.7470 eV.

The stress that the unstrained cell keeps does work on any strain, which would favour one sign. So the strain energy is the energy less V₀ σ₀:ε, where ε is the whole strain of the relaxed cell. Together, the points are:

| misfit (%) | energy (meV/atom) | strain energy (meV/atom) | from the elastic tensor (meV/atom) | mean tension in the plane (GPa) | strain along the normal (%) | space group | gap (eV) |
| --- | --- | --- | --- | --- | --- | --- | --- |
| -2.0 | 2.24 | 2.17 | 2.31 | -1.067 | 1.57 | P-1 | 7.957 |
| 0.0 | 0.00 | 0.00 | 0.00 | 0.000 | 0.00 | P-1 | 7.872 |
| 2.0 | 2.36 | 2.42 | 2.31 | 1.272 | -1.62 | P-1 | 7.747 |

The elastic tensor gives this plane a biaxial modulus M of 60.2 GPa, an energy of M e² per volume, and a strain along the normal of -0.80 e. The strain energies depart from that as the response stops being linear.

A strain can split a band edge or change which band it is, so the gap's slope is given for each side, from the unstrained point and the nearest other. For each 1% by which the misfit rises it is -43 meV when squeezed and -62 meV when stretched.

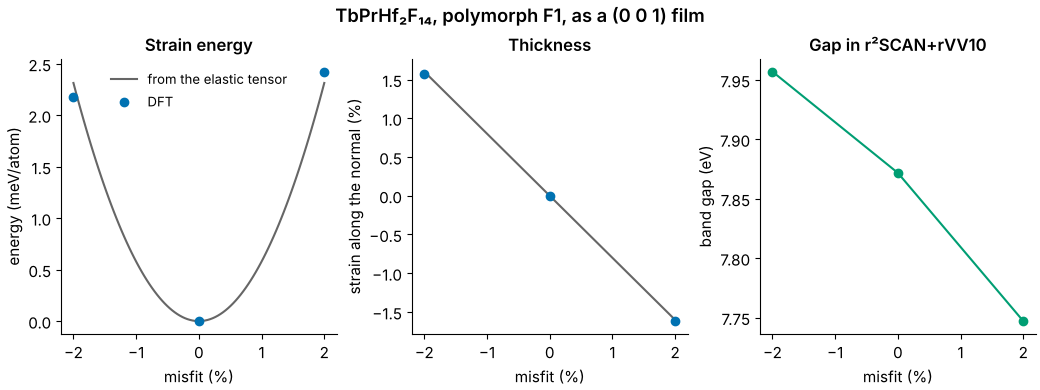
The strain energy of polymorph F1 when its (0 0 1) plane is stretched or squeezed equally in all directions (left), and its strain along the normal (middle) and its gap in DFT (right). The grey lines are what the elastic tensor predicts.

Of the relaxations that are used, 1 stopped short of the limits, with forces of up to 35 meV/Å.

Between 3.01 and 7.04 GPa an atom of F moves by 0.93 Å, so the structure has rearranged, and any fits, slopes and changes of lengths use only the points before that.

At -3.7 the fitted K′ is far from the 4 about which the Birch–Murnaghan form is expanded, so the fitted values only summarise the points.

### How far to trust it

These runs follow this polymorph alone, in its own cell and symmetry, so they would miss most transitions. These gaps are those of r²SCAN+rVV10, which are usually too small, so their changes mean more than their sizes.

## Ideal strength of TbPrHf2F14, polymorph F1

The ideal strength is the highest stress that a perfect crystal bears before it gives way. A real one fails at its flaws far sooner, but the ideal strength sets the limit, and shows which bonds go first and whether shear or tension is the easier way to fail.

The runs' final points are from VASP's build patched-r9.

This polymorph has several orderings, and the values are for one of them: F1-2, 36 atoms in P-1, standing for 68% of the weight at 300 K.

The settings and the unstrained structure are those of the elastic constants: VASP with plane waves up to 600 eV and r²SCAN+rVV10, in a cell of 36 atoms with a 3×2×2 k-mesh. There is no spin polarisation or spin–orbit coupling. The 4f electrons of Pr are frozen in the core, as in the trivalent ion, so any moment of theirs, its coupling to strain and any change of valence are left out. The 4f electrons of Tb are frozen in the core, as in the trivalent ion, so any moment of theirs, its coupling to strain and any change of valence are left out. A load is applied in steps, each to the last one's relaxed cell. One strain is imposed, and the other five and the atoms relax until those stresses match the unstrained cell's, to forces under 10 meV/Å, or 20 after eight points. A relaxation starts from a guess in the open learned potential PET-OMat, where that stays near the start. That guess could break a bond too soon, so where the stress falls by over 3% straight after its highest, the step is done again without it. A load ends once its stress has fallen by about 2% from its highest, or after twelve steps, or at a step that doesn't settle. So only the first peak is found, which may be a slip or a change of structure rather than a fracture. The first pull is across the most widely spaced planes. The shear slides the most widely spaced planes along their shortest repeat, in one sense only. The cell keeps whatever symmetry the load leaves it, so a weaker way of failing that breaks that symmetry, or needs a larger cell, would be missed. The numbers of k-points and of points in the Fourier grids stay as they were, so along a stretch the k-mesh gets finer and the grids coarser.

For each point the listings have VASP's last cycle, its energy in eV and its stress, and then the largest force. The stress is in kbar, in the order xx, yy, zz, xy, yz, zx, and is positive in compression. In the tables it is multiplied by −0.1 and resolved on the load. It is the true stress, and the strain is the engineering one. Normal stresses first have the finite basis's offset taken off, which is 0.310 GPa, with tension positive, times the unstrained volume over the cell's own. The unstrained cell keeps a stress of -0.021 -0.030 -0.022 0.002 0.001 -0.001 GPa, with tension positive and in the order xx, yy, zz, yz, xz, xy. Indices are the conventional cell's, and Cartesian directions refer to the frame that has x along a and y along b. The unstrained cell's last point was:

```
DAV:   5    -0.542649973797E+03    0.18816E-07   -0.17360E-07  1730   0.233E-03
   1 F= -.54264997E+03 E0= -.54264997E+03  d E =-.493768E-23
  in kB      -2.89359    -2.80251    -2.87895     0.00958    -0.02248    -0.00590
```

Gaps are followed on the k-mesh alone, whose points are in the calculated cell's reciprocal vectors, so the true one may be smaller.

The levels, in eV, are:

```
on the mesh  k = 0.0000 0.0000 0.0000  highest filled -2.0939  lowest empty 5.8100
on the mesh  k = 0.0000 0.0000 0.5000  highest filled -2.1025  lowest empty 5.7778
```

The gap is 5.7778 − (-2.0939) = 7.8717 eV.

### The pull across (0 0 1)

In Cartesian axes the pull is along (0.00, 0.00, 1.00). Each step adds a strain of 4% to the last cell.

Step 1:

```
point 1
DAV:  14    -0.542482560000E+03    0.10667E-07   -0.11472E-08  1720   0.103E-03
   1 F= -.54248256E+03 E0= -.54248256E+03  d E =-.912741E-29
  in kB      -3.16397    -2.66537   -27.14757    -0.09915     0.12242     0.05594
  largest force 21.6 meV/Å
point 2
DAV:   9    -0.542483043810E+03    0.18210E-06   -0.15403E-06  1920   0.845E-03
   1 F= -.54248304E+03 E0= -.54248304E+03  d E =-.421486E-26
  in kB      -2.79275    -2.70142   -27.28448     0.01197    -0.03435    -0.01799
  largest force 2.2 meV/Å
```

The last point's cell, positions and forces are:

```
  volume of cell :      556.22
      direct lattice vectors                 reciprocal lattice vectors
     5.502594991 -0.002287704  0.001641487     0.181732439 -0.000211016 -0.000297907
     0.010409127  8.971275661 -0.004709149     0.000055954  0.111449877 -0.032244790
     0.022252214  3.259416602 11.265783472    -0.000026456  0.000046617  0.088750920

 POSITION                                       TOTAL-FORCE (eV/Angst)
 -----------------------------------------------------------------------------------
      5.26223      1.38246      0.98704         0.000478     -0.000393      0.000429
      3.31092      2.52705      3.01985        -0.000229     -0.000152      0.000086
      4.13079      3.91922      0.63792         0.000958     -0.001835     -0.000755
      5.17777      4.25331      5.13496         0.000048     -0.001385      0.000539
      4.90389      8.78168      8.64899         0.001013      0.000728     -0.001513
      2.45668      4.68535      4.71993        -0.000161     -0.000195     -0.000417
      2.45271      1.75302      0.58963        -0.000003     -0.000101      0.000663
      1.17190      5.47970      7.12075        -0.000049     -0.000411      0.002193
      1.40447      8.30918     10.62480        -0.000958      0.001835      0.000755
      0.23612      6.00751      9.75862        -0.000199     -0.001017      0.000162
      5.29913      6.22090      1.50410         0.000199      0.001017     -0.000162
      3.08685      6.41147      9.40609        -0.000247      0.000956      0.000687
      2.44841      5.81693      1.85662         0.000247     -0.000956     -0.000687
      3.96241      3.82411      9.74998        -0.000562     -0.000990     -0.000626
      0.35748      7.97510      6.12776        -0.000048      0.001385     -0.000539
      2.22434      9.70135      8.24286         0.000229      0.000152     -0.000086
      4.14081     10.09649      6.29848         0.000061     -0.001296      0.000018
      0.27303     10.84594     10.27568        -0.000478      0.000393     -0.000429
      0.63137      3.44672      2.61373        -0.001013     -0.000728      0.001513
      3.08255     10.47539     10.67308         0.000003      0.000101     -0.000663
      3.07857      7.54305      6.54279         0.000161      0.000195      0.000417
      1.57285      8.40430      1.51273         0.000562      0.000990      0.000626
      1.39445      2.13191      4.96424        -0.000061      0.001296     -0.000018
      5.27836      9.35265      3.71558         0.000332      0.001060     -0.000257
      0.25690      2.87575      7.54713        -0.000332     -0.001060      0.000257
      2.60281      8.93199      4.01462        -0.000524      0.000726      0.000222
      2.93244      3.29642      7.24809         0.000524     -0.000726     -0.000222
      4.36335      6.74871      4.14196         0.000049      0.000411     -0.002193
      1.35105      7.56821      8.28419         0.000813     -0.000517      0.000602
      4.18420      4.66020      2.97853        -0.000813      0.000517     -0.000602
      1.45216      1.42573      2.65168        -0.000041     -0.000871     -0.000497
      4.08310     10.80268      8.61104         0.000041      0.000871      0.000497
      1.39043      6.73710      0.41416         0.001457     -0.000874     -0.000610
      4.14483      5.49131     10.84855        -0.001457      0.000874      0.000610
      1.35398      3.76105      6.10554         0.000701     -0.001382     -0.000557
      4.18127      8.46736      5.15718        -0.000701      0.001382      0.000557
 -----------------------------------------------------------------------------------
    total drift:                                0.000000      0.000000     -0.000000
```

The levels, in eV, are:

```
on the mesh  k = 0.0000 0.0000 0.0000  highest filled -2.1456  lowest empty 5.7082
```

The gap is 5.7082 − (-2.1456) = 7.8538 eV.

Step 2:

```
point 1
DAV:  14    -0.541978829780E+03    0.88767E-09   -0.80722E-09  1672   0.578E-04
   1 F= -.54197883E+03 E0= -.54197883E+03  d E =-.173983E-20
  in kB      -3.29404    -3.33289   -51.56783    -0.03077     0.21090     0.23227
  largest force 24.6 meV/Å
point 2
DAV:   9    -0.541979263742E+03   -0.34385E-06   -0.10173E-06  1856   0.888E-03
   1 F= -.54197926E+03 E0= -.54197926E+03  d E =-.791769E-22
  in kB      -2.86098    -2.77424   -51.57558     0.00627    -0.02888    -0.01733
  largest force 2.4 meV/Å
```

The last point's cell, positions and forces are:

```
  volume of cell :      553.86
      direct lattice vectors                 reciprocal lattice vectors
     5.377067461  0.001505171  0.006047660     0.185975562 -0.000343837 -0.000433999
     0.016278802  8.790100255  0.011746167     0.000003252  0.113806053 -0.031216265
     0.033300714  3.215401603 11.722487384    -0.000095949 -0.000113859  0.085337630

 POSITION                                       TOTAL-FORCE (eV/Angst)
 -----------------------------------------------------------------------------------
      5.14260      1.28710      1.03791        -0.000995     -0.000891      0.000190
      3.27210      2.46286      3.13439        -0.000574      0.001051     -0.000940
      4.16561      3.85293      0.71596         0.000589     -0.000504     -0.001070
      5.02584      4.10313      5.30505         0.000263      0.000430      0.001637
      4.78939      8.64210      8.97627        -0.000109     -0.000833     -0.000029
      2.37861      4.65764      4.89955        -0.000027      0.000691      0.000116
      2.38994      1.79429      0.66748        -0.001204      0.001421      0.000233
      1.05470      5.39754      7.35141        -0.000257      0.002143      0.000948
      1.26103      8.15408     11.02432        -0.000589      0.000504      0.001070
      0.28968      5.80843     10.16908        -0.001076     -0.000977      0.000578
      5.13697      6.19858      1.57120         0.001076      0.000977     -0.000578
      3.07086      6.41168      9.91380        -0.000367      0.000830      0.001173
      2.35579      5.59533      1.82648         0.000367     -0.000830     -0.001173
      3.76227      3.79696     10.18771        -0.000474     -0.000070      0.001082
      0.40080      7.90388      6.43524        -0.000263     -0.000430     -0.001637
      2.15454      9.54415      8.60589         0.000574     -0.001051      0.000940
      3.97489      9.92850      6.57125        -0.001463     -0.000769     -0.000477
      0.28405     10.71991     10.70238         0.000995      0.000891     -0.000190
      0.63725      3.36491      2.76402         0.000109      0.000833      0.000029
      3.03670     10.21271     11.07280         0.001204     -0.001421     -0.000233
      3.04804      7.34937      6.84073         0.000027     -0.000691     -0.000116
      1.66437      8.21004      1.55258         0.000474      0.000070     -0.001082
      1.45176      2.07850      5.16903         0.001463      0.000769      0.000477
      5.16770      9.19660      3.95505         0.001146      0.000550     -0.000575
      0.25895      2.81041      7.78523        -0.001146     -0.000550      0.000575
      2.54436      8.67739      4.20872        -0.000115     -0.000555     -0.002361
      2.88228      3.32962      7.53156         0.000115      0.000555      0.002361
      4.37195      6.60947      4.38887         0.000257     -0.002143     -0.000948
      1.33248      7.39442      8.63641         0.000998     -0.001100     -0.000226
      4.09417      4.61258      3.10387        -0.000998      0.001100      0.000226
      1.44173      1.34273      2.76536        -0.000074     -0.000949     -0.000370
      3.98492     10.66428      8.97493         0.000074      0.000949      0.000370
      1.33846      6.59042      0.39151         0.001185     -0.001163     -0.000265
      4.08819      5.41659     11.34877        -0.001185      0.001163      0.000265
      1.32671      3.69362      6.30485        -0.000788     -0.000942     -0.001497
      4.09993      8.31338      5.43543         0.000788      0.000942      0.001497
 -----------------------------------------------------------------------------------
    total drift:                                0.000000      0.000000      0.000000
```

The levels, in eV, are:

```
on the mesh  k = 0.0000 0.0000 0.0000  highest filled -2.1047  lowest empty 5.6805
```

The gap is 5.6805 − (-2.1047) = 7.7852 eV.

Step 3:

```
point 1
DAV:  10    -0.541156964379E+03    0.93262E-06   -0.29989E-06  2128   0.106E-02
   1 F= -.54115696E+03 E0= -.54115696E+03  d E =-.286178E-61
  in kB      -3.44929    -3.52768   -72.19162    -0.01797     0.05833     0.01650
  largest force 36.3 meV/Å
point 2
DAV:   9    -0.541158152476E+03   -0.13342E-05   -0.16280E-06  1928   0.151E-02
   1 F= -.54115815E+03 E0= -.54115815E+03  d E =-.187612E-15
  in kB      -3.07028    -2.83603   -72.77967     0.00815    -0.01720    -0.00739
  largest force 4.5 meV/Å
```

The last point's cell, positions and forces are:

```
  volume of cell :      550.74
      direct lattice vectors                 reciprocal lattice vectors
     5.274430686 -0.003018438  0.003092455     0.189593993 -0.000185958 -0.000302749
     0.008542110  8.568695099  0.086273100     0.000085141  0.117015912 -0.030999213
     0.022685358  3.236811205 12.218385710    -0.000048587 -0.000826193  0.082062832

 POSITION                                       TOTAL-FORCE (eV/Angst)
 -----------------------------------------------------------------------------------
      5.01443      1.18137      1.07221         0.000226     -0.000697      0.001382
      3.18331      2.40580      3.25884        -0.002596     -0.000371     -0.001260
      4.20429      3.77160      0.81219         0.000600     -0.001250     -0.002396
      4.91768      3.99279      5.53569        -0.001069     -0.000316     -0.000092
      4.70358      8.54370      9.34063        -0.000277     -0.000171     -0.000450
      2.31804      4.59594      5.14511        -0.000539      0.002219     -0.000195
      2.31207      1.85781      0.71972         0.000593     -0.000848      0.000801
      0.95489      5.32667      7.65661        -0.002138      0.002294     -0.003152
      1.10137      8.03089     11.49556        -0.000600      0.001250      0.002396
      0.28402      5.67924     10.61365         0.000591     -0.001279      0.000352
      5.02164      6.12325      1.69410        -0.000591      0.001279     -0.000352
      3.02677      6.46303     10.44773         0.000091      0.000185      0.001840
      2.27889      5.33946      1.86002        -0.000091     -0.000185     -0.001840
      3.55181      3.82340     10.70816        -0.000983     -0.000845     -0.002593
      0.38798      7.80970      6.77206         0.001069      0.000316      0.000092
      2.12235      9.39669      9.04891         0.002596      0.000371      0.001260
      3.84210      9.80229      6.79249        -0.001266     -0.002691      0.000099
      0.29123     10.62112     11.23554        -0.000226      0.000697     -0.001382
      0.60208      3.25878      2.96713         0.000277      0.000171      0.000450
      2.99359      9.94468     11.58803        -0.000593      0.000848     -0.000801
      2.98762      7.20655      7.16264         0.000539     -0.002219      0.000195
      1.75385      7.97909      1.59959         0.000983      0.000845      0.002593
      1.46355      2.00020      5.51526         0.001266      0.002691     -0.000099
      5.05822      9.02803      4.19938         0.001847      0.000369     -0.000233
      0.24744      2.77446      8.10837        -0.001847     -0.000369      0.000233
      2.47053      8.42034      4.41169        -0.000791     -0.001069      0.001422
      2.83513      3.38215      7.89606         0.000791      0.001069     -0.001422
      4.35077      6.47582      4.65114         0.002138     -0.002294      0.003152
      1.29617      7.25286      9.01059         0.001050      0.000271     -0.002019
      4.00949      4.54963      3.29716        -0.001050     -0.000271      0.002019
      1.41263      1.24756      2.82051         0.001177     -0.000271     -0.001221
      3.89303     10.55493      9.48724        -0.001177      0.000271      0.001221
      1.29593      6.38111      0.42543        -0.000305      0.000183     -0.000574
      4.00972      5.42138     11.88232         0.000305     -0.000183      0.000574
      1.30074      3.62689      6.58198        -0.000372      0.001267     -0.002354
      4.00492      8.17560      5.72577         0.000372     -0.001267      0.002354
 -----------------------------------------------------------------------------------
    total drift:                                0.000000      0.000000      0.000000
```

The levels, in eV, are:

```
on the mesh  k = 0.0000 0.5000 0.5000  highest filled -1.9549  lowest empty 5.7799
on the mesh  k = 0.0000 0.0000 0.0000  highest filled -1.9641  lowest empty 5.6462
```

The gap is 5.6462 − (-1.9549) = 7.6011 eV.

Step 4:

```
point 1
DAV:  11    -0.539733686340E+03   -0.16956E-06   -0.80084E-07  1984   0.493E-03
   1 F= -.53973369E+03 E0= -.53973369E+03  d E =-.105452E-13
  in kB     -36.52763   -35.25178  -135.49612    -0.36217     2.24945    -0.08200
  largest force 644.4 meV/Å
point 2
DAV:  12    -0.540042106364E+03   -0.14043E-05   -0.13857E-06  1992   0.723E-03
   1 F= -.54004211E+03 E0= -.54004211E+03  d E =-.223462E-43
  in kB      -7.19594    -5.28096   -99.06600    -0.26826     3.65585    -0.10114
  largest force 175.8 meV/Å
point 3
DAV:  13    -0.540122991622E+03   -0.68937E-06   -0.15258E-06  1888   0.171E-02
   1 F= -.54012299E+03 E0= -.54012299E+03  d E =-.914005E-29
  in kB      -2.41950    -3.58392   -87.20324     0.01672     1.16280    -0.50185
  largest force 155.8 meV/Å
point 4
DAV:  14    -0.540178348539E+03    0.22433E-06   -0.94114E-07  1752   0.105E-02
   1 F= -.54017835E+03 E0= -.54017835E+03  d E =-.586126E-12
  in kB      -0.20510    -3.46172   -80.45385     0.46717    -1.88197    -0.63030
  largest force 140.4 meV/Å
point 5
DAV:  15    -0.540233898619E+03    0.33925E-06   -0.85306E-07  1776   0.893E-03
   1 F= -.54023390E+03 E0= -.54023390E+03  d E =-.750782E-14
  in kB      -0.99532    -4.00390   -75.98009     0.34964    -2.20135    -0.03188
  largest force 170.5 meV/Å
point 6
DAV:  12    -0.540305549887E+03   -0.16740E-05   -0.64161E-06  2920   0.250E-02
   1 F= -.54030555E+03 E0= -.54030555E+03  d E =-.374977E-13
  in kB      -2.72780    -4.51111   -73.62653    -0.40521    -0.62196     1.46900
  largest force 189.5 meV/Å
point 7
DAV:  14    -0.540379241854E+03   -0.16708E-05   -0.81041E-06  2728   0.120E-02
   1 F= -.54037924E+03 E0= -.54037924E+03  d E =-.530562E-19
  in kB      -5.59596    -5.81671   -69.81516    -0.58247    -0.30163     1.80831
  largest force 177.9 meV/Å
point 8
DAV:  15    -0.540438646093E+03    0.12590E-05   -0.74086E-06  2256   0.190E-02
   1 F= -.54043865E+03 E0= -.54043865E+03  d E =-.155380E-38
  in kB      -6.25914    -1.16711   -62.00572     0.29627     3.05017    -0.30783
  largest force 687.3 meV/Å
point 9
DAV:  17    -0.540536687658E+03   -0.76892E-06   -0.66304E-07  1752   0.527E-03
   1 F= -.54053669E+03 E0= -.54053669E+03  d E =-.726733E-46
  in kB      -9.08949    -8.91472   -62.43802    -1.45909     1.18151     0.94293
  largest force 298.7 meV/Å
point 10
DAV:  11    -0.540639009829E+03   -0.98507E-06   -0.11373E-05  3528   0.329E-02
   1 F= -.54063901E+03 E0= -.54063901E+03  d E =-.222892E-38
  in kB      -5.34075    -6.25686   -56.74022    -1.44621    -0.90568     1.81837
  largest force 447.2 meV/Å
point 11
DAV:  14    -0.540804569242E+03   -0.10359E-05   -0.12777E-06  1984   0.133E-02
   1 F= -.54080457E+03 E0= -.54080457E+03  d E =-.303980E-21
  in kB      -4.53957    -9.30477   -51.60213    -1.10863    -0.29191     0.62223
  largest force 411.4 meV/Å
point 12
DAV:  16    -0.541016365426E+03   -0.16551E-05   -0.71051E-07  1816   0.691E-03
   1 F= -.54101637E+03 E0= -.54101637E+03  d E =-.325398E-13
  in kB       2.78385    -3.24492   -41.01218     0.53159     3.61961    -0.79007
  largest force 247.3 meV/Å
point 13
DAV:  15    -0.541246629551E+03   -0.52710E-06   -0.93133E-07  1832   0.580E-03
   1 F= -.54124663E+03 E0= -.54124663E+03  d E =-.180292E-17
  in kB       3.46268    -2.84741   -35.50463     1.18036     4.57655    -2.52654
  largest force 329.8 meV/Å
point 14
DAV:  12    -0.541481247976E+03   -0.82684E-06   -0.18055E-06  2360   0.164E-02
   1 F= -.54148125E+03 E0= -.54148125E+03  d E =-.204085E-29
  in kB       1.25876    -5.57608   -34.32585     1.42339     3.39575    -1.51396
  largest force 793.6 meV/Å
point 15
DAV:  16    -0.541643702132E+03   -0.32216E-06   -0.38226E-07  1768   0.554E-03
   1 F= -.54164370E+03 E0= -.54164370E+03  d E =-.514612E-14
  in kB      -1.15358    -0.16104   -31.99686     1.48381     2.57214    -3.96644
  largest force 660.7 meV/Å
point 16
DAV:  16    -0.541813184827E+03   -0.10971E-05   -0.19783E-06  1984   0.137E-02
   1 F= -.54181318E+03 E0= -.54181318E+03  d E =-.815838E-25
  in kB      -8.21049    -9.87334   -38.06734     0.67273     2.67528     1.51192
  largest force 639.0 meV/Å
point 17
DAV:  16    -0.542011280835E+03    0.15465E-05   -0.80132E-07  1800   0.565E-03
   1 F= -.54201128E+03 E0= -.54201128E+03  d E =-.732095E-14
  in kB      -4.98890    -7.58239   -27.83307     0.82135    -2.31596     0.07472
  largest force 401.6 meV/Å
point 18
DAV:  15    -0.542152068451E+03    0.57495E-06   -0.23921E-06  1960   0.150E-02
   1 F= -.54215207E+03 E0= -.54215207E+03  d E =-.114024E-47
  in kB      -7.31963    -2.75635   -27.81396     0.49715    -5.89616    -4.90968
  largest force 387.2 meV/Å
```

The last point's cell, positions and forces are:

```
  volume of cell :      566.84
      direct lattice vectors                 reciprocal lattice vectors
     5.581601593 -0.016808787  0.001829482     0.179161186  0.000346985 -0.000289010
    -0.014174321  8.108125291  0.947757925     0.000400412  0.128319781 -0.042655600
     0.012631837  4.331828341 13.031450172    -0.000054274 -0.009332555  0.079839749

 POSITION                                       TOTAL-FORCE (eV/Angst)
 -----------------------------------------------------------------------------------
      5.34317      1.68976      0.82488         0.069472      0.103574     -0.042366
      3.30748      2.71684      2.93317         0.088838      0.212044      0.197010
      4.18518      8.52226     12.77676         0.025858     -0.112867     -0.106776
      5.50250      4.35586      6.61219         0.015159      0.003016     -0.013424
      4.99383      9.22967     10.23384        -0.107494      0.134415      0.006587
      2.57649      4.39450      6.25713        -0.008100      0.053559      0.022521
      2.69101      1.66271      0.45182        -0.100024      0.034304     -0.128945
      1.38589      5.98387      8.53178        -0.030872     -0.088080     -0.067149
      1.39488      3.90089      1.20428        -0.025858      0.112867      0.106776
      0.27815      6.87574     11.20426        -0.050476     -0.040343      0.057125
      5.30191      5.54741      2.77677         0.050476      0.040343     -0.057125
      3.00585      7.03946     10.75145         0.125459     -0.024289      0.088487
      2.57420      5.38368      3.22959        -0.125459      0.024289     -0.088487
      4.17317      4.74960     11.46593         0.042992      0.005386      0.063483
      0.07756      8.06728      7.36885        -0.015159     -0.003016      0.013424
      2.27258      9.70631     11.04787        -0.088838     -0.212044     -0.197010
      4.12562      2.16874      5.56936        -0.036426     -0.205542      0.108527
      0.23688     10.73339     13.15616        -0.069472     -0.103574      0.042366
      0.58623      3.19348      3.74720         0.107494     -0.134415     -0.006587
      2.88905     10.76044     13.52922         0.100024     -0.034304      0.128945
      3.00357      8.02865      7.72390         0.008100     -0.053559     -0.022521
      1.40689      7.67355      2.51511        -0.042992     -0.005386     -0.063483
      1.45444     10.25440      8.41168         0.036426      0.205542     -0.108527
      5.37005      8.73478      4.59138         0.166146      0.091099     -0.258894
      0.21001      3.68837      9.38966        -0.166146     -0.091099      0.258894
      2.48627      8.55766      4.97679        -0.035259      0.087046     -0.071560
      3.09379      3.86549      9.00424         0.035259     -0.087046      0.071560
      4.19417      6.43927      5.44926         0.030872      0.088080      0.067149
      1.33617      8.18322      9.48468         0.053905     -0.058353      0.138058
      4.24389      4.23992      4.49636        -0.053905      0.058353     -0.138058
      1.46061      1.69745      2.36732        -0.132617      0.323787      0.165892
      4.11945     10.72570     11.61371         0.132617     -0.323787     -0.165892
      1.37917      5.83544      1.67897        -0.123301     -0.010303      0.165669
      4.20089      6.58771     12.30207         0.123301      0.010303     -0.165669
      1.43803      4.10108      7.88440         0.094772      0.134953     -0.212215
      4.14203      8.32206      6.09664        -0.094772     -0.134953      0.212215
 -----------------------------------------------------------------------------------
    total drift:                               -0.000000      0.000000      0.000000
```

The levels, in eV, are:

```
on the mesh  k = 0.0000 0.5000 0.5000  highest filled -2.1082  lowest empty 5.5444
on the mesh  k = 0.0000 0.0000 0.0000  highest filled -2.1102  lowest empty 5.3963
```

The gap is 5.3963 − (-2.1082) = 7.5045 eV.

The table follows the longest of each kind of bond that the unstrained crystal has, which are the contacts within 1.2 times an atom's nearest distance and under 1 Å longer than the sum of the covalent radii, or else under 1.1 times that sum, counting only a cation's distances to anions. Together, the steps are:

| strain (%) | stress (GPa) | energy (meV/atom) | volume (Å³/atom) | space group | gap on the mesh (eV) | longest Hf–F (Å) | longest Pr–F (Å) | longest Tb–F (Å) |
| --- | --- | --- | --- | --- | --- | --- | --- | --- |
| 0.00 | -0.022 | 0.00 | 15.391 | P-1 | 7.872 | 2.011 | 2.428 | 2.359 |
| 4.00 | 2.420 | 4.64 | 15.451 | P-1 | 7.854 | 2.016 | 2.456 | 2.419 |
| 8.16 | 4.847 | 18.63 | 15.385 | P-1 | 7.785 | 2.028 | 2.507 | 2.514 |
| 12.49 | 6.966 | 41.44 | 15.298 | P-1 | 7.601 | 2.041 | 2.611 | 2.798 |
| 17.09 | 2.478 | 13.83 | 15.745 | P-1 | 7.505 | 2.020 | 4.752 | 5.116 |

At step 4 the atoms were still moving when the relaxation stopped, with a force of 387 meV/Å, so that row is no relaxed state. In the relaxed steps the other five stresses stay within 0.016 GPa of the unstrained cell's. The first step's rise in stress over its strain is 61.0 GPa, where the elastic tensor, calculated separately, gives 60.7 for a very small one. The work of a step is the mean of stress times volume at its two ends, times its logarithmic strain, summed over the components. Up to step 3 that comes to 40.7 meV per atom, against a rise in energy of 41.4.

The stress was at its highest in the last relaxed step, and the next step did not settle, so that stress, 6.97 GPa at a strain of 12.5%, is only a lower bound on this path's strength.

### The shear on (0 0 −1) along [1 0 0]

In Cartesian axes the plane's normal is (0.00, 0.00, -1.00), and the side that it faces slides along (1.00, 0.00, 0.00). Each step adds a strain of 5.3% to the last cell.

Step 1:

```
point 1
DAV:  10    -0.542427068565E+03   -0.39057E-06   -0.15791E-06  2088   0.129E-02
   1 F= -.54242707E+03 E0= -.54242707E+03  d E =-.446126E-36
  in kB      -3.29782    -2.89145    -3.00356    -0.14177    -0.32735    23.81242
  largest force 17.7 meV/Å
point 2
DAV:   9    -0.542428191901E+03    0.61952E-06   -0.10184E-05  3152   0.192E-02
   1 F= -.54242819E+03 E0= -.54242819E+03  d E =-.505049E-31
  in kB      -2.92297    -2.80804    -2.89894     0.01275    -0.07505    23.61523
  largest force 2.2 meV/Å
```

The last point's cell, positions and forces are:

```
  volume of cell :      551.82
      direct lattice vectors                 reciprocal lattice vectors
     5.572886927 -0.100343455  0.000060644     0.179493073  0.002941449  0.009191910
    -0.147715487  9.097550938 -0.026770902     0.001978360  0.109854386 -0.033109060
    -0.610957889  3.289442075 10.877715765     0.000003868  0.000270344  0.091849530

 POSITION                                       TOTAL-FORCE (eV/Angst)
 -----------------------------------------------------------------------------------
      5.20784      1.29746      0.94439        -0.000329      0.000110     -0.000775
      3.12622      2.51065      2.95321         0.000103      0.001141     -0.000046
      4.03288      3.88756      0.57569         0.001461     -0.001689     -0.000157
      4.91564      4.19798      5.00274        -0.001094      0.000268     -0.000877
      4.39081      8.80746      8.33281        -0.000411      0.000096      0.000021
      2.17764      4.66075      4.54764        -0.001672      0.001118      0.000985
      2.37774      1.73187      0.51436        -0.000041      0.000209      0.000637
      0.81721      5.52136      6.88526         0.001089     -0.001468      0.000473
      0.78133      8.39909     10.27531        -0.001461      0.001689      0.000157
     -0.48685      6.13946      9.39094        -0.000440      0.000387      0.000250
      5.30107      6.14719      1.46006         0.000440     -0.000387     -0.000250
      2.44638      6.35730      8.97391        -0.000955      0.001357      0.001125
      2.36783      5.92935      1.87709         0.000955     -0.001357     -0.001125
      3.43691      3.75305      9.40798        -0.000818     -0.000207      0.000079
     -0.10143      8.08867      5.84827         0.001094     -0.000268      0.000877
      1.68799      9.77600      7.89779        -0.000103     -0.001141      0.000046
      3.75810     10.16093      6.03577         0.001389     -0.000188     -0.000792
     -0.39363     10.98919      9.90662         0.000329     -0.000110      0.000775
      0.42340      3.47919      2.51820         0.000411     -0.000096     -0.000021
      2.43647     10.55478     10.33664         0.000041     -0.000209     -0.000637
      2.63658      7.62590      6.30336         0.001672     -0.001118     -0.000985
      1.37730      8.53360      1.44303         0.000818      0.000207     -0.000079
      1.05611      2.12572      4.81524        -0.001389      0.000188      0.000792
      4.90008      9.37053      3.48740         0.000236      0.001079     -0.001001
     -0.08586      2.91612      7.36361        -0.000236     -0.001079      0.001001
      2.16903      9.02988      3.87077        -0.000177     -0.000862      0.000402
      2.64519      3.25677      6.98023         0.000177      0.000862     -0.000402
      3.99700      6.76529      3.96575        -0.001089      0.001468     -0.000473
      0.77656      7.66159      7.97618         0.001282     -0.000226      0.000440
      4.03766      4.62506      2.87483        -0.001282      0.000226     -0.000440
      1.25134      1.44873      2.56262         0.000747     -0.001383      0.000055
      3.56288     10.83792      8.28839        -0.000747      0.001383     -0.000055
      1.34018      6.82214      0.42170         0.001914     -0.000175      0.000564
      3.47403      5.46451     10.42931        -0.001914      0.000175     -0.000564
      1.04055      3.78064      5.92963         0.001678      0.000458      0.000262
      3.77366      8.50601      4.92137        -0.001678     -0.000458     -0.000262
 -----------------------------------------------------------------------------------
    total drift:                                0.000000      0.000000      0.000000
```

The levels, in eV, are:

```
on the mesh  k = 0.0000 0.0000 0.0000  highest filled -2.0399  lowest empty 5.7147
```

The gap is 5.7147 − (-2.0399) = 7.7546 eV.

Step 2:

```
point 1
DAV:  14    -0.541841408020E+03    0.41473E-08   -0.10080E-08  1696   0.603E-04
   1 F= -.54184141E+03 E0= -.54184141E+03  d E =-.168961E-32
  in kB      -4.53227    -3.75843    -3.99815    -0.16244    -0.11699    40.11392
  largest force 17.5 meV/Å
point 2
DAV:  14    -0.541842618119E+03    0.61555E-08   -0.48799E-09  1576   0.498E-04
   1 F= -.54184262E+03 E0= -.54184262E+03  d E =-.290054E-34
  in kB      -3.11036    -2.90838    -3.01791     0.02575    -0.05778    39.97984
  largest force 3.1 meV/Å
```

The last point's cell, positions and forces are:

```
  volume of cell :      542.46
      direct lattice vectors                 reciprocal lattice vectors
     5.439073566 -0.200511380  0.000900420     0.184088218  0.006414189  0.018611270
    -0.306179458  9.073229787 -0.098509029     0.004060641  0.110006226 -0.031789133
    -1.221227746  3.215502814 10.971244903     0.000021352  0.000987202  0.090860402

 POSITION                                       TOTAL-FORCE (eV/Angst)
 -----------------------------------------------------------------------------------
      4.91465      1.09411      0.95385        -0.000045      0.000251      0.000348
      2.88672      2.41169      2.96991         0.000132      0.001291     -0.000128
      3.87596      3.79553      0.55412        -0.000154     -0.000669     -0.000330
      4.41913      3.91022      4.98950        -0.000703     -0.001346     -0.000615
      3.65060      8.65990      8.36816         0.000010      0.000267     -0.000605
      1.78575      4.62099      4.54842        -0.001446      0.000711      0.001608
      2.15135      1.75176      0.48456        -0.001922      0.000120      0.000411
      0.28638      5.47006      6.83996        -0.002298      0.001588      0.000214
      0.03571      8.29269     10.31952         0.000154      0.000669      0.000330
     -1.14446      6.02190      9.45918         0.000663      0.000319     -0.000592
      5.05613      6.06632      1.41446        -0.000663     -0.000319      0.000592
      1.72480      6.19540      9.02251        -0.001871     -0.000400     -0.002376
      2.18687      5.89282      1.85112         0.001871      0.000400      0.002376
      2.62083      3.57464      9.49794         0.000230     -0.000694     -0.000501
     -0.50746      8.17800      5.88413         0.000703      0.001346      0.000615
      1.02495      9.67653      7.90373        -0.000132     -0.001291      0.000128
      3.13366     10.02764      6.02972         0.000187     -0.000135      0.000435
     -1.00298     10.99411      9.91978         0.000045     -0.000251     -0.000348
      0.26107      3.42832      2.50548        -0.000010     -0.000267      0.000605
      1.76031     10.33646     10.38908         0.001922     -0.000120     -0.000411
      2.12592      7.46723      6.32522         0.001446     -0.000711     -0.001608
      1.29083      8.51358      1.37570        -0.000230      0.000694      0.000501
      0.77801      2.06058      4.84392        -0.000187      0.000135     -0.000435
      4.31167      9.22274      3.44621         0.001070      0.000553     -0.001075
     -0.40000      2.86548      7.42742        -0.001070     -0.000553      0.001075
      1.60233      8.85449      3.88617        -0.000939     -0.000405     -0.000107
      2.30934      3.23373      6.98746         0.000939      0.000405      0.000107
      3.62529      6.61816      4.03368         0.002298     -0.001588     -0.000214
      0.13746      7.55518      8.02338         0.000549      0.000095      0.001552
      3.77420      4.53305      2.85025        -0.000549     -0.000095     -0.001552
      1.01674      1.36766      2.60262        -0.000365     -0.001429      0.000028
      2.89492     10.72057      8.27102         0.000365      0.001429     -0.000028
      1.24164      6.79919      0.35420         0.000281     -0.001000      0.000298
      2.67003      5.28903     10.51944        -0.000281      0.001000     -0.000298
      0.69058      3.72155      5.94692         0.000223     -0.000179     -0.001851
      3.22109      8.36667      4.92671        -0.000223      0.000179      0.001851
 -----------------------------------------------------------------------------------
    total drift:                               -0.000000      0.000000      0.000000
```

The levels, in eV, are:

```
on the mesh  k = 0.0000 0.0000 0.0000  highest filled -1.8491  lowest empty 5.6715
```

The gap is 5.6715 − (-1.8491) = 7.5206 eV.

Step 3:

```
point 1
DAV:   8    -0.540676708737E+03   -0.12231E-06   -0.13811E-05  3448   0.264E-02
   1 F= -.54067671E+03 E0= -.54067671E+03  d E =-.744944E-15
  in kB      -3.68822    -2.21345     9.34216   -18.25024    -7.20152    88.98549
  largest force 821.4 meV/Å
point 2
DAV:  11    -0.541026653053E+03   -0.14002E-05   -0.90407E-06  2944   0.191E-02
   1 F= -.54102665E+03 E0= -.54102665E+03  d E =-.330434E-31
  in kB      -1.50606    -3.00200     2.26007    -1.67310    -3.12822    51.98494
  largest force 189.8 meV/Å
point 3
DAV:  12    -0.541069089028E+03   -0.74411E-06   -0.63952E-06  2616   0.236E-02
   1 F= -.54106909E+03 E0= -.54106909E+03  d E =-.771309E-31
  in kB      -6.09794    -5.19904    -4.84144    -0.34936    -0.07690    47.78129
  largest force 168.5 meV/Å
point 4
DAV:  13    -0.541086315992E+03   -0.10268E-06   -0.21898E-06  2248   0.132E-02
   1 F= -.54108632E+03 E0= -.54108632E+03  d E =-.118382E-37
  in kB      -5.59774    -5.35123    -7.42293     0.06232     0.31946    42.99541
  largest force 87.9 meV/Å
point 5
DAV:  13    -0.541092107289E+03    0.60887E-06   -0.22791E-06  1872   0.202E-02
   1 F= -.54109211E+03 E0= -.54109211E+03  d E =-.101347E-46
  in kB      -2.16833    -2.80824    -4.60766     0.28254     0.53407    40.53245
  largest force 69.1 meV/Å
point 6
DAV:  12    -0.541099234451E+03   -0.11624E-05   -0.67044E-06  2320   0.191E-02
   1 F= -.54109923E+03 E0= -.54109923E+03  d E =-.565328E-49
  in kB      -3.58528    -2.31328    -2.34816    -0.54831     0.06676    37.53276
  largest force 136.2 meV/Å
point 7
DAV:  11    -0.541112099416E+03    0.75361E-06   -0.77782E-06  2680   0.109E-02
   1 F= -.54111210E+03 E0= -.54111210E+03  d E =-.859174E-51
  in kB      -3.07002    -0.31412    -0.30616    -0.57927    -0.58913    35.99962
  largest force 119.3 meV/Å
point 8
DAV:  12    -0.541148789271E+03   -0.98658E-07   -0.25466E-06  2000   0.134E-02
   1 F= -.54114879E+03 E0= -.54114879E+03  d E =-.823170E-53
  in kB      -2.37715    -1.38042    -1.09430    -0.19445    -0.03685    31.17090
  largest force 124.3 meV/Å
point 9
DAV:  12    -0.541204270340E+03    0.47274E-06   -0.22203E-06  2040   0.113E-02
   1 F= -.54120427E+03 E0= -.54120427E+03  d E =-.636132E-51
  in kB      -3.10670    -4.53480    -4.10144     0.12101     0.74819    25.68803
  largest force 148.4 meV/Å
point 10
DAV:  12    -0.541269120379E+03    0.67052E-07   -0.27402E-06  2072   0.133E-02
   1 F= -.54126912E+03 E0= -.54126912E+03  d E =-.101473E-41
  in kB      -3.32768    -6.81599    -6.47319     0.87255     1.22168    19.92529
  largest force 235.6 meV/Å
point 11
DAV:  12    -0.541317690960E+03    0.34239E-06   -0.49873E-06  2264   0.183E-02
   1 F= -.54131769E+03 E0= -.54131769E+03  d E =-.603397E-27
  in kB      -2.82324    -7.14352    -6.20229     1.70577     1.12936    15.86174
  largest force 182.3 meV/Å
point 12
DAV:  12    -0.541326268336E+03    0.85937E-06   -0.88883E-06  3368   0.172E-02
   1 F= -.54132627E+03 E0= -.54132627E+03  d E =-.559359E-18
  in kB      -0.50549   -11.11219    -9.14666     2.04279     0.83494    14.91300
  largest force 517.6 meV/Å
point 13
DAV:  17    -0.541372110291E+03    0.10076E-05   -0.11324E-06  1792   0.773E-03
   1 F= -.54137211E+03 E0= -.54137211E+03  d E =-.952431E-20
  in kB      -5.59419    -8.33335    -5.84179     3.91550    -2.11736    14.22496
  largest force 353.3 meV/Å
point 14
DAV:  11    -0.541399456411E+03   -0.26423E-06   -0.18997E-06  2000   0.157E-02
   1 F= -.54139946E+03 E0= -.54139946E+03  d E =-.438467E-26
  in kB      -3.27538    -4.18697    -5.01262     1.19756     0.51629    18.13181
  largest force 220.8 meV/Å
point 15
DAV:  12    -0.541424433179E+03    0.13390E-05   -0.14214E-06  1960   0.121E-02
   1 F= -.54142443E+03 E0= -.54142443E+03  d E =-.928646E-29
  in kB      -3.54260    -4.20191    -6.64920    -0.23518     1.98893    18.58952
  largest force 252.2 meV/Å
point 16
DAV:  11    -0.541436089009E+03   -0.75053E-06   -0.10263E-05  3576   0.230E-02
   1 F= -.54143609E+03 E0= -.54143609E+03  d E =-.233426E-30
  in kB      -3.27834    -7.52070    -6.96450     0.66251    -1.53313    19.21739
  largest force 325.5 meV/Å
point 17
DAV:  11    -0.541440747999E+03   -0.83700E-06   -0.86975E-06  3112   0.197E-02
   1 F= -.54144075E+03 E0= -.54144075E+03  d E =-.709973E-34
  in kB      -1.31581     0.72988    -2.10032    -0.12383    -0.44498    18.15279
  largest force 430.4 meV/Å
point 18
DAV:  11    -0.541454209345E+03    0.10597E-05   -0.41740E-06  2280   0.164E-02
   1 F= -.54145421E+03 E0= -.54145421E+03  d E =-.421912E-30
  in kB      -4.11568    -2.44025    -3.15410     0.69326     0.22514    19.09007
  largest force 170.4 meV/Å
```

The last point's cell, positions and forces are:

```
  volume of cell :      534.31
      direct lattice vectors                 reciprocal lattice vectors
     5.344193531 -0.121468198 -0.000268426     0.187202262  0.003602302  0.028142618
    -0.166355910  9.003040757 -0.045819057     0.002520354  0.110957665 -0.031927646
    -1.729913215  3.231436528 11.093603759     0.000014939  0.000458367  0.090010846

 POSITION                                       TOTAL-FORCE (eV/Angst)
 -----------------------------------------------------------------------------------
      4.84167      1.09512      0.94265         0.009496     -0.002658      0.010196
      2.99563      2.42570      2.91484        -0.012761      0.001215      0.001411
      3.84364      3.81798      0.54275        -0.016762      0.018727      0.009541
      3.49546      3.88593      5.13608        -0.004217      0.027099     -0.022864
      2.95704      8.67244      8.82627        -0.019652      0.026274      0.019501
      0.47297      4.94822      4.47157        -0.019490      0.011892      0.003073
      2.11832      1.69456      0.46515        -0.026628     -0.007872      0.039351
     -0.05380      5.53511      6.98510        -0.021613      0.017097     -0.023907
     -0.39572      8.29503     10.50477         0.016762     -0.018727     -0.009541
      3.76950      5.80801      9.61801         0.008538     -0.006083     -0.005197
     -0.32158      6.30500      1.42950        -0.008538      0.006083      0.005197
      1.19456      6.32924      9.16197         0.012686      0.032570      0.026565
      2.25337      5.78377      1.88554        -0.012686     -0.032570     -0.026565
      1.97217      3.69694      9.48246        -0.018177      0.009200      0.004757
     -0.04754      8.22708      5.91143         0.004217     -0.027099      0.022864
      0.45229      9.68730      8.13268         0.012761     -0.001215     -0.001411
      3.17284      9.79789      6.35739         0.008986      0.027401      0.050612
     -1.39374     11.01789     10.10487        -0.009496      0.002658     -0.010196
      0.49088      3.44057      2.22124         0.019652     -0.026274     -0.019501
      1.32960     10.41845     10.58237         0.026628      0.007872     -0.039351
      2.97495      7.16479      6.57594         0.019490     -0.011892     -0.003073
      1.47576      8.41607      1.56505         0.018177     -0.009200     -0.004757
      0.27508      2.31512      4.69013        -0.008986     -0.027401     -0.050612
      4.57304      9.01158      3.45874         0.026042      0.021962     -0.019040
     -1.12512      3.10143      7.58878        -0.026042     -0.021962      0.019040
      1.90475      9.06949      4.12094         0.044192     -0.053935     -0.004397
      1.54317      3.04352      6.92658        -0.044192      0.053935      0.004397
      3.50172      6.57790      4.06242         0.021613     -0.017097      0.023907
     -0.52599      7.57370      8.20972        -0.066775     -0.005185     -0.042057
      3.97392      4.53931      2.83779         0.066775      0.005185      0.042057
      1.08564      1.38927      2.59339         0.071442      0.064768     -0.033251
      2.36228     10.72374      8.45413        -0.071442     -0.064768      0.033251
      1.34299      6.77761      0.41516         0.027488      0.030518     -0.009838
      2.10493      5.33540     10.63235        -0.027488     -0.030518      0.009838
     -0.07223      3.79533      6.03242         0.139789     -0.094202      0.024685
      3.52015      8.31768      5.01510        -0.139789      0.094202     -0.024685
 -----------------------------------------------------------------------------------
    total drift:                               -0.000000      0.000000     -0.000000
```

The levels, in eV, are:

```
on the mesh  k = 0.0000 0.0000 0.0000  highest filled -1.7189  lowest empty 5.9025
```

The gap is 5.9025 − (-1.7189) = 7.6214 eV.

The table follows the longest of each kind of bond that the unstrained crystal has, which are the contacts within 1.2 times an atom's nearest distance and under 1 Å longer than the sum of the covalent radii, or else under 1.1 times that sum, counting only a cation's distances to anions. Together, the steps are:

| strain (%) | stress (GPa) | energy (meV/atom) | volume (Å³/atom) | space group | gap on the mesh (eV) | longest Hf–F (Å) | longest Pr–F (Å) | longest Tb–F (Å) |
| --- | --- | --- | --- | --- | --- | --- | --- | --- |
| 0.00 | -0.001 | 0.00 | 15.391 | P-1 | 7.872 | 2.011 | 2.428 | 2.359 |
| 5.28 | 2.362 | 6.16 | 15.328 | P-1 | 7.755 | 2.018 | 2.502 | 2.360 |
| 10.38 | 3.998 | 22.43 | 15.068 | P-1 | 7.521 | 2.028 | 2.616 | 2.433 |
| 15.54 | 1.909 | 33.22 | 14.842 | P-1 | 7.621 | 2.028 | 3.885 | 2.431 |

At step 3 the atoms were still moving when the relaxation stopped, with a force of 170 meV/Å, so that row is no relaxed state. In the relaxed steps the other five stresses stay within 0.015 GPa of the unstrained cell's. The first step's rise in stress over its strain is 44.7 GPa, where the elastic tensor, calculated separately, gives 45.9 for a very small one. The work of a step is the mean of stress times volume at its two ends, times its logarithmic strain, summed over the components. Up to step 2 that comes to 21.8 meV per atom, against a rise in energy of 22.4.

The stress was at its highest in the last relaxed step, and the next step did not settle, so that stress, 4.00 GPa at a strain of 10.4%, is only a lower bound on this path's strength.

### All the loads

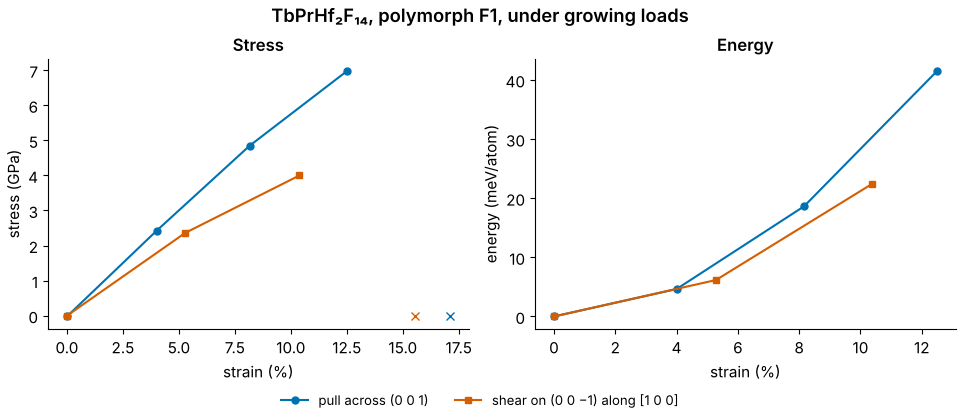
The stress (left) and the energy (right) of polymorph F1 along each load, with the other strains and the atoms relaxed at every step. A curve that ends without a peak gives only a lower bound on its strength. A cross at zero stress marks the strain of a further step, which isn't drawn since its atoms didn't settle.

In the pull across (0 0 1), the atoms were still moving when the last step stopped, with a force of 387 meV/Å. By then one Pr–F contact had come from 4.76 Å at rest to a bond's 2.34, so the structure may have been changing into another. In the shear on (0 0 −1) along [1 0 0], the atoms were still moving when the last step stopped, with a force of 170 meV/Å. By then one Pr–F contact had come from 4.21 Å at rest to a bond's 2.48, so the structure may have been changing into another. These strengths are for a perfect crystal at 0 K, with its symmetry kept, and along these loads alone. The weakest direction may be another, and vibrations and flaws would lower them all. Their ranges come from the steps' size alone, and leave out the k-mesh and the functional's error.

## The polymorphs of TbPrHf2F14 under pressure

Pressure favours the denser polymorph, since its free energy rises at a rate equal to its volume. All are counted from S42, which has the lowest free energy at 300 K in the polymorphs' ranking, though it need not have the lowest static energy. To first order, one that lies ΔF above it and differs in volume by ΔV overtakes it at P = −ΔF/ΔV, where one GPa times one Å³ is 6.2415 meV. The static energy ΔE gives a second estimate, without vibrations or the orderings' entropy.

No new runs are needed for this. A static energy is that of the polymorph's lowest state, as it was relaxed for the ranking in r²SCAN+rVV10, with the 4f shell of Pr and Tb in the core, with no spin–orbit coupling, and a volume is the mean over its states by their shares at 300 K. The free energies are those of the polymorphs' ranking, which adds the learned potential's harmonic vibrations and the orderings' entropy to DFT's energies. A relaxation settles a volume only roughly, so a ΔV within a chosen 0.5%, here 0.064 Å³/atom, is taken to leave the crossing unresolved.

| polymorph | volume (Å³/atom) | ΔV (Å³/atom) | ΔF at 300 K (meV/atom) | static ΔE (meV/atom) | crossing at 300 K (GPa) | static crossing (GPa) |
| --- | --- | --- | --- | --- | --- | --- |
| S42 | 12.801 | 0.000 | 0.00 | 0.00 | — | — |
| S48 | 12.790 | -0.011 | +0.10 | -0.41 | unresolved | unresolved |
| S51 | 12.735 | -0.066 | +1.88 | +3.29 | 4.56 | 7.99 |
| F2 | 13.767 | +0.966 | +5.29 | +6.04 | none | none |
| F1 | 15.404 | +2.603 | +6.15 | +13.96 | none | none |
| S61 | 12.217 | -0.584 | +6.77 | -0.07 | 1.86 | already lower |
| S71 | 13.427 | +0.626 | +8.08 | +9.12 | none | none |
| S94 | 13.027 | +0.226 | +10.17 | +8.52 | none | none |
| S19 | 15.677 | +2.876 | +12.72 | +21.63 | none | none |
| S113 | 13.887 | +1.086 | +13.26 | +15.64 | none | none |
| S55 | 15.383 | +2.582 | +15.42 | +23.22 | none | none |
| S52 | 15.396 | +2.595 | +15.98 | +23.02 | none | none |
| S54 | 15.611 | +2.810 | +16.87 | +24.73 | none | none |
| S110 | 15.374 | +2.573 | +18.48 | +29.22 | none | none |
| S160 | 15.287 | +2.486 | +19.50 | +29.68 | none | none |

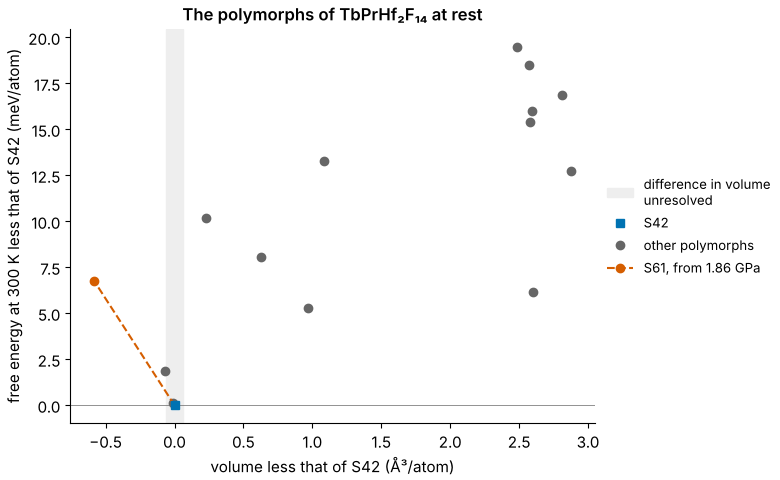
Each polymorph's free energy at 300 K against its static volume, both counted from those of S42. Pressure favours the points to the left. A dashed line leads to each polymorph that takes over, and its steepness is proportional to the pressure at which it does.

First order neglects that two polymorphs may compress differently, so it holds only at a pressure that is small beside the bulk modulus. That of S42 is 46.4 GPa, and the order is followed to a fifth of it, 9.3 GPa. At 300 K, S61 takes over from S42 at 6.77/(0.584 × 6.2415) = 1.86 GPa. Moving their difference in volume by 0.064 either way makes that 1.67 to 2.09 GPa, and each meV per atom of error in their free energies moves it by 0.27 GPa. Allowing for a volume that is up to 0.064 Å³/atom smaller than calculated, S48 might overtake S42 below 1.86 GPa.

### Beyond first order

S42 and F1 have equations of state, so each one's static enthalpy is its energy at rest plus the integral of V over P along its fitted Birch–Murnaghan curve. Their energies were calculated again for those runs, for their main orderings, with their own k-meshes and in r²SCAN+rVV10, so the differences need not be those of the first table. VASP's energies of the unstrained cells, in eV, are:

```
S42, 36 atoms
   1 F= -.54315257E+03 E0= -.54315257E+03  d E =-.119499E-10
F1, 36 atoms
   1 F= -.54264997E+03 E0= -.54264997E+03  d E =-.493768E-23
```

With the fits, they give:

| polymorph | energy relative to S42 (meV/atom) | volume (Å³/atom) | K (GPa) | K′ | fitted up to (GPa) |
| --- | --- | --- | --- | --- | --- |
| S42 | 0.00 | 12.761 | 46.4 ± 1.7 | 10.38 | 10.01 |
| F1 | +13.96 | 15.391 | 42.6 | -3.73 | 3.01 |

In meV per atom, the integrals and the enthalpies are:

|  | 0 GPa | 0.25 GPa | 0.5 GPa | 1 GPa | 2 GPa | 3 GPa |
| --- | --- | --- | --- | --- | --- | --- |
| integral for S42 | 0.0 | 19.9 | 39.6 | 78.9 | 156.3 | 232.6 |
| integral for F1 | 0.0 | 23.9 | 47.7 | 94.9 | 187.3 | 276.8 |
| enthalpy of F1 relative to S42 | 14.0 | 18.0 | 22.1 | 30.0 | 45.0 | 58.1 |

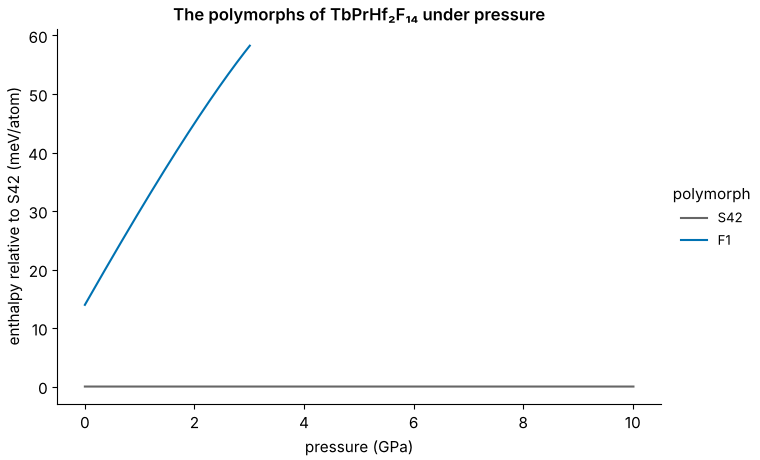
The static enthalpy of each polymorph that has an equation of state, relative to that of S42, up to the highest pressure that was fitted for both.

Without vibrations, F1 is above S42 at every pressure from 0 to 3.01 GPa. Its thermal term is its ΔF less the static difference between the two main orderings in the polymorphs' ranking, 6.15 − 13.96 = -7.81 meV per atom, which puts it at +6.15 at 300 K and zero pressure. With that term held fixed, F1 is above S42 at every pressure from 0 to 3.01 GPa.

HSE06+D4 puts F1's static energy below S42's at zero pressure. Their order depends on the method, whose error no bar here covers, so these runs say more about how the difference changes with pressure than about its sign.

The warnings on the compression of F1 hold for this comparison too.

### How far to trust it

The thermal terms are the learned potential's and harmonic, which is poor for a polymorph with soft modes, and nothing here measures their error. The volumes are static ones at rest, so thermal expansion is left out. Only polymorphs that were calculated in DFT are compared, so a denser one that is high at rest would be missed, and so would decomposition into other compounds.

## Vibrations at the zone centre, in DFT: polymorph F1 of TbPrHf2F14

Polymorph F1 of TbPrHf2F14 has several orderings, and each that is calculated stands for those nearest to it. At 300 K, ordering F1-2 (P-1) stands for 68% and ordering F1-1 (P2_1) stands for 26% of the polymorph. Orderings that stand for the other 5% weren't taken further.

### Ordering F1-2 (P-1)

#### The relaxed cell

Frequencies are curvatures of the energy at its minimum, and a low one moves a lot with a small error in the structure. So the cell and the atoms were relaxed again with the settings that give the forces: r²SCAN+rVV10 in our DFT code, with projector-augmented waves up to 500 eV and a mesh of 4×3×2 k-points through Γ. All the runs here are without spin polarisation or spin–orbit coupling. Our DFT code's steps follow, between which the energy can also shift slightly as the basis follows the cell. The aim was forces under 0.004 eV/Å and stresses under 0.01 GPa.

| Step | Energy above the lowest (meV/atom) | Largest force component (eV/Å) | Pressure (GPa) |
| --- | --- | --- | --- |
| 1 | 0.036 | 0.0480 | 0.084 |
| 2 | 0.011 | 0.0243 | -0.087 |
| 3 | 0.000 | 0.0067 | -0.003 |
| 4 | 0.000 | 0.0015 | -0.002 |

The volume went from 15.408 to 15.404 Å³ per atom. The total energy at rest is -3179.6793 eV per atom, which compares only with runs of the same build and settings. The space group is P-1 and the point group -1. The gap on this mesh is 7.89 eV. The primitive cell that it returned, averaged over that symmetry, has these vectors, as rows in Å. They fix the Cartesian axes x, y and z of every tensor below:

```
 5.6256   0.0007  -0.0003
 0.0155   9.0989  -0.0024
 0.0205   3.3090  10.8326
```

| Atom | Fractional coordinates in the primitive cell |
| --- | --- |
| F1 | 0.95575 0.12764 0.08696 |
| F2 | 0.59318 0.18679 0.26806 |
| F3 | 0.73573 0.41782 0.05271 |
| F4 | 0.94169 0.31062 0.46066 |
| F5 | 0.89159 0.69866 0.76979 |
| F6 | 0.44491 0.36618 0.42025 |
| F7 | 0.44555 0.17423 0.04748 |
| F8 | 0.21891 0.37893 0.63623 |
| F9 | 0.26427 0.58218 0.94729 |
| F10 | 0.03191 0.36183 0.86438 |
| F11 | 0.96809 0.63817 0.13562 |
| F12 | 0.55428 0.40820 0.82558 |
| F13 | 0.44572 0.59180 0.17442 |
| F14 | 0.72950 0.11022 0.86364 |
| F15 | 0.05831 0.68938 0.53934 |
| F16 | 0.40682 0.81321 0.73194 |
| F17 | 0.75745 0.92207 0.55821 |
| F18 | 0.04425 0.87236 0.91304 |
| F19 | 0.10841 0.30134 0.23021 |
| F20 | 0.55445 0.82577 0.95252 |
| F21 | 0.55509 0.63382 0.57975 |
| F22 | 0.27050 0.88978 0.13636 |
| F23 | 0.24255 0.07793 0.44179 |
| F24 | 0.95619 0.92511 0.32419 |
| F25 | 0.04381 0.07489 0.67581 |
| F26 | 0.47330 0.87348 0.35384 |
| F27 | 0.52670 0.12652 0.64616 |
| F28 | 0.78109 0.62107 0.36377 |
| Pr1 | 0.24238 0.57970 0.73463 |
| Pr2 | 0.75762 0.42030 0.26537 |
| Tb1 | 0.26031 0.07855 0.23405 |
| Tb2 | 0.73969 0.92145 0.76595 |
| Hf1 | 0.25395 0.73671 0.04132 |
| Hf2 | 0.74605 0.26329 0.95868 |
| Hf3 | 0.24317 0.22068 0.54641 |
| Hf4 | 0.75683 0.77932 0.45359 |

The PAW data sets of Pr and Tb are trivalent ones, with the 4f shell in the core. That fixes the shell's number of electrons, and leaves it with no bands and no magnetic moment in this calculation. So transitions from or to 4f levels are in none of the results, and nor is any coupling of those transitions to the vibrations.

#### Displaced cells and force constants

Each atom that symmetry doesn't relate to an earlier one was moved by 0.015 Å, in as many directions as its site's symmetry needs, and in both senses unless symmetry turns one into the other. That takes 108 cells, where there would be 216 without symmetry. Our DFT code returned these energies in eV (at zero smearing) and forces along x, y and z in eV/Å, with the shifts in Å:

```
at rest; energy -114468.455263
F1 0.00043 -0.00036 0.00054
F2 0.00030 -0.00022 -0.00029
F3 -0.00052 0.00018 -0.00005
F4 0.00009 0.00023 0.00037
F5 0.00001 0.00048 -0.00062
F6 0.00016 0.00000 0.00016
F7 -0.00035 -0.00019 0.00023
F8 0.00014 -0.00081 -0.00026
F9 0.00052 -0.00018 0.00005
F10 0.00015 -0.00019 0.00010
F11 -0.00015 0.00019 -0.00010
F12 -0.00015 0.00007 0.00017
F13 0.00015 -0.00007 -0.00017
F14 0.00009 -0.00108 -0.00081
F15 -0.00009 -0.00023 -0.00037
F16 -0.00030 0.00022 0.00029
F17 -0.00017 0.00007 -0.00013
F18 -0.00043 0.00036 -0.00054
F19 -0.00001 -0.00048 0.00062
F20 0.00035 0.00019 -0.00023
F21 -0.00016 0.00000 -0.00016
F22 -0.00009 0.00108 0.00081
F23 0.00017 -0.00007 0.00013
F24 0.00017 0.00008 -0.00039
F25 -0.00017 -0.00008 0.00039
F26 -0.00025 0.00004 -0.00013
F27 0.00025 -0.00004 0.00013
F28 -0.00014 0.00081 0.00026
Pr1 -0.00013 0.00117 0.00111
Pr2 0.00013 -0.00117 -0.00111
Tb1 -0.00005 0.00073 -0.00071
Tb2 0.00005 -0.00073 0.00071
Hf1 -0.00013 -0.00150 -0.00039
Hf2 0.00013 0.00150 0.00039
Hf3 -0.00045 0.00035 -0.00040
Hf4 0.00045 -0.00035 0.00040

F1 moved by 0.01500 0.00000 0.00000; energy -114468.454332
F1 -0.12448 0.04975 -0.10221
F2 0.00845 0.00357 -0.00367
F3 0.00042 -0.01159 -0.00613
F4 0.00023 0.00060 0.00161
F5 0.00019 -0.00065 -0.00038
F6 0.00003 0.00010 0.00132
F7 0.03380 0.00184 -0.00949
F8 0.00034 0.00116 0.00185
F9 0.00106 -0.00289 -0.00225
F10 -0.00731 -0.00011 -0.00085
F11 -0.00055 -0.00031 -0.00101
F12 0.01831 -0.01318 0.01906
F13 0.00050 -0.00070 -0.00110
F14 0.00129 0.00782 0.00777
F15 0.00142 -0.00105 0.00224
F16 -0.00039 -0.00059 0.00065
F17 -0.00019 0.00075 0.00189
F18 -0.00178 0.00032 -0.00232
F19 -0.00240 0.00965 0.00545
F20 0.00195 0.00061 -0.00185
F21 -0.00159 -0.00130 0.00288
F22 0.00619 -0.01234 -0.00084
F23 -0.00023 0.00333 0.00575
F24 -0.00384 -0.00255 0.00331
F25 -0.00104 -0.00012 0.00185
F26 0.00400 -0.00448 0.00396
F27 0.00139 0.00007 0.00198
F28 -0.00010 0.00024 0.00066
Pr1 -0.00336 0.00614 -0.00397
Pr2 0.00296 -0.00227 0.00289
Tb1 0.00767 -0.00105 0.01222
Tb2 0.00065 -0.00373 -0.00189
Hf1 -0.00123 0.00675 0.00770
Hf2 0.05896 -0.03335 0.06848
Hf3 -0.00115 -0.00358 -0.00784
Hf4 -0.00016 0.00314 -0.00773

F1 moved by -0.01500 0.00000 0.00000; energy -114468.454316
F1 0.12593 -0.05316 0.10638
F2 -0.00774 -0.00393 0.00310
F3 -0.00136 0.01198 0.00604
F4 -0.00006 -0.00014 -0.00088
F5 -0.00017 0.00161 -0.00086
F6 0.00029 -0.00010 -0.00100
F7 -0.03433 -0.00210 0.00976
F8 -0.00006 -0.00276 -0.00237
F9 -0.00003 0.00253 0.00236
F10 0.00768 -0.00035 0.00116
F11 0.00024 0.00070 0.00080
F12 -0.01883 0.01338 -0.01879
F13 -0.00020 0.00055 0.00075
F14 -0.00102 -0.01001 -0.00941
F15 -0.00159 0.00058 -0.00297
F16 -0.00022 0.00104 -0.00007
F17 -0.00014 -0.00060 -0.00213
F18 0.00090 0.00042 0.00124
F19 0.00226 -0.01055 -0.00423
F20 -0.00124 -0.00022 0.00139
F21 0.00127 0.00131 -0.00320
F22 -0.00630 0.01421 0.00247
F23 0.00054 -0.00341 -0.00539
F24 0.00412 0.00272 -0.00417
F25 0.00069 -0.00005 -0.00105
F26 -0.00441 0.00446 -0.00417
F27 -0.00089 -0.00014 -0.00171
F28 -0.00018 0.00136 -0.00014
Pr1 0.00313 -0.00380 0.00616
Pr2 -0.00273 -0.00005 -0.00506
Tb1 -0.00618 0.00252 -0.01204
Tb2 -0.00056 0.00226 0.00327
Hf1 0.00100 -0.00973 -0.00842
Hf2 -0.06106 0.03908 -0.07237
Hf3 0.00026 0.00423 0.00699
Hf4 0.00100 -0.00383 0.00853

F1 moved by 0.00003 0.01500 0.00000; energy -114468.454687
F1 0.05235 -0.07653 0.05922
F2 -0.00310 -0.00322 0.00131
F3 -0.00769 0.01221 0.00031
F4 0.00028 0.00005 0.00100
F5 -0.00047 0.00238 -0.00075
F6 0.00003 -0.00006 0.00052
F7 -0.00427 -0.00625 0.00496
F8 0.00020 -0.00185 -0.00133
F9 0.00024 0.00375 0.00176
F10 0.00309 0.00229 -0.00843
F11 0.00093 0.00291 -0.00073
F12 -0.00770 0.00933 -0.00948
F13 -0.00121 0.00264 -0.00107
F14 0.00327 -0.00800 0.00241
F15 -0.00110 0.00046 -0.00222
F16 0.00024 0.00160 0.00045
F17 -0.00008 -0.00028 -0.00098
F18 -0.00049 0.00236 0.00095
F19 0.00436 0.00537 0.00963
F20 0.00014 0.00133 0.00103
F21 0.00103 0.00103 -0.00232
F22 -0.00841 0.01195 0.00005
F23 0.00022 -0.00153 -0.00096
F24 0.00108 0.00179 -0.00824
F25 -0.00046 -0.00058 0.00086
F26 -0.00028 -0.00022 -0.00114
F27 0.00053 -0.00046 0.00042
F28 -0.00003 0.00236 0.00009
Pr1 0.00068 -0.00388 0.00553
Pr2 0.00210 -0.00649 -0.00623
Tb1 0.00892 0.01675 0.00541
Tb2 -0.00065 -0.00215 -0.00179
Hf1 0.00158 -0.01665 -0.00407
Hf2 -0.04351 0.04816 -0.05322
Hf3 -0.00062 0.00300 -0.00038
Hf4 -0.00122 -0.00358 0.00746

F1 moved by -0.00003 -0.01500 0.00000; energy -114468.454696
F1 -0.05019 0.07608 -0.05670
F2 0.00368 0.00272 -0.00189
F3 0.00641 -0.01153 -0.00050
F4 -0.00010 0.00041 -0.00026
F5 0.00049 -0.00143 -0.00051
F6 0.00028 0.00004 -0.00019
F7 0.00356 0.00584 -0.00446
F8 0.00009 0.00023 0.00081
F9 0.00080 -0.00414 -0.00167
F10 -0.00279 -0.00269 0.00856
F11 -0.00124 -0.00255 0.00055
F12 0.00750 -0.00918 0.00994
F13 0.00152 -0.00281 0.00074
F14 -0.00308 0.00588 -0.00404
F15 0.00092 -0.00093 0.00148
F16 -0.00085 -0.00116 0.00012
F17 -0.00025 0.00042 0.00072
F18 -0.00038 -0.00166 -0.00206
F19 -0.00425 -0.00617 -0.00817
F20 0.00055 -0.00094 -0.00151
F21 -0.00134 -0.00103 0.00200
F22 0.00850 -0.01001 0.00165
F23 0.00011 0.00137 0.00119
F24 -0.00073 -0.00159 0.00751
F25 0.00013 0.00042 -0.00009
F26 -0.00024 0.00033 0.00086
F27 -0.00003 0.00040 -0.00016
F28 -0.00026 -0.00074 0.00045
Pr1 -0.00096 0.00627 -0.00331
Pr2 -0.00184 0.00423 0.00396
Tb1 -0.00923 -0.01547 -0.00700
Tb2 0.00076 0.00068 0.00327
Hf1 -0.00188 0.01376 0.00332
Hf2 0.04249 -0.04560 0.05245
Hf3 -0.00027 -0.00229 -0.00040
Hf4 0.00213 0.00286 -0.00667

F1 moved by 0.00003 0.00438 0.01435; energy -114468.454393
F1 -0.08356 0.03156 -0.13111
F2 0.00192 0.00777 0.00115
F3 -0.00240 -0.00556 -0.01242
F4 0.00109 0.00058 0.00318
F5 0.00029 -0.00071 0.00012
F6 -0.00083 0.00019 0.00303
F7 0.01026 0.00170 -0.01431
F8 0.00010 0.00204 0.00340
F9 0.00069 -0.00275 -0.00264
F10 -0.00522 -0.00998 0.01070
F11 0.00099 0.00121 -0.00274
F12 0.01364 -0.01159 0.01974
F13 -0.00103 0.00119 -0.00292
F14 0.00660 0.00783 0.01128
F15 0.00234 -0.00165 0.00399
F16 -0.00045 -0.00066 0.00110
F17 -0.00028 0.00145 0.00374
F18 -0.00215 0.00239 -0.00260
F19 0.00291 0.01578 0.00837
F20 0.00197 0.00129 -0.00226
F21 -0.00278 -0.00203 0.00488
F22 0.00053 -0.00457 -0.00497
F23 -0.00003 0.00355 0.00638
F24 -0.00320 -0.00803 0.01308
F25 -0.00166 -0.00033 0.00353
F26 0.00325 -0.00489 0.00451
F27 0.00211 -0.00011 0.00353
F28 -0.00018 0.00040 0.00108
Pr1 -0.00134 0.00888 -0.00806
Pr2 0.00358 -0.01063 0.00116
Tb1 0.00499 0.00416 0.02036
Tb2 -0.00006 -0.00625 -0.00546
Hf1 -0.00012 -0.00037 0.01151
Hf2 0.04722 -0.02389 0.07863
Hf3 -0.00116 -0.00429 -0.01430
Hf4 0.00196 0.00634 -0.01467

F1 moved by -0.00003 -0.00438 -0.01435; energy -114468.454380
F1 0.08632 -0.03516 0.13324
F2 -0.00129 -0.00808 -0.00172
F3 0.00145 0.00581 0.01233
F4 -0.00092 -0.00011 -0.00244
F5 -0.00028 0.00167 -0.00136
F6 0.00114 -0.00019 -0.00270
F7 -0.01096 -0.00213 0.01481
F8 0.00019 -0.00364 -0.00391
F9 0.00034 0.00240 0.00276
F10 0.00556 0.00975 -0.01059
F11 -0.00129 -0.00081 0.00252
F12 -0.01392 0.01168 -0.01951
F13 0.00132 -0.00132 0.00255
F14 -0.00662 -0.01007 -0.01315
F15 -0.00251 0.00118 -0.00470
F16 -0.00016 0.00110 -0.00051
F17 -0.00005 -0.00130 -0.00398
F18 0.00129 -0.00166 0.00154
F19 -0.00278 -0.01632 -0.00698
F20 -0.00128 -0.00090 0.00182
F21 0.00245 0.00203 -0.00518
F22 -0.00078 0.00677 0.00654
F23 0.00036 -0.00368 -0.00610
F24 0.00350 0.00800 -0.01360
F25 0.00132 0.00016 -0.00273
F26 -0.00371 0.00490 -0.00473
F27 -0.00161 0.00004 -0.00326
F28 -0.00011 0.00120 -0.00056
Pr1 0.00108 -0.00653 0.01021
Pr2 -0.00329 0.00824 -0.00328
Tb1 -0.00375 -0.00277 -0.02054
Tb2 0.00015 0.00483 0.00683
Hf1 -0.00013 -0.00270 -0.01228
Hf2 -0.05026 0.02967 -0.08018
Hf3 0.00026 0.00496 0.01344
Hf4 -0.00105 -0.00698 0.01540

F2 moved by 0.01500 0.00000 0.00000; energy -114468.454460
F1 0.00847 -0.00375 0.00314
F2 -0.10654 -0.06648 -0.00761
F3 -0.00067 -0.00067 -0.00779
F4 0.00483 -0.00014 0.00475
F5 0.00010 0.00045 -0.00077
F6 -0.00268 -0.00291 0.00027
F7 -0.00530 0.00043 0.01038
F8 0.00048 -0.00132 -0.00021
F9 0.00053 0.00004 -0.00012
F10 -0.00015 -0.00075 0.00048
F11 0.00428 0.00351 -0.00443
F12 -0.00014 -0.00056 0.00055
F13 -0.00314 0.00202 -0.00241
F14 -0.00022 -0.00113 -0.00054
F15 -0.00023 0.00034 -0.00058
F16 -0.00042 0.00021 0.00012
F17 -0.00013 -0.00030 0.00037
F18 -0.00052 0.00091 -0.00086
F19 0.02438 -0.01010 -0.00067
F20 0.00058 0.00081 -0.00052
F21 -0.00004 0.00055 -0.00056
F22 -0.00075 0.00897 0.00496
F23 0.00725 -0.00331 -0.01203
F24 0.01078 0.00208 -0.00691
F25 0.00011 -0.00046 0.00038
F26 -0.00474 0.00516 -0.00432
F27 0.00020 -0.00034 0.00044
F28 -0.00048 0.00934 0.00526
Pr1 -0.00028 0.00132 0.00130
Pr2 0.01147 0.01820 -0.00134
Tb1 0.05169 0.03507 0.01248
Tb2 0.00013 -0.00103 0.00049
Hf1 -0.00164 -0.00798 0.00097
Hf2 0.00413 0.00825 0.00275
Hf3 -0.00372 0.00784 0.00102
Hf4 0.00242 -0.00427 0.00158

F2 moved by -0.01500 0.00000 0.00000; energy -114468.454426
F1 -0.00771 0.00305 -0.00225
F2 0.11213 0.06859 0.00816
F3 -0.00044 0.00104 0.00775
F4 -0.00466 0.00063 -0.00400
F5 -0.00009 0.00051 -0.00048
F6 0.00308 0.00284 -0.00002
F7 0.00475 -0.00077 -0.00990
F8 -0.00019 -0.00030 -0.00032
F9 0.00051 -0.00042 0.00022
F10 0.00045 0.00038 -0.00028
F11 -0.00461 -0.00318 0.00428
F12 -0.00016 0.00072 -0.00021
F13 0.00344 -0.00221 0.00208
F14 0.00041 -0.00102 -0.00108
F15 0.00006 -0.00081 -0.00014
F16 -0.00018 0.00024 0.00045
F17 -0.00021 0.00047 -0.00062
F18 -0.00036 -0.00019 -0.00024
F19 -0.02452 0.00946 0.00185
F20 0.00013 -0.00042 0.00004
F21 -0.00029 -0.00056 0.00025
F22 0.00061 -0.00699 -0.00344
F23 -0.00701 0.00319 0.01257
F24 -0.01062 -0.00208 0.00632
F25 -0.00044 0.00030 0.00040
F26 0.00433 -0.00505 0.00407
F27 0.00030 0.00027 -0.00019
F28 0.00021 -0.00773 -0.00472
Pr1 0.00002 0.00103 0.00092
Pr2 -0.01097 -0.01954 -0.00098
Tb1 -0.05688 -0.03710 -0.01510
Tb2 -0.00003 -0.00043 0.00096
Hf1 0.00138 0.00510 -0.00171
Hf2 -0.00374 -0.00536 -0.00203
Hf3 0.00271 -0.00722 -0.00174
Hf4 -0.00142 0.00356 -0.00086

F2 moved by 0.00003 0.01500 0.00000; energy -114468.454296
F1 0.00417 -0.00333 0.00972
F2 -0.06807 -0.12944 -0.00724
F3 0.00137 -0.00567 -0.01226
F4 0.00524 -0.00209 0.00708
F5 0.00005 0.00033 -0.00139
F6 -0.00800 0.00310 0.01249
F7 -0.00137 -0.00250 0.01338
F8 0.00011 0.00011 0.00128
F9 0.00052 -0.00026 -0.00145
F10 -0.00068 -0.00155 0.00120
F11 0.00735 0.00767 -0.00932
F12 0.00040 -0.00131 0.00132
F13 -0.00509 0.00568 -0.00518
F14 -0.00011 -0.00070 0.00021
F15 -0.00154 0.00164 -0.00218
F16 -0.00032 -0.00002 -0.00040
F17 -0.00043 -0.00009 -0.00236
F18 -0.00126 0.00175 -0.00190
F19 0.00609 -0.01520 -0.00132
F20 0.00150 0.00160 -0.00151
F21 0.00093 0.00213 -0.00221
F22 0.00017 0.00975 0.00508
F23 0.00302 -0.00764 -0.00746
F24 0.00346 0.00844 -0.00839
F25 -0.00126 -0.00165 0.00187
F26 -0.00157 0.01490 -0.00943
F27 0.00138 -0.00143 0.00160
F28 -0.00140 0.01699 0.00859
Pr1 -0.00036 0.00081 0.00283
Pr2 0.03000 0.07159 0.00027
Tb1 0.01929 0.03130 0.00348
Tb2 0.00027 -0.00014 0.00210
Hf1 -0.00232 -0.01412 0.00559
Hf2 0.00262 0.01581 -0.00662
Hf3 0.00048 0.01287 -0.00863
Hf4 0.00536 -0.01934 0.01112

F2 moved by -0.00003 -0.01500 0.00000; energy -114468.454328
F1 -0.00336 0.00264 -0.00867
F2 0.06735 0.12394 0.00685
F3 -0.00241 0.00590 0.01205
F4 -0.00500 0.00248 -0.00624
F5 -0.00004 0.00063 0.00014
F6 0.00816 -0.00307 -0.01193
F7 0.00067 0.00224 -0.01284
F8 0.00018 -0.00175 -0.00180
F9 0.00052 -0.00013 0.00153
F10 0.00096 0.00115 -0.00098
F11 -0.00750 -0.00717 0.00891
F12 -0.00069 0.00144 -0.00095
F13 0.00531 -0.00579 0.00476
F14 0.00029 -0.00143 -0.00182
F15 0.00137 -0.00209 0.00147
F16 -0.00029 0.00046 0.00097
F17 0.00010 0.00029 0.00211
F18 0.00037 -0.00101 0.00078
F19 -0.00591 0.01403 0.00256
F20 -0.00077 -0.00120 0.00101
F21 -0.00125 -0.00212 0.00191
F22 -0.00037 -0.00751 -0.00344
F23 -0.00258 0.00749 0.00758
F24 -0.00303 -0.00826 0.00760
F25 0.00093 0.00148 -0.00109
F26 0.00097 -0.01516 0.00937
F27 -0.00088 0.00135 -0.00135
F28 0.00108 -0.01515 -0.00791
Pr1 0.00010 0.00155 -0.00064
Pr2 -0.02669 -0.06796 -0.00250
Tb1 -0.02120 -0.03067 -0.00522
Tb2 -0.00017 -0.00135 -0.00063
Hf1 0.00200 0.01105 -0.00621
Hf2 -0.00227 -0.01278 0.00717
Hf3 -0.00144 -0.01194 0.00791
Hf4 -0.00454 0.01841 -0.01044

F2 moved by 0.00003 0.00438 0.01435; energy -114468.454836
F1 -0.00162 0.00027 0.00421
F2 -0.02679 -0.04396 -0.04562
F3 -0.00385 -0.00660 0.00330
F4 0.00257 0.00136 0.00210
F5 0.00017 -0.00028 0.00004
F6 -0.00528 0.00724 0.00739
F7 0.00317 0.00512 0.02018
F8 -0.00011 0.00199 0.00252
F9 0.00066 -0.00093 0.00023
F10 -0.00203 -0.00169 0.00308
F11 0.00380 0.00367 -0.00501
F12 0.00133 -0.00162 0.00334
F13 -0.00191 0.00141 -0.00281
F14 -0.00023 0.00202 0.00225
F15 -0.00005 -0.00004 -0.00014
F16 -0.00047 -0.00051 0.00099
F17 0.00009 -0.00190 0.00079
F18 -0.00033 0.00092 -0.00017
F19 0.00437 -0.00682 -0.00398
F20 0.00053 0.00077 0.00010
F21 -0.00013 0.00039 0.00007
F22 0.00019 0.00495 0.00178
F23 -0.00745 -0.00289 0.00314
F24 0.00581 0.00360 -0.00712
F25 -0.00178 -0.00121 0.00329
F26 -0.00212 0.00046 -0.00408
F27 0.00159 -0.00088 0.00306
F28 -0.00018 0.00365 0.00135
Pr1 -0.00034 0.00245 -0.00342
Pr2 0.00467 0.01680 0.01427
Tb1 0.01715 0.01539 0.02351
Tb2 0.00012 -0.00045 -0.00459
Hf1 -0.00157 -0.00554 0.00179
Hf2 0.00741 0.00365 -0.01689
Hf3 0.00306 -0.00047 -0.01332
Hf4 -0.00045 -0.00032 0.00437

F2 moved by -0.00003 -0.00438 -0.01435; energy -114468.454843
F1 0.00263 -0.00105 -0.00310
F2 0.02809 0.04367 0.04562
F3 0.00289 0.00711 -0.00349
F4 -0.00237 -0.00087 -0.00138
F5 -0.00016 0.00124 -0.00129
F6 0.00547 -0.00699 -0.00694
F7 -0.00416 -0.00576 -0.02044
F8 0.00039 -0.00359 -0.00304
F9 0.00037 0.00058 -0.00011
F10 0.00235 0.00132 -0.00289
F11 -0.00410 -0.00328 0.00482
F12 -0.00163 0.00178 -0.00301
F13 0.00223 -0.00158 0.00249
F14 0.00042 -0.00419 -0.00388
F15 -0.00014 -0.00042 -0.00061
F16 -0.00014 0.00095 -0.00041
F17 -0.00041 0.00201 -0.00105
F18 -0.00054 -0.00020 -0.00090
F19 -0.00434 0.00583 0.00524
F20 0.00016 -0.00039 -0.00055
F21 -0.00017 -0.00038 -0.00041
F22 -0.00039 -0.00276 -0.00012
F23 0.00761 0.00268 -0.00284
F24 -0.00550 -0.00343 0.00632
F25 0.00144 0.00104 -0.00250
F26 0.00161 -0.00032 0.00377
F27 -0.00109 0.00081 -0.00278
F28 -0.00009 -0.00212 -0.00087
Pr1 0.00008 -0.00013 0.00565
Pr2 -0.00448 -0.01923 -0.01664
Tb1 -0.01751 -0.01403 -0.02476
Tb2 -0.00003 -0.00098 0.00601
Hf1 0.00130 0.00255 -0.00263
Hf2 -0.00727 -0.00070 0.01773
Hf3 -0.00390 0.00119 0.01251
Hf4 0.00137 -0.00036 -0.00347

F3 moved by 0.01500 0.00000 0.00000; energy -114468.455013
F1 0.00129 -0.00744 0.00067
F2 0.00021 0.00166 -0.00438
F3 -0.03283 0.00164 -0.00266
F4 -0.00031 0.00053 -0.00025
F5 0.00000 0.00071 -0.00091
F6 -0.00048 -0.00017 0.00058
F7 0.00332 0.01082 0.00069
F8 0.00041 -0.00080 -0.00044
F9 0.00469 -0.00136 0.00086
F10 0.00240 -0.00460 -0.00674
F11 0.00281 0.00550 0.00123
F12 -0.00025 0.00303 0.00595
F13 0.00295 -0.00454 -0.00199
F14 0.00264 -0.00313 -0.00199
F15 -0.00008 -0.00023 -0.00035
F16 -0.00029 0.00022 0.00044
F17 -0.00021 0.00007 -0.00021
F18 0.00010 0.00009 -0.00029
F19 0.00539 -0.00278 0.00656
F20 0.00046 -0.00003 -0.00002
F21 -0.00015 -0.00008 -0.00007
F22 0.00062 0.00098 0.00059
F23 0.00040 -0.00032 0.00023
F24 0.00019 0.00008 -0.00024
F25 -0.00017 -0.00016 0.00034
F26 -0.00023 0.00009 -0.00020
F27 0.00028 -0.00004 0.00016
F28 -0.00009 0.00099 0.00031
Pr1 -0.00323 0.00053 0.00102
Pr2 0.00780 -0.00048 0.00237
Tb1 -0.00568 0.00165 0.00065
Tb2 0.00057 -0.00039 0.00058
Hf1 -0.00652 0.00007 -0.00072
Hf2 0.01371 -0.00216 -0.00155
Hf3 -0.00053 0.00048 -0.00061
Hf4 0.00083 -0.00047 0.00041

F3 moved by -0.01500 0.00000 0.00000; energy -114468.455027
F1 -0.00049 0.00665 0.00038
F2 0.00045 -0.00211 0.00382
F3 0.03199 -0.00250 0.00208
F4 0.00047 -0.00005 0.00097
F5 0.00000 0.00026 -0.00035
F6 0.00080 0.00016 -0.00024
F7 -0.00402 -0.01144 -0.00026
F8 -0.00013 -0.00082 -0.00009
F9 -0.00371 0.00109 -0.00082
F10 -0.00211 0.00411 0.00682
F11 -0.00312 -0.00503 -0.00139
F12 0.00003 -0.00293 -0.00563
F13 -0.00268 0.00449 0.00170
F14 -0.00241 0.00132 0.00057
F15 -0.00010 -0.00024 -0.00039
F16 -0.00031 0.00023 0.00013
F17 -0.00012 0.00008 -0.00004
F18 -0.00099 0.00065 -0.00082
F19 -0.00531 0.00177 -0.00513
F20 0.00026 0.00044 -0.00047
F21 -0.00015 0.00008 -0.00025
F22 -0.00081 0.00119 0.00104
F23 -0.00006 0.00018 0.00004
F24 0.00014 0.00008 -0.00054
F25 -0.00017 0.00000 0.00045
F26 -0.00026 -0.00003 -0.00006
F27 0.00023 -0.00003 0.00012
F28 -0.00019 0.00059 0.00022
Pr1 0.00296 0.00183 0.00125
Pr2 -0.00759 -0.00199 -0.00509
Tb1 0.00558 -0.00014 -0.00209
Tb2 -0.00046 -0.00116 0.00084
Hf1 0.00625 -0.00321 -0.00003
Hf2 -0.01364 0.00649 0.00310
Hf3 -0.00036 0.00022 -0.00022
Hf4 0.00006 -0.00023 0.00038

F3 moved by 0.00003 0.01500 0.00000; energy -114468.453803
F1 -0.01121 0.01138 -0.00891
F2 -0.00052 -0.00595 -0.00573
F3 0.00131 -0.19320 -0.09664
F4 0.00510 -0.00197 0.00709
F5 0.00035 0.00090 -0.00275
F6 -0.00363 -0.00163 0.00468
F7 0.01397 0.01010 -0.00701
F8 0.00013 0.00038 0.00232
F9 -0.00071 -0.00069 -0.00456
F10 -0.01019 -0.00693 0.00883
F11 0.01005 0.01221 0.00132
F12 0.00760 -0.00834 0.01010
F13 -0.00692 0.00784 0.00098
F14 0.00277 0.03414 0.01793
F15 0.00048 -0.00014 0.00071
F16 -0.00008 0.00014 -0.00048
F17 -0.00019 0.00093 0.00095
F18 -0.00313 0.00429 -0.00442
F19 0.00341 -0.00796 -0.00020
F20 0.00264 0.00467 -0.00415
F21 -0.00081 -0.00026 0.00131
F22 0.00007 0.00781 0.00147
F23 0.00041 -0.00090 -0.00006
F24 0.00099 0.00144 -0.00172
F25 -0.00135 -0.00015 0.00263
F26 -0.00072 0.00108 -0.00054
F27 0.00200 -0.00012 0.00295
F28 -0.00020 0.00596 0.00320
Pr1 -0.00106 0.01001 0.00007
Pr2 -0.00121 0.01036 -0.01070
Tb1 0.00085 0.00261 0.01139
Tb2 0.00052 -0.01235 0.00003
Hf1 -0.00177 -0.02046 0.01131
Hf2 -0.00730 0.13708 0.07139
Hf3 -0.00211 0.00269 -0.01025
Hf4 0.00044 -0.00497 -0.00254

F3 moved by -0.00003 -0.01500 0.00000; energy -114468.453744
F1 0.01237 -0.01237 0.01019
F2 0.00118 0.00561 0.00508
F3 -0.00278 0.20424 0.10415
F4 -0.00493 0.00244 -0.00639
F5 -0.00032 0.00003 0.00151
F6 0.00396 0.00163 -0.00440
F7 -0.01502 -0.01066 0.00760
F8 0.00015 -0.00200 -0.00286
F9 0.00174 0.00026 0.00467
F10 0.01061 0.00673 -0.00865
F11 -0.01014 -0.01161 -0.00137
F12 -0.00796 0.00869 -0.00975
F13 0.00712 -0.00795 -0.00120
F14 -0.00265 -0.03704 -0.01987
F15 -0.00067 -0.00032 -0.00145
F16 -0.00054 0.00028 0.00105
F17 -0.00014 -0.00080 -0.00124
F18 0.00228 -0.00360 0.00336
F19 -0.00352 0.00707 0.00133
F20 -0.00197 -0.00430 0.00370
F21 0.00050 0.00027 -0.00165
F22 -0.00025 -0.00565 0.00017
F23 -0.00008 0.00076 0.00028
F24 -0.00065 -0.00127 0.00094
F25 0.00104 0.00000 -0.00189
F26 0.00022 -0.00100 0.00027
F27 -0.00153 0.00006 -0.00273
F28 -0.00009 -0.00442 -0.00270
Pr1 0.00079 -0.00767 0.00213
Pr2 0.00145 -0.01237 0.00884
Tb1 -0.00102 -0.00137 -0.01292
Tb2 -0.00043 0.01103 0.00150
Hf1 0.00150 0.01760 -0.01210
Hf2 0.00808 -0.14456 -0.07859
Hf3 0.00122 -0.00200 0.00960
Hf4 0.00046 0.00428 0.00338

F3 moved by 0.00003 0.00438 0.01435; energy -114468.453800
F1 -0.00884 0.00359 -0.01470
F2 -0.00744 -0.01365 0.00508
F3 -0.00254 -0.15010 -0.15791
F4 0.00863 -0.00340 0.01200
F5 -0.00017 -0.00161 0.00021
F6 -0.00653 -0.00201 0.00813
F7 0.01161 0.00491 -0.01321
F8 0.00025 0.00330 0.00518
F9 0.00098 -0.00479 -0.00533
F10 -0.01276 -0.00006 0.01174
F11 0.00935 0.01094 -0.00506
F12 0.01186 0.00004 0.01850
F13 -0.00893 0.00986 -0.00470
F14 0.00270 0.03201 0.02017
F15 0.00196 -0.00054 0.00350
F16 -0.00040 -0.00123 0.00069
F17 -0.00011 0.00129 0.00336
F18 -0.00343 0.00315 -0.00487
F19 0.00977 -0.00960 0.00273
F20 0.00345 0.00285 -0.00450
F21 -0.00228 -0.00094 0.00436
F22 0.00006 0.00361 -0.00096
F23 0.00008 -0.00054 0.00238
F24 0.00015 -0.00006 -0.00016
F25 -0.00260 -0.00130 0.00489
F26 0.00000 -0.00034 0.00082
F27 0.00338 -0.00098 0.00519
F28 -0.00003 0.01191 0.00535
Pr1 -0.00142 0.01074 -0.00992
Pr2 0.00052 0.01115 0.03558
Tb1 0.00346 0.01091 0.01172
Tb2 0.00057 -0.00695 -0.00441
Hf1 -0.00190 -0.01106 0.02086
Hf2 -0.00651 0.09146 0.07406
Hf3 -0.00302 0.00206 -0.02048
Hf4 0.00016 -0.00460 -0.01027

F3 moved by -0.00003 -0.00438 -0.01435; energy -114468.453792
F1 0.00968 -0.00411 0.01585
F2 0.00793 0.01295 -0.00566
F3 0.00089 0.15805 0.15711
F4 -0.00828 0.00376 -0.01106
F5 0.00018 0.00254 -0.00139
F6 0.00671 0.00196 -0.00772
F7 -0.01227 -0.00508 0.01375
F8 0.00003 -0.00486 -0.00566
F9 0.00008 0.00432 0.00548
F10 0.01327 -0.00036 -0.01163
F11 -0.00952 -0.01043 0.00471
F12 -0.01240 0.00002 -0.01851
F13 0.00905 -0.00987 0.00423
F14 -0.00255 -0.03441 -0.02209
F15 -0.00212 0.00008 -0.00420
F16 -0.00021 0.00166 -0.00008
F17 -0.00022 -0.00114 -0.00358
F18 0.00256 -0.00244 0.00380
F19 -0.00959 0.00850 -0.00158
F20 -0.00275 -0.00250 0.00405
F21 0.00196 0.00096 -0.00466
F22 -0.00024 -0.00147 0.00254
F23 0.00026 0.00036 -0.00215
F24 0.00021 0.00024 -0.00065
F25 0.00224 0.00110 -0.00406
F26 -0.00051 0.00043 -0.00110
F27 -0.00285 0.00088 -0.00488
F28 -0.00025 -0.01007 -0.00476
Pr1 0.00119 -0.00849 0.01193
Pr2 -0.00003 -0.01189 -0.03295
Tb1 -0.00353 -0.00946 -0.01291
Tb2 -0.00047 0.00564 0.00572
Hf1 0.00162 0.00826 -0.02142
Hf2 0.00714 -0.09766 -0.07697
Hf3 0.00208 -0.00125 0.01952
Hf4 0.00074 0.00378 0.01100

F4 moved by 0.01500 0.00000 0.00000; energy -114468.453875
F1 0.00059 -0.00017 0.00155
F2 0.00505 0.00488 0.00071
F3 -0.00091 0.00518 0.00724
F4 -0.18672 0.05559 -0.09803
F5 0.00026 -0.00082 -0.00044
F6 0.03293 0.00518 -0.01227
F7 -0.00044 0.00025 0.00128
F8 0.00358 0.01226 0.01096
F9 0.00052 0.00040 0.00202
F10 -0.00097 -0.00014 0.00181
F11 -0.00345 -0.00252 0.00298
F12 0.00089 0.00012 0.00181
F13 0.00493 -0.00365 0.00251
F14 0.00044 0.00123 0.00192
F15 -0.00150 -0.00026 -0.00194
F16 -0.00045 -0.00125 0.00078
F17 0.00005 -0.00183 -0.00285
F18 0.00107 -0.00065 0.00231
F19 -0.00424 0.00124 -0.00221
F20 -0.00108 -0.00054 0.00224
F21 0.00123 0.00005 -0.00178
F22 -0.00014 0.00052 0.00117
F23 0.00464 -0.01470 -0.00881
F24 -0.00032 -0.00031 -0.00120
F25 -0.00710 -0.00469 0.00644
F26 0.00044 -0.00063 -0.00099
F27 0.03203 -0.01054 0.01900
F28 0.00091 -0.00853 -0.00083
Pr1 -0.00038 -0.00183 -0.00127
Pr2 0.00403 -0.00384 0.00626
Tb1 -0.00163 -0.00043 0.00369
Tb2 -0.00139 0.00549 -0.00472
Hf1 0.00038 0.00192 -0.00827
Hf2 0.00047 -0.00339 -0.00704
Hf3 0.11600 -0.03986 0.06911
Hf4 0.00026 0.00627 0.00685

F4 moved by -0.01500 0.00000 0.00000; energy -114468.453920
F1 0.00030 -0.00055 -0.00044
F2 -0.00445 -0.00534 -0.00132
F3 -0.00013 -0.00485 -0.00738
F4 0.17753 -0.05153 0.09288
F5 -0.00023 0.00175 -0.00081
F6 -0.03262 -0.00503 0.01236
F7 -0.00027 -0.00063 -0.00080
F8 -0.00338 -0.01364 -0.01134
F9 0.00051 -0.00075 -0.00190
F10 0.00127 -0.00024 -0.00161
F11 0.00316 0.00291 -0.00316
F12 -0.00118 0.00003 -0.00146
F13 -0.00461 0.00346 -0.00282
F14 -0.00025 -0.00336 -0.00351
F15 0.00132 -0.00023 0.00119
F16 -0.00016 0.00166 -0.00020
F17 -0.00037 0.00194 0.00256
F18 -0.00193 0.00137 -0.00337
F19 0.00417 -0.00213 0.00359
F20 0.00177 0.00092 -0.00268
F21 -0.00152 -0.00004 0.00143
F22 -0.00005 0.00163 0.00046
F23 -0.00437 0.01430 0.00891
F24 0.00065 0.00048 0.00042
F25 0.00656 0.00453 -0.00569
F26 -0.00094 0.00069 0.00072
F27 -0.03085 0.01026 -0.01832
F28 -0.00112 0.01011 0.00135
Pr1 0.00013 0.00417 0.00351
Pr2 -0.00424 0.00171 -0.00927
Tb1 0.00159 0.00181 -0.00511
Tb2 0.00141 -0.00685 0.00608
Hf1 -0.00064 -0.00490 0.00741
Hf2 -0.00021 0.00638 0.00776
Hf3 -0.10744 0.03683 -0.06346
Hf4 0.00059 -0.00688 -0.00599

F4 moved by 0.00003 0.01500 0.00000; energy -114468.454915
F1 0.00080 -0.00054 0.00096
F2 -0.00007 -0.00249 0.00157
F3 -0.00022 -0.00202 -0.00311
F4 0.05316 -0.04688 0.02787
F5 -0.00065 0.00208 -0.00065
F6 -0.00173 -0.00651 0.00451
F7 -0.00077 -0.00045 0.00075
F8 0.00736 -0.00431 0.00583
F9 0.00052 -0.00009 -0.00030
F10 0.00000 -0.00048 0.00039
F11 0.00077 0.00087 -0.00176
F12 0.00004 -0.00020 0.00056
F13 -0.00074 0.00097 -0.00155
F14 0.00005 -0.00247 -0.00198
F15 -0.00010 0.00169 0.00028
F16 0.00027 0.00209 -0.00008
F17 0.00013 0.00461 0.00128
F18 -0.00125 0.00106 -0.00223
F19 0.00022 -0.00297 0.00472
F20 0.00113 0.00063 -0.00158
F21 -0.00039 0.00142 0.00037
F22 -0.00008 0.00202 0.00082
F23 -0.01113 0.00977 0.00291
F24 0.00123 0.00231 -0.00072
F25 -0.00122 0.00283 -0.00838
F26 -0.00154 0.00214 -0.00035
F27 -0.00675 0.00543 -0.00636
F28 -0.00436 0.01265 -0.00165
Pr1 -0.00036 -0.00213 -0.00098
Pr2 -0.00167 0.00897 -0.00174
Tb1 0.00076 -0.00232 -0.00605
Tb2 -0.00092 -0.00484 0.00580
Hf1 -0.00046 -0.00378 0.00381
Hf2 0.00023 0.00472 0.00078
Hf3 -0.03388 0.03182 -0.02067
Hf4 0.00163 -0.01559 -0.00307

F4 moved by -0.00003 -0.01500 0.00000; energy -114468.454911
F1 0.00006 -0.00018 0.00012
F2 0.00068 0.00206 -0.00216
F3 -0.00081 0.00239 0.00301
F4 -0.05330 0.04672 -0.02753
F5 0.00066 -0.00111 -0.00059
F6 0.00199 0.00645 -0.00416
F7 0.00008 0.00006 -0.00030
F8 -0.00702 0.00263 -0.00628
F9 0.00051 -0.00027 0.00041
F10 0.00030 0.00009 -0.00019
F11 -0.00108 -0.00050 0.00155
F12 -0.00033 0.00035 -0.00021
F13 0.00108 -0.00115 0.00121
F14 0.00013 0.00031 0.00035
F15 -0.00007 -0.00214 -0.00099
F16 -0.00087 -0.00163 0.00067
F17 -0.00047 -0.00445 -0.00150
F18 0.00038 -0.00033 0.00115
F19 -0.00024 0.00207 -0.00346
F20 -0.00044 -0.00024 0.00111
F21 0.00007 -0.00141 -0.00067
F22 -0.00011 0.00013 0.00079
F23 0.01182 -0.01015 -0.00267
F24 -0.00088 -0.00214 -0.00007
F25 0.00094 -0.00297 0.00926
F26 0.00103 -0.00206 0.00007
F27 0.00703 -0.00546 0.00646
F28 0.00394 -0.01076 0.00205
Pr1 0.00010 0.00448 0.00316
Pr2 0.00211 -0.01139 -0.00007
Tb1 -0.00085 0.00374 0.00468
Tb2 0.00105 0.00332 -0.00436
Hf1 0.00018 0.00079 -0.00458
Hf2 0.00004 -0.00171 0.00001
Hf3 0.03302 -0.03033 0.01993
Hf4 -0.00071 0.01480 0.00382

F4 moved by 0.00003 0.00438 0.01435; energy -114468.454501
F1 0.00174 0.00018 0.00329
F2 0.00434 0.00543 0.00006
F3 -0.00101 0.00595 0.00858
F4 -0.07578 0.01324 -0.11002
F5 0.00007 -0.00045 0.00010
F6 0.00782 0.00326 -0.01457
F7 -0.00148 0.00027 0.00276
F8 0.01203 0.01068 0.01191
F9 0.00054 0.00088 0.00347
F10 -0.00157 -0.00027 0.00342
F11 -0.00362 -0.00339 0.00379
F12 0.00139 -0.00010 0.00357
F13 0.00728 -0.00656 0.00460
F14 0.00021 0.00174 0.00319
F15 -0.00159 0.00094 -0.00251
F16 -0.00034 -0.00097 0.00094
F17 -0.00031 -0.00244 -0.00319
F18 0.00180 -0.00120 0.00382
F19 -0.00766 0.00853 0.01220
F20 -0.00173 -0.00085 0.00336
F21 0.00116 0.00146 -0.00243
F22 -0.00009 0.00115 0.00173
F23 -0.00422 -0.00305 -0.01070
F24 0.00127 0.00141 -0.00272
F25 0.00017 -0.01045 0.01117
F26 -0.00139 0.00106 -0.00244
F27 0.01169 -0.00589 0.01261
F28 0.00030 -0.00574 -0.00455
Pr1 -0.00072 -0.00456 -0.00441
Pr2 0.01403 -0.00302 0.04392
Tb1 0.00058 -0.00839 0.00097
Tb2 0.00126 0.00703 -0.00776
Hf1 -0.00004 0.00353 -0.01267
Hf2 0.00052 -0.00419 -0.01372
Hf3 0.03240 -0.00593 0.04071
Hf4 0.00096 0.00071 0.01153

F4 moved by -0.00003 -0.00438 -0.01435; energy -114468.454473
F1 -0.00087 -0.00092 -0.00221
F2 -0.00381 -0.00598 -0.00061
F3 -0.00001 -0.00567 -0.00878
F4 0.07608 -0.01281 0.11394
F5 -0.00006 0.00143 -0.00136
F6 -0.00767 -0.00328 0.01504
F7 0.00078 -0.00067 -0.00230
F8 -0.01141 -0.01214 -0.01223
F9 0.00049 -0.00124 -0.00340
F10 0.00189 -0.00010 -0.00324
F11 0.00337 0.00382 -0.00403
F12 -0.00170 0.00025 -0.00325
F13 -0.00715 0.00656 -0.00502
F14 -0.00003 -0.00393 -0.00485
F15 0.00141 -0.00140 0.00177
F16 -0.00025 0.00143 -0.00038
F17 -0.00002 0.00263 0.00295
F18 -0.00270 0.00194 -0.00496
F19 0.00790 -0.00972 -0.01132
F20 0.00245 0.00125 -0.00387
F21 -0.00147 -0.00145 0.00209
F22 -0.00009 0.00103 -0.00010
F23 0.00445 0.00301 0.01106
F24 -0.00094 -0.00125 0.00197
F25 -0.00042 0.01013 -0.01030
F26 0.00090 -0.00099 0.00220
F27 -0.01144 0.00595 -0.01243
F28 -0.00056 0.00736 0.00517
Pr1 0.00046 0.00687 0.00670
Pr2 -0.01546 0.00141 -0.04933
Tb1 -0.00068 0.00993 -0.00253
Tb2 -0.00113 -0.00855 0.00932
Hf1 -0.00021 -0.00661 0.01201
Hf2 -0.00025 0.00727 0.01461
Hf3 -0.03179 0.00588 -0.04150
Hf4 -0.00007 -0.00142 -0.01080

F5 moved by 0.01500 0.00000 0.00000; energy -114468.454527
F1 0.00062 -0.00084 0.00099
F2 0.00040 -0.00018 -0.00013
F3 -0.00051 0.00053 -0.00034
F4 0.00033 -0.00043 0.00063
F5 -0.09871 0.06672 0.00306
F6 0.00008 -0.00060 0.00045
F7 -0.00053 -0.00070 0.00051
F8 -0.00065 -0.00814 -0.00381
F9 0.00590 0.00331 0.00922
F10 -0.00353 -0.00416 0.00357
F11 -0.00016 0.00055 -0.00042
F12 0.00842 -0.00271 0.00621
F13 0.00041 0.00033 -0.00020
F14 -0.00048 -0.00958 -0.00610
F15 -0.00436 0.00002 -0.00858
F16 0.02409 0.00635 0.00294
F17 -0.00053 0.00051 0.00836
F18 -0.00282 0.00464 0.00108
F19 -0.00010 -0.00047 0.00080
F20 0.00542 -0.00004 -0.00499
F21 0.00662 0.00348 -0.00245
F22 0.00024 0.00140 0.00078
F23 0.00022 -0.00023 0.00029
F24 0.00017 0.00066 -0.00072
F25 -0.00360 -0.00175 0.00257
F26 -0.00054 0.00051 -0.00049
F27 0.00503 -0.00345 0.00456
F28 -0.00048 0.00093 -0.00003
Pr1 0.04384 -0.03373 -0.01125
Pr2 0.00022 -0.00094 -0.00092
Tb1 -0.00023 0.00059 -0.00095
Tb2 0.01556 -0.02026 0.00116
Hf1 -0.00431 -0.00816 -0.00138
Hf2 0.00170 0.00612 -0.00117
Hf3 -0.00217 0.00664 -0.00180
Hf4 0.00445 -0.00694 -0.00145

F5 moved by -0.01500 0.00000 0.00000; energy -114468.454545
F1 0.00026 0.00011 0.00011
F2 0.00021 -0.00026 -0.00045
F3 -0.00051 -0.00015 0.00024
F4 -0.00016 0.00089 0.00009
F5 0.09511 -0.06405 -0.00338
F6 0.00023 0.00058 -0.00013
F7 -0.00018 0.00031 -0.00003
F8 0.00089 0.00636 0.00319
F9 -0.00481 -0.00362 -0.00889
F10 0.00376 0.00377 -0.00333
F11 -0.00014 -0.00017 0.00020
F12 -0.00856 0.00272 -0.00569
F13 -0.00012 -0.00046 -0.00016
F14 0.00065 0.00741 0.00449
F15 0.00406 -0.00044 0.00781
F16 -0.02481 -0.00557 -0.00244
F17 0.00029 -0.00036 -0.00852
F18 0.00184 -0.00398 -0.00225
F19 0.00008 -0.00049 0.00045
F20 -0.00472 0.00046 0.00454
F21 -0.00682 -0.00344 0.00195
F22 -0.00043 0.00074 0.00083
F23 0.00011 0.00007 -0.00004
F24 0.00017 -0.00049 -0.00007
F25 0.00325 0.00154 -0.00177
F26 0.00004 -0.00043 0.00022
F27 -0.00448 0.00332 -0.00423
F28 0.00020 0.00069 0.00055
Pr1 -0.04020 0.03330 0.01256
Pr2 0.00004 -0.00141 -0.00128
Tb1 0.00013 0.00087 -0.00049
Tb2 -0.01571 0.01992 0.00015
Hf1 0.00416 0.00507 0.00066
Hf2 -0.00150 -0.00310 0.00188
Hf3 0.00127 -0.00582 0.00102
Hf4 -0.00364 0.00612 0.00219

F5 moved by 0.00003 0.01500 0.00000; energy -114468.454251
F1 -0.00069 0.00154 -0.00127
F2 0.00028 -0.00037 -0.00103
F3 -0.00029 0.00065 -0.00235
F4 -0.00121 0.00183 -0.00112
F5 0.06632 -0.13664 -0.00655
F6 0.00109 0.00164 -0.00136
F7 0.00091 0.00152 -0.00134
F8 0.00002 0.00793 0.00353
F9 -0.00179 -0.00769 -0.00714
F10 0.00232 0.00947 -0.00626
F11 -0.00134 -0.00145 0.00140
F12 -0.00357 0.00918 -0.00782
F13 0.00125 -0.00174 0.00146
F14 0.00142 0.01531 0.00836
F15 0.00159 -0.00271 0.00995
F16 -0.01011 -0.01448 -0.00185
F17 -0.00252 -0.00539 -0.01374
F18 0.00976 0.00617 0.01461
F19 0.00000 -0.00065 -0.00009
F20 -0.00520 -0.00184 0.00675
F21 -0.00351 -0.00321 0.00974
F22 -0.00003 0.00211 0.00235
F23 0.00015 -0.00044 -0.00143
F24 -0.00053 -0.00131 0.00079
F25 0.00587 0.00620 -0.00533
F26 0.00064 -0.00120 0.00105
F27 -0.00850 0.00779 -0.00995
F28 0.00001 0.00110 0.00141
Pr1 -0.01737 0.02653 0.00437
Pr2 -0.00007 -0.00069 0.00057
Tb1 0.00016 0.00044 0.00066
Tb2 -0.03087 0.08473 0.00154
Hf1 -0.00147 0.01168 -0.00935
Hf2 -0.00269 -0.01791 0.00937
Hf3 0.00143 -0.01230 0.00680
Hf4 -0.00145 0.01420 -0.00674

F5 moved by -0.00003 -0.01500 0.00000; energy -114468.454271
F1 0.00157 -0.00227 0.00238
F2 0.00033 -0.00007 0.00045
F3 -0.00074 -0.00022 0.00226
F4 0.00136 -0.00135 0.00182
F5 -0.06418 0.13087 0.00551
F6 -0.00076 -0.00162 0.00165
F7 -0.00162 -0.00190 0.00183
F8 0.00028 -0.00947 -0.00404
F9 0.00274 0.00733 0.00715
F10 -0.00197 -0.00998 0.00655
F11 0.00103 0.00182 -0.00161
F12 0.00319 -0.00903 0.00816
F13 -0.00095 0.00159 -0.00182
F14 -0.00120 -0.01723 -0.00981
F15 -0.00176 0.00233 -0.01062
F16 0.00937 0.01470 0.00242
F17 0.00220 0.00541 0.01341
F18 -0.01043 -0.00535 -0.01540
F19 -0.00002 -0.00031 0.00133
F20 0.00583 0.00214 -0.00711
F21 0.00325 0.00326 -0.01010
F22 -0.00015 0.00002 -0.00073
F23 0.00017 0.00026 0.00166
F24 0.00085 0.00146 -0.00155
F25 -0.00612 -0.00631 0.00604
F26 -0.00112 0.00126 -0.00130
F27 0.00881 -0.00772 0.00997
F28 -0.00029 0.00054 -0.00087
Pr1 0.01859 -0.02497 -0.00240
Pr2 0.00033 -0.00168 -0.00273
Tb1 -0.00025 0.00104 -0.00212
Tb2 0.02740 -0.07883 -0.00020
Hf1 0.00127 -0.01447 0.00865
Hf2 0.00301 0.02072 -0.00872
Hf3 -0.00226 0.01294 -0.00744
Hf4 0.00227 -0.01490 0.00733

F5 moved by 0.00003 0.00438 0.01435; energy -114468.454858
F1 0.00033 0.00008 0.00077
F2 0.00016 -0.00099 0.00038
F3 -0.00072 -0.00175 0.00069
F4 -0.00010 0.00067 0.00068
F5 0.02175 -0.04433 -0.04240
F6 0.00001 0.00049 0.00054
F7 -0.00034 0.00011 0.00045
F8 -0.00005 0.00264 0.00059
F9 0.00550 -0.00313 0.00036
F10 0.00184 0.00077 -0.00297
F11 -0.00139 -0.00079 0.00287
F12 -0.00491 0.00394 -0.00586
F13 0.00174 -0.00133 0.00282
F14 0.00007 0.00190 0.00023
F15 -0.00229 0.00288 0.01297
F16 -0.00431 -0.00590 -0.00436
F17 0.00384 -0.00719 0.00588
F18 0.00723 0.01073 0.00899
F19 0.00017 -0.00121 0.00126
F20 -0.00274 0.00172 0.00166
F21 0.00202 0.00065 0.00398
F22 0.00014 0.00383 0.00366
F23 0.00005 -0.00095 0.00031
F24 -0.00143 -0.00149 0.00265
F25 0.00195 0.00100 -0.00244
F26 0.00186 -0.00124 0.00283
F27 -0.00415 0.00343 -0.00505
F28 0.00009 0.00392 0.00322
Pr1 -0.01495 0.01343 0.02210
Pr2 0.00008 -0.00056 -0.00642
Tb1 0.00013 0.00173 -0.00514
Tb2 -0.00436 0.01975 0.01844
Hf1 -0.00406 -0.00117 -0.01325
Hf2 0.00102 0.00022 0.00424
Hf3 0.00097 -0.00273 0.00202
Hf4 -0.00515 0.00087 -0.01670

F5 moved by -0.00003 -0.00438 -0.01435; energy -114468.454870
F1 0.00053 -0.00080 0.00029
F2 0.00045 0.00055 -0.00096
F3 -0.00031 0.00207 -0.00081
F4 0.00029 -0.00021 0.00007
F5 -0.02221 0.04517 0.04155
F6 0.00029 -0.00050 -0.00019
F7 -0.00034 -0.00049 0.00000
F8 0.00035 -0.00424 -0.00110
F9 -0.00437 0.00273 -0.00023
F10 -0.00153 -0.00112 0.00315
F11 0.00109 0.00117 -0.00307
F12 0.00463 -0.00380 0.00620
F13 -0.00143 0.00117 -0.00317
F14 0.00011 -0.00414 -0.00192
F15 0.00230 -0.00349 -0.01416
F16 0.00373 0.00632 0.00495
F17 -0.00425 0.00753 -0.00625
F18 -0.00792 -0.00966 -0.00992
F19 -0.00018 0.00025 -0.00001
F20 0.00340 -0.00129 -0.00214
F21 -0.00245 -0.00070 -0.00431
F22 -0.00033 -0.00167 -0.00204
F23 0.00028 0.00082 -0.00004
F24 0.00177 0.00167 -0.00345
F25 -0.00231 -0.00120 0.00325
F26 -0.00237 0.00132 -0.00311
F27 0.00464 -0.00350 0.00534
F28 -0.00039 -0.00231 -0.00270
Pr1 0.01482 -0.01114 -0.01974
Pr2 0.00019 -0.00176 0.00419
Tb1 -0.00023 -0.00029 0.00373
Tb2 0.00451 -0.02128 -0.01719
Hf1 0.00375 -0.00181 0.01247
Hf2 -0.00077 0.00281 -0.00337
Hf3 -0.00186 0.00345 -0.00289
Hf4 0.00615 -0.00162 0.01757

F6 moved by 0.01500 0.00000 0.00000; energy -114468.454369
F1 0.00030 -0.00049 -0.00045
F2 -0.00263 -0.00832 -0.00342
F3 -0.00117 -0.00366 -0.00587
F4 0.03289 -0.00176 0.00909
F5 -0.00007 0.00140 -0.00105
F6 -0.11922 -0.05226 0.10317
F7 -0.00022 -0.00058 -0.00096
F8 0.00201 -0.00987 -0.01044
F9 0.00052 -0.00083 -0.00197
F10 0.00128 -0.00026 -0.00175
F11 0.00390 0.00503 -0.00430
F12 -0.00102 0.00012 -0.00134
F13 -0.00331 0.00249 -0.00339
F14 0.00031 -0.00301 -0.00306
F15 0.00129 -0.00047 0.00108
F16 -0.00018 0.00131 -0.00003
F17 0.00039 0.00261 0.00222
F18 -0.00187 0.00155 -0.00364
F19 0.00676 -0.00390 0.00398
F20 0.00184 0.00091 -0.00279
F21 -0.00120 0.00032 0.00142
F22 -0.00004 0.00164 0.00050
F23 0.00078 0.01157 0.00637
F24 0.00052 0.00061 0.00057
F25 0.01845 0.01192 -0.01664
F26 -0.00059 0.00043 0.00085
F27 -0.00700 -0.00015 0.00050
F28 0.00345 0.01022 0.00229
Pr1 0.00069 0.00396 0.00380
Pr2 0.01395 0.00042 -0.02034
Tb1 0.00277 0.00196 -0.00478
Tb2 -0.00332 -0.00539 0.00596
Hf1 -0.00109 -0.00497 0.00764
Hf2 -0.00066 0.00571 0.00768
Hf3 0.05230 0.03945 -0.06427
Hf4 -0.00082 -0.00772 -0.00666

F6 moved by -0.01500 0.00000 0.00000; energy -114468.454363
F1 0.00057 -0.00024 0.00154
F2 0.00313 0.00783 0.00287
F3 0.00011 0.00394 0.00565
F4 -0.03267 0.00207 -0.00816
F5 0.00008 -0.00044 -0.00020
F6 0.11988 0.05504 -0.10545
F7 -0.00049 0.00018 0.00143
F8 -0.00164 0.00831 0.00995
F9 0.00052 0.00047 0.00206
F10 -0.00097 -0.00011 0.00193
F11 -0.00413 -0.00456 0.00404
F12 0.00071 0.00003 0.00167
F13 0.00356 -0.00262 0.00307
F14 -0.00012 0.00084 0.00142
F15 -0.00146 0.00000 -0.00181
F16 -0.00043 -0.00087 0.00060
F17 -0.00072 -0.00246 -0.00247
F18 0.00099 -0.00082 0.00254
F19 -0.00668 0.00287 -0.00274
F20 -0.00113 -0.00052 0.00231
F21 0.00087 -0.00034 -0.00174
F22 -0.00014 0.00053 0.00113
F23 -0.00036 -0.01173 -0.00614
F24 -0.00018 -0.00043 -0.00135
F25 -0.01895 -0.01209 0.01744
F26 0.00009 -0.00036 -0.00111
F27 0.00756 0.00014 -0.00032
F28 -0.00370 -0.00843 -0.00175
Pr1 -0.00096 -0.00160 -0.00153
Pr2 -0.01222 -0.00276 0.01651
Tb1 -0.00289 -0.00053 0.00329
Tb2 0.00344 0.00393 -0.00451
Hf1 0.00077 0.00194 -0.00840
Hf2 0.00093 -0.00265 -0.00685
Hf3 -0.05512 -0.04155 0.06764
Hf4 0.00174 0.00700 0.00740

F6 moved by 0.00003 0.01500 0.00000; energy -114468.454663
F1 0.00053 -0.00041 0.00075
F2 -0.00254 0.00281 0.00614
F3 -0.00068 -0.00145 -0.00163
F4 0.00525 -0.00624 0.00575
F5 -0.00058 0.00212 -0.00060
F6 -0.05266 -0.07983 0.06027
F7 -0.00050 -0.00032 0.00079
F8 -0.00351 -0.00856 0.00405
F9 0.00044 -0.00045 -0.00086
F10 -0.00005 -0.00062 0.00028
F11 -0.00001 0.00027 -0.00121
F12 0.00006 -0.00041 0.00053
F13 -0.00081 0.00184 -0.00669
F14 0.00005 -0.00236 -0.00221
F15 -0.00004 0.00118 0.00074
F16 0.00026 0.00236 0.00004
F17 0.00007 0.00404 0.00180
F18 -0.00174 0.00140 -0.00299
F19 0.00346 -0.00370 0.00232
F20 0.00144 0.00087 -0.00222
F21 0.00017 0.00244 0.00114
F22 -0.00018 0.00252 0.00066
F23 0.00748 0.01349 0.00161
F24 0.00156 0.00261 -0.00099
F25 0.01002 0.01038 -0.01112
F26 -0.00130 0.00261 -0.00060
F27 -0.00315 0.00232 -0.00753
F28 0.00459 0.00852 0.00011
Pr1 0.00067 -0.00084 -0.00149
Pr2 -0.00925 0.01275 0.00574
Tb1 -0.00173 -0.00368 -0.00622
Tb2 -0.00129 -0.00610 0.00575
Hf1 0.00144 -0.00503 0.00705
Hf2 0.00029 0.00447 0.00104
Hf3 0.04341 0.05633 -0.05755
Hf4 -0.00113 -0.01535 -0.00269

F6 moved by -0.00003 -0.01500 0.00000; energy -114468.454662
F1 0.00034 -0.00031 0.00033
F2 0.00322 -0.00333 -0.00685
F3 -0.00035 0.00182 0.00155
F4 -0.00508 0.00674 -0.00507
F5 0.00059 -0.00115 -0.00064
F6 0.05506 0.08003 -0.06224
F7 -0.00019 -0.00006 -0.00034
F8 0.00380 0.00691 -0.00459
F9 0.00059 0.00009 0.00097
F10 0.00035 0.00024 -0.00007
F11 -0.00031 0.00006 0.00103
F12 -0.00035 0.00055 -0.00018
F13 0.00113 -0.00201 0.00629
F14 0.00014 0.00021 0.00059
F15 -0.00013 -0.00164 -0.00145
F16 -0.00086 -0.00190 0.00054
F17 -0.00040 -0.00387 -0.00204
F18 0.00087 -0.00067 0.00190
F19 -0.00349 0.00280 -0.00106
F20 -0.00074 -0.00048 0.00176
F21 -0.00048 -0.00241 -0.00144
F22 0.00000 -0.00037 0.00095
F23 -0.00742 -0.01403 -0.00131
F24 -0.00122 -0.00243 0.00019
F25 -0.01029 -0.01059 0.01183
F26 0.00080 -0.00252 0.00032
F27 0.00365 -0.00236 0.00785
F28 -0.00473 -0.00680 0.00036
Pr1 -0.00092 0.00319 0.00365
Pr2 0.00925 -0.01489 -0.00776
Tb1 0.00163 0.00505 0.00485
Tb2 0.00138 0.00460 -0.00433
Hf1 -0.00169 0.00204 -0.00782
Hf2 -0.00003 -0.00148 -0.00028
Hf3 -0.04614 -0.05557 0.05903
Hf4 0.00200 0.01454 0.00347

F6 moved by 0.00003 0.00438 0.01435; energy -114468.454434
F1 0.00157 -0.00004 0.00336
F2 -0.00037 0.01220 0.00515
F3 -0.00017 0.00402 0.00606
F4 -0.01012 0.00252 -0.01411
F5 0.00011 -0.00048 0.00018
F6 0.08473 0.03629 -0.12699
F7 -0.00141 0.00018 0.00308
F8 -0.00870 0.00868 0.01463
F9 0.00058 0.00116 0.00385
F10 -0.00166 -0.00033 0.00347
F11 -0.00363 -0.00498 0.00483
F12 0.00133 -0.00020 0.00344
F13 0.00320 -0.00625 0.00908
F14 0.00013 0.00162 0.00296
F15 -0.00161 0.00068 -0.00246
F16 -0.00052 -0.00112 0.00105
F17 -0.00034 -0.00265 -0.00311
F18 0.00208 -0.00140 0.00438
F19 -0.00109 0.00799 0.00236
F20 -0.00198 -0.00099 0.00390
F21 0.00145 0.00194 -0.00238
F22 -0.00006 0.00085 0.00167
F23 0.00244 -0.00435 -0.01244
F24 0.00130 0.00128 -0.00297
F25 -0.01440 -0.01080 0.01867
F26 -0.00138 0.00105 -0.00275
F27 0.00545 -0.00871 0.00966
F28 -0.00066 -0.00483 -0.00462
Pr1 -0.00021 -0.00453 -0.00493
Pr2 -0.01185 0.00151 0.02220
Tb1 -0.00315 -0.00857 0.00129
Tb2 0.00130 0.00665 -0.00815
Hf1 -0.00069 0.00440 -0.01478
Hf2 0.00086 -0.00310 -0.01334
Hf3 -0.04314 -0.03089 0.07563
Hf4 0.00059 0.00123 0.01213

F6 moved by -0.00003 -0.00438 -0.01435; energy -114468.454430
F1 -0.00070 -0.00069 -0.00229
F2 0.00105 -0.01294 -0.00583
F3 -0.00086 -0.00369 -0.00619
F4 0.01033 -0.00201 0.01482
F5 -0.00010 0.00144 -0.00144
F6 -0.08296 -0.03365 0.12645
F7 0.00071 -0.00057 -0.00262
F8 0.00870 -0.01017 -0.01481
F9 0.00045 -0.00152 -0.00376
F10 0.00197 -0.00005 -0.00327
F11 0.00336 0.00543 -0.00508
F12 -0.00164 0.00035 -0.00311
F13 -0.00293 0.00622 -0.00957
F14 0.00006 -0.00379 -0.00460
F15 0.00143 -0.00115 0.00172
F16 -0.00008 0.00157 -0.00049
F17 0.00001 0.00280 0.00284
F18 -0.00296 0.00213 -0.00549
F19 0.00107 -0.00909 -0.00114
F20 0.00269 0.00139 -0.00439
F21 -0.00176 -0.00194 0.00204
F22 -0.00012 0.00132 -0.00004
F23 -0.00204 0.00431 0.01270
F24 -0.00098 -0.00113 0.00222
F25 0.01411 0.01072 -0.01782
F26 0.00089 -0.00100 0.00251
F27 -0.00493 0.00853 -0.00934
F28 0.00035 0.00645 0.00520
Pr1 -0.00006 0.00684 0.00721
Pr2 0.01348 -0.00375 -0.02563
Tb1 0.00308 0.01009 -0.00281
Tb2 -0.00121 -0.00812 0.00965
Hf1 0.00042 -0.00745 0.01407
Hf2 -0.00059 0.00614 0.01418
Hf3 0.03945 0.02885 -0.07452
Hf4 0.00032 -0.00188 -0.01137

F7 moved by 0.01500 0.00000 0.00000; energy -114468.453902
F1 0.03445 -0.00439 0.01290
F2 -0.00477 -0.00128 0.00376
F3 0.00312 0.01479 0.00807
F4 0.00000 -0.00020 -0.00069
F5 -0.00017 0.00175 -0.00101
F6 0.00029 -0.00016 -0.00091
F7 -0.18263 -0.05523 0.09653
F8 0.00043 -0.00308 -0.00274
F9 0.00062 0.00215 0.00261
F10 0.03208 0.01174 -0.01699
F11 0.00055 0.00096 0.00067
F12 -0.00677 0.00455 -0.00578
F13 -0.00027 0.00044 0.00060
F14 0.00265 -0.01283 -0.01085
F15 -0.00152 0.00056 -0.00281
F16 -0.00007 0.00137 0.00014
F17 -0.00016 -0.00052 -0.00204
F18 0.00117 0.00015 0.00123
F19 0.00506 -0.00599 -0.00089
F20 -0.00128 0.00006 0.00152
F21 0.00134 0.00110 -0.00296
F22 0.00232 0.01422 0.00093
F23 -0.00024 -0.00456 -0.00709
F24 0.00547 0.00368 -0.00324
F25 0.00084 -0.00013 -0.00118
F26 -0.00356 0.00253 -0.00323
F27 -0.00087 -0.00010 -0.00157
F28 -0.00018 0.00136 -0.00015
Pr1 -0.00134 -0.00490 0.00652
Pr2 -0.00135 -0.00010 -0.00520
Tb1 0.00388 0.00208 -0.00447
Tb2 -0.00008 0.00256 0.00305
Hf1 -0.00035 -0.00948 -0.00775
Hf2 0.11066 0.03570 -0.07214
Hf3 -0.00021 0.00493 0.00700
Hf4 0.00088 -0.00372 0.00815

F7 moved by -0.01500 0.00000 0.00000; energy -114468.453955
F1 -0.03368 0.00354 -0.01158
F2 0.00529 0.00074 -0.00453
F3 -0.00423 -0.01419 -0.00804
F4 0.00017 0.00066 0.00141
F5 0.00018 -0.00077 -0.00024
F6 0.00003 0.00015 0.00121
F7 0.17327 0.05156 -0.09035
F8 -0.00014 0.00145 0.00218
F9 0.00042 -0.00247 -0.00247
F10 -0.03109 -0.01188 0.01683
F11 -0.00085 -0.00058 -0.00087
F12 0.00626 -0.00439 0.00613
F13 0.00057 -0.00059 -0.00094
F14 -0.00254 0.01046 0.00910
F15 0.00133 -0.00102 0.00205
F16 -0.00052 -0.00090 0.00044
F17 -0.00018 0.00067 0.00178
F18 -0.00202 0.00057 -0.00230
F19 -0.00508 0.00506 0.00217
F20 0.00197 0.00035 -0.00196
F21 -0.00164 -0.00108 0.00260
F22 -0.00240 -0.01207 0.00071
F23 0.00057 0.00444 0.00737
F24 -0.00512 -0.00348 0.00243
F25 -0.00118 -0.00004 0.00196
F26 0.00308 -0.00246 0.00293
F27 0.00137 0.00002 0.00183
F28 -0.00011 0.00024 0.00066
Pr1 0.00101 0.00714 -0.00423
Pr2 0.00168 -0.00216 0.00298
Tb1 -0.00461 -0.00082 0.00399
Tb2 0.00020 -0.00400 -0.00163
Hf1 0.00003 0.00638 0.00691
Hf2 -0.10138 -0.02932 0.06647
Hf3 -0.00070 -0.00421 -0.00774
Hf4 0.00003 0.00299 -0.00727

F7 moved by 0.00003 0.01500 0.00000; energy -114468.454879
F1 0.00246 -0.00640 0.00441
F2 0.00088 -0.00264 0.00611
F3 0.01080 0.01070 0.00200
F4 0.00053 -0.00003 0.00093
F5 -0.00050 0.00219 -0.00084
F6 -0.00023 -0.00014 0.00060
F7 -0.05407 -0.05071 0.02586
F8 0.00017 -0.00194 -0.00113
F9 0.00028 0.00430 0.00146
F10 0.00598 0.00522 -0.00509
F11 0.00133 0.00261 -0.00057
F12 0.00084 0.00220 -0.00734
F13 -0.00104 0.00240 -0.00082
F14 -0.00569 -0.00494 0.00365
F15 -0.00083 0.00020 -0.00160
F16 0.00031 0.00162 0.00046
F17 -0.00017 0.00007 -0.00040
F18 -0.00003 0.00150 0.00024
F19 -0.00025 -0.00249 0.00281
F20 0.00021 0.00205 0.00073
F21 0.00056 0.00068 -0.00162
F22 0.00737 0.01777 -0.00295
F23 -0.00008 -0.00177 -0.00220
F24 0.00093 0.00072 -0.00161
F25 -0.00046 -0.00038 0.00090
F26 -0.00118 0.00040 -0.00193
F27 0.00049 -0.00034 0.00053
F28 -0.00015 0.00184 0.00020
Pr1 0.00063 -0.00283 0.00556
Pr2 -0.00062 -0.00525 -0.00614
Tb1 0.00040 0.01339 0.00066
Tb2 0.00030 -0.00332 -0.00175
Hf1 -0.00174 -0.01737 -0.00433
Hf2 0.03218 0.02989 -0.02067
Hf3 -0.00059 0.00303 -0.00050
Hf4 0.00095 -0.00219 0.00437

F7 moved by -0.00003 -0.01500 0.00000; energy -114468.454881
F1 -0.00160 0.00572 -0.00334
F2 -0.00029 0.00211 -0.00670
F3 -0.01148 -0.01008 -0.00211
F4 -0.00035 0.00049 -0.00019
F5 0.00052 -0.00124 -0.00042
F6 0.00053 0.00012 -0.00026
F7 0.05328 0.05119 -0.02519
F8 0.00011 0.00034 0.00062
F9 0.00075 -0.00468 -0.00139
F10 -0.00591 -0.00565 0.00544
F11 -0.00165 -0.00225 0.00038
F12 -0.00109 -0.00208 0.00761
F13 0.00135 -0.00256 0.00049
F14 0.00592 0.00284 -0.00532
F15 0.00065 -0.00067 0.00087
F16 -0.00092 -0.00119 0.00011
F17 -0.00015 0.00008 0.00015
F18 -0.00086 -0.00077 -0.00135
F19 0.00023 0.00151 -0.00154
F20 0.00050 -0.00167 -0.00123
F21 -0.00087 -0.00067 0.00129
F22 -0.00783 -0.01609 0.00480
F23 0.00041 0.00160 0.00243
F24 -0.00055 -0.00051 0.00081
F25 0.00012 0.00022 -0.00011
F26 0.00067 -0.00031 0.00167
F27 0.00001 0.00027 -0.00027
F28 -0.00013 -0.00022 0.00034
Pr1 -0.00087 0.00523 -0.00335
Pr2 0.00088 0.00296 0.00386
Tb1 -0.00032 -0.01190 -0.00249
Tb2 -0.00020 0.00186 0.00322
Hf1 0.00150 0.01448 0.00361
Hf2 -0.03197 -0.02763 0.02145
Hf3 -0.00031 -0.00233 -0.00030
Hf4 -0.00007 0.00147 -0.00358

F7 moved by 0.00003 0.00438 0.01435; energy -114468.454458
F1 -0.00820 0.00238 -0.01430
F2 0.01036 0.01178 0.01838
F3 0.00314 -0.00382 -0.01084
F4 0.00121 0.00066 0.00291
F5 0.00012 -0.00054 0.00001
F6 -0.00109 0.00051 0.00298
F7 0.07306 0.00893 -0.11583
F8 0.00002 0.00214 0.00357
F9 0.00066 -0.00264 -0.00265
F10 -0.01306 -0.00756 0.01284
F11 0.00106 0.00121 -0.00254
F12 -0.00039 -0.00916 0.01019
F13 -0.00101 0.00120 -0.00266
F14 -0.00924 0.00871 0.00981
F15 0.00206 -0.00140 0.00330
F16 -0.00040 -0.00058 0.00104
F17 -0.00017 0.00111 0.00334
F18 -0.00186 0.00191 -0.00271
F19 -0.00467 0.00562 0.00113
F20 0.00196 0.00167 -0.00231
F21 -0.00240 -0.00171 0.00416
F22 -0.00120 -0.00656 -0.00487
F23 0.00045 0.00523 0.00891
F24 -0.00760 -0.00651 0.00453
F25 -0.00176 -0.00027 0.00367
F26 0.00322 -0.00363 0.00388
F27 0.00203 -0.00010 0.00355
F28 -0.00011 0.00088 0.00118
Pr1 -0.00104 0.00897 -0.00756
Pr2 -0.00085 -0.01090 0.00122
Tb1 -0.01168 0.00205 0.04321
Tb2 0.00055 -0.00644 -0.00512
Hf1 -0.00099 -0.00055 0.01113
Hf2 -0.03162 -0.00250 0.04313
Hf3 -0.00073 -0.00523 -0.01476
Hf4 0.00016 0.00510 -0.01194

F7 moved by -0.00003 -0.00438 -0.01435; energy -114468.454471
F1 0.00894 -0.00310 0.01525
F2 -0.00939 -0.01189 -0.01831
F3 -0.00428 0.00405 0.01064
F4 -0.00104 -0.00019 -0.00217
F5 -0.00010 0.00148 -0.00124
F6 0.00140 -0.00050 -0.00264
F7 -0.07371 -0.00964 0.11267
F8 0.00026 -0.00372 -0.00406
F9 0.00037 0.00225 0.00276
F10 0.01315 0.00704 -0.01260
F11 -0.00135 -0.00083 0.00230
F12 0.00017 0.00944 -0.00992
F13 0.00129 -0.00134 0.00228
F14 0.00971 -0.01096 -0.01159
F15 -0.00221 0.00092 -0.00399
F16 -0.00022 0.00100 -0.00045
F17 -0.00017 -0.00096 -0.00356
F18 0.00100 -0.00118 0.00164
F19 0.00457 -0.00647 0.00010
F20 -0.00127 -0.00128 0.00186
F21 0.00206 0.00170 -0.00444
F22 0.00107 0.00875 0.00639
F23 -0.00011 -0.00530 -0.00856
F24 0.00775 0.00652 -0.00523
F25 0.00141 0.00010 -0.00287
F26 -0.00367 0.00365 -0.00411
F27 -0.00152 0.00002 -0.00326
F28 -0.00017 0.00072 -0.00066
Pr1 0.00080 -0.00657 0.00964
Pr2 0.00111 0.00847 -0.00328
Tb1 0.00972 -0.00117 -0.04124
Tb2 -0.00044 0.00501 0.00648
Hf1 0.00071 -0.00246 -0.01186
Hf2 0.03356 0.00630 -0.04243
Hf3 -0.00017 0.00585 0.01385
Hf4 0.00075 -0.00571 0.01262

F8 moved by 0.01500 0.00000 0.00000; energy -114468.455048
F1 0.00064 -0.00031 0.00049
F2 0.00063 -0.00026 -0.00053
F3 -0.00024 0.00017 0.00007
F4 0.00357 0.00735 0.01033
F5 -0.00076 0.00036 -0.00079
F6 0.00194 -0.00370 -0.00785
F7 -0.00007 -0.00016 0.00010
F8 -0.02874 0.00687 0.00548
F9 0.00056 -0.00023 0.00018
F10 0.00213 -0.00147 -0.00617
F11 -0.00021 0.00019 -0.00007
F12 0.00333 0.00127 0.00496
F13 0.00028 -0.00009 -0.00030
F14 0.00082 -0.00086 -0.00072
F15 0.00094 -0.00436 0.00134
F16 -0.00067 -0.00104 0.00062
F17 0.00048 -0.00011 -0.00029
F18 -0.00039 0.00047 -0.00061
F19 -0.00034 -0.00033 0.00083
F20 0.00031 0.00018 -0.00020
F21 0.00345 0.00473 -0.00214
F22 -0.00012 0.00103 0.00077
F23 0.00278 -0.00262 -0.00215
F24 0.00041 0.00015 -0.00048
F25 -0.00066 0.00590 0.00087
F26 0.00001 -0.00013 -0.00016
F27 0.00366 -0.00924 -0.00005
F28 0.00052 0.00043 0.00033
Pr1 0.00627 0.00630 0.00275
Pr2 -0.00270 -0.00099 -0.00208
Tb1 0.00034 0.00082 0.00005
Tb2 -0.00259 -0.00038 -0.00003
Hf1 0.00011 -0.00153 -0.00034
Hf2 -0.00482 0.00178 0.00053
Hf3 0.01310 -0.01043 -0.00569
Hf4 -0.00398 0.00023 0.00096

F8 moved by -0.01500 0.00000 0.00000; energy -114468.455042
F1 0.00024 -0.00042 0.00062
F2 -0.00004 -0.00019 -0.00004
F3 -0.00079 0.00019 -0.00016
F4 -0.00339 -0.00702 -0.00977
F5 0.00078 0.00062 -0.00045
F6 -0.00170 0.00363 0.00811
F7 -0.00064 -0.00023 0.00038
F8 0.02932 -0.00934 -0.00645
F9 0.00047 -0.00013 -0.00009
F10 -0.00181 0.00111 0.00645
F11 -0.00010 0.00018 -0.00013
F12 -0.00358 -0.00107 -0.00450
F13 0.00002 -0.00006 -0.00005
F14 -0.00063 -0.00130 -0.00090
F15 -0.00109 0.00394 -0.00209
F16 0.00003 0.00144 -0.00004
F17 -0.00081 0.00027 0.00003
F18 -0.00047 0.00025 -0.00047
F19 0.00034 -0.00063 0.00042
F20 0.00038 0.00020 -0.00027
F21 -0.00370 -0.00459 0.00177
F22 -0.00007 0.00113 0.00085
F23 -0.00242 0.00275 0.00266
F24 -0.00005 0.00004 -0.00031
F25 0.00040 -0.00609 -0.00012
F26 -0.00053 0.00021 -0.00011
F27 -0.00316 0.00899 0.00029
F28 -0.00081 0.00118 0.00019
Pr1 -0.00658 -0.00448 -0.00079
Pr2 0.00297 -0.00133 -0.00014
Tb1 -0.00044 0.00061 -0.00156
Tb2 0.00269 -0.00106 0.00147
Hf1 -0.00038 -0.00146 -0.00044
Hf2 0.00508 0.00124 0.00016
Hf3 -0.01439 0.01245 0.00557
Hf4 0.00487 -0.00102 -0.00010

F8 moved by 0.00003 0.01500 0.00000; energy -114468.453551
F1 0.00239 -0.00140 0.00381
F2 -0.00020 0.00073 0.00234
F3 -0.00050 0.00135 0.00384
F4 0.01300 -0.00312 0.01337
F5 -0.00730 0.00921 0.00033
F6 -0.00893 -0.00759 0.01242
F7 -0.00259 -0.00133 0.00362
F8 0.00755 -0.22617 -0.10744
F9 0.00072 0.00504 0.01006
F10 -0.00621 -0.00504 0.00931
F11 -0.00137 -0.00080 0.00169
F12 0.00660 -0.00446 0.00783
F13 0.00165 -0.00148 0.00230
F14 -0.00011 -0.00448 -0.00342
F15 -0.00950 0.01158 -0.01088
F16 0.00829 0.01637 -0.00164
F17 -0.00001 0.00663 0.00051
F18 -0.00099 0.00192 -0.00142
F19 0.00011 -0.00018 0.00380
F20 0.00091 0.00123 -0.00045
F21 0.00925 0.00766 -0.00846
F22 -0.00002 0.00308 0.00211
F23 0.00163 0.03353 0.02791
F24 0.00304 0.00405 -0.00284
F25 0.01274 0.01771 -0.01034
F26 -0.00354 0.00370 -0.00262
F27 -0.01535 0.01287 -0.00879
F28 -0.00051 -0.00275 -0.00222
Pr1 -0.00046 0.02671 0.01451
Pr2 0.00047 0.00456 -0.01320
Tb1 -0.00022 -0.00650 -0.01280
Tb2 -0.00379 -0.01964 0.01061
Hf1 0.00014 -0.00769 -0.00685
Hf2 0.00211 0.01108 -0.01100
Hf3 -0.01297 0.12805 0.05755
Hf4 0.00398 -0.01446 0.01644

F8 moved by -0.00003 -0.01500 0.00000; energy -114468.453534
F1 -0.00154 0.00069 -0.00276
F2 0.00082 -0.00114 -0.00293
F3 -0.00052 -0.00102 -0.00396
F4 -0.01290 0.00383 -0.01259
F5 0.00720 -0.00820 -0.00157
F6 0.00924 0.00786 -0.01199
F7 0.00192 0.00095 -0.00321
F8 -0.00863 0.23287 0.11295
F9 0.00032 -0.00535 -0.00975
F10 0.00653 0.00450 -0.00918
F11 0.00105 0.00117 -0.00187
F12 -0.00685 0.00446 -0.00751
F13 -0.00132 0.00132 -0.00262
F14 0.00030 0.00238 0.00179
F15 0.00915 -0.01185 0.00993
F16 -0.00877 -0.01573 0.00217
F17 -0.00033 -0.00650 -0.00079
F18 0.00013 -0.00118 0.00036
F19 -0.00014 -0.00074 -0.00255
F20 -0.00021 -0.00082 0.00001
F21 -0.00941 -0.00764 0.00805
F22 -0.00017 -0.00092 -0.00049
F23 -0.00135 -0.03435 -0.02809
F24 -0.00271 -0.00390 0.00204
F25 -0.01327 -0.01812 0.01127
F26 0.00305 -0.00365 0.00234
F27 0.01609 -0.01299 0.00914
F28 0.00023 0.00429 0.00275
Pr1 0.00039 -0.02064 -0.01030
Pr2 -0.00020 -0.00692 0.01086
Tb1 0.00011 0.00795 0.01154
Tb2 0.00388 0.01799 -0.00925
Hf1 -0.00040 0.00461 0.00595
Hf2 -0.00188 -0.00806 0.01197
Hf3 0.01326 -0.13907 -0.06617
Hf4 -0.00304 0.01391 -0.01556

F8 moved by 0.00003 0.00438 0.01435; energy -114468.454001
F1 0.00303 -0.00170 0.00547
F2 0.00021 0.00152 0.00281
F3 -0.00069 0.00301 0.00576
F4 0.01438 0.00495 0.01437
F5 -0.00549 0.00667 -0.00061
F6 -0.01210 0.00186 0.01702
F7 -0.00336 -0.00136 0.00531
F8 0.00784 -0.16994 -0.12283
F9 0.00062 0.00417 0.00715
F10 -0.01049 -0.00002 0.01654
F11 -0.00184 -0.00118 0.00274
F12 0.00760 -0.00069 0.00884
F13 0.00207 -0.00189 0.00354
F14 -0.00013 -0.00435 -0.00213
F15 -0.00384 0.00136 -0.00773
F16 0.00702 0.01287 -0.00159
F17 0.00007 0.00263 -0.00188
F18 -0.00022 0.00065 0.00007
F19 -0.00025 0.00070 0.00418
F20 0.00013 0.00043 0.00064
F21 0.00449 0.00207 -0.00746
F22 -0.00002 0.00269 0.00280
F23 0.00129 0.02403 0.02361
F24 0.00166 0.00211 -0.00106
F25 0.00772 0.00559 -0.01199
F26 -0.00195 0.00182 -0.00102
F27 -0.00983 0.00508 -0.01155
F28 -0.00018 -0.00259 -0.00094
Pr1 -0.00119 0.01507 0.02138
Pr2 0.00101 0.00194 -0.01755
Tb1 -0.00037 -0.00500 -0.01418
Tb2 -0.00225 -0.01067 0.00871
Hf1 0.00006 -0.00474 -0.01010
Hf2 0.00410 0.00878 -0.01761
Hf3 -0.01032 0.09892 0.06839
Hf4 0.00121 -0.00478 0.01090

F8 moved by -0.00003 -0.00438 -0.01435; energy -114468.453996
F1 -0.00216 0.00096 -0.00438
F2 0.00040 -0.00197 -0.00339
F3 -0.00035 -0.00265 -0.00585
F4 -0.01452 -0.00460 -0.01382
F5 0.00544 -0.00568 -0.00065
F6 0.01270 -0.00193 -0.01703
F7 0.00266 0.00097 -0.00484
F8 -0.00825 0.17487 0.12454
F9 0.00041 -0.00451 -0.00702
F10 0.01052 -0.00030 -0.01591
F11 0.00154 0.00156 -0.00293
F12 -0.00774 0.00084 -0.00840
F13 -0.00177 0.00175 -0.00387
F14 0.00031 0.00218 0.00048
F15 0.00369 -0.00193 0.00698
F16 -0.00751 -0.01226 0.00214
F17 -0.00040 -0.00250 0.00161
F18 -0.00066 0.00009 -0.00116
F19 0.00023 -0.00165 -0.00293
F20 0.00057 -0.00004 -0.00110
F21 -0.00483 -0.00217 0.00711
F22 -0.00016 -0.00054 -0.00117
F23 -0.00099 -0.02437 -0.02367
F24 -0.00135 -0.00198 0.00031
F25 -0.00806 -0.00558 0.01285
F26 0.00148 -0.00178 0.00079
F27 0.01033 -0.00499 0.01191
F28 -0.00010 0.00422 0.00151
Pr1 0.00099 -0.01065 -0.01824
Pr2 -0.00077 -0.00434 0.01531
Tb1 0.00027 0.00650 0.01276
Tb2 0.00231 0.00910 -0.00722
Hf1 -0.00033 0.00170 0.00928
Hf2 -0.00378 -0.00568 0.01839
Hf3 0.01018 -0.10687 -0.07216
Hf4 -0.00034 0.00422 -0.01021

F10 moved by 0.01500 0.00000 0.00000; energy -114468.453930
F1 -0.00697 0.00261 -0.00600
F2 0.00000 -0.00103 -0.00232
F3 0.00178 -0.01015 -0.01044
F4 -0.00103 0.00008 -0.00138
F5 -0.00365 0.00259 0.00051
F6 0.00128 -0.00021 -0.00166
F7 0.03096 0.00565 -0.01522
F8 0.00207 -0.00719 -0.00932
F9 0.00346 0.00995 0.00684
F10 -0.17647 -0.06353 0.09892
F11 -0.00114 -0.00030 0.00049
F12 0.03586 -0.00923 0.01224
F13 0.00098 -0.00061 0.00041
F14 0.00315 0.01410 0.00559
F15 -0.00341 0.00069 -0.00431
F16 0.00416 0.00766 0.00216
F17 -0.00013 0.00050 -0.00064
F18 -0.00083 0.00144 0.00031
F19 -0.00002 -0.00165 -0.00031
F20 0.00105 0.00168 0.00057
F21 0.00386 0.00014 -0.00386
F22 0.00019 0.00448 0.00162
F23 0.00021 -0.00151 -0.00250
F24 0.00170 0.00178 -0.00301
F25 -0.00089 -0.00035 0.00062
F26 -0.00161 0.00136 -0.00227
F27 0.00120 -0.00006 0.00070
F28 -0.00020 -0.00040 -0.00113
Pr1 0.00128 0.00682 -0.00872
Pr2 0.00039 0.00291 0.00510
Tb1 -0.00123 -0.00082 0.00883
Tb2 -0.00104 -0.00845 -0.00374
Hf1 -0.00041 -0.00860 -0.00643
Hf2 0.10529 0.04647 -0.07520
Hf3 -0.00104 0.00644 0.00552
Hf4 0.00119 -0.00326 0.00803

F10 moved by -0.01500 0.00000 0.00000; energy -114468.453882
F1 0.00803 -0.00330 0.00705
F2 0.00061 0.00061 0.00176
F3 -0.00273 0.01067 0.01042
F4 0.00121 0.00039 0.00213
F5 0.00365 -0.00172 -0.00171
F6 -0.00098 0.00020 0.00201
F7 -0.03221 -0.00613 0.01591
F8 -0.00187 0.00556 0.00876
F9 -0.00247 -0.01024 -0.00670
F10 0.18537 0.06651 -0.10507
F11 0.00084 0.00067 -0.00069
F12 -0.03654 0.00955 -0.01212
F13 -0.00069 0.00047 -0.00076
F14 -0.00290 -0.01644 -0.00732
F15 0.00320 -0.00117 0.00355
F16 -0.00473 -0.00718 -0.00156
F17 -0.00020 -0.00035 0.00039
F18 -0.00004 -0.00072 -0.00141
F19 0.00000 0.00071 0.00156
F20 -0.00035 -0.00130 -0.00103
F21 -0.00417 -0.00014 0.00355
F22 -0.00039 -0.00235 -0.00001
F23 0.00012 0.00138 0.00278
F24 -0.00138 -0.00162 0.00224
F25 0.00055 0.00020 0.00017
F26 0.00112 -0.00129 0.00202
F27 -0.00070 -0.00001 -0.00044
F28 -0.00009 0.00201 0.00167
Pr1 -0.00103 -0.00383 0.01030
Pr2 -0.00014 -0.00528 -0.00735
Tb1 0.00119 0.00228 -0.01036
Tb2 0.00110 0.00703 0.00519
Hf1 0.00017 0.00564 0.00570
Hf2 -0.11346 -0.04757 0.08305
Hf3 0.00017 -0.00579 -0.00638
Hf4 -0.00029 0.00258 -0.00727

F10 moved by 0.00003 0.01500 0.00000; energy -114468.454716
F1 0.00052 0.00216 -0.01051
F2 -0.00027 -0.00157 -0.00147
F3 -0.00486 -0.00670 0.00216
F4 0.00014 -0.00005 0.00036
F5 -0.00401 0.01031 -0.00263
F6 0.00008 -0.00043 0.00014
F7 0.01163 0.00522 -0.00919
F8 -0.00115 -0.00559 0.00133
F9 0.00588 0.01188 0.00768
F10 -0.06548 -0.07297 0.05005
F11 -0.00065 0.00039 0.00062
F12 0.00436 -0.01011 0.00728
F13 0.00060 -0.00003 0.00057
F14 0.00904 0.01191 0.00141
F15 -0.00283 0.00046 -0.00437
F16 0.00305 0.00767 0.00166
F17 -0.00016 0.00120 -0.00075
F18 -0.00094 0.00310 -0.00031
F19 0.00035 -0.00213 0.00009
F20 0.00112 0.00263 0.00010
F21 0.00470 0.00010 -0.00570
F22 0.00005 0.00495 0.00154
F23 0.00017 -0.00020 -0.00096
F24 0.00176 0.00192 -0.00320
F25 -0.00021 0.00124 0.00123
F26 -0.00166 0.00140 -0.00223
F27 0.00044 0.00093 0.00076
F28 -0.00014 -0.00019 -0.00088
Pr1 0.01092 0.02763 -0.01703
Pr2 -0.00001 0.00196 -0.00078
Tb1 0.00066 -0.00029 0.00845
Tb2 -0.00078 -0.01547 -0.00290
Hf1 -0.00030 -0.01296 -0.00579
Hf2 0.02733 0.03425 -0.02367
Hf3 0.00000 0.00125 -0.00195
Hf4 0.00062 -0.00386 0.00889

F10 moved by -0.00003 -0.01500 0.00000; energy -114468.454730
F1 0.00030 -0.00283 0.01167
F2 0.00087 0.00112 0.00087
F3 0.00384 0.00699 -0.00230
F4 0.00004 0.00052 0.00037
F5 0.00395 -0.00916 0.00132
F6 0.00023 0.00043 0.00018
F7 -0.01210 -0.00563 0.00949
F8 0.00141 0.00397 -0.00184
F9 -0.00466 -0.01197 -0.00740
F10 0.06512 0.07082 -0.04905
F11 0.00033 -0.00003 -0.00081
F12 -0.00446 0.01015 -0.00684
F13 -0.00028 -0.00013 -0.00091
F14 -0.00912 -0.01421 -0.00297
F15 0.00262 -0.00092 0.00359
F16 -0.00365 -0.00719 -0.00107
F17 -0.00017 -0.00105 0.00048
F18 0.00007 -0.00237 -0.00075
F19 -0.00036 0.00116 0.00114
F20 -0.00043 -0.00223 -0.00055
F21 -0.00491 -0.00010 0.00527
F22 -0.00023 -0.00276 0.00009
F23 0.00016 0.00005 0.00119
F24 -0.00140 -0.00173 0.00239
F25 -0.00012 -0.00139 -0.00046
F26 0.00115 -0.00131 0.00194
F27 0.00005 -0.00098 -0.00051
F28 -0.00015 0.00178 0.00139
Pr1 -0.01023 -0.02423 0.01802
Pr2 0.00026 -0.00425 -0.00139
Tb1 -0.00077 0.00169 -0.00976
Tb2 0.00088 0.01395 0.00433
Hf1 0.00004 0.00991 0.00491
Hf2 -0.02763 -0.03061 0.02476
Hf3 -0.00090 -0.00058 0.00118
Hf4 0.00027 0.00313 -0.00799

F10 moved by 0.00003 0.00438 0.01435; energy -114468.454707
F1 -0.00053 -0.00783 0.01048
F2 0.00050 0.00042 0.00203
F3 -0.00839 0.00658 0.00981
F4 0.00173 0.00042 0.00360
F5 0.00214 -0.00282 -0.00238
F6 -0.00162 0.00004 0.00347
F7 -0.01295 -0.00357 0.01176
F8 -0.00614 0.00658 0.01349
F9 0.00333 0.00463 -0.00302
F10 0.07898 0.02631 -0.08565
F11 0.00027 0.00094 0.00001
F12 -0.00330 0.00348 -0.01161
F13 -0.00014 0.00065 0.00009
F14 0.00334 -0.00492 -0.00935
F15 0.00205 -0.00161 0.00286
F16 -0.00347 -0.00628 -0.00155
F17 -0.00016 0.00013 0.00091
F18 -0.00145 0.00055 -0.00292
F19 -0.00019 0.00048 0.00299
F20 0.00131 0.00045 -0.00242
F21 -0.00274 -0.00103 0.00352
F22 0.00001 -0.00061 0.00073
F23 0.00012 0.00220 0.00395
F24 -0.00158 -0.00183 0.00291
F25 0.00027 0.00095 0.00051
F26 0.00133 -0.00142 0.00245
F27 -0.00024 0.00064 0.00014
F28 -0.00011 0.00222 0.00225
Pr1 -0.00381 -0.00022 0.01857
Pr2 0.00054 -0.00540 -0.01091
Tb1 -0.00092 0.00354 -0.01217
Tb2 0.00070 0.00145 0.00552
Hf1 -0.00049 -0.00295 0.00334
Hf2 -0.04891 -0.01646 0.05669
Hf3 0.00057 -0.00863 -0.01089
Hf4 -0.00004 0.00293 -0.00922

F10 moved by -0.00003 -0.00438 -0.01435; energy -114468.454704
F1 0.00134 0.00694 -0.00928
F2 0.00010 -0.00087 -0.00262
F3 0.00712 -0.00614 -0.00975
F4 -0.00156 0.00004 -0.00288
F5 -0.00213 0.00375 0.00116
F6 0.00194 -0.00005 -0.00316
F7 0.01237 0.00324 -0.01130
F8 0.00668 -0.00833 -0.01447
F9 -0.00226 -0.00493 0.00312
F10 -0.07733 -0.02591 0.08600
F11 -0.00057 -0.00055 -0.00022
F12 0.00313 -0.00335 0.01202
F13 0.00043 -0.00078 -0.00046
F14 -0.00310 0.00281 0.00776
F15 -0.00222 0.00116 -0.00359
F16 0.00289 0.00677 0.00214
F17 -0.00017 0.00001 -0.00116
F18 0.00058 0.00018 0.00184
F19 0.00019 -0.00144 -0.00175
F20 -0.00061 -0.00006 0.00196
F21 0.00241 0.00104 -0.00383
F22 -0.00019 0.00277 0.00088
F23 0.00021 -0.00236 -0.00372
F24 0.00192 0.00200 -0.00370
F25 -0.00062 -0.00113 0.00029
F26 -0.00184 0.00149 -0.00272
F27 0.00076 -0.00072 0.00015
F28 -0.00017 -0.00061 -0.00172
Pr1 0.00372 0.00278 -0.01648
Pr2 -0.00028 0.00305 0.00871
Tb1 0.00080 -0.00207 0.01081
Tb2 -0.00060 -0.00290 -0.00414
Hf1 0.00022 -0.00004 -0.00408
Hf2 0.04738 0.01844 -0.05596
Hf3 -0.00148 0.00945 0.01014
Hf4 0.00095 -0.00364 0.01002

F12 moved by 0.01500 0.00000 0.00000; energy -114468.454344
F1 0.01906 -0.00797 0.01721
F2 0.00031 0.00032 0.00109
F3 -0.00070 0.00797 0.01023
F4 0.00112 0.00042 0.00192
F5 0.00843 -0.00288 -0.00456
F6 -0.00071 0.00020 0.00165
F7 -0.00688 0.00081 -0.00040
F8 0.00358 0.00585 0.00563
F9 0.00333 -0.00716 -0.00715
F10 0.03656 0.00408 -0.00454
F11 0.00068 0.00063 -0.00054
F12 -0.12235 0.07291 -0.09667
F13 -0.00050 0.00038 -0.00060
F14 -0.00039 -0.01447 -0.00483
F15 0.00463 -0.00115 0.00737
F16 -0.00355 -0.00493 -0.00027
F17 -0.00015 -0.00065 0.00024
F18 -0.00009 -0.00100 -0.00134
F19 0.00026 0.00062 0.00194
F20 -0.00007 -0.00100 -0.00106
F21 -0.00357 -0.00098 0.00334
F22 0.00026 -0.00161 0.00019
F23 0.00015 0.00089 0.00223
F24 -0.00125 -0.00172 0.00258
F25 0.00041 -0.00026 -0.00012
F26 0.00123 -0.00137 0.00212
F27 -0.00048 -0.00005 -0.00033
F28 -0.00002 0.00228 0.00182
Pr1 0.02144 -0.02173 0.02184
Pr2 0.00045 -0.00503 -0.00685
Tb1 -0.00288 0.00227 -0.00857
Tb2 0.00129 0.00752 0.00501
Hf1 -0.00053 0.00458 0.00467
Hf2 0.04289 -0.03586 0.05940
Hf3 -0.00079 -0.00475 -0.00478
Hf4 -0.00118 0.00285 -0.00787

F12 moved by -0.01500 0.00000 0.00000; energy -114468.454347
F1 -0.01809 0.00728 -0.01619
F2 0.00029 -0.00076 -0.00168
F3 -0.00042 -0.00759 -0.01038
F4 -0.00095 0.00005 -0.00119
F5 -0.00855 0.00390 0.00337
F6 0.00102 -0.00021 -0.00133
F7 0.00616 -0.00114 0.00076
F8 -0.00332 -0.00759 -0.00629
F9 -0.00229 0.00689 0.00736
F10 -0.03584 -0.00461 0.00497
F11 -0.00099 -0.00025 0.00034
F12 0.12239 -0.07233 0.09478
F13 0.00081 -0.00054 0.00026
F14 0.00048 0.01235 0.00319
F15 -0.00491 0.00068 -0.00825
F16 0.00303 0.00546 0.00087
F17 -0.00019 0.00080 -0.00050
F18 -0.00078 0.00173 0.00027
F19 -0.00027 -0.00158 -0.00070
F20 0.00077 0.00139 0.00061
F21 0.00331 0.00095 -0.00366
F22 -0.00044 0.00377 0.00143
F23 0.00018 -0.00103 -0.00198
F24 0.00160 0.00189 -0.00339
F25 -0.00075 0.00010 0.00090
F26 -0.00174 0.00145 -0.00241
F27 0.00099 0.00000 0.00060
F28 -0.00027 -0.00069 -0.00130
Pr1 -0.02360 0.02584 -0.02099
Pr2 -0.00018 0.00271 0.00468
Tb1 0.00277 -0.00083 0.00720
Tb2 -0.00119 -0.00906 -0.00363
Hf1 0.00025 -0.00760 -0.00548
Hf2 -0.04126 0.03661 -0.05496
Hf3 -0.00013 0.00548 0.00399
Hf4 0.00215 -0.00356 0.00873

F12 moved by 0.00003 0.01500 0.00000; energy -114468.454638
F1 -0.01286 0.00886 -0.01446
F2 -0.00034 -0.00159 -0.00164
F3 0.00245 -0.00835 0.00253
F4 0.00013 -0.00004 0.00027
F5 -0.00267 0.00963 0.00064
F6 0.00020 -0.00048 0.00003
F7 0.00411 0.00196 -0.01013
F8 0.00132 -0.00526 0.00031
F9 -0.00405 0.00776 0.00802
F10 -0.00923 -0.01028 0.00676
F11 -0.00070 0.00024 0.00064
F12 0.07205 -0.08347 0.07456
F13 0.00061 -0.00018 0.00058
F14 -0.00667 0.01834 -0.00064
F15 -0.00365 0.00084 -0.00757
F16 0.00180 0.00596 0.00009
F17 -0.00021 0.00151 -0.00068
F18 -0.00105 0.00309 -0.00005
F19 0.00039 -0.00214 -0.00018
F20 0.00085 0.00267 0.00035
F21 0.00240 0.00192 -0.00730
F22 -0.00022 0.00497 0.00161
F23 0.00023 -0.00009 -0.00109
F24 0.00205 0.00231 -0.00379
F25 -0.00011 0.00123 0.00082
F26 -0.00199 0.00175 -0.00274
F27 0.00072 0.00139 0.00108
F28 -0.00016 -0.00060 -0.00121
Pr1 -0.01867 0.02323 -0.01176
Pr2 -0.00013 0.00256 0.00001
Tb1 0.00113 -0.00080 0.00902
Tb2 -0.00037 -0.01806 -0.00318
Hf1 0.00030 -0.01194 -0.00631
Hf2 -0.02714 0.04693 -0.04394
Hf3 -0.00141 0.00093 -0.00167
Hf4 0.00088 -0.00478 0.01103

F12 moved by -0.00003 -0.01500 0.00000; energy -114468.454637
F1 0.01365 -0.00966 0.01544
F2 0.00094 0.00115 0.00106
F3 -0.00351 0.00867 -0.00271
F4 0.00004 0.00051 0.00046
F5 0.00273 -0.00859 -0.00189
F6 0.00011 0.00048 0.00030
F7 -0.00482 -0.00230 0.01064
F8 -0.00103 0.00364 -0.00082
F9 0.00496 -0.00803 -0.00778
F10 0.00943 0.00992 -0.00658
F11 0.00038 0.00013 -0.00082
F12 -0.07281 0.08352 -0.07570
F13 -0.00030 0.00002 -0.00091
F14 0.00711 -0.02092 -0.00086
F15 0.00344 -0.00129 0.00676
F16 -0.00241 -0.00548 0.00048
F17 -0.00012 -0.00137 0.00041
F18 0.00020 -0.00236 -0.00101
F19 -0.00040 0.00118 0.00142
F20 -0.00017 -0.00228 -0.00079
F21 -0.00269 -0.00192 0.00692
F22 0.00003 -0.00279 0.00002
F23 0.00010 -0.00005 0.00134
F24 -0.00171 -0.00213 0.00299
F25 -0.00021 -0.00138 -0.00006
F26 0.00148 -0.00167 0.00246
F27 -0.00024 -0.00143 -0.00084
F28 -0.00013 0.00220 0.00173
Pr1 0.01737 -0.02045 0.01337
Pr2 0.00039 -0.00486 -0.00219
Tb1 -0.00122 0.00222 -0.01039
Tb2 0.00045 0.01657 0.00464
Hf1 -0.00056 0.00891 0.00545
Hf2 0.02895 -0.04393 0.04678
Hf3 0.00051 -0.00029 0.00088
Hf4 0.00004 0.00407 -0.01017

F12 moved by 0.00003 0.00438 0.01435; energy -114468.454516
F1 0.01471 -0.00696 0.01871
F2 0.00048 0.00046 0.00216
F3 0.00601 0.00727 0.01654
F4 0.00167 0.00052 0.00363
F5 0.00490 -0.00454 -0.00396
F6 -0.00128 0.00020 0.00330
F7 -0.00478 -0.00677 0.00949
F8 0.00494 0.00521 0.00623
F9 -0.00258 0.00317 -0.00244
F10 0.00911 0.00362 -0.01190
F11 0.00026 0.00092 0.00016
F12 -0.07216 0.04914 -0.11949
F13 -0.00014 0.00062 0.00030
F14 -0.00222 -0.00587 -0.01073
F15 0.00145 -0.00125 0.00279
F16 -0.00184 -0.00287 -0.00096
F17 -0.00029 -0.00048 0.00062
F18 -0.00150 0.00029 -0.00287
F19 0.00009 0.00060 0.00291
F20 0.00124 0.00029 -0.00235
F21 -0.00251 -0.00558 0.00893
F22 0.00002 -0.00073 0.00093
F23 0.00019 0.00190 0.00370
F24 -0.00215 -0.00240 0.00375
F25 0.00033 0.00059 -0.00004
F26 0.00171 -0.00189 0.00312
F27 0.00022 0.00122 0.00029
F28 -0.00027 0.00276 0.00282
Pr1 -0.00061 0.00266 0.01569
Pr2 0.00038 -0.00599 -0.01211
Tb1 -0.00121 0.00324 -0.01272
Tb2 0.00064 0.00288 0.00654
Hf1 -0.00013 -0.00250 0.00283
Hf2 0.04495 -0.03697 0.08610
Hf3 -0.00191 -0.00791 -0.00949
Hf4 0.00230 0.00516 -0.01250

F12 moved by -0.00003 -0.00438 -0.01435; energy -114468.454519
F1 -0.01380 0.00627 -0.01747
F2 0.00013 -0.00091 -0.00274
F3 -0.00681 -0.00676 -0.01621
F4 -0.00149 -0.00006 -0.00290
F5 -0.00492 0.00546 0.00273
F6 0.00158 -0.00021 -0.00297
F7 0.00403 0.00626 -0.00893
F8 -0.00480 -0.00687 -0.00686
F9 0.00357 -0.00351 0.00252
F10 -0.00883 -0.00395 0.01200
F11 -0.00055 -0.00053 -0.00038
F12 0.06896 -0.04624 0.11721
F13 0.00042 -0.00075 -0.00067
F14 0.00235 0.00377 0.00907
F15 -0.00159 0.00078 -0.00345
F16 0.00123 0.00329 0.00155
F17 -0.00003 0.00063 -0.00086
F18 0.00063 0.00043 0.00178
F19 -0.00010 -0.00156 -0.00166
F20 -0.00054 0.00010 0.00187
F21 0.00219 0.00570 -0.00938
F22 -0.00021 0.00286 0.00067
F23 0.00014 -0.00205 -0.00345
F24 0.00249 0.00257 -0.00453
F25 -0.00067 -0.00077 0.00085
F26 -0.00220 0.00196 -0.00339
F27 0.00028 -0.00132 -0.00001
F28 -0.00001 -0.00113 -0.00229
Pr1 0.00045 -0.00035 -0.01351
Pr2 -0.00011 0.00361 0.00987
Tb1 0.00111 -0.00177 0.01130
Tb2 -0.00053 -0.00429 -0.00516
Hf1 -0.00014 -0.00046 -0.00353
Hf2 -0.04180 0.03701 -0.08306
Hf3 0.00102 0.00869 0.00869
Hf4 -0.00145 -0.00589 0.01329

F14 moved by 0.01500 0.00000 0.00000; energy -114468.455023
F1 0.00156 0.00284 0.00650
F2 -0.00001 -0.00041 -0.00057
F3 0.00203 0.00274 0.00176
F4 0.00043 0.00019 0.00049
F5 -0.00058 0.00181 -0.00105
F6 0.00038 -0.00004 0.00020
F7 0.00225 -0.00595 -0.00783
F8 0.00087 -0.00100 -0.00044
F9 0.00123 -0.00003 0.00016
F10 0.00317 0.00898 0.00070
F11 0.00013 0.00032 -0.00004
F12 -0.00055 -0.00679 -0.00009
F13 0.00051 -0.00021 -0.00001
F14 -0.03209 -0.00633 -0.00674
F15 -0.00014 -0.00021 -0.00037
F16 -0.00097 0.00048 0.00051
F17 -0.00024 0.00018 -0.00008
F18 0.00586 -0.00822 0.00275
F19 0.00032 -0.00042 0.00085
F20 0.00273 0.00774 -0.00372
F21 -0.00010 -0.00008 -0.00011
F22 0.00063 0.00139 0.00080
F23 0.00044 -0.00005 0.00004
F24 0.00026 0.00007 -0.00022
F25 0.00368 -0.00182 -0.00536
F26 -0.00028 0.00004 -0.00016
F27 0.00334 0.00160 0.00856
F28 -0.00017 0.00088 0.00031
Pr1 -0.00259 0.00078 0.00187
Pr2 0.00050 -0.00124 -0.00182
Tb1 -0.00271 0.00058 0.00011
Tb2 0.00883 -0.00381 0.00004
Hf1 -0.00628 -0.00179 -0.00127
Hf2 0.01283 0.00813 0.00433
Hf3 -0.00598 0.00007 -0.00036
Hf4 0.00071 -0.00040 0.00024

F14 moved by -0.01500 0.00000 0.00000; energy -114468.455020
F1 -0.00075 -0.00351 -0.00537
F2 0.00062 -0.00002 -0.00001
F3 -0.00303 -0.00267 -0.00208
F4 -0.00026 0.00028 0.00022
F5 0.00055 -0.00081 -0.00021
F6 -0.00005 0.00004 0.00011
F7 -0.00293 0.00567 0.00844
F8 -0.00058 -0.00060 -0.00010
F9 -0.00019 -0.00034 -0.00005
F10 -0.00287 -0.00918 -0.00047
F11 -0.00045 0.00004 -0.00016
F12 0.00032 0.00698 0.00047
F13 -0.00019 0.00004 -0.00032
F14 0.03234 0.00525 0.00572
F15 -0.00005 -0.00025 -0.00036
F16 0.00038 -0.00005 0.00007
F17 -0.00009 -0.00003 -0.00015
F18 -0.00663 0.00871 -0.00376
F19 -0.00034 -0.00054 0.00039
F20 -0.00199 -0.00745 0.00330
F21 -0.00021 0.00009 -0.00022
F22 -0.00081 0.00076 0.00083
F23 -0.00011 -0.00010 0.00020
F24 0.00007 0.00010 -0.00056
F25 -0.00397 0.00160 0.00602
F26 -0.00021 0.00003 -0.00011
F27 -0.00282 -0.00169 -0.00842
F28 -0.00011 0.00073 0.00021
Pr1 0.00232 0.00154 0.00034
Pr2 -0.00023 -0.00108 -0.00032
Tb1 0.00262 0.00086 -0.00154
Tb2 -0.00874 0.00286 0.00165
Hf1 0.00600 -0.00113 0.00042
Hf2 -0.01286 -0.00646 -0.00435
Hf3 0.00508 0.00062 -0.00035
Hf4 0.00019 -0.00030 0.00055

F14 moved by 0.00003 0.01500 0.00000; energy -114468.453480
F1 0.00936 -0.00742 0.01198
F2 0.00024 0.00013 0.00284
F3 -0.00277 0.03611 0.02395
F4 0.00240 -0.00117 0.00378
F5 -0.00842 0.01666 -0.00241
F6 -0.00178 -0.00129 0.00340
F7 -0.01202 -0.00418 0.01166
F8 0.00036 -0.00427 -0.00262
F9 0.00041 0.00656 0.00066
F10 0.01554 0.01289 -0.00798
F11 0.00326 0.00404 -0.00304
F12 -0.01368 0.01987 -0.01092
F13 -0.00254 0.00381 -0.00322
F14 -0.00619 -0.23790 -0.11440
F15 -0.00065 0.00071 -0.00061
F16 0.00761 0.00881 0.00167
F17 -0.00035 0.00483 0.00912
F18 -0.01357 0.01130 -0.00974
F19 0.00033 0.00055 0.00318
F20 0.01335 0.01692 -0.01327
F21 0.00041 0.00144 -0.00086
F22 0.00023 -0.00342 -0.00185
F23 0.00014 0.00106 0.00393
F24 -0.00127 -0.00136 0.00213
F25 -0.00767 -0.00394 0.00882
F26 0.00085 -0.00099 0.00159
F27 0.00732 -0.00453 0.01025
F28 -0.00019 0.00280 0.00134
Pr1 0.00329 -0.01770 0.01046
Pr2 0.00023 -0.00866 -0.01271
Tb1 -0.00041 0.00607 -0.01255
Tb2 0.00115 0.01844 0.01089
Hf1 -0.00401 -0.01452 0.01758
Hf2 0.01096 0.13389 0.07521
Hf3 -0.00233 0.01014 -0.01214
Hf4 0.00041 -0.00570 -0.00613

F14 moved by -0.00003 -0.01500 0.00000; energy -114468.453548
F1 -0.00847 0.00646 -0.01096
F2 0.00035 -0.00060 -0.00342
F3 0.00168 -0.03509 -0.02376
F4 -0.00220 0.00162 -0.00300
F5 0.00857 -0.01591 0.00120
F6 0.00207 0.00127 -0.00304
F7 0.01126 0.00358 -0.01126
F8 -0.00008 0.00260 0.00211
F9 0.00061 -0.00691 -0.00054
F10 -0.01500 -0.01320 0.00811
F11 -0.00357 -0.00365 0.00286
F12 0.01315 -0.01941 0.01111
F13 0.00284 -0.00395 0.00290
F14 0.00548 0.22870 0.10663
F15 0.00046 -0.00118 -0.00015
F16 -0.00835 -0.00842 -0.00110
F17 0.00003 -0.00473 -0.00957
F18 0.01297 -0.01067 0.00877
F19 -0.00033 -0.00154 -0.00193
F20 -0.01296 -0.01691 0.01313
F21 -0.00071 -0.00145 0.00052
F22 -0.00041 0.00563 0.00347
F23 0.00019 -0.00118 -0.00365
F24 0.00162 0.00154 -0.00294
F25 0.00738 0.00392 -0.00802
F26 -0.00137 0.00107 -0.00188
F27 -0.00680 0.00462 -0.00991
F28 -0.00009 -0.00120 -0.00082
Pr1 -0.00355 0.02021 -0.00818
Pr2 0.00002 0.00632 0.01035
Tb1 0.00031 -0.00460 0.01122
Tb2 -0.00097 -0.02387 -0.01172
Hf1 0.00380 0.01135 -0.01843
Hf2 -0.00984 -0.12001 -0.06631
Hf3 0.00140 -0.00947 0.01116
Hf4 0.00049 0.00506 0.00704

F14 moved by 0.00003 0.00438 0.01435; energy -114468.453916
F1 0.01137 0.00071 0.01529
F2 0.00054 0.00085 0.00339
F3 -0.00241 0.02883 0.02272
F4 0.00335 -0.00129 0.00571
F5 -0.00748 0.01384 -0.00271
F6 -0.00255 -0.00170 0.00529
F7 -0.01342 0.00301 0.01304
F8 0.00029 -0.00429 -0.00148
F9 0.00027 0.00243 -0.00171
F10 0.01080 0.00563 -0.01151
F11 0.00164 0.00202 -0.00127
F12 -0.00790 0.00581 -0.01302
F13 -0.00124 0.00184 -0.00119
F14 -0.00783 -0.17828 -0.13300
F15 0.00009 0.00006 0.00047
F16 0.00600 0.00679 0.00040
F17 -0.00028 0.00456 0.00712
F18 -0.00593 0.00288 -0.00876
F19 0.00007 0.00130 0.00378
F20 0.00433 0.00152 -0.00859
F21 -0.00030 0.00028 0.00053
F22 -0.00001 -0.00280 -0.00046
F23 0.00025 0.00263 0.00598
F24 -0.00176 -0.00169 0.00343
F25 -0.00927 0.00005 0.01053
F26 0.00138 -0.00126 0.00275
F27 0.01307 0.00077 0.01892
F28 -0.00019 0.00263 0.00218
Pr1 0.00183 -0.00912 0.00926
Pr2 0.00033 -0.00701 -0.01510
Tb1 -0.00087 0.00368 -0.01700
Tb2 0.00152 0.00715 0.02082
Hf1 -0.00099 -0.00521 0.01137
Hf2 0.00906 0.10882 0.08176
Hf3 -0.00420 0.00823 -0.01926
Hf4 0.00040 -0.00369 -0.00972

F14 moved by -0.00003 -0.00438 -0.01435; energy -114468.453970
F1 -0.01028 -0.00139 -0.01395
F2 0.00006 -0.00130 -0.00397
F3 0.00134 -0.02813 -0.02245
F4 -0.00319 0.00176 -0.00499
F5 0.00763 -0.01307 0.00149
F6 0.00286 0.00171 -0.00497
F7 0.01247 -0.00333 -0.01244
F8 -0.00001 0.00270 0.00099
F9 0.00076 -0.00275 0.00183
F10 -0.01048 -0.00617 0.01159
F11 -0.00191 -0.00160 0.00103
F12 0.00761 -0.00587 0.01328
F13 0.00151 -0.00195 0.00080
F14 0.00758 0.16937 0.12893
F15 -0.00026 -0.00053 -0.00120
F16 -0.00669 -0.00639 0.00019
F17 -0.00005 -0.00444 -0.00741
F18 0.00498 -0.00199 0.00768
F19 -0.00008 -0.00225 -0.00252
F20 -0.00357 -0.00096 0.00812
F21 -0.00002 -0.00029 -0.00086
F22 -0.00017 0.00493 0.00204
F23 0.00007 -0.00278 -0.00574
F24 0.00209 0.00184 -0.00422
F25 0.00915 -0.00025 -0.00989
F26 -0.00188 0.00132 -0.00303
F27 -0.01293 -0.00092 -0.01918
F28 -0.00009 -0.00102 -0.00166
Pr1 -0.00213 0.01157 -0.00711
Pr2 -0.00007 0.00460 0.01287
Tb1 0.00075 -0.00216 0.01559
Tb2 -0.00142 -0.01102 -0.02057
Hf1 0.00070 0.00205 -0.01200
Hf2 -0.00817 -0.09671 -0.07727
Hf3 0.00335 -0.00764 0.01846
Hf4 0.00050 0.00305 0.01055

F17 moved by 0.01500 0.00000 0.00000; energy -114468.454976
F1 0.00041 -0.00027 0.00040
F2 0.00035 -0.00048 0.00005
F3 -0.00056 0.00016 0.00001
F4 0.00029 0.00054 0.00011
F5 -0.00044 -0.00188 0.00433
F6 0.00072 0.00025 -0.00010
F7 -0.00034 -0.00020 0.00023
F8 0.00079 -0.00064 -0.00007
F9 0.00074 0.00007 -0.00011
F10 0.00018 -0.00018 0.00010
F11 -0.00011 0.00020 -0.00014
F12 -0.00013 0.00003 0.00005
F13 0.00014 0.00000 -0.00017
F14 0.00002 -0.00128 -0.00087
F15 0.00443 -0.01184 -0.00143
F16 0.00675 0.00297 -0.00832
F17 -0.03811 0.00141 0.00423
F18 -0.00082 0.00042 -0.00076
F19 0.00004 -0.00049 0.00050
F20 -0.00004 -0.00005 0.00013
F21 0.00046 0.00742 -0.00011
F22 0.00018 0.00104 0.00091
F23 0.00431 0.00052 -0.00037
F24 0.00025 -0.00231 -0.00515
F25 0.00517 0.00770 0.00404
F26 0.00061 0.00333 0.00481
F27 0.00435 -0.00717 -0.00208
F28 0.00244 0.00246 0.00108
Pr1 -0.00575 0.00005 -0.00026
Pr2 0.00064 -0.00134 -0.00092
Tb1 -0.00288 0.00113 -0.00066
Tb2 0.01056 -0.00099 -0.00158
Hf1 -0.00043 -0.00151 0.00002
Hf2 0.00050 0.00160 0.00042
Hf3 -0.00839 -0.00116 0.00039
Hf4 0.01368 0.00049 0.00125

F17 moved by -0.01500 0.00000 0.00000; energy -114468.454981
F1 0.00046 -0.00045 0.00069
F2 0.00027 0.00005 -0.00064
F3 -0.00047 0.00020 -0.00012
F4 -0.00013 -0.00006 0.00060
F5 0.00039 0.00283 -0.00557
F6 -0.00039 -0.00023 0.00041
F7 -0.00036 -0.00018 0.00023
F8 -0.00050 -0.00095 -0.00046
F9 0.00028 -0.00042 0.00023
F10 0.00011 -0.00020 0.00010
F11 -0.00020 0.00018 -0.00005
F12 -0.00017 0.00012 0.00030
F13 0.00017 -0.00014 -0.00017
F14 0.00017 -0.00090 -0.00075
F15 -0.00459 0.01112 0.00064
F16 -0.00750 -0.00259 0.00916
F17 0.03776 -0.00256 -0.00538
F18 -0.00005 0.00030 -0.00032
F19 -0.00007 -0.00046 0.00074
F20 0.00076 0.00044 -0.00061
F21 -0.00069 -0.00748 -0.00025
F22 -0.00037 0.00110 0.00071
F23 -0.00395 -0.00059 0.00056
F24 0.00002 0.00242 0.00435
F25 -0.00544 -0.00768 -0.00315
F26 -0.00107 -0.00334 -0.00515
F27 -0.00385 0.00723 0.00241
F28 -0.00276 -0.00051 -0.00039
Pr1 0.00549 0.00234 0.00245
Pr2 -0.00038 -0.00109 -0.00130
Tb1 0.00278 0.00035 -0.00072
Tb2 -0.01044 -0.00055 0.00263
Hf1 0.00016 -0.00150 -0.00083
Hf2 -0.00023 0.00140 0.00035
Hf3 0.00749 0.00172 -0.00116
Hf4 -0.01272 0.00005 0.00047

F17 moved by 0.00003 0.01500 0.00000; energy -114468.453862
F1 0.00111 -0.00071 0.00207
F2 -0.00009 -0.00042 -0.00227
F3 -0.00052 0.00104 0.00094
F4 -0.00178 0.00477 -0.00367
F5 0.00042 -0.00487 -0.00670
F6 0.00268 0.00394 -0.00389
F7 -0.00093 -0.00020 0.00131
F8 -0.00005 0.00577 0.00042
F9 0.00027 -0.00101 -0.00018
F10 0.00058 0.00094 -0.00019
F11 -0.00158 0.00007 0.00230
F12 -0.00088 0.00152 -0.00085
F13 0.00110 -0.00009 0.00188
F14 0.00020 0.00367 0.00243
F15 -0.01441 0.00965 -0.00650
F16 -0.00347 -0.00731 -0.00040
F17 0.00180 -0.18543 -0.09990
F18 0.00293 -0.00109 0.00365
F19 -0.00015 -0.00084 -0.00020
F20 -0.00415 -0.00148 0.00578
F21 0.01134 0.01358 -0.00882
F22 -0.00007 0.00219 0.00328
F23 0.00073 -0.00169 -0.00477
F24 -0.00732 -0.00843 0.00788
F25 0.01006 0.00982 0.00402
F26 0.00928 -0.00650 0.00776
F27 -0.01206 0.01397 0.00360
F28 -0.00280 0.03443 0.01511
Pr1 -0.00105 0.00238 0.01271
Pr2 -0.00048 -0.01190 -0.00066
Tb1 0.00088 0.00932 -0.00211
Tb2 0.00187 0.01108 -0.01468
Hf1 0.00123 0.00059 -0.00961
Hf2 0.00011 -0.00292 -0.00300
Hf3 0.00083 -0.01738 0.01214
Hf4 0.00439 0.12354 0.08110

F17 moved by -0.00003 -0.01500 0.00000; energy -114468.453816
F1 -0.00025 -0.00001 -0.00100
F2 0.00068 -0.00004 0.00170
F3 -0.00051 -0.00070 -0.00107
F4 0.00198 -0.00430 0.00440
F5 -0.00045 0.00593 0.00538
F6 -0.00239 -0.00397 0.00423
F7 0.00025 -0.00019 -0.00086
F8 0.00033 -0.00737 -0.00093
F9 0.00076 0.00065 0.00026
F10 -0.00027 -0.00130 0.00038
F11 0.00130 0.00031 -0.00254
F12 0.00058 -0.00136 0.00119
F13 -0.00082 -0.00004 -0.00227
F14 -0.00001 -0.00588 -0.00407
F15 0.01458 -0.01027 0.00587
F16 0.00299 0.00780 0.00083
F17 -0.00208 0.19442 0.10721
F18 -0.00382 0.00181 -0.00478
F19 0.00015 -0.00014 0.00144
F20 0.00485 0.00187 -0.00627
F21 -0.01195 -0.01392 0.00867
F22 -0.00012 -0.00005 -0.00168
F23 -0.00040 0.00147 0.00503
F24 0.00772 0.00877 -0.00865
F25 -0.01022 -0.00992 -0.00306
F26 -0.00989 0.00672 -0.00804
F27 0.01225 -0.01373 -0.00312
F28 0.00257 -0.03345 -0.01477
Pr1 0.00085 -0.00026 -0.01059
Pr2 0.00075 0.00966 -0.00146
Tb1 -0.00097 -0.00788 0.00068
Tb2 -0.00175 -0.01215 0.01647
Hf1 -0.00151 -0.00359 0.00897
Hf2 0.00015 0.00593 0.00382
Hf3 -0.00172 0.01821 -0.01294
Hf4 -0.00363 -0.13304 -0.08843

F17 moved by 0.00003 0.00438 0.01435; energy -114468.453774
F1 0.00256 -0.00127 0.00511
F2 0.00067 -0.00243 0.00074
F3 -0.00060 0.00149 0.00340
F4 -0.00305 0.00287 -0.00428
F5 0.00828 -0.01425 0.00766
F6 0.00313 0.00297 -0.00455
F7 -0.00235 -0.00045 0.00410
F8 -0.00006 0.00173 -0.00202
F9 0.00053 -0.00060 0.00229
F10 -0.00021 -0.00044 0.00122
F11 -0.00311 -0.00088 0.00478
F12 -0.00002 -0.00002 0.00076
F13 0.00246 -0.00126 0.00438
F14 0.00016 0.00936 0.00471
F15 -0.01280 0.00544 -0.01380
F16 -0.01313 -0.00923 0.00527
F17 0.00509 -0.15020 -0.16102
F18 0.00594 -0.00112 0.00728
F19 0.00011 -0.00206 0.00103
F20 -0.00798 -0.00253 0.01105
F21 0.00924 0.00551 -0.01567
F22 -0.00016 0.00505 0.00630
F23 -0.00011 -0.00527 -0.00580
F24 -0.01138 -0.00180 0.01526
F25 0.01236 0.01291 -0.00236
F26 0.01136 -0.00117 0.01080
F27 -0.01134 0.01298 -0.00364
F28 -0.00320 0.03728 0.01991
Pr1 -0.00336 0.01155 0.01359
Pr2 -0.00063 -0.00726 -0.00584
Tb1 0.00107 0.00985 -0.01147
Tb2 0.00154 0.00461 0.01851
Hf1 0.00218 -0.00023 -0.02053
Hf2 0.00041 -0.00279 -0.01078
Hf3 0.00109 -0.00930 0.02323
Hf4 0.00531 0.09096 0.09040

F17 moved by -0.00003 -0.00438 -0.01435; energy -114468.453760
F1 -0.00168 0.00056 -0.00400
F2 -0.00006 0.00196 -0.00125
F3 -0.00043 -0.00112 -0.00349
F4 0.00322 -0.00245 0.00503
F5 -0.00813 0.01491 -0.00886
F6 -0.00283 -0.00300 0.00490
F7 0.00164 0.00007 -0.00360
F8 0.00035 -0.00336 0.00146
F9 0.00050 0.00021 -0.00221
F10 0.00053 0.00008 -0.00104
F11 0.00278 0.00123 -0.00494
F12 -0.00030 0.00018 -0.00044
F13 -0.00213 0.00108 -0.00469
F14 0.00003 -0.01130 -0.00626
F15 0.01261 -0.00570 0.01318
F16 0.01228 0.00952 -0.00475
F17 -0.00515 0.15894 0.16174
F18 -0.00669 0.00181 -0.00828
F19 -0.00011 0.00109 0.00025
F20 0.00849 0.00284 -0.01132
F21 -0.00953 -0.00531 0.01545
F22 -0.00003 -0.00286 -0.00465
F23 0.00043 0.00502 0.00610
F24 0.01192 0.00195 -0.01631
F25 -0.01244 -0.01287 0.00303
F26 -0.01202 0.00122 -0.01115
F27 0.01166 -0.01286 0.00377
F28 0.00297 -0.03613 -0.01975
Pr1 0.00307 -0.00922 -0.01115
Pr2 0.00089 0.00509 0.00351
Tb1 -0.00120 -0.00849 0.00986
Tb2 -0.00156 -0.00468 -0.01270
Hf1 -0.00241 -0.00269 0.01962
Hf2 -0.00014 0.00568 0.01151
Hf3 -0.00197 0.01023 -0.02380
Hf4 -0.00456 -0.10162 -0.09476

F24 moved by 0.01500 0.00000 0.00000; energy -114468.454267
F1 -0.00357 0.00053 -0.00321
F2 0.01108 0.00305 0.00465
F3 -0.00049 0.00100 -0.00034
F4 -0.00040 0.00129 0.00120
F5 0.00001 -0.00021 -0.00209
F6 0.00051 0.00139 0.00094
F7 0.00501 0.00053 -0.00812
F8 0.00037 0.00208 0.00043
F9 0.00051 -0.00138 -0.00212
F10 0.00170 0.00139 -0.00222
F11 -0.00088 0.00015 0.00039
F12 -0.00158 0.00196 -0.00283
F13 0.00073 -0.00002 0.00033
F14 0.00019 -0.00253 -0.00239
F15 -0.00691 -0.00126 0.00021
F16 -0.00003 -0.00088 -0.00107
F17 -0.00002 -0.00743 -0.01002
F18 -0.00130 0.00007 -0.00201
F19 -0.00348 0.00557 0.00104
F20 0.00136 -0.00009 -0.00180
F21 0.01846 0.01012 -0.01820
F22 0.00375 -0.00652 -0.00660
F23 0.00548 0.01015 0.01006
F24 -0.13307 -0.07520 0.09361
F25 -0.00106 -0.00080 0.00085
F26 0.03556 -0.00451 0.00645
F27 0.00123 -0.00065 0.00061
F28 -0.00062 0.01383 0.00452
Pr1 -0.00283 -0.00057 0.00935
Pr2 0.00122 -0.00935 -0.00536
Tb1 0.02641 0.02430 -0.02528
Tb2 0.00039 0.00339 0.00667
Hf1 -0.00030 0.00433 0.00415
Hf2 -0.00150 -0.00174 0.00883
Hf3 -0.00061 -0.00606 -0.00630
Hf4 0.04467 0.03408 -0.05432

F24 moved by -0.01500 0.00000 0.00000; energy -114468.454265
F1 0.00439 -0.00130 0.00435
F2 -0.01032 -0.00341 -0.00516
F3 -0.00054 -0.00064 0.00023
F4 0.00057 -0.00082 -0.00046
F5 0.00000 0.00117 0.00084
F6 -0.00020 -0.00139 -0.00060
F7 -0.00558 -0.00092 0.00840
F8 -0.00009 -0.00368 -0.00096
F9 0.00052 0.00102 0.00221
F10 -0.00138 -0.00176 0.00241
F11 0.00057 0.00024 -0.00058
F12 0.00127 -0.00180 0.00316
F13 -0.00043 -0.00012 -0.00068
F14 0.00000 0.00036 0.00076
F15 0.00676 0.00087 -0.00108
F16 -0.00058 0.00132 0.00164
F17 -0.00024 0.00761 0.00974
F18 0.00043 0.00065 0.00093
F19 0.00337 -0.00643 0.00024
F20 -0.00066 0.00048 0.00134
F21 -0.01893 -0.01012 0.01787
F22 -0.00391 0.00854 0.00807
F23 -0.00513 -0.01013 -0.00965
F24 0.13272 0.07572 -0.09644
F25 0.00072 0.00063 -0.00007
F26 -0.03638 0.00442 -0.00654
F27 -0.00073 0.00058 -0.00034
F28 0.00043 -0.01219 -0.00403
Pr1 0.00259 0.00290 -0.00708
Pr2 -0.00096 0.00694 0.00310
Tb1 -0.02401 -0.02085 0.02207
Tb2 -0.00030 -0.00483 -0.00520
Hf1 0.00007 -0.00730 -0.00492
Hf2 0.00168 0.00473 -0.00801
Hf3 -0.00026 0.00676 0.00548
Hf4 -0.04545 -0.03726 0.05896

F24 moved by 0.00003 0.01500 0.00000; energy -114468.454624
F1 -0.00222 0.00131 -0.00839
F2 0.00237 0.00816 0.00083
F3 -0.00051 0.00153 -0.00063
F4 -0.00030 0.00246 0.00109
F5 0.00059 -0.00091 -0.00186
F6 0.00067 0.00252 0.00066
F7 0.00326 0.00042 -0.00682
F8 0.00020 0.00319 0.00067
F9 0.00043 -0.00025 -0.00118
F10 0.00186 0.00164 -0.00247
F11 -0.00042 0.00152 0.00058
F12 -0.00196 0.00231 -0.00311
F13 -0.00004 0.00124 0.00013
F14 0.00008 -0.00253 -0.00222
F15 -0.00470 0.00269 -0.01196
F16 -0.00069 -0.00135 -0.00042
F17 -0.00251 -0.00854 0.00049
F18 -0.00047 -0.00014 -0.00065
F19 -0.00164 0.00582 -0.00015
F20 0.00030 -0.00010 -0.00033
F21 0.01192 0.01045 -0.01471
F22 -0.00180 -0.00286 0.00217
F23 0.00797 0.00986 0.01069
F24 -0.07524 -0.08508 0.07463
F25 -0.00089 -0.00054 0.00132
F26 0.00931 -0.00921 0.00644
F27 0.00103 -0.00029 0.00105
F28 0.00575 0.01856 0.00069
Pr1 -0.00114 -0.00076 0.01082
Pr2 0.00080 -0.01826 -0.00434
Tb1 0.01602 0.02309 -0.01313
Tb2 0.00033 0.00322 0.00198
Hf1 0.00064 -0.00106 -0.00166
Hf2 0.00013 -0.00237 0.01098
Hf3 -0.00096 -0.00972 -0.00767
Hf4 0.03182 0.04399 -0.04352

F24 moved by -0.00003 -0.01500 0.00000; energy -114468.454622
F1 0.00307 -0.00207 0.00942
F2 -0.00183 -0.00855 -0.00142
F3 -0.00052 -0.00118 0.00051
F4 0.00049 -0.00200 -0.00034
F5 -0.00057 0.00187 0.00061
F6 -0.00037 -0.00253 -0.00032
F7 -0.00392 -0.00079 0.00722
F8 0.00009 -0.00477 -0.00119
F9 0.00060 -0.00010 0.00129
F10 -0.00155 -0.00201 0.00266
F11 0.00013 -0.00112 -0.00080
F12 0.00165 -0.00215 0.00345
F13 0.00032 -0.00137 -0.00049
F14 0.00011 0.00037 0.00060
F15 0.00455 -0.00312 0.01131
F16 0.00008 0.00179 0.00099
F17 0.00221 0.00867 -0.00081
F18 -0.00040 0.00086 -0.00043
F19 0.00165 -0.00672 0.00136
F20 0.00040 0.00049 -0.00013
F21 -0.01216 -0.01051 0.01429
F22 0.00161 0.00502 -0.00053
F23 -0.00743 -0.00989 -0.01025
F24 0.07610 0.08518 -0.07700
F25 0.00054 0.00037 -0.00053
F26 -0.00975 0.00932 -0.00673
F27 -0.00052 0.00021 -0.00077
F28 -0.00624 -0.01731 -0.00005
Pr1 0.00087 0.00308 -0.00856
Pr2 -0.00052 0.01589 0.00215
Tb1 -0.01513 -0.02131 0.01112
Tb2 -0.00023 -0.00464 -0.00053
Hf1 -0.00091 -0.00200 0.00088
Hf2 0.00011 0.00539 -0.01016
Hf3 0.00006 0.01040 0.00680
Hf4 -0.03259 -0.04476 0.04640

F24 moved by 0.00003 0.00438 0.01435; energy -114468.454513
F1 0.00324 -0.00731 0.01344
F2 -0.00537 -0.00542 -0.00432
F3 -0.00037 -0.00069 0.00042
F4 -0.00080 0.00057 -0.00167
F5 -0.00013 0.00119 0.00172
F6 0.00123 0.00017 -0.00212
F7 -0.00203 -0.00117 0.00345
F8 0.00008 -0.00198 0.00003
F9 0.00044 0.00196 0.00351
F10 -0.00186 -0.00232 0.00347
F11 -0.00002 0.00137 -0.00003
F12 0.00217 -0.00252 0.00433
F13 -0.00038 0.00072 -0.00065
F14 0.00025 0.00093 0.00186
F15 0.00439 -0.00791 0.00959
F16 -0.00043 0.00118 0.00255
F17 -0.00549 0.00551 0.01359
F18 0.00094 0.00067 0.00241
F19 0.00158 -0.00409 -0.00078
F20 -0.00116 0.00059 0.00286
F21 -0.01292 -0.00786 0.01726
F22 -0.00593 0.00794 0.00887
F23 0.00591 0.00624 -0.00054
F24 0.06992 0.04860 -0.11930
F25 0.00007 0.00068 0.00116
F26 -0.00865 0.00367 -0.01202
F27 -0.00003 0.00071 0.00069
F28 0.00211 -0.00426 -0.00891
Pr1 0.00079 0.00388 -0.01080
Pr2 -0.00035 0.00255 0.00504
Tb1 -0.00054 0.00186 0.01685
Tb2 -0.00025 -0.00530 -0.00981
Hf1 0.00116 -0.01015 -0.00927
Hf2 -0.00232 0.00730 -0.01310
Hf3 -0.00059 -0.00220 0.00162
Hf4 -0.04465 -0.03509 0.07859

F24 moved by -0.00003 -0.00438 -0.01435; energy -114468.454530
F1 -0.00237 0.00677 -0.01262
F2 0.00603 0.00496 0.00376
F3 -0.00066 0.00106 -0.00051
F4 0.00098 -0.00011 0.00240
F5 0.00015 -0.00024 -0.00297
F6 -0.00092 -0.00018 0.00244
F7 0.00129 0.00078 -0.00291
F8 0.00021 0.00035 -0.00057
F9 0.00059 -0.00232 -0.00340
F10 0.00216 0.00194 -0.00327
F11 -0.00029 -0.00101 -0.00016
F12 -0.00248 0.00267 -0.00399
F13 0.00070 -0.00089 0.00032
F14 -0.00007 -0.00307 -0.00348
F15 -0.00450 0.00728 -0.01021
F16 -0.00019 -0.00074 -0.00197
F17 0.00497 -0.00528 -0.01351
F18 -0.00181 0.00005 -0.00350
F19 -0.00159 0.00311 0.00204
F20 0.00186 -0.00021 -0.00333
F21 0.01259 0.00788 -0.01746
F22 0.00594 -0.00587 -0.00741
F23 -0.00548 -0.00632 0.00078
F24 -0.06722 -0.04611 0.11663
F25 -0.00039 -0.00083 -0.00039
F26 0.00816 -0.00355 0.01168
F27 0.00051 -0.00076 -0.00044
F28 -0.00234 0.00591 0.00939
Pr1 -0.00105 -0.00152 0.01302
Pr2 0.00061 -0.00484 -0.00729
Tb1 0.00045 -0.00035 -0.01833
Tb2 0.00034 0.00381 0.01122
Hf1 -0.00144 0.00722 0.00849
Hf2 0.00264 -0.00433 0.01388
Hf3 -0.00030 0.00295 -0.00233
Hf4 0.04293 0.03179 -0.07603

F26 moved by 0.01500 0.00000 0.00000; energy -114468.453911
F1 0.00463 -0.00040 0.00418
F2 -0.00423 -0.00156 -0.00182
F3 -0.00050 -0.00029 0.00037
F4 0.00078 -0.00106 -0.00044
F5 -0.00029 0.00137 0.00133
F6 -0.00018 -0.00105 -0.00071
F7 -0.00365 -0.00111 0.00411
F8 0.00042 -0.00411 -0.00106
F9 0.00054 0.00159 0.00278
F10 -0.00122 -0.00159 0.00219
F11 0.00080 0.00039 -0.00068
F12 0.00134 -0.00167 0.00275
F13 -0.00058 0.00041 -0.00034
F14 0.00006 0.00003 0.00056
F15 0.03161 -0.00722 0.01388
F16 -0.00035 0.00136 0.00135
F17 0.00063 0.00973 0.00920
F18 0.00071 0.00064 0.00132
F19 0.00473 -0.00911 -0.00132
F20 -0.00077 0.00043 0.00156
F21 -0.00753 -0.00338 0.00630
F22 0.00302 0.00812 0.01219
F23 0.00429 -0.01218 -0.00816
F24 0.03628 0.00964 -0.01222
F25 0.00081 0.00069 -0.00013
F26 -0.18136 0.06164 -0.10736
F27 -0.00082 0.00063 -0.00040
F28 0.00324 -0.01502 -0.00553
Pr1 -0.00110 0.00302 -0.00859
Pr2 -0.00065 0.00635 0.00333
Tb1 0.00221 -0.00240 0.00870
Tb2 0.00017 -0.00485 -0.00554
Hf1 -0.00082 -0.00850 -0.00678
Hf2 0.00089 0.00434 -0.00709
Hf3 -0.00085 0.00710 0.00601
Hf4 0.10775 -0.04198 0.08607

F26 moved by -0.01500 0.00000 0.00000; energy -114468.453957
F1 -0.00378 -0.00034 -0.00310
F2 0.00484 0.00096 0.00131
F3 -0.00053 0.00065 -0.00046
F4 -0.00060 0.00151 0.00117
F5 0.00030 -0.00039 -0.00256
F6 0.00050 0.00105 0.00102
F7 0.00299 0.00071 -0.00367
F8 -0.00013 0.00248 0.00052
F9 0.00049 -0.00193 -0.00265
F10 0.00151 0.00121 -0.00198
F11 -0.00111 0.00000 0.00048
F12 -0.00163 0.00180 -0.00239
F13 0.00088 -0.00055 0.00001
F14 0.00013 -0.00218 -0.00218
F15 -0.03126 0.00665 -0.01442
F16 -0.00025 -0.00091 -0.00077
F17 -0.00104 -0.00944 -0.00938
F18 -0.00157 0.00008 -0.00239
F19 -0.00479 0.00821 0.00260
F20 0.00146 -0.00004 -0.00200
F21 0.00703 0.00339 -0.00664
F22 -0.00314 -0.00600 -0.01066
F23 -0.00391 0.01214 0.00847
F24 -0.03565 -0.00929 0.01127
F25 -0.00114 -0.00085 0.00091
F26 0.17307 -0.05899 0.10084
F27 0.00132 -0.00070 0.00066
F28 -0.00358 0.01643 0.00595
Pr1 0.00080 -0.00067 0.01072
Pr2 0.00097 -0.00864 -0.00552
Tb1 -0.00305 0.00470 -0.01095
Tb2 -0.00006 0.00336 0.00693
Hf1 0.00052 0.00546 0.00593
Hf2 -0.00062 -0.00132 0.00782
Hf3 -0.00007 -0.00636 -0.00676
Hf4 -0.09890 0.03783 -0.07812

F26 moved by 0.00003 0.01500 0.00000; energy -114468.454693
F1 -0.00408 -0.00064 -0.00453
F2 0.00547 0.01499 -0.00455
F3 -0.00045 0.00122 -0.00078
F4 -0.00057 0.00234 0.00080
F5 0.00048 -0.00075 -0.00159
F6 0.00055 0.00256 0.00046
F7 0.00216 0.00015 -0.00370
F8 -0.00003 0.00288 0.00051
F9 0.00051 -0.00027 -0.00090
F10 0.00148 0.00117 -0.00184
F11 -0.00017 0.00116 0.00031
F12 -0.00157 0.00179 -0.00237
F13 0.00011 0.00134 0.00071
F14 0.00010 -0.00212 -0.00185
F15 -0.01057 0.00522 -0.00826
F16 -0.00061 -0.00117 -0.00018
F17 0.00316 -0.00655 0.00063
F18 -0.00033 -0.00007 -0.00049
F19 -0.00339 0.00728 0.00189
F20 0.00028 -0.00010 -0.00021
F21 -0.00029 0.00236 -0.00985
F22 0.00157 -0.00348 0.00312
F23 -0.00716 0.01393 0.00952
F24 -0.00432 -0.00921 0.00624
F25 -0.00079 -0.00034 0.00124
F26 0.06036 -0.07648 0.04634
F27 0.00092 -0.00016 0.00096
F28 -0.00912 0.01367 0.00162
Pr1 -0.00081 -0.00020 0.00958
Pr2 0.00040 -0.01645 -0.00424
Tb1 -0.01078 0.02785 -0.01794
Tb2 0.00025 0.00239 0.00120
Hf1 -0.00075 -0.00067 -0.00222
Hf2 -0.00024 -0.00122 0.00853
Hf3 -0.00013 -0.00986 -0.00661
Hf4 -0.02165 0.02743 -0.02154

F26 moved by -0.00003 -0.01500 0.00000; energy -114468.454703
F1 0.00485 -0.00010 0.00552
F2 -0.00473 -0.01505 0.00383
F3 -0.00058 -0.00086 0.00066
F4 0.00075 -0.00187 -0.00005
F5 -0.00046 0.00170 0.00033
F6 -0.00025 -0.00257 -0.00011
F7 -0.00283 -0.00054 0.00412
F8 0.00031 -0.00446 -0.00102
F9 0.00052 -0.00009 0.00099
F10 -0.00116 -0.00153 0.00202
F11 -0.00012 -0.00076 -0.00052
F12 0.00125 -0.00163 0.00269
F13 0.00017 -0.00148 -0.00108
F14 0.00009 -0.00005 0.00022
F15 0.01014 -0.00568 0.00736
F16 0.00000 0.00160 0.00074
F17 -0.00351 0.00665 -0.00092
F18 -0.00054 0.00079 -0.00060
F19 0.00337 -0.00821 -0.00063
F20 0.00041 0.00049 -0.00027
F21 0.00003 -0.00231 0.00959
F22 -0.00173 0.00565 -0.00146
F23 0.00723 -0.01375 -0.00904
F24 0.00449 0.00927 -0.00694
F25 0.00044 0.00016 -0.00045
F26 -0.05967 0.07437 -0.04544
F27 -0.00041 0.00008 -0.00068
F28 0.00910 -0.01219 -0.00102
Pr1 0.00057 0.00250 -0.00725
Pr2 -0.00016 0.01404 0.00202
Tb1 0.00956 -0.02524 0.01520
Tb2 -0.00014 -0.00380 0.00027
Hf1 0.00049 -0.00237 0.00147
Hf2 0.00051 0.00421 -0.00766
Hf3 -0.00077 0.01052 0.00572
Hf4 0.02276 -0.02750 0.02240

F26 moved by 0.00003 0.00438 0.01435; energy -114468.454649
F1 0.00303 -0.00140 0.00400
F2 -0.00223 -0.00486 -0.00266
F3 -0.00056 0.00009 0.00082
F4 -0.00092 0.00065 -0.00176
F5 -0.00020 0.00124 0.00172
F6 0.00121 0.00031 -0.00225
F7 -0.00257 -0.00180 0.00362
F8 0.00007 -0.00212 -0.00023
F9 0.00054 0.00250 0.00398
F10 -0.00151 -0.00179 0.00274
F11 0.00038 0.00106 -0.00016
F12 0.00161 -0.00192 0.00345
F13 -0.00030 0.00125 -0.00003
F14 0.00007 0.00029 0.00127
F15 0.01476 -0.00479 0.01177
F16 -0.00009 0.00122 0.00264
F17 0.00567 0.00574 0.00884
F18 0.00136 0.00051 0.00278
F19 0.00321 -0.00774 -0.00130
F20 -0.00130 0.00049 0.00306
F21 0.00021 -0.00675 0.00880
F22 0.00834 0.00930 0.01732
F23 -0.00412 0.00722 -0.00186
F24 0.00509 0.00367 -0.01225
F25 0.00012 0.00072 0.00093
F26 -0.08332 0.02258 -0.09220
F27 -0.00007 0.00072 0.00050
F28 -0.00299 -0.00399 -0.00847
Pr1 0.00048 0.00403 -0.01086
Pr2 -0.00018 0.00112 0.00424
Tb1 0.00165 0.00289 0.01683
Tb2 -0.00033 -0.00484 -0.00907
Hf1 -0.00126 -0.01139 -0.01143
Hf2 0.00094 0.00504 -0.00948
Hf3 -0.00015 -0.00216 0.00244
Hf4 0.05337 -0.01711 0.06228

F26 moved by -0.00003 -0.00438 -0.01435; energy -114468.454651
F1 -0.00214 0.00068 -0.00289
F2 0.00283 0.00434 0.00214
F3 -0.00047 0.00026 -0.00091
F4 0.00109 -0.00018 0.00250
F5 0.00021 -0.00029 -0.00298
F6 -0.00090 -0.00031 0.00258
F7 0.00187 0.00143 -0.00316
F8 0.00022 0.00050 -0.00031
F9 0.00049 -0.00288 -0.00389
F10 0.00182 0.00141 -0.00254
F11 -0.00070 -0.00070 -0.00002
F12 -0.00191 0.00207 -0.00311
F13 0.00061 -0.00142 -0.00030
F14 0.00012 -0.00243 -0.00289
F15 -0.01497 0.00436 -0.01244
F16 -0.00052 -0.00079 -0.00207
F17 -0.00581 -0.00553 -0.00895
F18 -0.00224 0.00021 -0.00388
F19 -0.00324 0.00683 0.00255
F20 0.00200 -0.00011 -0.00354
F21 -0.00047 0.00661 -0.00903
F22 -0.00888 -0.00731 -0.01624
F23 0.00437 -0.00727 0.00210
F24 -0.00485 -0.00352 0.01150
F25 -0.00044 -0.00087 -0.00016
F26 0.08110 -0.02158 0.09188
F27 0.00056 -0.00078 -0.00025
F28 0.00265 0.00565 0.00900
Pr1 -0.00072 -0.00167 0.01313
Pr2 0.00045 -0.00344 -0.00650
Tb1 -0.00196 -0.00121 -0.01842
Tb2 0.00044 0.00337 0.01051
Hf1 0.00101 0.00851 0.01069
Hf2 -0.00069 -0.00205 0.01026
Hf3 -0.00075 0.00288 -0.00318
Hf4 -0.05019 0.01525 -0.06119

Pr1 moved by 0.01500 0.00000 0.00000; energy -114468.453795
F1 -0.00283 0.00047 -0.00098
F2 0.00015 -0.00045 -0.00045
F3 -0.00361 -0.00074 -0.00117
F4 -0.00019 0.00000 -0.00020
F5 0.03990 -0.01630 -0.01033
F6 0.00100 0.00079 -0.00017
F7 -0.00152 0.00056 -0.00097
F8 0.00654 -0.00126 -0.00131
F9 0.00821 -0.00144 0.00073
F10 0.00107 0.00997 -0.00670
F11 0.00010 0.00005 0.00037
F12 0.02347 -0.01892 0.00579
F13 0.00048 -0.00033 0.00018
F14 -0.00237 0.00235 0.00021
F15 0.00384 -0.00201 0.01507
F16 0.01097 0.02905 -0.00361
F17 -0.00578 -0.00089 -0.00315
F18 0.00237 0.00232 0.00241
F19 0.00008 -0.00068 0.00063
F20 -0.00113 -0.00055 -0.00104
F21 0.01379 -0.00931 -0.01149
F22 0.00028 0.00121 0.00101
F23 0.00067 -0.00072 -0.00051
F24 -0.00255 -0.00092 0.00089
F25 0.00089 0.00055 -0.00029
F26 -0.00119 -0.00066 0.00072
F27 -0.00052 0.00023 -0.00026
F28 -0.00299 0.00116 0.00111
Pr1 -0.19543 0.01570 0.00576
Pr2 0.00102 -0.00114 -0.00114
Tb1 -0.00097 0.00105 -0.00029
Tb2 0.02786 -0.01546 0.00305
Hf1 -0.00651 0.00071 -0.00135
Hf2 0.04566 -0.00487 0.01071
Hf3 -0.00529 0.00228 0.00165
Hf4 0.04452 0.00821 -0.00485

Pr1 moved by -0.01500 0.00000 0.00000; energy -114468.453795
F1 0.00367 -0.00119 0.00205
F2 0.00045 0.00000 -0.00014
F3 0.00258 0.00110 0.00098
F4 0.00032 0.00046 0.00090
F5 -0.04414 0.01986 0.00996
F6 -0.00065 -0.00079 0.00046
F7 0.00083 -0.00094 0.00141
F8 -0.00631 -0.00039 0.00073
F9 -0.00718 0.00124 -0.00064
F10 -0.00124 -0.01118 0.00765
F11 -0.00044 0.00032 -0.00056
F12 -0.02157 0.01721 -0.00407
F13 -0.00015 0.00019 -0.00050
F14 0.00254 -0.00450 -0.00185
F15 -0.00443 0.00178 -0.01686
F16 -0.01147 -0.02754 0.00415
F17 0.00546 0.00099 0.00298
F18 -0.00332 -0.00160 -0.00357
F19 -0.00010 -0.00029 0.00062
F20 0.00190 0.00095 0.00054
F21 -0.01237 0.00924 0.00939
F22 -0.00046 0.00101 0.00065
F23 -0.00035 0.00051 0.00070
F24 0.00287 0.00109 -0.00166
F25 -0.00129 -0.00077 0.00112
F26 0.00070 0.00072 -0.00097
F27 0.00110 -0.00033 0.00057
F28 0.00268 0.00048 -0.00056
Pr1 0.19610 -0.01486 -0.00351
Pr2 -0.00076 -0.00119 -0.00104
Tb1 0.00087 0.00042 -0.00112
Tb2 -0.02802 0.01454 -0.00162
Hf1 0.00627 -0.00403 0.00044
Hf2 -0.04516 0.00756 -0.00954
Hf3 0.00437 -0.00126 -0.00228
Hf4 -0.04330 -0.00881 0.00518

Pr1 moved by 0.00003 0.01500 0.00000; energy -114468.453234
F1 0.00541 -0.00545 0.01013
F2 0.00045 -0.00059 0.00118
F3 -0.00117 0.00900 0.00730
F4 -0.00288 -0.00307 -0.00454
F5 -0.03432 0.02661 0.00454
F6 0.00290 -0.00204 -0.00511
F7 -0.00638 -0.00422 0.00958
F8 0.00539 0.02092 0.00491
F9 0.00130 0.01127 0.00889
F10 0.00485 0.02505 -0.00866
F11 0.00394 0.00329 -0.00546
F12 -0.02323 0.02167 -0.00454
F13 -0.00371 0.00365 -0.00631
F14 -0.00029 -0.02007 -0.00588
F15 -0.00293 0.00991 -0.00579
F16 0.02017 0.07317 -0.00225
F17 -0.00133 0.00148 0.01039
F18 -0.00155 -0.00498 -0.00884
F19 0.00023 0.00002 0.00111
F20 0.00140 -0.00391 -0.00917
F21 0.00149 0.01383 -0.00172
F22 -0.00017 -0.00640 -0.00297
F23 0.00004 -0.01083 -0.00298
F24 -0.00154 -0.00179 0.00298
F25 -0.00829 -0.01714 0.00950
F26 0.00156 -0.00128 0.00322
F27 0.00773 -0.01527 0.00719
F28 0.00002 0.00650 0.00176
Pr1 0.01413 -0.27185 0.00276
Pr2 0.00017 -0.00905 0.00436
Tb1 -0.00026 0.00873 -0.01081
Tb2 0.01607 0.05931 0.00356
Hf1 -0.00153 0.00929 0.03568
Hf2 0.00955 0.02329 -0.04435
Hf3 -0.00294 0.06695 0.01904
Hf4 -0.00427 -0.01604 -0.01870

Pr1 moved by -0.00003 -0.01500 0.00000; energy -114468.453202
F1 -0.00453 0.00471 -0.00907
F2 0.00016 0.00016 -0.00174
F3 0.00014 -0.00869 -0.00741
F4 0.00312 0.00353 0.00538
F5 0.03253 -0.02494 -0.00548
F6 -0.00266 0.00200 0.00555
F7 0.00567 0.00381 -0.00914
F8 -0.00542 -0.02641 -0.00753
F9 -0.00024 -0.01146 -0.00819
F10 -0.00581 -0.02683 0.01038
F11 -0.00425 -0.00290 0.00526
F12 0.02426 -0.02203 0.00560
F13 0.00402 -0.00378 0.00598
F14 0.00047 0.01784 0.00417
F15 0.00261 -0.01044 0.00500
F16 -0.01767 -0.06642 0.00274
F17 0.00098 -0.00115 -0.01050
F18 0.00067 0.00573 0.00761
F19 -0.00024 -0.00097 0.00016
F20 -0.00067 0.00432 0.00859
F21 -0.00174 -0.01377 0.00127
F22 -0.00001 0.00858 0.00458
F23 0.00029 0.01074 0.00334
F24 0.00194 0.00205 -0.00386
F25 0.00799 0.01697 -0.00867
F26 -0.00214 0.00143 -0.00357
F27 -0.00726 0.01523 -0.00688
F28 -0.00031 -0.00499 -0.00131
Pr1 -0.01565 0.27353 -0.00152
Pr2 0.00010 0.00679 -0.00667
Tb1 0.00015 -0.00737 0.00940
Tb2 -0.01578 -0.06076 -0.00203
Hf1 0.00125 -0.01267 -0.03626
Hf2 -0.00930 -0.02006 0.04531
Hf3 0.00207 -0.06664 -0.02039
Hf4 0.00528 0.01486 0.01991

Pr1 moved by 0.00003 0.00438 0.01435; energy -114468.453300
F1 -0.00292 0.00237 -0.00701
F2 0.00053 0.00134 -0.00490
F3 -0.00083 0.00185 -0.00848
F4 -0.00309 -0.00268 -0.00604
F5 -0.02135 0.01141 0.02067
F6 0.00353 -0.00302 -0.00673
F7 0.00298 0.00287 -0.00688
F8 0.00334 0.01673 0.01730
F9 0.00448 -0.00546 0.04225
F10 -0.00765 -0.00967 0.02015
F11 0.00701 0.00136 -0.01159
F12 0.01362 -0.00583 0.01700
F13 -0.00650 0.00207 -0.01328
F14 0.00071 0.00229 0.00320
F15 0.00561 0.00232 0.04314
F16 0.00521 0.02220 0.01450
F17 -0.00179 0.01156 0.01182
F18 0.00310 -0.00613 0.00083
F19 0.00024 0.00126 -0.00503
F20 -0.00332 -0.00583 0.00096
F21 -0.01640 0.01055 0.02067
F22 -0.00084 -0.01219 -0.01092
F23 0.00031 -0.00285 -0.00561
F24 0.00751 0.00876 -0.01414
F25 -0.00656 -0.00812 0.01013
F26 -0.00895 0.00767 -0.01357
F27 0.00665 -0.00745 0.00842
F28 -0.00102 -0.00904 -0.01220
Pr1 0.00866 -0.07640 -0.25171
Pr2 0.00009 0.00175 0.03072
Tb1 -0.00044 -0.00632 0.02644
Tb2 0.00232 0.01918 -0.02974
Hf1 -0.00043 0.04916 0.05084
Hf2 -0.00536 -0.02165 0.01285
Hf3 -0.00242 0.04154 0.00716
Hf4 0.01398 -0.03562 0.04880

Pr1 moved by -0.00003 -0.00438 -0.01435; energy -114468.453254
F1 0.00388 -0.00314 0.00823
F2 0.00008 -0.00176 0.00433
F3 -0.00021 -0.00134 0.00848
F4 0.00324 0.00320 0.00674
F5 0.02081 -0.01013 -0.02212
F6 -0.00320 0.00309 0.00703
F7 -0.00378 -0.00328 0.00746
F8 -0.00322 -0.02079 -0.01870
F9 -0.00313 0.00655 -0.03698
F10 0.00742 0.00862 -0.01958
F11 -0.00729 -0.00100 0.01136
F12 -0.01351 0.00555 -0.01653
F13 0.00678 -0.00222 0.01291
F14 -0.00052 -0.00448 -0.00479
F15 -0.00768 -0.00199 -0.04747
F16 -0.00551 -0.02127 -0.01413
F17 0.00149 -0.01150 -0.01221
F18 -0.00386 0.00675 -0.00179
F19 -0.00025 -0.00218 0.00627
F20 0.00391 0.00613 -0.00129
F21 0.01786 -0.01047 -0.02237
F22 0.00065 0.01424 0.01253
F23 0.00002 0.00269 0.00582
F24 -0.00718 -0.00863 0.01336
F25 0.00628 0.00803 -0.00942
F26 0.00844 -0.00765 0.01332
F27 -0.00620 0.00746 -0.00825
F28 0.00075 0.01062 0.01273
Pr1 -0.00834 0.07890 0.25475
Pr2 0.00017 -0.00419 -0.03293
Tb1 0.00033 0.00781 -0.02795
Tb2 -0.00236 -0.02094 0.03100
Hf1 0.00019 -0.05143 -0.05132
Hf2 0.00563 0.02470 -0.01273
Hf3 0.00156 -0.04122 -0.00775
Hf4 -0.01324 0.03528 -0.04801

Tb1 moved by 0.01500 0.00000 0.00000; energy -114468.453568
F1 0.00644 0.00865 0.00148
F2 0.05732 0.02162 0.01217
F3 -0.00615 0.00110 0.00336
F4 -0.00156 0.00105 0.00077
F5 -0.00018 0.00068 -0.00050
F6 0.00302 -0.00169 -0.00262
F7 0.00419 0.00027 -0.01166
F8 0.00053 -0.00094 -0.00054
F9 0.00103 0.00026 0.00042
F10 -0.00106 0.00052 -0.00101
F11 -0.00126 -0.00066 0.00085
F12 -0.00297 0.00125 -0.00139
F13 0.00142 -0.00051 0.00058
F14 -0.00256 -0.00142 -0.00153
F15 -0.00150 -0.00121 0.00117
F16 -0.00022 0.00044 0.00030
F17 -0.00299 0.00100 0.00074
F18 0.00015 -0.00034 -0.00045
F19 0.01558 -0.02901 0.00483
F20 0.00023 0.00044 0.00019
F21 -0.00352 -0.00132 0.00155
F22 0.00874 0.00208 0.00196
F23 0.01066 0.00180 0.00122
F24 0.02396 0.01459 -0.00484
F25 0.00016 0.00020 0.00001
F26 0.00272 -0.01063 0.00531
F27 0.00038 0.00016 -0.00033
F28 -0.00277 -0.00302 -0.00095
Pr1 -0.00105 0.00097 0.00078
Pr2 0.02819 0.01498 -0.00357
Tb1 -0.22630 -0.01725 -0.00420
Tb2 0.00086 -0.00086 0.00085
Hf1 -0.00458 -0.00171 -0.00163
Hf2 0.04811 -0.00685 0.00541
Hf3 -0.00635 -0.00214 0.00065
Hf4 0.05133 0.00748 -0.00940

Tb1 moved by -0.01500 0.00000 0.00000; energy -114468.453578
F1 -0.00741 -0.00949 -0.00210
F2 -0.05126 -0.01878 -0.01158
F3 0.00511 -0.00079 -0.00339
F4 0.00166 -0.00057 -0.00006
F5 0.00019 0.00027 -0.00076
F6 -0.00264 0.00168 0.00289
F7 -0.00430 -0.00044 0.01092
F8 -0.00025 -0.00061 0.00004
F9 0.00000 -0.00069 -0.00037
F10 0.00136 -0.00091 0.00123
F11 0.00088 0.00100 -0.00102
F12 0.00269 -0.00111 0.00175
F13 -0.00107 0.00031 -0.00089
F14 0.00277 -0.00071 -0.00006
F15 0.00130 0.00076 -0.00195
F16 -0.00038 -0.00001 0.00027
F17 0.00267 -0.00086 -0.00108
F18 -0.00106 0.00107 -0.00067
F19 -0.01570 0.02921 -0.00362
F20 0.00051 -0.00006 -0.00069
F21 0.00323 0.00134 -0.00191
F22 -0.00884 -0.00001 -0.00043
F23 -0.01034 -0.00179 -0.00090
F24 -0.02646 -0.01651 0.00583
F25 -0.00052 -0.00036 0.00080
F26 -0.00254 0.00971 -0.00467
F27 0.00014 -0.00023 0.00060
F28 0.00250 0.00466 0.00147
Pr1 0.00079 0.00138 0.00147
Pr2 -0.02768 -0.01680 0.00134
Tb1 0.22444 0.01690 0.00194
Tb2 -0.00076 -0.00058 0.00062
Hf1 0.00434 -0.00096 0.00103
Hf2 -0.04817 0.00994 -0.00512
Hf3 0.00544 0.00256 -0.00157
Hf4 -0.05066 -0.00853 0.01064

Tb1 moved by 0.00003 0.01500 0.00000; energy -114468.453103
F1 -0.00139 0.01578 -0.00082
F2 0.03745 0.03111 0.00578
F3 0.00038 0.00226 0.01005
F4 -0.00105 -0.00278 -0.00834
F5 -0.00013 0.00019 0.00054
F6 0.00141 -0.00436 -0.00834
F7 0.00115 0.01243 -0.00197
F8 0.00025 -0.00801 -0.00407
F9 0.00090 -0.01185 -0.00290
F10 -0.00136 -0.00113 0.00330
F11 -0.00788 -0.01449 0.00670
F12 0.00137 -0.00140 0.00320
F13 0.00843 -0.01740 0.00888
F14 -0.00005 0.00422 0.00058
F15 0.00610 -0.00434 0.00901
F16 -0.00060 0.00083 0.00040
F17 0.00022 0.00866 0.00684
F18 -0.00339 -0.00106 -0.00584
F19 -0.02192 0.08513 -0.00294
F20 0.00359 -0.00241 -0.00538
F21 -0.00482 -0.00535 0.00920
F22 -0.00334 0.02019 0.00273
F23 -0.00005 0.01166 0.00167
F24 0.02215 0.02210 -0.00574
F25 0.00394 0.00384 -0.00557
F26 -0.00309 0.02581 -0.00533
F27 -0.00385 0.00307 -0.00509
F28 0.00020 -0.01806 -0.00437
Pr1 0.00018 0.00918 -0.00874
Pr2 -0.01491 0.05894 0.00161
Tb1 -0.01663 -0.28908 0.00236
Tb2 -0.00009 -0.00837 0.00627
Hf1 0.00212 0.06374 0.02223
Hf2 0.00422 -0.01601 -0.01705
Hf3 0.00065 0.00854 0.03508
Hf4 -0.01015 0.01844 -0.04394

Tb1 moved by -0.00003 -0.01500 0.00000; energy -114468.453092
F1 0.00216 -0.01647 0.00177
F2 -0.03482 -0.03080 -0.00599
F3 -0.00139 -0.00172 -0.01003
F4 0.00120 0.00327 0.00896
F5 0.00015 0.00078 -0.00177
F6 -0.00109 0.00439 0.00853
F7 -0.00175 -0.01285 0.00243
F8 0.00003 0.00644 0.00353
F9 0.00013 0.01154 0.00311
F10 0.00175 0.00084 -0.00318
F11 0.00760 0.01490 -0.00686
F12 -0.00173 0.00163 -0.00296
F13 -0.00816 0.01725 -0.00917
F14 0.00024 -0.00646 -0.00227
F15 -0.00625 0.00384 -0.00976
F16 0.00000 -0.00038 0.00021
F17 -0.00055 -0.00854 -0.00709
F18 0.00259 0.00176 0.00486
F19 0.01832 -0.07840 0.00401
F20 -0.00296 0.00278 0.00502
F21 0.00450 0.00534 -0.00954
F22 0.00331 -0.02214 -0.00339
F23 0.00036 -0.01158 -0.00091
F24 -0.02306 -0.02228 0.00562
F25 -0.00428 -0.00400 0.00636
F26 0.00402 -0.02727 0.00661
F27 0.00435 -0.00313 0.00536
F28 -0.00047 0.01959 0.00482
Pr1 -0.00043 -0.00693 0.01096
Pr2 0.01500 -0.06124 -0.00372
Tb1 0.01800 0.28847 -0.00442
Tb2 0.00018 0.00698 -0.00493
Hf1 -0.00241 -0.06711 -0.02358
Hf2 -0.00407 0.01857 0.01824
Hf3 -0.00154 -0.00819 -0.03571
Hf4 0.01106 -0.01887 0.04487

Tb1 moved by 0.00003 0.00438 0.01435; energy -114468.453368
F1 0.01068 0.01028 0.01811
F2 0.02444 0.01317 0.02418
F3 0.00104 0.01234 0.01158
F4 0.00402 -0.00584 0.00121
F5 -0.00026 0.00173 -0.00512
F6 -0.00339 -0.00662 0.00143
F7 -0.00297 0.00531 0.03945
F8 0.00094 -0.01461 -0.01129
F9 0.00051 -0.00430 -0.00569
F10 0.00888 0.00819 -0.01311
F11 -0.00665 -0.00751 0.00773
F12 -0.00724 0.00891 -0.01376
F13 0.00668 -0.00884 0.00941
F14 0.00083 -0.01090 -0.01321
F15 -0.00340 0.00343 -0.00758
F16 -0.00061 0.00172 -0.00538
F17 -0.00003 0.00132 -0.00830
F18 -0.00379 -0.00244 -0.00752
F19 -0.00551 0.02442 0.01704
F20 0.00355 -0.00292 -0.00683
F21 0.00344 0.00322 -0.00773
F22 -0.00179 0.01671 0.01855
F23 -0.00200 -0.01094 0.02297
F24 -0.01611 -0.00523 0.01919
F25 0.00672 0.00226 -0.01225
F26 0.00839 -0.00840 0.02075
F27 -0.00693 0.00132 -0.01132
F28 -0.00076 0.00478 0.00401
Pr1 0.00036 -0.00612 0.02833
Pr2 -0.00191 0.01892 -0.03160
Tb1 -0.00875 -0.07993 -0.23901
Tb2 0.00012 0.00234 0.03118
Hf1 0.00173 0.04252 0.01001
Hf2 -0.01403 -0.03307 0.04864
Hf3 -0.00084 0.04948 0.05199
Hf4 0.00461 -0.02472 0.01394

Tb1 moved by -0.00003 -0.00438 -0.01435; energy -114468.453371
F1 -0.01149 -0.01101 -0.01837
F2 -0.02316 -0.01326 -0.02498
F3 -0.00209 -0.01208 -0.01182
F4 -0.00374 0.00621 -0.00036
F5 0.00026 -0.00074 0.00389
F6 0.00360 0.00651 -0.00099
F7 0.00430 -0.00511 -0.04277
F8 -0.00066 0.01290 0.01076
F9 0.00053 0.00394 0.00576
F10 -0.00856 -0.00862 0.01332
F11 0.00641 0.00797 -0.00802
F12 0.00694 -0.00879 0.01411
F13 -0.00643 0.00878 -0.00984
F14 -0.00066 0.00872 0.01160
F15 0.00333 -0.00391 0.00697
F16 0.00001 -0.00124 0.00596
F17 -0.00030 -0.00103 0.00815
F18 0.00290 0.00323 0.00641
F19 0.00520 -0.02490 -0.01605
F20 -0.00283 0.00336 0.00634
F21 -0.00384 -0.00327 0.00755
F22 0.00168 -0.01725 -0.01803
F23 0.00212 0.01200 -0.01812
F24 0.01587 0.00487 -0.01981
F25 -0.00704 -0.00242 0.01303
F26 -0.00834 0.00783 -0.02068
F27 0.00741 -0.00140 0.01157
F28 0.00048 -0.00321 -0.00345
Pr1 -0.00061 0.00849 -0.02621
Pr2 0.00230 -0.02156 0.02923
Tb1 0.00784 0.08242 0.23943
Tb2 -0.00002 -0.00390 -0.02978
Hf1 -0.00203 -0.04595 -0.01065
Hf2 0.01445 0.03642 -0.04790
Hf3 -0.00009 -0.04810 -0.05246
Hf4 -0.00372 0.02408 -0.01380

Hf1 moved by 0.01500 0.00000 0.00000; energy -114468.452165
F1 -0.00071 0.00137 0.00000
F2 -0.00120 -0.00238 -0.00114
F3 -0.00689 -0.00138 -0.00140
F4 0.00060 -0.00009 0.00056
F5 -0.00427 -0.00086 -0.00425
F6 -0.00078 0.00156 -0.00088
F7 -0.00051 -0.00181 -0.00018
F8 0.00039 -0.00054 -0.00014
F9 0.01406 -0.00700 -0.00426
F10 -0.00016 -0.00037 -0.00022
F11 0.10469 0.02558 -0.05567
F12 -0.00052 0.00049 0.00006
F13 0.04293 -0.02917 0.05530
F14 -0.00606 -0.00501 -0.00048
F15 0.00025 -0.00014 0.00001
F16 0.00367 0.00269 0.00723
F17 -0.00046 0.00145 0.00186
F18 0.05845 -0.04146 0.06129
F19 0.00158 -0.00333 0.00242
F20 0.11115 0.03381 -0.04748
F21 -0.00094 0.00016 0.00055
F22 0.01257 0.01061 0.00612
F23 0.00053 -0.00009 0.00043
F24 -0.00004 0.00085 0.00074
F25 -0.00177 -0.00007 -0.00220
F26 -0.00089 -0.00059 -0.00111
F27 0.00101 -0.00041 0.00111
F28 -0.00509 0.00281 0.00376
Pr1 -0.00650 -0.00018 0.00131
Pr2 0.04547 0.00808 -0.00967
Tb1 -0.00451 0.00290 0.00053
Tb2 0.04826 0.00339 -0.01575
Hf1 -0.41283 -0.00163 0.00103
Hf2 0.00752 0.00403 0.00293
Hf3 -0.00376 -0.00025 0.00010
Hf4 0.00474 -0.00304 -0.00253

Hf1 moved by -0.01500 0.00000 0.00000; energy -114468.452164
F1 0.00152 -0.00209 0.00105
F2 0.00182 0.00194 0.00055
F3 0.00588 0.00187 0.00128
F4 -0.00042 0.00056 0.00018
F5 0.00420 0.00186 0.00306
F6 0.00109 -0.00157 0.00123
F7 -0.00013 0.00144 0.00060
F8 -0.00011 -0.00109 -0.00039
F9 -0.01329 0.00838 0.00534
F10 0.00042 -0.00003 0.00043
F11 -0.11408 -0.02910 0.06228
F12 0.00025 -0.00036 0.00030
F13 -0.04125 0.02704 -0.05241
F14 0.00622 0.00279 -0.00111
F15 -0.00044 -0.00032 -0.00075
F16 -0.00420 -0.00219 -0.00661
F17 0.00013 -0.00130 -0.00211
F18 -0.06159 0.04474 -0.06675
F19 -0.00162 0.00238 -0.00118
F20 -0.10091 -0.03007 0.04073
F21 0.00065 -0.00016 -0.00088
F22 -0.01312 -0.01015 -0.00551
F23 -0.00020 -0.00004 -0.00016
F24 0.00033 -0.00070 -0.00151
F25 0.00141 -0.00010 0.00298
F26 0.00044 0.00065 0.00088
F27 -0.00050 0.00034 -0.00083
F28 0.00482 -0.00120 -0.00328
Pr1 0.00627 0.00258 0.00110
Pr2 -0.04534 -0.01062 0.00772
Tb1 0.00441 -0.00165 -0.00205
Tb2 -0.04801 -0.00473 0.01670
Hf1 0.41359 -0.00144 -0.00114
Hf2 -0.00726 -0.00102 -0.00217
Hf3 0.00286 0.00096 -0.00094
Hf4 -0.00386 0.00239 0.00334

Hf1 moved by 0.00003 0.01500 0.00000; energy -114468.451740
F1 0.00871 -0.01562 0.00639
F2 -0.00625 -0.01283 -0.00069
F3 0.00110 -0.01887 -0.00438
F4 0.00350 -0.00207 0.00636
F5 -0.00660 0.01351 -0.00428
F6 -0.00330 -0.00354 0.00744
F7 -0.00832 -0.01615 0.00610
F8 0.00011 -0.00695 -0.00174
F9 -0.00360 0.13504 0.05197
F10 -0.00697 -0.01162 0.00212
F11 0.04698 0.03302 -0.02838
F12 0.00595 -0.01037 0.00232
F13 -0.03535 0.04544 -0.05171
F14 -0.00025 -0.01395 -0.00061
F15 -0.00498 0.00299 -0.00733
F16 0.00649 0.01447 -0.00182
F17 -0.00017 0.00217 0.00051
F18 -0.03710 0.04715 -0.04339
F19 0.00465 -0.01981 0.00510
F20 0.03276 0.02861 -0.01364
F21 0.00402 0.00297 -0.00590
F22 0.00759 0.13361 0.07355
F23 0.00026 -0.00451 -0.00297
F24 0.00601 0.00057 -0.00966
F25 -0.00339 -0.00394 0.00765
F26 -0.00725 0.00091 -0.01082
F27 0.00307 -0.00274 0.00466
F28 0.00011 0.01040 0.00494
Pr1 0.00223 0.01222 0.05020
Pr2 -0.00604 0.02075 -0.03196
Tb1 -0.00043 0.06620 0.02572
Tb2 -0.00826 -0.01810 -0.03020
Hf1 -0.00125 -0.46837 -0.00035
Hf2 0.00268 0.06162 -0.00926
Hf3 0.00000 0.01447 -0.01312
Hf4 0.00329 -0.01671 0.01716

Hf1 moved by -0.00003 -0.01500 0.00000; energy -114468.451786
F1 -0.00777 0.01481 -0.00530
F2 0.00682 0.01233 0.00006
F3 -0.00216 0.01920 0.00422
F4 -0.00332 0.00252 -0.00564
F5 0.00664 -0.01266 0.00303
F6 0.00361 0.00352 -0.00712
F7 0.00753 0.01568 -0.00564
F8 0.00017 0.00534 0.00123
F9 0.00504 -0.14659 -0.05979
F10 0.00727 0.01123 -0.00184
F11 -0.04735 -0.03178 0.02826
F12 -0.00622 0.01049 -0.00189
F13 0.03701 -0.04546 0.05313
F14 0.00043 0.01193 -0.00093
F15 0.00479 -0.00345 0.00659
F16 -0.00712 -0.01411 0.00235
F17 -0.00016 -0.00203 -0.00080
F18 0.03515 -0.04661 0.04095
F19 -0.00458 0.01885 -0.00398
F20 -0.03255 -0.02891 0.01338
F21 -0.00433 -0.00296 0.00558
F22 -0.00704 -0.12031 -0.06383
F23 0.00007 0.00434 0.00317
F24 -0.00562 -0.00036 0.00880
F25 0.00309 0.00381 -0.00689
F26 0.00671 -0.00081 0.01049
F27 -0.00259 0.00270 -0.00441
F28 -0.00040 -0.00876 -0.00435
Pr1 -0.00249 -0.00973 -0.04823
Pr2 0.00626 -0.02266 0.02977
Tb1 0.00035 -0.06466 -0.02680
Tb2 0.00837 0.01645 0.03194
Hf1 0.00008 0.46514 -0.00137
Hf2 -0.00239 -0.05865 0.00980
Hf3 -0.00089 -0.01378 0.01237
Hf4 -0.00239 0.01590 -0.01632

Hf1 moved by 0.00003 0.00438 0.01435; energy -114468.451540
F1 0.01055 -0.00835 0.01523
F2 -0.00033 0.00172 0.00010
F3 -0.00038 0.00579 0.01640
F4 -0.00640 0.00359 -0.01141
F5 -0.00288 -0.00433 -0.01191
F6 0.00680 0.00607 -0.01431
F7 -0.00967 -0.00863 0.01462
F8 0.00018 -0.00870 -0.00851
F9 -0.00282 0.10816 0.06812
F10 -0.00771 -0.00860 0.00593
F11 -0.06259 -0.01378 0.05501
F12 0.00646 -0.00857 0.00564
F13 0.04576 -0.03167 0.08356
F14 -0.00082 0.01237 0.00564
F15 -0.00858 0.00109 -0.01666
F16 0.00388 -0.00221 -0.01551
F17 0.00024 -0.00822 -0.01729
F18 0.05486 -0.03531 0.08082
F19 -0.00011 0.00250 0.00313
F20 -0.05559 -0.01104 0.04494
F21 0.00800 0.00150 -0.01580
F22 0.00647 0.11039 0.08172
F23 0.00023 -0.00464 -0.01091
F24 0.00620 -0.00104 -0.01159
F25 0.00694 0.00887 -0.01408
F26 -0.00838 -0.00151 -0.01376
F27 -0.00605 0.00691 -0.01077
F28 0.00011 -0.00735 -0.01301
Pr1 -0.00032 0.03859 0.05600
Pr2 0.00810 -0.03770 0.01557
Tb1 -0.00144 0.04187 0.01053
Tb2 0.00278 -0.02250 0.04520
Hf1 -0.00006 -0.13728 -0.47643
Hf2 0.00332 0.00990 -0.04297
Hf3 -0.00084 -0.00831 0.04190
Hf4 0.00410 0.01041 0.05488

Hf1 moved by -0.00003 -0.00438 -0.01435; energy -114468.451567
F1 -0.00967 0.00762 -0.01412
F2 0.00093 -0.00221 -0.00065
F3 -0.00066 -0.00548 -0.01653
F4 0.00661 -0.00312 0.01219
F5 0.00296 0.00525 0.01069
F6 -0.00652 -0.00606 0.01466
F7 0.00897 0.00824 -0.01414
F8 0.00011 0.00713 0.00800
F9 0.00413 -0.11751 -0.07176
F10 0.00805 0.00828 -0.00578
F11 0.06076 0.01327 -0.05530
F12 -0.00680 0.00878 -0.00536
F13 -0.04262 0.02878 -0.08146
F14 0.00101 -0.01449 -0.00731
F15 0.00843 -0.00155 0.01593
F16 -0.00469 0.00264 0.01629
F17 -0.00058 0.00834 0.01704
F18 -0.05892 0.03870 -0.08423
F19 0.00011 -0.00351 -0.00186
F20 0.05746 0.01212 -0.04511
F21 -0.00833 -0.00148 0.01548
F22 -0.00614 -0.09912 -0.07612
F23 0.00010 0.00447 0.01119
F24 -0.00587 0.00114 0.01082
F25 -0.00726 -0.00906 0.01486
F26 0.00786 0.00151 0.01348
F27 0.00655 -0.00700 0.01103
F28 -0.00039 0.00903 0.01356
Pr1 0.00004 -0.03665 -0.05390
Pr2 -0.00780 0.03537 -0.01812
Tb1 0.00135 -0.04017 -0.01210
Tb2 -0.00256 0.02133 -0.04343
Hf1 -0.00029 0.13446 0.47499
Hf2 -0.00306 -0.00699 0.04387
Hf3 -0.00007 0.00901 -0.04273
Hf4 -0.00319 -0.01109 -0.05408

Hf3 moved by 0.01500 0.00000 0.00000; energy -114468.452167
F1 -0.00028 -0.00053 -0.00015
F2 -0.00287 0.00077 0.00308
F3 -0.00060 -0.00149 -0.00220
F4 0.10685 -0.03163 0.04093
F5 -0.00172 0.00233 0.00029
F6 0.05484 0.04597 -0.05872
F7 -0.00009 -0.00033 -0.00002
F8 0.01410 -0.01477 -0.00744
F9 0.00090 -0.00018 -0.00024
F10 -0.00047 0.00026 0.00105
F11 0.00058 0.00036 -0.00067
F12 -0.00046 -0.00089 -0.00106
F13 -0.00151 0.00035 0.00166
F14 -0.00544 -0.00294 -0.00420
F15 -0.00028 0.00094 -0.00020
F16 0.00163 0.00518 -0.00218
F17 -0.00811 0.00145 0.00110
F18 -0.00102 -0.00132 0.00155
F19 0.00401 -0.00232 -0.00471
F20 0.00077 0.00070 -0.00070
F21 -0.00141 -0.00156 0.00045
F22 0.00016 0.00103 0.00076
F23 0.01343 0.00472 0.00461
F24 -0.00003 -0.00044 -0.00038
F25 0.04411 0.03095 -0.05358
F26 -0.00062 0.00034 0.00009
F27 0.10790 -0.02413 0.06445
F28 -0.00456 0.00430 0.00002
Pr1 -0.00496 -0.00141 -0.00024
Pr2 0.04396 -0.00595 0.01428
Tb1 -0.00596 0.00187 -0.00132
Tb2 0.05110 -0.01152 0.00838
Hf1 -0.00344 -0.00104 -0.00094
Hf2 0.00444 0.00436 0.00334
Hf3 -0.41233 -0.00127 -0.00535
Hf4 0.00739 -0.00216 -0.00173

Hf3 moved by -0.01500 0.00000 0.00000; energy -114468.452178
F1 0.00114 -0.00019 0.00123
F2 0.00356 -0.00117 -0.00362
F3 -0.00043 0.00184 0.00210
F4 -0.11661 0.03573 -0.04648
F5 0.00172 -0.00136 -0.00155
F6 -0.05260 -0.04341 0.05518
F7 -0.00059 -0.00005 0.00048
F8 -0.01340 0.01144 0.00600
F9 0.00013 -0.00017 0.00036
F10 0.00074 -0.00064 -0.00082
F11 -0.00090 0.00001 0.00048
F12 0.00020 0.00103 0.00142
F13 0.00182 -0.00050 -0.00200
F14 0.00562 0.00077 0.00253
F15 0.00005 -0.00139 -0.00056
F16 -0.00220 -0.00471 0.00275
F17 0.00777 -0.00112 -0.00134
F18 0.00014 0.00204 -0.00262
F19 -0.00408 0.00140 0.00598
F20 -0.00007 -0.00031 0.00023
F21 0.00115 0.00157 -0.00080
F22 -0.00035 0.00112 0.00086
F23 -0.01298 -0.00326 -0.00323
F24 0.00032 0.00058 -0.00040
F25 -0.04603 -0.03332 0.05783
F26 0.00016 -0.00030 -0.00035
F27 -0.09875 0.02069 -0.05726
F28 0.00429 -0.00273 0.00053
Pr1 0.00469 0.00357 0.00237
Pr2 -0.04387 0.00374 -0.01695
Tb1 0.00584 -0.00034 0.00011
Tb2 -0.05089 0.00986 -0.00666
Hf1 0.00318 -0.00195 0.00014
Hf2 -0.00416 -0.00131 -0.00253
Hf3 0.41188 0.00143 0.00413
Hf4 -0.00648 0.00141 0.00246

Hf3 moved by 0.00003 0.01500 0.00000; energy -114468.451773
F1 -0.00347 0.00229 -0.00510
F2 0.00782 0.01213 -0.00495
F3 -0.00039 0.00252 0.00094
F4 -0.03780 0.03094 -0.01511
F5 0.00625 -0.01218 -0.00003
F6 0.04155 0.05605 -0.04934
F7 0.00423 0.00248 -0.00639
F8 -0.01184 0.13868 0.07054
F9 0.00040 -0.00481 -0.00294
F10 0.00629 0.00073 -0.00967
F11 -0.00306 -0.00328 0.00440
F12 -0.00529 0.00071 -0.00872
F13 0.00334 -0.00448 0.00695
F14 -0.00019 0.00875 0.00452
F15 0.00653 -0.01547 0.00538
F16 -0.00427 -0.01865 0.00601
F17 -0.00160 -0.01775 -0.00494
F18 0.00306 -0.00288 0.00741
F19 -0.00652 0.01405 -0.00253
F20 -0.00301 -0.00164 0.00599
F21 -0.00754 -0.01497 0.00603
F22 -0.00014 -0.00431 -0.00106
F23 0.00037 0.12342 0.05759
F24 -0.00626 -0.00999 0.00004
F25 0.03482 0.04427 -0.04736
F26 0.00649 -0.01018 0.00038
F27 -0.03958 0.02790 -0.02511
F28 0.00048 -0.01333 -0.00007
Pr1 0.00161 0.06802 0.02415
Pr2 0.00872 -0.01676 -0.03332
Tb1 -0.00241 0.00918 0.04764
Tb2 0.00816 0.01814 -0.03051
Hf1 -0.00075 0.01264 -0.01376
Hf2 -0.00257 -0.01486 0.01664
Hf3 -0.00207 -0.46621 0.00195
Hf4 -0.00135 0.05885 -0.00565

Hf3 moved by -0.00003 -0.01500 0.00000; energy -114468.451776
F1 0.00433 -0.00301 0.00618
F2 -0.00723 -0.01265 0.00437
F3 -0.00065 -0.00217 -0.00109
F4 0.03844 -0.03123 0.01599
F5 -0.00621 0.01308 -0.00127
F6 -0.03963 -0.05588 0.04764
F7 -0.00491 -0.00286 0.00684
F8 0.01105 -0.12845 -0.06313
F9 0.00064 0.00443 0.00299
F10 -0.00594 -0.00108 0.00981
F11 0.00278 0.00369 -0.00462
F12 0.00495 -0.00052 0.00899
F13 -0.00307 0.00438 -0.00732
F14 0.00038 -0.01086 -0.00607
F15 -0.00662 0.01494 -0.00611
F16 0.00355 0.01907 -0.00557
F17 0.00130 0.01784 0.00461
F18 -0.00392 0.00357 -0.00848
F19 0.00652 -0.01507 0.00374
F20 0.00370 0.00201 -0.00645
F21 0.00717 0.01490 -0.00636
F22 -0.00004 0.00645 0.00270
F23 -0.00009 -0.13317 -0.06539
F24 0.00656 0.01011 -0.00074
F25 -0.03668 -0.04447 0.05000
F26 -0.00697 0.01022 -0.00056
F27 0.03984 -0.02711 0.02520
F28 -0.00076 0.01504 0.00068
Pr1 -0.00190 -0.06554 -0.02158
Pr2 -0.00845 0.01420 0.03135
Tb1 0.00231 -0.00757 -0.04923
Tb2 -0.00801 -0.01911 0.03191
Hf1 0.00047 -0.01562 0.01300
Hf2 0.00283 0.01774 -0.01580
Hf3 0.00205 0.46423 -0.00245
Hf4 0.00221 -0.05952 0.00622

Hf3 moved by 0.00003 0.00438 0.01435; energy -114468.451553
F1 -0.00779 0.00044 -0.01496
F2 0.00378 -0.00453 -0.01213
F3 -0.00066 -0.00865 -0.01686
F4 0.05194 -0.00996 0.04296
F5 0.00048 0.00358 -0.00005
F6 -0.04966 -0.03795 0.07720
F7 0.00802 0.00048 -0.01598
F8 -0.00891 0.10166 0.07318
F9 0.00050 -0.00437 -0.01056
F10 0.00763 -0.00147 -0.01281
F11 0.00631 0.00722 -0.01088
F12 -0.00584 -0.00099 -0.01112
F13 -0.00686 0.00877 -0.01407
F14 0.00000 -0.00932 -0.01471
F15 0.00797 -0.00797 0.01347
F16 -0.00028 0.00501 0.00276
F17 0.00014 0.00685 0.01830
F18 -0.00718 0.00620 -0.01529
F19 -0.00357 -0.00296 -0.01528
F20 0.00673 0.00345 -0.01184
F21 -0.00903 -0.00729 0.01431
F22 -0.00026 -0.00677 -0.00794
F23 0.00059 0.11353 0.08338
F24 -0.00731 -0.00972 0.00378
F25 -0.04512 -0.03121 0.07758
F26 0.00780 -0.00882 0.00457
F27 0.06830 -0.01371 0.06101
F28 0.00053 0.01198 0.00601
Pr1 0.00225 0.03962 0.00939
Pr2 -0.00215 -0.02400 0.04367
Tb1 0.00033 0.03684 0.05522
Tb2 -0.00710 -0.03776 0.01829
Hf1 0.00020 -0.00956 0.04172
Hf2 -0.00346 0.01279 0.05472
Hf3 -0.00627 -0.13260 -0.47614
Hf4 -0.00206 0.01120 -0.04094

Hf3 moved by -0.00003 -0.00438 -0.01435; energy -114468.451554
F1 0.00868 -0.00115 0.01607
F2 -0.00326 0.00406 0.01159
F3 -0.00036 0.00898 0.01675
F4 -0.05273 0.01100 -0.04198
F5 -0.00046 -0.00266 -0.00117
F6 0.05262 0.04050 -0.07871
F7 -0.00875 -0.00086 0.01646
F8 0.00852 -0.09463 -0.07028
F9 0.00053 0.00400 0.01071
F10 -0.00732 0.00102 0.01301
F11 -0.00662 -0.00686 0.01068
F12 0.00555 0.00107 0.01149
F13 0.00715 -0.00894 0.01372
F14 0.00018 0.00724 0.01311
F15 -0.00815 0.00752 -0.01421
F16 -0.00033 -0.00460 -0.00215
F17 -0.00047 -0.00676 -0.01861
F18 0.00634 -0.00545 0.01423
F19 0.00372 0.00199 0.01673
F20 -0.00606 -0.00305 0.01143
F21 0.00872 0.00731 -0.01463
F22 0.00007 0.00898 0.00958
F23 -0.00031 -0.12360 -0.08821
F24 0.00770 0.00997 -0.00463
F25 0.04220 0.02857 -0.07487
F26 -0.00835 0.00895 -0.00490
F27 -0.06567 0.01256 -0.06055
F28 -0.00082 -0.01034 -0.00553
Pr1 -0.00252 -0.03710 -0.00735
Pr2 0.00231 0.02194 -0.04556
Tb1 -0.00040 -0.03578 -0.05684
Tb2 0.00719 0.03629 -0.01719
Hf1 -0.00045 0.00654 -0.04254
Hf2 0.00372 -0.00975 -0.05396
Hf3 0.00484 0.13505 0.47642
Hf4 0.00296 -0.01201 0.04191
```

The force constants are Φ(iα, jβ) = −ΔF(jβ)/Δu(iα), with the forces at rest taken off. In the first cell the force on F1 changes by -0.12490 eV/Å along its shift, so its spring that way is 0.12490/0.015 = 8.327 eV/Å² from this one sense. The two senses are averaged, and symmetry supplies the other atoms.

An exact Φ is symmetric, and each row sums to zero over the atoms, since moving the whole crystal costs nothing. The raw one is asymmetric by 0.00065 eV/Å² in root mean square and 0.011 at most, and its sums miss zero by up to 0.00019. Both faults were taken out. That repair, weighted by the masses and applied to a mode's eigenvector, measures the mode's noise, which is taken as no less than the root-mean-square asymmetry divided by the mode's mean mass, weighted by the squared displacements. For the lowest mode its size is 4.79e-05 eV/Å²/amu, which is worth 521.47 × √4.79e-05 = 3.6 cm⁻¹. A mode whose frequency is under its own noise can't be told from zero.

Each site's own block of Φ gives the springs that hold it when all other atoms stand still, and the frequencies at which it would rattle alone:

| Site | Atoms | Principal springs (eV/Å²) | Lone frequencies (cm⁻¹) |
| --- | --- | --- | --- |
| F1 | 2 | 2.33 3.09 18.40 | 183 210 513 |
| F2 | 2 | 2.96 3.34 12.45 | 206 219 422 |
| F3 | 2 | 2.14 4.08 18.13 | 175 242 509 |
| F4 | 2 | 1.84 3.83 17.95 | 162 234 507 |
| F5 | 2 | 2.77 3.17 12.25 | 199 213 419 |
| F6 | 2 | 1.99 3.07 18.32 | 169 210 512 |
| F7 | 2 | 1.99 4.09 17.67 | 169 242 503 |
| F8 | 2 | 1.89 2.26 19.46 | 165 180 528 |
| F10 | 2 | 2.19 2.78 18.88 | 177 199 520 |
| F12 | 2 | 1.85 2.64 19.01 | 163 195 522 |
| F14 | 2 | 2.08 2.72 19.78 | 173 197 532 |
| F17 | 2 | 2.50 3.80 18.04 | 189 233 508 |
| F24 | 2 | 1.92 3.01 19.36 | 166 208 526 |
| F26 | 2 | 2.27 3.18 18.73 | 180 213 518 |
| Pr1 | 2 | 12.83 17.71 18.38 | 157 185 188 |
| Tb1 | 2 | 14.71 16.76 19.54 | 159 169 183 |
| Hf1 | 2 | 27.55 31.12 33.17 | 205 218 225 |
| Hf3 | 2 | 27.45 31.01 33.27 | 205 217 225 |

#### The modes

Dividing Φ by the square roots of the two masses gives the dynamical matrix, whose eigenvalues are the squared frequencies. Three are the crystal's rigid translations, which leaves 105 optical modes. The matrix was first split by the point group's representations, so that each mode has a label however close two frequencies lie. By symmetry the optical modes are 54Ag, allowed in Raman spectra alone; 51Au, allowed in infrared spectra alone.

For the highest mode the eigenvalue is 1.5471 eV/Å²/amu, and 521.47 × √1.5471 = 648.6 cm⁻¹. These are transverse frequencies, without the field of a long polar wave. The number of atoms that take part is the inverse of the sum of the squares of their shares of the kinetic energy.

| Mode | cm⁻¹ | THz | Symmetry | Allowed in | Atoms taking part | Kinetic energy and motion |
| --- | --- | --- | --- | --- | --- | --- |
| 1 | 52.7 | 1.58 | Ag | Raman | 16.7 | Hf 40%, F 38% |
| 2 | 53.9 | 1.62 | Ag | Raman | 22.2 | F 56%, Hf 25% |
| 3 | 60.4 | 1.81 | Ag | Raman | 17.3 | F 89% |
| 4 | 64.5 | 1.93 | Au | infrared | 23.3 | F 76%, Hf 20% |
| 5 | 65.1 | 1.95 | Ag | Raman | 18.1 | F 66%, Hf 27% |
| 6 | 66.3 | 1.99 | Ag | Raman | 23.3 | F 58%, Hf 17%, Pr 15% |
| 7 | 76.3 | 2.29 | Au | infrared | 15.1 | F 53%, Hf 46% |
| 8 | 77.6 | 2.33 | Ag | Raman | 22.9 | F 57%, Tb 20%, Hf 17% |
| 9 | 82.2 | 2.47 | Ag | Raman | 17.2 | F 48%, Hf 34% |
| 10 | 83.6 | 2.51 | Ag | Raman | 19.1 | F 48%, Hf 23%, Pr 21% |
| 11 | 85.5 | 2.56 | Au | infrared | 23.2 | F 51%, Hf 24% |
| 12 | 88.1 | 2.64 | Ag | Raman | 15.7 | F 43%, Hf 43% |
| 13 | 93.9 | 2.81 | Au | infrared | 27.6 | F 88% |
| 14 | 96.9 | 2.90 | Ag | Raman | 23.7 | F 59%, Hf 19%, Tb 16% |
| 15 | 102.4 | 3.07 | Au | infrared | 19.2 | F 75%, Hf 16% |
| 16 | 108.7 | 3.26 | Au | infrared | 19.2 | F 52%, Hf 36% |
| 17 | 109.3 | 3.28 | Ag | Raman | 22.4 | F 66%, Hf 20% |
| 18 | 111.3 | 3.34 | Ag | Raman | 22.6 | F 57%, Pr 19%, Hf 18% |
| 19 | 113.5 | 3.40 | Au | infrared | 23.6 | F 85% |
| 20 | 116.8 | 3.50 | Ag | Raman | 20.6 | F 55%, Pr 18%, Tb 15% |
| 21 | 120.1 | 3.60 | Au | infrared | 16.0 | F 90% |
| 22 | 124.5 | 3.73 | Ag | Raman | 22.9 | F 60%, Hf 28% |
| 23 | 128.7 | 3.86 | Au | infrared | 21.3 | F 58%, Tb 19% |
| 24 | 129.0 | 3.87 | Ag | Raman | 19.8 | F 77% |
| 25 | 130.3 | 3.91 | Au | infrared | 21.4 | F 71%, Hf 19% |
| 26 | 131.0 | 3.93 | Ag | Raman | 24.8 | F 77% |
| 27 | 132.8 | 3.98 | Au | infrared | 21.0 | F 60%, Tb 21% |
| 28 | 133.7 | 4.01 | Ag | Raman | 20.0 | F 67% |
| 29 | 139.5 | 4.18 | Au | infrared | 18.2 | F 68%, Pr 20% |
| 30 | 144.1 | 4.32 | Au | infrared | 20.2 | F 53%, Hf 23%, Pr 18% |
| 31 | 146.3 | 4.38 | Ag | Raman | 23.6 | F 61%, Hf 21% |
| 32 | 149.5 | 4.48 | Au | infrared | 23.4 | F 66% |
| 33 | 151.2 | 4.53 | Ag | Raman | 25.5 | F 59%, Hf 17% |
| 34 | 153.8 | 4.61 | Au | infrared | 20.2 | F 75% |
| 35 | 156.4 | 4.69 | Au | infrared | 18.7 | F 78% |
| 36 | 158.4 | 4.75 | Au | infrared | 22.4 | F 67% |
| 37 | 161.9 | 4.85 | Au | infrared | 24.8 | F 77% |
| 38 | 166.8 | 5.00 | Ag | Raman | 22.4 | F 79% |
| 39 | 167.1 | 5.01 | Au | infrared | 21.7 | F 88% |
| 40 | 171.3 | 5.14 | Ag | Raman | 19.6 | F 73% |
| 41 | 174.2 | 5.22 | Au | infrared | 14.5 | F 81% |
| 42 | 174.8 | 5.24 | Ag | Raman | 21.1 | F 85% |
| 43 | 178.9 | 5.36 | Ag | Raman | 20.7 | F 87% |
| 44 | 179.5 | 5.38 | Au | infrared | 22.9 | F 67%, Pr 16% |
| 45 | 181.1 | 5.43 | Ag | Raman | 23.2 | F 90% |
| 46 | 190.4 | 5.71 | Au | infrared | 18.5 | F 80% |
| 47 | 193.1 | 5.79 | Au | infrared | 22.6 | F 83% |
| 48 | 194.1 | 5.82 | Ag | Raman | 21.1 | F 87% |
| 49 | 197.0 | 5.91 | Au | infrared | 12.1 | F 78% |
| 50 | 205.8 | 6.17 | Ag | Raman | 19.3 | F 73%, Tb 16% |
| 51 | 208.8 | 6.26 | Au | infrared | 23.7 | F 79%, Hf 19% |
| 52 | 209.7 | 6.29 | Au | infrared | 16.3 | F 77%, Hf 15% |
| 53 | 211.3 | 6.34 | Ag | Raman | 22.6 | F 79% |
| 54 | 221.6 | 6.64 | Au | infrared | 26.3 | F 69% |
| 55 | 221.9 | 6.65 | Ag | Raman | 19.1 | F 75%, Hf 16% |
| 56 | 223.0 | 6.69 | Au | infrared | 23.5 | F 65%, Tb 17% |
| 57 | 226.3 | 6.78 | Ag | Raman | 16.0 | F 73%, Hf 19% |
| 58 | 236.2 | 7.08 | Au | infrared | 16.8 | F 81% |
| 59 | 238.8 | 7.16 | Ag | Raman | 18.3 | F 88% |
| 60 | 239.4 | 7.18 | Au | infrared | 20.0 | F 71% |
| 61 | 242.0 | 7.26 | Au | infrared | 26.8 | F 81% |
| 62 | 246.4 | 7.39 | Ag | Raman | 24.2 | F 90% |
| 63 | 252.0 | 7.56 | Ag | Raman | 22.0 | F 72% |
| 64 | 255.9 | 7.67 | Au | infrared | 20.8 | F 84% |
| 65 | 257.1 | 7.71 | Ag | Raman | 18.5 | F 88% |
| 66 | 260.0 | 7.79 | Au | infrared | 18.2 | F 92% |
| 67 | 260.6 | 7.81 | Ag | Raman | 24.8 | F 83% |
| 68 | 263.3 | 7.89 | Ag | Raman | 15.0 | F 86% |
| 69 | 267.9 | 8.03 | Ag | Raman | 14.7 | F 95% |
| 70 | 272.5 | 8.17 | Au | infrared | 18.9 | F 96% |
| 71 | 279.1 | 8.37 | Ag | Raman | 19.1 | F 92% |
| 72 | 279.4 | 8.37 | Au | infrared | 16.7 | F 95% |
| 73 | 281.6 | 8.44 | Ag | Raman | 18.7 | F 92% |
| 74 | 286.9 | 8.60 | Au | infrared | 21.3 | F 89% |
| 75 | 288.7 | 8.66 | Ag | Raman | 16.7 | F 71% |
| 76 | 289.5 | 8.68 | Au | infrared | 12.7 | F 92% |
| 77 | 303.8 | 9.11 | Ag | Raman | 20.0 | F 87% |
| 78 | 398.1 | 11.94 | Au | infrared | 4.6 | F 96% |
| 79 | 398.2 | 11.94 | Ag | Raman | 4.6 | F 96% |
| 80 | 425.6 | 12.76 | Ag | Raman | 6.7 | F 94% |
| 81 | 436.6 | 13.09 | Au | infrared | 6.5 | F 96% |
| 82 | 464.6 | 13.93 | Au | infrared | 18.3 | F 89%; stretches Hf–F |
| 83 | 468.3 | 14.04 | Ag | Raman | 18.0 | F 88%; stretches Hf–F |
| 84 | 472.4 | 14.16 | Au | infrared | 15.1 | F 89%; stretches Hf–F |
| 85 | 472.5 | 14.17 | Ag | Raman | 16.6 | F 89%; stretches Hf–F |
| 86 | 480.1 | 14.39 | Au | infrared | 18.7 | F 90%; stretches Hf–F |
| 87 | 482.4 | 14.46 | Ag | Raman | 14.0 | F 89%; stretches Hf–F |
| 88 | 484.3 | 14.52 | Au | infrared | 18.4 | F 90%; stretches Hf–F |
| 89 | 485.4 | 14.55 | Ag | Raman | 18.2 | F 89%; stretches Hf–F |
| 90 | 490.6 | 14.71 | Au | infrared | 19.0 | F 90%; stretches Hf–F |
| 91 | 493.8 | 14.80 | Ag | Raman | 9.9 | F 89%; stretches Hf–F |
| 92 | 499.9 | 14.99 | Ag | Raman | 10.5 | F 96%; stretches Hf–F |
| 93 | 505.8 | 15.16 | Ag | Raman | 16.2 | F 100%; stretches Hf–F |
| 94 | 507.6 | 15.22 | Au | infrared | 11.4 | F 100%; stretches Hf–F |
| 95 | 510.3 | 15.30 | Ag | Raman | 16.4 | F 99%; stretches Hf–F |
| 96 | 510.7 | 15.31 | Au | infrared | 11.5 | F 99%; stretches Hf–F |
| 97 | 515.3 | 15.45 | Ag | Raman | 15.3 | F 100%; stretches Hf–F |
| 98 | 518.1 | 15.53 | Au | infrared | 15.9 | F 99%; stretches Hf–F |
| 99 | 592.3 | 17.76 | Au | infrared | 12.5 | F 99%; stretches Hf–F |
| 100 | 606.7 | 18.19 | Ag | Raman | 29.4 | F 90%; stretches Hf–F |
| 101 | 614.8 | 18.43 | Au | infrared | 19.4 | F 89%; stretches Hf–F |
| 102 | 629.8 | 18.88 | Au | infrared | 19.7 | F 100%; stretches Hf–F |
| 103 | 634.7 | 19.03 | Au | infrared | 18.1 | F 98%; stretches Hf–F |
| 104 | 638.9 | 19.16 | Ag | Raman | 24.1 | F 98%; stretches Hf–F |
| 105 | 648.6 | 19.44 | Ag | Raman | 23.5 | F 100%; stretches Hf–F |

The eigenvectors of the lowest and highest modes follow, weighted by mass and of unit length, with one partner of any degenerate set:

| Atom | 53 cm⁻¹ (Ag) | 54 cm⁻¹ (Ag) | 60 cm⁻¹ (Ag) | 639 cm⁻¹ (Ag) | 649 cm⁻¹ (Ag) |
| --- | --- | --- | --- | --- | --- |
| F1 | 0.000 0.099 -0.043 | -0.158 -0.010 0.078 | -0.038 -0.081 0.030 | -0.115 0.062 -0.129 | -0.131 0.068 -0.149 |
| F2 | 0.023 -0.013 -0.046 | -0.028 0.047 -0.107 | 0.026 0.011 0.015 | -0.003 -0.002 -0.019 | 0.013 0.000 0.001 |
| F3 | 0.056 0.063 0.006 | -0.044 0.039 -0.052 | 0.219 0.036 -0.040 | 0.000 -0.138 -0.111 | 0.001 -0.146 -0.118 |
| F4 | -0.032 -0.156 0.070 | 0.186 0.142 -0.096 | -0.013 0.102 -0.015 | -0.148 0.049 -0.112 | 0.140 -0.044 0.108 |
| F5 | -0.028 -0.023 -0.049 | -0.028 -0.058 0.104 | 0.019 0.014 -0.016 | -0.002 0.002 0.018 | 0.000 -0.017 0.001 |
| F6 | 0.010 -0.099 0.053 | 0.192 -0.010 0.098 | -0.023 -0.062 -0.055 | 0.121 0.072 -0.140 | -0.114 -0.065 0.131 |
| F7 | -0.050 0.153 -0.073 | -0.154 0.089 -0.093 | -0.077 0.293 0.004 | 0.133 0.045 -0.102 | 0.150 0.048 -0.119 |
| F8 | -0.021 0.006 -0.104 | 0.049 -0.052 0.106 | 0.151 0.024 -0.043 | -0.008 0.195 0.110 | 0.006 -0.179 -0.099 |
| F9 | -0.056 -0.063 -0.006 | 0.044 -0.039 0.052 | -0.219 -0.036 0.040 | 0.000 0.138 0.111 | -0.001 0.146 0.118 |
| F10 | -0.032 -0.006 -0.124 | -0.008 -0.042 0.077 | 0.031 -0.213 -0.090 | -0.158 -0.076 0.110 | -0.157 -0.078 0.108 |
| F11 | 0.032 0.006 0.124 | 0.008 0.042 -0.077 | -0.031 0.213 0.090 | 0.158 0.076 -0.110 | 0.157 0.078 -0.108 |
| F12 | 0.001 0.039 -0.079 | 0.032 -0.026 -0.083 | 0.096 0.111 0.032 | 0.128 -0.098 0.144 | 0.129 -0.101 0.137 |
| F13 | -0.001 -0.039 0.079 | -0.032 0.026 0.083 | -0.096 -0.111 -0.032 | -0.128 0.098 -0.144 | -0.129 0.101 -0.137 |
| F14 | -0.026 -0.027 0.130 | -0.008 -0.043 0.067 | -0.285 -0.067 0.127 | 0.005 0.187 0.104 | 0.005 0.210 0.118 |
| F15 | 0.032 0.156 -0.070 | -0.186 -0.142 0.096 | 0.013 -0.102 0.015 | 0.148 -0.049 0.112 | -0.140 0.044 -0.108 |
| F16 | -0.023 0.013 0.046 | 0.028 -0.047 0.107 | -0.026 -0.011 -0.015 | 0.003 0.002 0.019 | -0.013 0.000 -0.001 |
| F17 | -0.059 0.062 -0.010 | -0.032 -0.059 0.053 | 0.111 0.016 -0.004 | -0.003 0.139 0.121 | 0.003 -0.137 -0.121 |
| F18 | 0.000 -0.099 0.043 | 0.158 0.010 -0.078 | 0.038 0.081 -0.030 | 0.115 -0.062 0.129 | 0.131 -0.068 0.149 |
| F19 | 0.028 0.023 0.049 | 0.028 0.058 -0.104 | -0.019 -0.014 0.016 | 0.002 -0.002 -0.018 | 0.000 0.017 -0.001 |
| F20 | 0.050 -0.153 0.073 | 0.154 -0.089 0.093 | 0.077 -0.293 -0.004 | -0.133 -0.045 0.102 | -0.150 -0.048 0.119 |
| F21 | -0.010 0.099 -0.053 | -0.192 0.010 -0.098 | 0.023 0.062 0.055 | -0.121 -0.072 0.140 | 0.114 0.065 -0.131 |
| F22 | 0.026 0.027 -0.130 | 0.008 0.043 -0.067 | 0.285 0.067 -0.127 | -0.005 -0.187 -0.104 | -0.005 -0.210 -0.118 |
| F23 | 0.059 -0.062 0.010 | 0.032 0.059 -0.053 | -0.111 -0.016 0.004 | 0.003 -0.139 -0.121 | -0.003 0.137 0.121 |
| F24 | -0.003 0.042 -0.086 | 0.016 0.031 0.085 | 0.106 -0.177 -0.035 | 0.142 0.107 -0.149 | -0.139 -0.105 0.139 |
| F25 | 0.003 -0.042 0.086 | -0.016 -0.031 -0.085 | -0.106 0.177 0.035 | -0.142 -0.107 0.149 | 0.139 0.105 -0.139 |
| F26 | 0.023 -0.011 -0.133 | -0.030 0.056 -0.062 | 0.057 0.078 0.045 | -0.162 0.076 -0.117 | 0.154 -0.075 0.110 |
| F27 | -0.023 0.011 0.133 | 0.030 -0.056 0.062 | -0.057 -0.078 -0.045 | 0.162 -0.076 0.117 | -0.154 0.075 -0.110 |
| F28 | 0.021 -0.006 0.104 | -0.049 0.052 -0.106 | -0.151 -0.024 0.043 | 0.008 -0.195 -0.110 | -0.006 0.179 0.099 |
| Pr1 | -0.054 0.035 -0.221 | -0.120 -0.084 0.142 | 0.006 -0.091 0.091 | -0.003 0.002 -0.069 | -0.007 0.025 0.000 |
| Pr2 | 0.054 -0.035 0.221 | 0.120 0.084 -0.142 | -0.006 0.091 -0.091 | 0.003 -0.002 0.069 | 0.007 -0.025 0.000 |
| Tb1 | 0.041 0.057 -0.235 | -0.149 0.114 -0.136 | 0.069 0.028 0.023 | -0.004 -0.003 0.061 | 0.006 0.022 0.003 |
| Tb2 | -0.041 -0.057 0.235 | 0.149 -0.114 0.136 | -0.069 -0.028 -0.023 | 0.004 0.003 -0.061 | -0.006 -0.022 -0.003 |
| Hf1 | 0.034 -0.271 0.131 | 0.224 -0.008 -0.024 | -0.072 0.027 -0.056 | -0.003 -0.003 0.015 | -0.002 0.001 0.003 |
| Hf2 | -0.034 0.271 -0.131 | -0.224 0.008 0.024 | 0.072 -0.027 0.056 | 0.003 0.003 -0.015 | 0.002 -0.001 -0.003 |
| Hf3 | 0.000 -0.284 0.163 | 0.263 0.033 0.052 | -0.126 0.026 -0.090 | 0.001 -0.005 -0.011 | -0.002 -0.001 0.003 |
| Hf4 | 0.000 0.284 -0.163 | -0.263 -0.033 -0.052 | 0.126 -0.026 0.090 | -0.001 0.005 0.011 | 0.002 0.001 -0.003 |

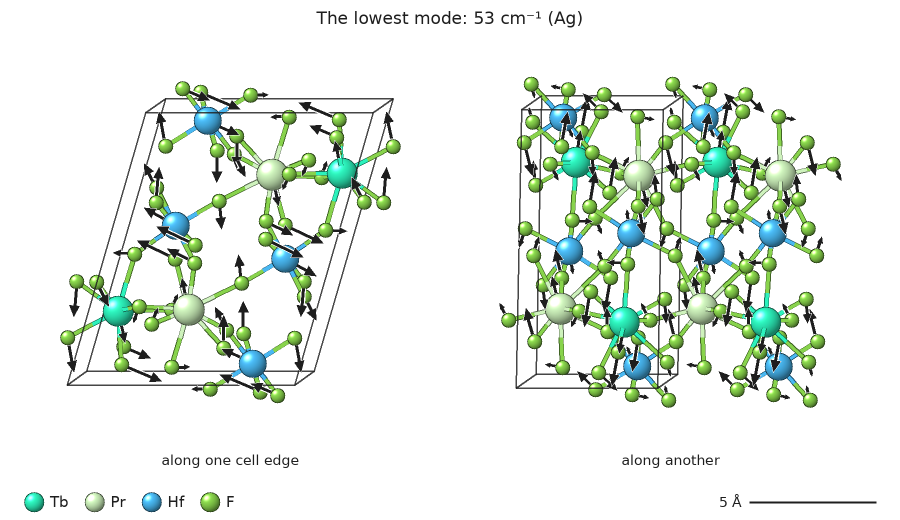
The lowest mode of ordering F1-2 (P-1), at 53 cm⁻¹ (Ag). Its kinetic energy and motion: Hf 40%, F 38%. The arrows give the atoms' displacements, much enlarged and seen along two edges of the cell. Those under 15% of the largest are left out.

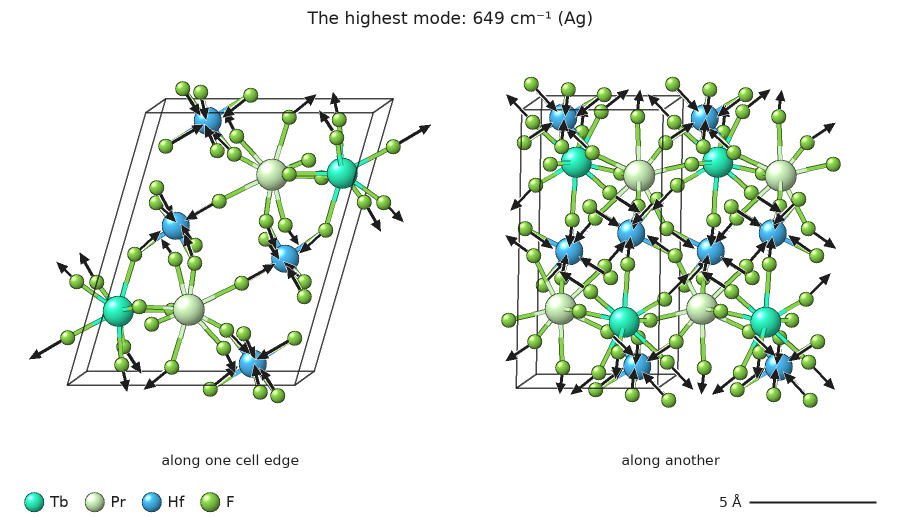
The highest mode of ordering F1-2 (P-1), at 649 cm⁻¹ (Ag). Its kinetic energy and motion: F 100%; stretches Hf–F. The arrows give the atoms' displacements, much enlarged and seen along two edges of the cell. Those under 15% of the largest are left out.

#### Convergence and error bars

To test the settings, a mode was frozen in, by 0.03 Å for the atom that moves most, in both senses. The table has its normal coordinate Q in Å √amu, and the returned forces projected on it, in eV/(Å √amu). The frequency is 521.47 times the root of (F₋ − F₊)/2Q.

| Mode | k-mesh | Cutoff (eV) | Q | F₊ | F₋ | cm⁻¹ |
| --- | --- | --- | --- | --- | --- | --- |
| 179 cm⁻¹ (Au) | 4×3×2 | 500 | 0.56679 | -0.067165 | 0.067165 | 179.51 |
| 179 cm⁻¹ (Au) | 6×4×3 | 500 | 0.56679 | -0.067165 | 0.067165 | 179.51 |
| 179 cm⁻¹ (Au) | 4×3×2 | 650 | 0.56679 | -0.067179 | 0.067179 | 179.53 |
| 649 cm⁻¹ (Ag) | 4×3×2 | 500 | 0.54350 | -0.871567 | 0.813607 | 649.29 |
| 649 cm⁻¹ (Ag) | 6×4×3 | 500 | 0.54350 | -0.871558 | 0.813621 | 649.29 |
| 649 cm⁻¹ (Ag) | 4×3×2 | 650 | 0.54350 | -0.870641 | 0.813785 | 649.14 |

So the mode at 179 cm⁻¹ (Au) moves by 0.00 for the finer mesh, 0.02 for the higher cutoff, 0.02 for freezing the mode in place of single atoms and 0.05 for the noise in the force constants, which add in quadrature to ±0.1 cm⁻¹.

So the mode at 649 cm⁻¹ (Ag) moves by 0.00 for the finer mesh, 0.14 for the higher cutoff, 0.68 for freezing the mode in place of single atoms and 0.02 for the noise in the force constants, which add in quadrature to ±0.7 cm⁻¹.

The error bars are numerical, and rounded up. They leave out the functional's own error, which is usually the larger, and all effects of temperature.

#### Against the learned potential

The search for structures calculated the same modes in its learned interatomic potential, which is neither PET-MAD nor PET-OMat, and returned the frequencies in the last column.

| Place | DFT (cm⁻¹) | Potential (cm⁻¹) |
| --- | --- | --- |
| 1 | 53 | 53 |
| 2 | 54 | 54 |
| 3 | 60 | 63 |
| 4 | 64 | 65 |
| 5 | 65 | 69 |
| 6 | 66 | 70 |
| 7 | 76 | 78 |
| 8 | 78 | 79 |
| 9 | 82 | 83 |
| 10 | 84 | 86 |
| 11 | 85 | 86 |
| 12 | 88 | 88 |
| 13 | 94 | 93 |
| 14 | 97 | 98 |
| 15 | 102 | 103 |
| 16 | 109 | 105 |
| 17 | 109 | 111 |
| 18 | 111 | 113 |
| 19 | 114 | 116 |
| 20 | 117 | 117 |
| 21 | 120 | 125 |
| 22 | 125 | 125 |
| 23 | 129 | 126 |
| 24 | 129 | 128 |
| 25 | 130 | 132 |
| 26 | 131 | 133 |
| 27 | 133 | 133 |
| 28 | 134 | 134 |
| 29 | 139 | 143 |
| 30 | 144 | 145 |
| 31 | 146 | 147 |
| 32 | 150 | 149 |
| 33 | 151 | 151 |
| 34 | 154 | 153 |
| 35 | 156 | 155 |
| 36 | 158 | 158 |
| 37 | 162 | 163 |
| 38 | 167 | 168 |
| 39 | 167 | 168 |
| 40 | 171 | 171 |
| 41 | 174 | 174 |
| 42 | 175 | 176 |
| 43 | 179 | 178 |
| 44 | 179 | 179 |
| 45 | 181 | 180 |
| 46 | 190 | 187 |
| 47 | 193 | 191 |
| 48 | 194 | 191 |
| 49 | 197 | 199 |
| 50 | 206 | 202 |
| 51 | 209 | 206 |
| 52 | 210 | 210 |
| 53 | 211 | 211 |
| 54 | 222 | 216 |
| 55 | 222 | 223 |
| 56 | 223 | 224 |
| 57 | 226 | 228 |
| 58 | 236 | 234 |
| 59 | 239 | 238 |
| 60 | 239 | 238 |
| 61 | 242 | 240 |
| 62 | 246 | 245 |
| 63 | 252 | 250 |
| 64 | 256 | 254 |
| 65 | 257 | 255 |
| 66 | 260 | 259 |
| 67 | 261 | 263 |
| 68 | 263 | 266 |
| 69 | 268 | 268 |
| 70 | 273 | 270 |
| 71 | 279 | 277 |
| 72 | 279 | 281 |
| 73 | 282 | 282 |
| 74 | 287 | 286 |
| 75 | 289 | 290 |
| 76 | 289 | 291 |
| 77 | 304 | 302 |
| 78 | 398 | 374 |
| 79 | 398 | 374 |
| 80 | 426 | 413 |
| 81 | 437 | 424 |
| 82 | 465 | 462 |
| 83 | 468 | 466 |
| 84 | 472 | 467 |
| 85 | 473 | 467 |
| 86 | 480 | 477 |
| 87 | 482 | 478 |
| 88 | 484 | 478 |
| 89 | 485 | 479 |
| 90 | 491 | 489 |
| 91 | 494 | 492 |
| 92 | 500 | 494 |
| 93 | 506 | 499 |
| 94 | 508 | 500 |
| 95 | 510 | 505 |
| 96 | 511 | 505 |
| 97 | 515 | 508 |
| 98 | 518 | 514 |
| 99 | 592 | 590 |
| 100 | 607 | 603 |
| 101 | 615 | 605 |
| 102 | 630 | 631 |
| 103 | 635 | 636 |
| 104 | 639 | 640 |
| 105 | 649 | 650 |

Paired in order of frequency, the learned potential's 105 optical modes differ from DFT's by 5 cm⁻¹ in root mean square (1.8% of DFT's mean frequency), and by 25 at most. Above 100 cm⁻¹ the potential is 0.4% lower at the median. Its lowest is 53 cm⁻¹ and its highest 650. Each method is on its own relaxed cell.

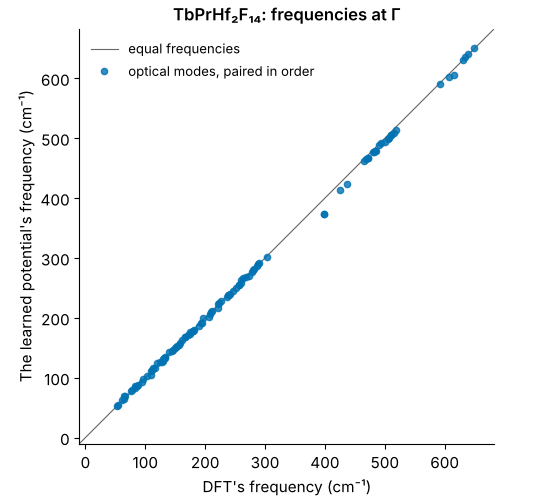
The optical frequencies at Γ of ordering F1-2 (P-1), in the learned potential against DFT, paired in order of frequency and not by symmetry. An imaginary frequency is drawn as negative.

### Ordering F1-1 (P2_1)

#### The relaxed cell

Frequencies are curvatures of the energy at its minimum, and a low one moves a lot with a small error in the structure. So the cell and the atoms were relaxed again with the settings that give the forces: r²SCAN+rVV10 in our DFT code, with projector-augmented waves up to 500 eV and a mesh of 4×3×2 k-points through Γ. All the runs here are without spin polarisation or spin–orbit coupling. Our DFT code's steps follow, between which the energy can also shift slightly as the basis follows the cell. The aim was forces under 0.004 eV/Å and stresses under 0.01 GPa.

| Step | Energy above the lowest (meV/atom) | Largest force component (eV/Å) | Pressure (GPa) |
| --- | --- | --- | --- |
| 1 | 0.032 | 0.0476 | 0.076 |
| 2 | 0.010 | 0.0225 | -0.074 |
| 3 | 0.001 | 0.0096 | -0.002 |
| 4 | 0.000 | 0.0013 | 0.000 |

The volume went from 15.403 to 15.408 Å³ per atom. The total energy at rest is -3179.6786 eV per atom, which compares only with runs of the same build and settings. The space group is P2_1 and the point group 2. The gap on this mesh is 7.86 eV. The primitive cell that it returned, averaged over that symmetry, has these vectors, as rows in Å. They fix the Cartesian axes x, y and z of every tensor below:

```
  0.0000   -5.6196    0.0000
 -9.0907    0.0000   -0.0001
  3.3087    0.0000  -10.8577
```

The conventional cell, to whose axes a, b and c the modes' labels refer, is:

```
 9.0907   0.0000   0.0001
 0.0000   5.6196   0.0000
-3.3087   0.0000  10.8577
```

| Atom | Fractional coordinates in the primitive cell |
| --- | --- |
| F1 | 0.76870 0.37572 0.66093 |
| F2 | 0.13660 0.45151 0.48333 |
| F3 | 0.98240 0.66970 0.68931 |
| F4 | 0.77925 0.57226 0.30004 |
| F5 | 0.83984 0.93330 0.97894 |
| F6 | 0.26870 0.62428 0.33907 |
| F7 | 0.27925 0.42774 0.69996 |
| F8 | 0.50193 0.63453 0.11923 |
| F9 | 0.46167 0.83018 0.80080 |
| F10 | 0.68839 0.60847 0.88278 |
| F11 | 0.74424 0.87185 0.60098 |
| F12 | 0.16672 0.66211 0.91996 |
| F13 | 0.26167 0.83078 0.57247 |
| F14 | 0.00193 0.36547 0.88077 |
| F15 | 0.66722 0.93364 0.21165 |
| F16 | 0.33984 0.06670 0.02106 |
| F17 | 0.96167 0.16982 0.19920 |
| F18 | 0.67149 0.11536 0.82760 |
| F19 | 0.63660 0.54849 0.51667 |
| F20 | 0.16722 0.06636 0.78835 |
| F21 | 0.17149 0.88464 0.17240 |
| F22 | 0.45027 0.13543 0.60946 |
| F23 | 0.48240 0.33030 0.31069 |
| F24 | 0.76167 0.16922 0.42753 |
| F25 | 0.66672 0.33789 0.08004 |
| F26 | 0.24424 0.12815 0.39902 |
| F27 | 0.18839 0.39153 0.11722 |
| F28 | 0.95027 0.86457 0.39054 |
| Pr1 | 0.48176 0.82715 0.01481 |
| Pr2 | 0.98176 0.17285 0.98519 |
| Tb1 | 0.96435 0.66911 0.48428 |
| Tb2 | 0.46435 0.33089 0.51572 |
| Hf1 | 0.46529 0.97685 0.69948 |
| Hf2 | 0.97614 0.51818 0.78605 |
| Hf3 | 0.47614 0.48182 0.21395 |
| Hf4 | 0.96529 0.02315 0.30052 |

The PAW data sets of Pr and Tb are trivalent ones, with the 4f shell in the core. That fixes the shell's number of electrons, and leaves it with no bands and no magnetic moment in this calculation. So transitions from or to 4f levels are in none of the results, and nor is any coupling of those transitions to the vibrations.

#### Displaced cells and force constants

Each atom that symmetry doesn't relate to an earlier one was moved by 0.015 Å, in as many directions as its site's symmetry needs, and in both senses unless symmetry turns one into the other. That takes 108 cells, where there would be 216 without symmetry. Our DFT code returned these energies in eV (at zero smearing) and forces along x, y and z in eV/Å, with the shifts in Å:

```
at rest; energy -114468.431399
F1 0.00027 0.00011 -0.00011
F2 0.00034 -0.00015 0.00006
F3 -0.00046 -0.00014 0.00025
F4 -0.00001 -0.00008 0.00003
F5 -0.00011 0.00005 0.00001
F6 -0.00027 0.00011 0.00011
F7 0.00001 -0.00008 -0.00003
F8 0.00054 -0.00003 -0.00043
F9 -0.00026 0.00010 0.00008
F10 0.00029 -0.00014 0.00004
F11 0.00019 -0.00013 0.00021
F12 0.00026 0.00002 0.00010
F13 -0.00007 0.00021 0.00009
F14 -0.00054 -0.00003 0.00043
F15 0.00001 0.00006 -0.00025
F16 0.00011 0.00005 -0.00001
F17 0.00026 0.00010 -0.00008
F18 -0.00006 0.00008 0.00040
F19 -0.00034 -0.00015 -0.00006
F20 -0.00001 0.00006 0.00025
F21 0.00006 0.00008 -0.00040
F22 -0.00052 -0.00002 0.00005
F23 0.00046 -0.00014 -0.00025
F24 0.00007 0.00021 -0.00009
F25 -0.00026 0.00002 -0.00010
F26 -0.00019 -0.00013 -0.00021
F27 -0.00029 -0.00014 -0.00004
F28 0.00052 -0.00002 -0.00005
Pr1 -0.00135 0.00007 0.00043
Pr2 0.00135 0.00007 -0.00043
Tb1 0.00035 0.00021 -0.00076
Tb2 -0.00035 0.00021 0.00076
Hf1 0.00060 -0.00008 -0.00080
Hf2 0.00016 -0.00014 -0.00016
Hf3 -0.00016 -0.00014 0.00016
Hf4 -0.00060 -0.00008 0.00080

F1 moved by 0.00000 -0.01500 0.00000; energy -114468.430466
F1 0.05495 0.12439 0.10504
F2 0.00412 -0.00747 0.00316
F3 -0.01154 -0.00064 0.00681
F4 0.00039 -0.00019 -0.00125
F5 -0.00126 -0.00006 -0.00029
F6 -0.00018 0.00023 -0.00088
F7 0.00214 -0.03411 0.00954
F8 0.00246 -0.00018 -0.00262
F9 -0.00291 -0.00042 0.00248
F10 0.00077 0.00734 0.00113
F11 -0.00023 0.00025 0.00117
F12 -0.01212 -0.01864 -0.01931
F13 -0.00069 -0.00016 0.00100
F14 0.00837 -0.00170 -0.00906
F15 -0.00075 -0.00144 -0.00290
F16 -0.00076 0.00011 -0.00039
F17 0.00094 0.00012 -0.00217
F18 -0.00026 0.00127 0.00217
F19 0.00977 0.00304 -0.00490
F20 0.00031 -0.00147 0.00186
F21 -0.00113 0.00151 -0.00344
F22 -0.01304 -0.00571 0.00153
F23 0.00411 0.00035 -0.00606
F24 -0.00277 0.00425 -0.00387
F25 -0.00035 0.00087 -0.00166
F26 -0.00492 -0.00444 -0.00418
F27 -0.00022 -0.00125 -0.00188
F28 -0.00004 -0.00005 -0.00037
Pr1 0.00335 0.00334 0.00568
Pr2 -0.00151 -0.00062 0.00236
Tb1 -0.00091 -0.00278 -0.00496
Tb2 -0.00167 -0.00901 -0.01257
Hf1 0.00872 0.00121 -0.00854
Hf2 -0.04194 -0.05904 -0.06909
Hf3 -0.00422 0.00068 0.00760
Hf4 0.00296 0.00043 0.00886

F1 moved by 0.00000 0.01500 0.00000; energy -114468.430471
F1 -0.05152 -0.12385 -0.10253
F2 -0.00353 0.00726 -0.00304
F3 0.01060 0.00044 -0.00630
F4 -0.00042 0.00003 0.00131
F5 0.00104 0.00015 0.00031
F6 -0.00036 -0.00001 0.00111
F7 -0.00227 0.03413 -0.00980
F8 -0.00139 0.00012 0.00178
F9 0.00239 0.00062 -0.00231
F10 -0.00011 -0.00755 -0.00094
F11 0.00059 -0.00051 -0.00075
F12 0.01261 0.01848 0.01944
F13 0.00054 0.00058 -0.00084
F14 -0.00941 0.00172 0.00989
F15 0.00078 0.00157 0.00239
F16 0.00097 -0.00001 0.00038
F17 -0.00041 0.00008 0.00201
F18 0.00011 -0.00112 -0.00136
F19 -0.01046 -0.00349 0.00473
F20 -0.00034 0.00160 -0.00135
F21 0.00125 -0.00135 0.00264
F22 0.01228 0.00575 -0.00142
F23 -0.00328 -0.00065 0.00568
F24 0.00291 -0.00390 0.00363
F25 -0.00018 -0.00083 0.00147
F26 0.00465 0.00427 0.00382
F27 -0.00036 0.00098 0.00182
F28 0.00106 0.00002 0.00026
Pr1 -0.00605 -0.00318 -0.00485
Pr2 0.00422 0.00074 -0.00327
Tb1 0.00160 0.00316 0.00350
Tb2 0.00090 0.01115 0.01582
Hf1 -0.00754 -0.00133 0.00701
Hf2 0.03934 0.05654 0.06435
Hf3 0.00395 -0.00095 -0.00732
Hf4 -0.00417 -0.00066 -0.00727

F1 moved by -0.01500 0.00000 0.00000; energy -114468.430771
F1 0.08349 0.05419 0.06081
F2 0.00329 -0.00335 0.00160
F3 -0.01184 -0.00641 0.00146
F4 0.00004 0.00006 0.00078
F5 -0.00211 -0.00042 -0.00022
F6 -0.00030 0.00002 0.00039
F7 0.00622 -0.00449 0.00498
F8 0.00157 0.00003 -0.00158
F9 -0.00422 -0.00013 0.00197
F10 -0.00205 0.00317 -0.00859
F11 -0.00254 0.00104 -0.00044
F12 -0.00964 -0.00880 -0.01144
F13 -0.00277 -0.00125 -0.00070
F14 0.00684 0.00317 0.00373
F15 -0.00071 -0.00101 -0.00228
F16 -0.00135 0.00057 0.00010
F17 0.00066 0.00020 -0.00106
F18 -0.00227 -0.00009 0.00187
F19 -0.00719 0.00402 0.00999
F20 -0.00127 -0.00009 0.00149
F21 -0.00095 0.00136 -0.00275
F22 -0.01103 -0.00761 -0.00068
F23 0.00207 -0.00004 -0.00146
F24 -0.00211 0.00112 -0.00860
F25 0.00023 -0.00022 0.00028
F26 0.00004 -0.00011 -0.00129
F27 0.00016 0.00008 0.00015
F28 -0.00108 0.00008 -0.00020
Pr1 0.00384 0.00118 0.00519
Pr2 0.00284 -0.00066 -0.00296
Tb1 0.00556 0.00238 -0.00581
Tb2 -0.01675 0.01036 0.00798
Hf1 0.01598 0.00156 -0.00423
Hf2 -0.05287 -0.04755 -0.05727
Hf3 -0.00277 -0.00041 0.00032
Hf4 0.00297 -0.00195 0.00845

F1 moved by 0.01500 0.00000 0.00000; energy -114468.430779
F1 -0.08297 -0.05225 -0.05918
F2 -0.00256 0.00302 -0.00149
F3 0.01062 0.00591 -0.00103
F4 -0.00005 -0.00022 -0.00071
F5 0.00191 0.00052 0.00022
F6 -0.00023 0.00020 -0.00016
F7 -0.00618 0.00430 -0.00500
F8 -0.00048 -0.00008 0.00072
F9 0.00373 0.00034 -0.00182
F10 0.00266 -0.00343 0.00860
F11 0.00293 -0.00130 0.00088
F12 0.01014 0.00891 0.01173
F13 0.00264 0.00168 0.00088
F14 -0.00794 -0.00322 -0.00287
F15 0.00073 0.00113 0.00177
F16 0.00157 -0.00049 -0.00013
F17 -0.00013 0.00000 0.00089
F18 0.00217 0.00027 -0.00109
F19 0.00635 -0.00421 -0.00986
F20 0.00125 0.00021 -0.00101
F21 0.00108 -0.00119 0.00194
F22 0.01019 0.00781 0.00086
F23 -0.00114 -0.00024 0.00094
F24 0.00221 -0.00069 0.00849
F25 -0.00076 0.00028 -0.00050
F26 -0.00046 -0.00017 0.00085
F27 -0.00074 -0.00036 -0.00024
F28 0.00210 -0.00012 0.00011
Pr1 -0.00658 -0.00106 -0.00433
Pr2 -0.00014 0.00080 0.00216
Tb1 -0.00494 -0.00197 0.00424
Tb2 0.01626 -0.01014 -0.00661
Hf1 -0.01490 -0.00175 0.00266
Hf2 0.05339 0.04558 0.05491
Hf3 0.00243 0.00013 0.00003
Hf4 -0.00414 0.00180 -0.00686

F1 moved by 0.00437 0.00000 -0.01435; energy -114468.430542
F1 0.03482 0.08451 0.13020
F2 0.00811 -0.00206 -0.00070
F3 -0.00584 0.00178 0.01238
F4 0.00040 -0.00101 -0.00281
F5 -0.00138 -0.00017 -0.00076
F6 0.00001 0.00108 -0.00252
F7 0.00206 -0.01039 0.01424
F8 0.00325 0.00005 -0.00411
F9 -0.00278 -0.00004 0.00285
F10 -0.00948 0.00519 -0.01089
F11 0.00134 -0.00125 0.00286
F12 -0.00983 -0.01289 -0.01895
F13 0.00117 0.00139 0.00268
F14 0.00818 -0.00756 -0.01275
F15 -0.00130 -0.00230 -0.00456
F16 -0.00079 0.00012 -0.00083
F17 0.00161 0.00023 -0.00398
F18 0.00190 0.00170 0.00254
F19 0.01692 -0.00236 -0.00865
F20 0.00097 -0.00148 0.00230
F21 -0.00173 0.00264 -0.00534
F22 -0.00605 -0.00066 0.00530
F23 0.00415 0.00005 -0.00639
F24 -0.00832 0.00333 -0.01319
F25 -0.00060 0.00148 -0.00336
F26 -0.00530 -0.00365 -0.00473
F27 -0.00044 -0.00191 -0.00334
F28 0.00009 0.00003 -0.00070
Pr1 0.00589 0.00118 0.00964
Pr2 -0.00406 0.00009 0.00601
Tb1 -0.00878 -0.00343 -0.00339
Tb2 0.00355 -0.00637 -0.02121
Hf1 0.00182 0.00003 -0.01250
Hf2 -0.03079 -0.04640 -0.07456
Hf3 -0.00473 0.00069 0.01382
Hf4 0.00599 -0.00163 0.01539

F1 moved by -0.00437 0.00000 0.01435; energy -114468.430535
F1 -0.03146 -0.08298 -0.12992
F2 -0.00756 0.00178 0.00082
F3 0.00502 -0.00198 -0.01188
F4 -0.00043 0.00085 0.00288
F5 0.00117 0.00026 0.00078
F6 -0.00055 -0.00087 0.00276
F7 -0.00201 0.01024 -0.01428
F8 -0.00218 -0.00011 0.00327
F9 0.00226 0.00024 -0.00267
F10 0.00991 -0.00543 0.01087
F11 -0.00099 0.00101 -0.00247
F12 0.01045 0.01300 0.01909
F13 -0.00133 -0.00099 -0.00254
F14 -0.00917 0.00727 0.01333
F15 0.00134 0.00243 0.00408
F16 0.00101 -0.00003 0.00082
F17 -0.00110 -0.00003 0.00383
F18 -0.00203 -0.00153 -0.00171
F19 -0.01807 0.00219 0.00871
F20 -0.00099 0.00160 -0.00177
F21 0.00187 -0.00249 0.00455
F22 0.00499 0.00057 -0.00525
F23 -0.00326 -0.00032 0.00592
F24 0.00867 -0.00294 0.01329
F25 0.00008 -0.00144 0.00317
F26 0.00500 0.00344 0.00435
F27 -0.00014 0.00164 0.00327
F28 0.00095 -0.00007 0.00059
Pr1 -0.00859 -0.00106 -0.00885
Pr2 0.00672 0.00003 -0.00692
Tb1 0.00954 0.00388 0.00197
Tb2 -0.00422 0.00824 0.02402
Hf1 -0.00056 -0.00018 0.01092
Hf2 0.02844 0.04325 0.07236
Hf3 0.00445 -0.00097 -0.01355
Hf4 -0.00725 0.00148 -0.01386

F2 moved by 0.00000 -0.01500 0.00000; energy -114468.430616
F1 -0.00293 -0.00731 -0.00318
F2 -0.06969 0.10518 0.00331
F3 -0.00053 -0.00046 0.01007
F4 -0.00024 -0.00534 -0.00468
F5 -0.00013 -0.00005 0.00021
F6 -0.00434 0.00343 0.00119
F7 0.00087 0.00510 -0.01031
F8 0.00006 -0.00038 -0.00043
F9 -0.00011 0.00005 0.00029
F10 -0.00024 0.00012 -0.00033
F11 0.00402 -0.00532 0.00504
F12 -0.00035 0.00006 -0.00022
F13 0.00185 0.00375 0.00226
F14 -0.00069 0.00034 0.00016
F15 0.00060 0.00025 0.00008
F16 0.00011 0.00015 0.00021
F17 -0.00008 0.00005 -0.00038
F18 0.00054 0.00020 0.00078
F19 -0.00872 -0.02735 0.00197
F20 0.00066 -0.00025 0.00062
F21 0.00062 -0.00013 0.00009
F22 0.00716 0.00066 -0.00367
F23 -0.00248 -0.00745 0.01211
F24 0.00370 -0.00907 0.00649
F25 -0.00069 -0.00026 -0.00006
F26 0.00431 0.00410 0.00343
F27 -0.00063 -0.00005 -0.00036
F28 0.00934 0.00057 -0.00503
Pr1 -0.00123 0.00022 0.00010
Pr2 0.00107 0.00000 -0.00038
Tb1 0.02109 -0.01659 -0.00124
Tb2 0.03301 -0.04381 -0.01052
Hf1 -0.00592 0.00161 -0.00240
Hf2 0.00773 -0.00410 -0.00294
Hf3 0.00773 0.00338 -0.00137
Hf4 -0.00548 -0.00129 -0.00091

F2 moved by 0.00000 0.01500 0.00000; energy -114468.430630
F1 0.00344 0.00742 0.00278
F2 0.06861 -0.10178 -0.00232
F3 -0.00040 0.00008 -0.00953
F4 0.00020 0.00518 0.00477
F5 -0.00009 0.00014 -0.00019
F6 0.00389 -0.00310 -0.00106
F7 -0.00091 -0.00510 0.01025
F8 0.00103 0.00033 -0.00044
F9 -0.00040 0.00016 -0.00013
F10 0.00082 -0.00039 0.00040
F11 -0.00361 0.00505 -0.00458
F12 0.00088 -0.00002 0.00042
F13 -0.00195 -0.00333 -0.00208
F14 -0.00040 -0.00040 0.00070
F15 -0.00057 -0.00013 -0.00057
F16 0.00011 -0.00006 -0.00023
F17 0.00058 0.00014 0.00022
F18 -0.00066 -0.00004 0.00002
F19 0.00774 0.02703 -0.00216
F20 -0.00067 0.00038 -0.00012
F21 -0.00049 0.00028 -0.00088
F22 -0.00801 -0.00066 0.00368
F23 0.00337 0.00708 -0.01230
F24 -0.00343 0.00932 -0.00649
F25 0.00015 0.00032 -0.00016
F26 -0.00471 -0.00427 -0.00383
F27 0.00004 -0.00022 0.00027
F28 -0.00833 -0.00060 0.00496
Pr1 -0.00148 -0.00009 0.00075
Pr2 0.00164 0.00014 -0.00046
Tb1 -0.02181 0.01746 -0.00038
Tb2 -0.03061 0.04013 0.01109
Hf1 0.00700 -0.00179 0.00084
Hf2 -0.00731 0.00394 0.00254
Hf3 -0.00795 -0.00380 0.00177
Hf4 0.00428 0.00121 0.00243

F2 moved by -0.01500 0.00000 0.00000; energy -114468.430395
F1 0.00317 0.00390 0.00894
F2 0.13441 -0.07017 -0.00947
F3 0.00512 0.00284 -0.01388
F4 0.00230 0.00534 0.00685
F5 0.00005 0.00009 -0.00072
F6 -0.00710 -0.01011 0.01651
F7 0.00173 -0.00098 0.01429
F8 -0.00040 -0.00011 0.00119
F9 -0.00004 0.00011 -0.00146
F10 0.00163 -0.00104 0.00128
F11 -0.00780 0.00831 -0.00948
F12 0.00170 0.00062 0.00138
F13 -0.00675 -0.00546 -0.00538
F14 -0.00092 -0.00029 0.00156
F15 -0.00178 -0.00135 -0.00197
F16 0.00031 0.00002 -0.00069
F17 0.00013 -0.00018 -0.00227
F18 -0.00161 -0.00082 -0.00108
F19 0.01464 0.00816 -0.00196
F20 -0.00156 0.00133 -0.00121
F21 -0.00195 0.00116 -0.00233
F22 -0.00945 0.00009 0.00406
F23 0.00819 0.00333 -0.00861
F24 -0.00792 0.00467 -0.00766
F25 0.00138 -0.00108 0.00156
F26 -0.01371 -0.00217 -0.00848
F27 0.00126 0.00101 0.00154
F28 -0.01504 -0.00123 0.00776
Pr1 -0.00106 -0.00015 0.00182
Pr2 0.00088 0.00028 0.00097
Tb1 -0.07367 0.03145 0.00216
Tb2 -0.02921 0.01557 0.00478
Hf1 0.01378 -0.00171 0.00602
Hf2 -0.01490 0.00293 -0.00770
Hf3 -0.01414 0.00153 -0.00867
Hf4 0.01832 0.00411 0.01032

F2 moved by 0.01500 0.00000 0.00000; energy -114468.430433
F1 -0.00268 -0.00375 -0.00922
F2 -0.12834 0.06817 0.00968
F3 -0.00590 -0.00312 0.01429
F4 -0.00223 -0.00544 -0.00668
F5 -0.00026 0.00000 0.00074
F6 0.00643 0.01013 -0.01594
F7 -0.00184 0.00081 -0.01433
F8 0.00151 0.00005 -0.00205
F9 -0.00045 0.00010 0.00161
F10 -0.00104 0.00075 -0.00119
F11 0.00802 -0.00839 0.00967
F12 -0.00116 -0.00056 -0.00115
F13 0.00655 0.00579 0.00547
F14 -0.00019 0.00023 -0.00069
F15 0.00180 0.00149 0.00149
F16 -0.00010 0.00007 0.00067
F17 0.00033 0.00038 0.00211
F18 0.00147 0.00097 0.00185
F19 -0.01512 -0.00830 0.00184
F20 0.00152 -0.00118 0.00167
F21 0.00207 -0.00101 0.00155
F22 0.00836 -0.00014 -0.00394
F23 -0.00730 -0.00350 0.00800
F24 0.00806 -0.00421 0.00750
F25 -0.00191 0.00113 -0.00178
F26 0.01362 0.00185 0.00822
F27 -0.00183 -0.00128 -0.00162
F28 0.01586 0.00117 -0.00773
Pr1 -0.00166 0.00028 -0.00099
Pr2 0.00185 -0.00014 -0.00178
Tb1 0.06800 -0.02743 -0.00360
Tb2 0.02959 -0.01706 -0.00359
Hf1 -0.01253 0.00149 -0.00746
Hf2 0.01523 -0.00312 0.00715
Hf3 0.01359 -0.00188 0.00909
Hf4 -0.01932 -0.00434 -0.00886

F2 moved by 0.00437 0.00000 -0.01435; energy -114468.430917
F1 0.00092 0.00202 -0.00306
F2 -0.04708 0.02304 0.05302
F3 -0.00856 0.00475 -0.00587
F4 0.00119 -0.00279 -0.00155
F5 -0.00089 -0.00007 -0.00067
F6 0.01099 0.00757 -0.01030
F7 0.00672 -0.00415 -0.02100
F8 0.00341 0.00028 -0.00344
F9 -0.00115 -0.00004 -0.00008
F10 -0.00105 0.00208 -0.00306
F11 0.00379 -0.00451 0.00541
F12 -0.00137 -0.00150 -0.00317
F13 0.00128 0.00233 0.00300
F14 0.00269 0.00034 -0.00275
F15 0.00028 0.00006 -0.00048
F16 -0.00064 0.00018 -0.00069
F17 -0.00154 -0.00009 -0.00081
F18 0.00046 -0.00003 0.00007
F19 -0.00649 -0.00452 0.00488
F20 0.00051 -0.00018 0.00000
F21 0.00051 0.00003 -0.00065
F22 0.00318 -0.00023 -0.00070
F23 -0.00301 0.00718 -0.00269
F24 0.00386 -0.00499 0.00600
F25 -0.00153 0.00172 -0.00327
F26 0.00073 0.00161 0.00345
F27 -0.00124 -0.00148 -0.00314
F28 0.00373 -0.00001 -0.00110
Pr1 -0.00023 0.00027 0.00526
Pr2 0.00183 -0.00002 0.00506
Tb1 0.01906 -0.00490 -0.01954
Tb2 0.01321 -0.01336 -0.02270
Hf1 -0.00299 0.00129 -0.00350
Hf2 0.00143 -0.00791 0.01743
Hf3 -0.00014 -0.00468 0.01372
Hf4 -0.00186 0.00070 -0.00311

F2 moved by -0.00437 0.00000 0.01435; energy -114468.430919
F1 -0.00034 -0.00169 0.00285
F2 0.04778 -0.02262 -0.05229
F3 0.00745 -0.00493 0.00624
F4 -0.00125 0.00265 0.00159
F5 0.00068 0.00016 0.00069
F6 -0.01194 -0.00754 0.01074
F7 -0.00640 0.00370 0.02017
F8 -0.00233 -0.00034 0.00258
F9 0.00061 0.00025 0.00027
F10 0.00162 -0.00235 0.00312
F11 -0.00342 0.00427 -0.00497
F12 0.00189 0.00155 0.00337
F13 -0.00139 -0.00189 -0.00281
F14 -0.00376 -0.00038 0.00360
F15 -0.00026 0.00005 -0.00004
F16 0.00086 -0.00009 0.00067
F17 0.00210 0.00029 0.00063
F18 -0.00058 0.00020 0.00075
F19 0.00583 0.00423 -0.00498
F20 -0.00052 0.00029 0.00052
F21 -0.00039 0.00014 -0.00018
F22 -0.00422 0.00018 0.00083
F23 0.00400 -0.00762 0.00224
F24 -0.00371 0.00539 -0.00618
F25 0.00100 -0.00168 0.00307
F26 -0.00115 -0.00187 -0.00391
F27 0.00066 0.00121 0.00307
F28 -0.00263 -0.00002 0.00094
Pr1 -0.00244 -0.00014 -0.00439
Pr2 0.00084 0.00015 -0.00593
Tb1 -0.01834 0.00528 0.01786
Tb2 -0.01378 0.01354 0.02435
Hf1 0.00416 -0.00145 0.00184
Hf2 -0.00105 0.00750 -0.01770
Hf3 -0.00021 0.00446 -0.01340
Hf4 0.00065 -0.00084 0.00480

F3 moved by 0.00000 -0.01500 0.00000; energy -114468.431124
F1 -0.00586 -0.00047 -0.00004
F2 0.00333 -0.00039 0.00604
F3 0.00078 0.03688 0.00266
F4 0.00029 0.00038 0.00051
F5 0.00009 0.00007 0.00033
F6 -0.00037 0.00061 -0.00010
F7 0.01047 -0.00375 -0.00050
F8 0.00058 -0.00024 -0.00032
F9 -0.00116 -0.00401 -0.00057
F10 -0.00351 -0.00148 0.00544
F11 0.00733 -0.00435 -0.00194
F12 0.00294 0.00022 -0.00491
F13 -0.00734 -0.00443 0.00331
F14 -0.00292 -0.00256 0.00179
F15 0.00002 0.00006 -0.00027
F16 0.00011 0.00004 -0.00013
F17 0.00026 0.00015 0.00001
F18 -0.00035 -0.00049 0.00010
F19 -0.00371 -0.00735 -0.00871
F20 -0.00029 -0.00012 0.00000
F21 0.00000 0.00009 -0.00048
F22 -0.00063 -0.00070 0.00026
F23 0.00018 -0.00049 -0.00043
F24 0.00006 0.00019 -0.00022
F25 -0.00033 0.00002 -0.00007
F26 -0.00012 -0.00016 -0.00015
F27 -0.00029 -0.00016 -0.00004
F28 0.00070 0.00007 -0.00009
Pr1 -0.00184 0.00279 0.00049
Pr2 0.00169 -0.00037 -0.00030
Tb1 0.00082 -0.01036 -0.00384
Tb2 0.00088 0.00628 -0.00061
Hf1 0.00218 0.00730 -0.00022
Hf2 -0.00314 -0.01293 0.00175
Hf3 -0.00016 0.00017 0.00048
Hf4 -0.00070 -0.00050 0.00077

F3 moved by 0.00000 0.01500 0.00000; energy -114468.431120
F1 0.00646 0.00062 -0.00022
F2 -0.00263 0.00015 -0.00590
F3 -0.00033 -0.03708 -0.00294
F4 -0.00032 -0.00057 -0.00046
F5 -0.00032 0.00001 -0.00032
F6 -0.00017 -0.00039 0.00034
F7 -0.01023 0.00358 0.00040
F8 0.00050 0.00018 -0.00054
F9 0.00055 0.00417 0.00067
F10 0.00417 0.00118 -0.00546
F11 -0.00710 0.00411 0.00243
F12 -0.00236 -0.00010 0.00510
F13 0.00703 0.00480 -0.00305
F14 0.00150 0.00255 -0.00074
F15 0.00001 0.00006 -0.00024
F16 0.00010 0.00006 0.00011
F17 0.00026 0.00005 -0.00017
F18 0.00020 0.00063 0.00068
F19 0.00312 0.00718 0.00884
F20 0.00024 0.00026 0.00048
F21 0.00013 0.00008 -0.00033
F22 -0.00041 0.00066 -0.00015
F23 0.00073 0.00022 -0.00005
F24 0.00009 0.00022 0.00006
F25 -0.00020 0.00002 -0.00014
F26 -0.00025 -0.00009 -0.00027
F27 -0.00029 -0.00010 -0.00003
F28 0.00035 -0.00011 -0.00001
Pr1 -0.00087 -0.00267 0.00042
Pr2 0.00109 0.00051 -0.00056
Tb1 -0.00001 0.01075 0.00189
Tb2 -0.00164 -0.00587 0.00210
Hf1 -0.00085 -0.00746 -0.00135
Hf2 0.00211 0.01249 -0.00125
Hf3 -0.00015 -0.00044 -0.00018
Hf4 -0.00050 0.00033 0.00082

F3 moved by -0.01500 0.00000 0.00000; energy -114468.429934
F1 -0.01083 -0.01083 -0.00912
F2 0.00579 -0.00019 -0.00667
F3 0.19424 0.00029 -0.09698
F4 0.00197 0.00493 0.00647
F5 -0.00018 0.00042 -0.00212
F6 0.00134 -0.00358 0.00445
F7 -0.00926 0.01351 -0.00707
F8 -0.00056 -0.00004 0.00205
F9 0.00083 -0.00072 -0.00468
F10 0.00658 -0.01013 0.00834
F11 -0.01375 0.01218 0.00335
F12 0.00851 0.00758 0.00950
F13 -0.01039 -0.00969 0.00330
F14 -0.03512 0.00338 0.01863
F15 -0.00010 0.00063 0.00086
F16 0.00034 0.00026 -0.00074
F17 -0.00061 0.00008 0.00106
F18 -0.00400 -0.00254 -0.00373
F19 0.00737 0.00271 -0.00143
F20 -0.00449 0.00220 -0.00383
F21 0.00028 -0.00057 0.00107
F22 -0.00735 0.00008 0.00072
F23 0.00132 0.00014 -0.00058
F24 -0.00142 0.00098 -0.00134
F25 -0.00011 -0.00099 0.00208
F26 -0.00132 -0.00060 -0.00063
F27 -0.00013 0.00140 0.00252
F28 -0.00442 -0.00009 0.00309
Pr1 -0.00988 -0.00095 -0.00102
Pr2 0.01229 0.00062 -0.00075
Tb1 -0.01218 -0.00152 -0.01507
Tb2 -0.00163 0.00094 0.01258
Hf1 0.01942 -0.00129 0.01185
Hf2 -0.13421 -0.00685 0.07535
Hf3 -0.00264 -0.00164 -0.00916
Hf4 0.00429 -0.00013 -0.00236

F3 moved by 0.01500 0.00000 0.00000; energy -114468.429870
F1 0.01163 0.01132 0.00908
F2 -0.00524 -0.00006 0.00671
F3 -0.20520 -0.00083 0.10510
F4 -0.00199 -0.00510 -0.00644
F5 0.00000 -0.00032 0.00214
F6 -0.00188 0.00381 -0.00427
F7 0.00942 -0.01399 0.00712
F8 0.00165 -0.00002 -0.00293
F9 -0.00129 0.00091 0.00486
F10 -0.00617 0.00999 -0.00830
F11 0.01383 -0.01215 -0.00272
F12 -0.00818 -0.00760 -0.00930
F13 0.01016 0.00994 -0.00295
F14 0.03476 -0.00353 -0.01808
F15 0.00012 -0.00052 -0.00138
F16 -0.00011 -0.00018 0.00071
F17 0.00115 0.00011 -0.00126
F18 0.00391 0.00273 0.00456
F19 -0.00812 -0.00315 0.00117
F20 0.00448 -0.00211 0.00434
F21 -0.00016 0.00074 -0.00190
F22 0.00632 -0.00012 -0.00060
F23 -0.00041 -0.00041 0.00005
F24 0.00155 -0.00057 0.00118
F25 -0.00043 0.00106 -0.00234
F26 0.00094 0.00034 0.00020
F27 -0.00046 -0.00170 -0.00263
F28 0.00552 0.00005 -0.00321
Pr1 0.00720 0.00108 0.00187
Pr2 -0.00972 -0.00050 0.00001
Tb1 0.01249 0.00192 0.01395
Tb2 0.00116 -0.00059 -0.01118
Hf1 -0.01837 0.00112 -0.01345
Hf2 0.14460 0.00696 -0.08377
Hf3 0.00233 0.00137 0.00965
Hf4 -0.00549 -0.00003 0.00400

F3 moved by 0.00437 0.00000 -0.01435; energy -114468.429904
F1 0.00465 0.00960 0.01507
F2 -0.01459 0.00917 -0.00813
F3 -0.15927 0.00215 0.15979
F4 -0.00312 -0.00882 -0.01144
F5 -0.00230 0.00035 -0.00100
F6 -0.00187 0.00674 -0.00762
F7 0.00492 -0.01212 0.01337
F8 0.00449 -0.00009 -0.00582
F9 -0.00506 -0.00026 0.00576
F10 -0.00005 0.01188 -0.01079
F11 0.01299 -0.01146 0.00404
F12 -0.00039 -0.01164 -0.01729
F13 0.01253 0.01178 0.00305
F14 0.03341 -0.00358 -0.02122
F15 -0.00023 -0.00189 -0.00405
F16 -0.00139 0.00010 -0.00041
F17 0.00146 0.00005 -0.00357
F18 0.00278 0.00304 0.00504
F19 -0.01046 -0.01256 -0.00460
F20 0.00263 -0.00308 0.00481
F21 -0.00074 0.00213 -0.00482
F22 0.00217 -0.00016 0.00172
F23 -0.00009 -0.00004 -0.00255
F24 -0.00005 0.00034 -0.00031
F25 -0.00154 0.00233 -0.00474
F26 -0.00064 -0.00047 -0.00116
F27 -0.00130 -0.00312 -0.00499
F28 0.01065 -0.00005 -0.00497
Pr1 0.00768 0.00135 0.01144
Pr2 -0.00459 -0.00057 0.00476
Tb1 0.00730 0.00137 -0.02263
Tb2 0.01043 -0.00313 -0.01212
Hf1 -0.00967 0.00138 -0.02340
Hf2 0.10270 0.00673 -0.08259
Hf3 0.00137 0.00224 0.02017
Hf4 -0.00483 0.00032 0.01118

F3 moved by -0.00437 0.00000 0.01435; energy -114468.429924
F1 -0.00428 -0.00940 -0.01522
F2 0.01557 -0.00962 0.00829
F3 0.15043 -0.00289 -0.15990
F4 0.00319 0.00886 0.01172
F5 0.00211 -0.00027 0.00107
F6 0.00137 -0.00665 0.00794
F7 -0.00510 0.01198 -0.01335
F8 -0.00345 0.00004 0.00500
F9 0.00465 0.00048 -0.00556
F10 0.00066 -0.01199 0.01078
F11 -0.01281 0.01139 -0.00376
F12 0.00098 0.01147 0.01719
F13 -0.01288 -0.01161 -0.00299
F14 -0.03420 0.00347 0.02174
F15 0.00024 0.00203 0.00358
F16 0.00163 -0.00001 0.00042
F17 -0.00094 0.00015 0.00343
F18 -0.00288 -0.00286 -0.00422
F19 0.00995 0.01249 0.00442
F20 -0.00261 0.00322 -0.00430
F21 0.00086 -0.00198 0.00404
F22 -0.00318 0.00012 -0.00166
F23 0.00103 -0.00024 0.00203
F24 0.00018 0.00009 0.00012
F25 0.00104 -0.00231 0.00458
F26 0.00026 0.00020 0.00072
F27 0.00075 0.00287 0.00496
F28 -0.00984 0.00002 0.00492
Pr1 -0.01028 -0.00119 -0.01078
Pr2 0.00713 0.00070 -0.00573
Tb1 -0.00816 -0.00078 0.02605
Tb2 -0.01113 0.00356 0.01385
Hf1 0.01065 -0.00156 0.02204
Hf2 -0.09288 -0.00672 0.07821
Hf3 -0.00179 -0.00256 -0.01999
Hf4 0.00375 -0.00049 -0.00964

F4 moved by 0.00000 -0.01500 0.00000; energy -114468.430092
F1 0.00040 0.00000 -0.00103
F2 0.00574 -0.00542 -0.00116
F3 0.00458 0.00034 -0.00749
F4 0.05198 0.17296 0.08982
F5 -0.00128 -0.00012 -0.00019
F6 0.00405 -0.03406 0.01212
F7 0.00046 -0.00002 -0.00106
F8 0.01256 -0.00322 -0.01143
F9 0.00034 0.00008 -0.00192
F10 0.00034 0.00096 -0.00170
F11 -0.00252 0.00332 -0.00284
F12 0.00027 -0.00096 -0.00158
F13 -0.00396 -0.00516 -0.00269
F14 0.00164 -0.00030 -0.00212
F15 0.00010 0.00157 0.00141
F16 -0.00118 0.00018 -0.00046
F17 -0.00185 -0.00003 0.00251
F18 -0.00107 -0.00141 -0.00240
F19 0.00050 0.00490 0.00441
F20 -0.00075 0.00148 -0.00221
F21 0.00018 -0.00135 0.00132
F22 -0.00108 0.00001 -0.00027
F23 -0.01317 -0.00384 0.00809
F24 -0.00040 0.00067 0.00070
F25 -0.00478 0.00632 -0.00632
F26 -0.00087 -0.00081 0.00061
F27 -0.00966 -0.03168 -0.01758
F28 -0.01137 -0.00175 0.00035
Pr1 -0.00451 0.00029 0.00303
Pr2 0.00723 0.00103 0.00511
Tb1 -0.00171 -0.00549 -0.00822
Tb2 -0.00143 0.00193 -0.00368
Hf1 0.00407 -0.00043 0.00692
Hf2 -0.00464 -0.00050 0.00733
Hf3 -0.03495 -0.09943 -0.06123
Hf4 0.00675 -0.00007 -0.00614

F4 moved by 0.00000 0.01500 0.00000; energy -114468.430046
F1 0.00013 0.00023 0.00083
F2 -0.00504 0.00510 0.00124
F3 -0.00546 -0.00061 0.00794
F4 -0.05537 -0.18178 -0.09516
F5 0.00108 0.00022 0.00020
F6 -0.00473 0.03418 -0.01212
F7 -0.00044 -0.00015 0.00101
F8 -0.01169 0.00308 0.01072
F9 -0.00086 0.00012 0.00210
F10 0.00024 -0.00124 0.00178
F11 0.00288 -0.00355 0.00329
F12 0.00026 0.00101 0.00180
F13 0.00385 0.00559 0.00289
F14 -0.00275 0.00025 0.00300
F15 -0.00006 -0.00146 -0.00195
F16 0.00142 -0.00010 0.00045
F17 0.00240 0.00024 -0.00272
F18 0.00096 0.00159 0.00324
F19 -0.00129 -0.00530 -0.00433
F20 0.00074 -0.00137 0.00274
F21 -0.00006 0.00153 -0.00215
F22 0.00005 -0.00005 0.00039
F23 0.01432 0.00350 -0.00873
F24 0.00055 -0.00026 -0.00087
F25 0.00426 -0.00648 0.00611
F26 0.00051 0.00057 -0.00103
F27 0.00927 0.03209 0.01790
F28 0.01241 0.00181 -0.00046
Pr1 0.00182 -0.00014 -0.00216
Pr2 -0.00463 -0.00096 -0.00603
Tb1 0.00218 0.00526 0.00567
Tb2 0.00080 -0.00145 0.00521
Hf1 -0.00290 0.00028 -0.00859
Hf2 0.00497 0.00021 -0.00772
Hf3 0.03820 0.10819 0.06773
Hf4 -0.00804 -0.00014 0.00780

F4 moved by -0.01500 0.00000 0.00000; energy -114468.431022
F1 0.00031 0.00051 0.00034
F2 0.00259 -0.00037 0.00201
F3 0.00151 0.00017 -0.00243
F4 0.05047 0.05342 0.02360
F5 -0.00155 -0.00055 0.00011
F6 0.00595 -0.00211 0.00413
F7 0.00020 -0.00053 0.00053
F8 0.00418 0.00641 0.00497
F9 -0.00023 0.00012 -0.00026
F10 0.00060 -0.00032 0.00035
F11 -0.00034 0.00086 -0.00172
F12 0.00058 0.00025 0.00051
F13 -0.00077 -0.00052 -0.00115
F14 0.00060 -0.00008 -0.00054
F15 -0.00186 0.00013 0.00060
F16 -0.00166 0.00054 -0.00033
F17 -0.00423 0.00032 0.00142
F18 -0.00071 -0.00067 -0.00113
F19 0.00140 -0.00104 0.00734
F20 -0.00044 0.00084 -0.00107
F21 -0.00119 -0.00027 0.00034
F22 -0.00154 0.00000 0.00003
F23 -0.00877 -0.01033 0.00214
F24 -0.00235 0.00141 -0.00061
F25 -0.00250 -0.00097 -0.00769
F26 -0.00255 -0.00161 -0.00063
F27 -0.00550 -0.00718 -0.00638
F28 -0.01520 -0.00647 -0.00334
Pr1 0.00140 -0.00015 -0.00191
Pr2 0.00537 -0.00071 0.00431
Tb1 -0.01217 -0.00048 0.00040
Tb2 0.00369 0.00119 -0.00423
Hf1 0.00266 -0.00064 0.00343
Hf2 -0.00259 -0.00007 -0.00007
Hf3 -0.03064 -0.03235 -0.02009
Hf4 0.01527 0.00126 -0.00299

F4 moved by 0.01500 0.00000 0.00000; energy -114468.431025
F1 0.00022 -0.00030 -0.00057
F2 -0.00194 0.00006 -0.00192
F3 -0.00245 -0.00044 0.00295
F4 -0.04969 -0.05383 -0.02385
F5 0.00132 0.00064 -0.00008
F6 -0.00645 0.00231 -0.00389
F7 -0.00019 0.00037 -0.00059
F8 -0.00304 -0.00643 -0.00577
F9 -0.00029 0.00009 0.00044
F10 -0.00002 0.00004 -0.00027
F11 0.00072 -0.00112 0.00214
F12 -0.00004 -0.00020 -0.00030
F13 0.00067 0.00098 0.00134
F14 -0.00167 0.00002 0.00138
F15 0.00188 0.00000 -0.00109
F16 0.00187 -0.00044 0.00031
F17 0.00473 -0.00013 -0.00155
F18 0.00058 0.00084 0.00193
F19 -0.00217 0.00074 -0.00746
F20 0.00042 -0.00072 0.00157
F21 0.00132 0.00042 -0.00113
F22 0.00052 -0.00004 0.00007
F23 0.00991 0.01038 -0.00264
F24 0.00247 -0.00098 0.00043
F25 0.00194 0.00106 0.00756
F26 0.00216 0.00134 0.00019
F27 0.00490 0.00670 0.00616
F28 0.01581 0.00621 0.00304
Pr1 -0.00411 0.00028 0.00273
Pr2 -0.00262 0.00086 -0.00516
Tb1 0.01292 0.00109 -0.00149
Tb2 -0.00435 -0.00076 0.00580
Hf1 -0.00148 0.00046 -0.00502
Hf2 0.00292 -0.00021 -0.00026
Hf3 0.02956 0.03210 0.02047
Hf4 -0.01636 -0.00140 0.00454

F4 moved by 0.00437 0.00000 -0.01435; energy -114468.430563
F1 0.00098 -0.00124 -0.00288
F2 0.00620 -0.00464 -0.00010
F3 0.00518 0.00025 -0.00872
F4 0.00802 0.07291 0.11962
F5 -0.00095 0.00003 -0.00078
F6 0.00270 -0.00857 0.01472
F7 0.00049 0.00104 -0.00248
F8 0.01113 -0.01070 -0.01243
F9 0.00076 0.00009 -0.00344
F10 0.00016 0.00164 -0.00338
F11 -0.00368 0.00343 -0.00376
F12 -0.00003 -0.00155 -0.00337
F13 -0.00705 -0.00754 -0.00464
F14 0.00235 -0.00019 -0.00349
F15 0.00133 0.00162 0.00186
F16 -0.00100 0.00007 -0.00068
F17 -0.00219 0.00024 0.00272
F18 -0.00161 -0.00213 -0.00389
F19 0.01303 0.01013 -0.01895
F20 -0.00109 0.00217 -0.00341
F21 0.00153 -0.00123 0.00182
F22 -0.00046 0.00000 -0.00072
F23 -0.00367 0.00326 0.01039
F24 0.00144 -0.00098 0.00236
F25 -0.00937 -0.00028 -0.01015
F26 0.00097 0.00113 0.00225
F27 -0.00605 -0.01211 -0.01255
F28 -0.00658 -0.00081 0.00515
Pr1 -0.00698 0.00060 0.00661
Pr2 0.00882 -0.00098 0.00847
Tb1 0.00057 -0.01468 -0.05002
Tb2 -0.01039 -0.00112 -0.00202
Hf1 0.00598 -0.00032 0.01125
Hf2 -0.00550 -0.00030 0.01414
Hf3 -0.00537 -0.02841 -0.03897
Hf4 0.00033 -0.00082 -0.01055

F4 moved by -0.00437 0.00000 0.01435; energy -114468.430583
F1 -0.00042 0.00145 0.00264
F2 -0.00542 0.00426 0.00024
F3 -0.00601 -0.00051 0.00911
F4 -0.00820 -0.07266 -0.11567
F5 0.00072 0.00005 0.00078
F6 -0.00323 0.00865 -0.01436
F7 -0.00046 -0.00120 0.00241
F8 -0.01018 0.01097 0.01177
F9 -0.00127 0.00011 0.00358
F10 0.00042 -0.00190 0.00343
F11 0.00400 -0.00363 0.00415
F12 0.00056 0.00159 0.00356
F13 0.00675 0.00777 0.00472
F14 -0.00339 0.00012 0.00431
F15 -0.00131 -0.00150 -0.00238
F16 0.00120 0.00003 0.00064
F17 0.00268 -0.00003 -0.00289
F18 0.00147 0.00227 0.00466
F19 -0.01332 -0.01007 0.01818
F20 0.00105 -0.00203 0.00388
F21 -0.00140 0.00140 -0.00264
F22 -0.00058 -0.00004 0.00083
F23 0.00446 -0.00364 -0.01079
F24 -0.00129 0.00138 -0.00249
F25 0.00897 0.00042 0.01001
F26 -0.00133 -0.00137 -0.00264
F27 0.00534 0.01159 0.01240
F28 0.00764 0.00082 -0.00515
Pr1 0.00432 -0.00047 -0.00568
Pr2 -0.00607 0.00114 -0.00920
Tb1 -0.00053 0.01306 0.04491
Tb2 0.00959 0.00153 0.00338
Hf1 -0.00470 0.00017 -0.01273
Hf2 0.00574 0.00003 -0.01436
Hf3 0.00576 0.02958 0.03931
Hf4 -0.00153 0.00064 0.01210

F5 moved by 0.00000 -0.01500 0.00000; energy -114468.430671
F1 -0.00020 0.00001 -0.00048
F2 0.00038 -0.00025 -0.00004
F3 -0.00010 -0.00010 0.00068
F4 -0.00060 -0.00025 -0.00017
F5 0.05876 0.09623 -0.00701
F6 -0.00079 0.00017 -0.00013
F7 -0.00048 0.00006 -0.00020
F8 -0.00676 0.00069 0.00349
F9 0.00331 -0.00513 -0.00893
F10 -0.00411 0.00372 -0.00387
F11 0.00052 -0.00015 0.00051
F12 -0.00056 -0.00958 -0.00563
F13 0.00029 -0.00004 0.00015
F14 -0.00828 0.00023 0.00557
F15 0.00034 0.00418 0.00781
F16 0.00739 -0.02126 -0.00183
F17 0.00133 0.00072 -0.00670
F18 0.00281 0.00221 0.00017
F19 -0.00031 -0.00005 -0.00019
F20 -0.00007 -0.00440 0.00459
F21 0.00362 -0.00702 0.00131
F22 -0.00016 -0.00032 0.00013
F23 0.00024 -0.00015 -0.00038
F24 0.00066 0.00017 0.00029
F25 -0.00221 0.00329 -0.00245
F26 0.00032 0.00021 0.00016
F27 -0.00312 -0.00414 -0.00388
F28 0.00055 0.00028 0.00023
Pr1 -0.03521 -0.04862 0.01396
Pr2 -0.01540 -0.00951 -0.00145
Tb1 0.00059 0.00010 -0.00107
Tb2 -0.00051 0.00038 0.00088
Hf1 -0.00572 0.00370 0.00003
Hf2 0.00386 -0.00249 0.00085
Hf3 0.00602 0.00123 0.00135
Hf4 -0.00640 -0.00411 0.00226

F5 moved by 0.00000 0.01500 0.00000; energy -114468.430649
F1 0.00074 0.00022 0.00026
F2 0.00029 -0.00006 0.00016
F3 -0.00084 -0.00016 -0.00020
F4 0.00059 0.00009 0.00022
F5 -0.06133 -0.10083 0.00813
F6 0.00027 0.00005 0.00035
F7 0.00050 -0.00022 0.00015
F8 0.00801 -0.00079 -0.00445
F9 -0.00389 0.00538 0.00932
F10 0.00469 -0.00407 0.00399
F11 -0.00017 -0.00010 -0.00011
F12 0.00127 0.00980 0.00604
F13 -0.00045 0.00044 0.00001
F14 0.00726 -0.00030 -0.00472
F15 -0.00035 -0.00418 -0.00835
F16 -0.00752 0.02136 0.00175
F17 -0.00082 -0.00045 0.00663
F18 -0.00290 -0.00213 0.00056
F19 -0.00036 -0.00026 0.00007
F20 0.00002 0.00454 -0.00408
F21 -0.00353 0.00731 -0.00233
F22 -0.00086 0.00028 -0.00003
F23 0.00068 -0.00013 -0.00012
F24 -0.00053 0.00025 -0.00046
F25 0.00172 -0.00326 0.00226
F26 -0.00070 -0.00045 -0.00058
F27 0.00260 0.00391 0.00387
F28 0.00046 -0.00031 -0.00034
Pr1 0.03549 0.05352 -0.01420
Pr2 0.01738 0.00954 0.00049
Tb1 0.00012 0.00031 -0.00041
Tb2 -0.00020 0.00003 0.00063
Hf1 0.00701 -0.00377 -0.00157
Hf2 -0.00355 0.00213 -0.00125
Hf3 -0.00646 -0.00152 -0.00099
Hf4 0.00533 0.00386 -0.00072

F5 moved by -0.01500 0.00000 0.00000; energy -114468.430434
F1 -0.00174 -0.00104 -0.00205
F2 0.00049 -0.00017 -0.00072
F3 -0.00058 0.00007 -0.00208
F4 -0.00145 -0.00127 -0.00129
F5 0.12991 0.06095 -0.00296
F6 -0.00174 0.00098 -0.00129
F7 -0.00176 0.00122 -0.00171
F8 -0.00781 -0.00033 0.00363
F9 0.00694 -0.00172 -0.00646
F10 -0.01022 0.00144 -0.00711
F11 0.00166 -0.00127 0.00159
F12 -0.00957 -0.00185 -0.00853
F13 0.00151 0.00129 0.00151
F14 -0.01709 0.00119 0.01013
F15 0.00266 0.00173 0.00925
F16 0.01428 -0.00750 -0.00204
F17 0.00605 -0.00132 -0.01181
F18 -0.00242 0.00799 0.01174
F19 -0.00013 -0.00015 -0.00078
F20 0.00202 -0.00516 0.00711
F21 0.00324 -0.00311 0.00953
F22 -0.00151 0.00000 0.00149
F23 0.00070 -0.00014 -0.00177
F24 0.00141 -0.00044 0.00097
F25 -0.00569 0.00563 -0.00544
F26 0.00106 0.00068 0.00081
F27 -0.00754 -0.00793 -0.00963
F28 0.00020 0.00009 0.00098
Pr1 -0.02702 -0.01919 0.00330
Pr2 -0.08155 -0.02758 -0.00149
Tb1 -0.00026 0.00000 0.00091
Tb2 -0.00004 0.00042 0.00247
Hf1 -0.01114 -0.00075 -0.00904
Hf2 0.01958 -0.00343 0.01008
Hf3 0.01192 0.00216 0.00659
Hf4 -0.01434 -0.00147 -0.00588

F5 moved by 0.01500 0.00000 0.00000; energy -114468.430462
F1 0.00227 0.00126 0.00185
F2 0.00018 -0.00013 0.00083
F3 -0.00040 -0.00034 0.00258
F4 0.00142 0.00109 0.00132
F5 -0.12388 -0.05915 0.00328
F6 0.00118 -0.00075 0.00148
F7 0.00177 -0.00139 0.00167
F8 0.00881 0.00028 -0.00446
F9 -0.00744 0.00184 0.00652
F10 0.01096 -0.00163 0.00730
F11 -0.00129 0.00101 -0.00118
F12 0.01010 0.00176 0.00872
F13 -0.00165 -0.00088 -0.00135
F14 0.01577 -0.00121 -0.00909
F15 -0.00271 -0.00161 -0.00967
F16 -0.01384 0.00742 0.00201
F17 -0.00540 0.00153 0.01156
F18 0.00228 -0.00769 -0.01074
F19 -0.00055 -0.00015 0.00066
F20 -0.00197 0.00521 -0.00650
F21 -0.00315 0.00331 -0.01033
F22 0.00051 -0.00004 -0.00139
F23 0.00024 -0.00014 0.00125
F24 -0.00124 0.00084 -0.00111
F25 0.00512 -0.00550 0.00515
F26 -0.00141 -0.00091 -0.00121
F27 0.00683 0.00750 0.00933
F28 0.00080 -0.00012 -0.00107
Pr1 0.02488 0.02064 -0.00266
Pr2 0.07742 0.02481 0.00045
Tb1 0.00100 0.00041 -0.00237
Tb2 -0.00069 0.00000 -0.00098
Hf1 0.01213 0.00064 0.00750
Hf2 -0.01903 0.00321 -0.01053
Hf3 -0.01216 -0.00237 -0.00609
Hf4 0.01311 0.00124 0.00726

F5 moved by 0.00437 0.00000 -0.01435; energy -114468.431055
F1 0.00064 0.00015 -0.00039
F2 -0.00041 0.00005 -0.00061
F3 -0.00245 0.00011 -0.00073
F4 0.00050 0.00008 -0.00033
F5 -0.04010 -0.02488 0.03571
F6 0.00027 0.00022 -0.00027
F7 0.00022 -0.00001 -0.00030
F8 0.00406 0.00028 -0.00142
F9 -0.00255 -0.00486 -0.00067
F10 0.00070 -0.00191 0.00321
F11 -0.00069 0.00111 -0.00256
F12 0.00375 0.00506 0.00673
F13 -0.00117 -0.00128 -0.00263
F14 0.00204 -0.00003 -0.00067
F15 0.00262 0.00224 -0.01375
F16 -0.00591 0.00393 0.00422
F17 -0.00607 -0.00269 -0.00355
F18 0.00600 -0.00503 -0.00583
F19 -0.00105 -0.00036 -0.00072
F20 0.00132 0.00277 -0.00174
F21 0.00079 -0.00249 -0.00533
F22 0.00212 -0.00019 -0.00257
F23 -0.00031 -0.00002 -0.00043
F24 -0.00158 0.00178 -0.00305
F25 0.00103 -0.00210 0.00252
F26 -0.00163 -0.00220 -0.00309
F27 0.00297 0.00379 0.00485
F28 0.00350 -0.00023 -0.00291
Pr1 0.01111 0.01763 -0.02107
Pr2 0.02065 0.00363 -0.01533
Tb1 0.00070 0.00026 0.00439
Tb2 0.00087 0.00003 0.00497
Hf1 0.00003 0.00276 0.01129
Hf2 0.00018 -0.00118 -0.00375
Hf3 -0.00371 -0.00154 -0.00187
Hf4 0.00158 0.00514 0.01766

F5 moved by -0.00437 0.00000 0.01435; energy -114468.431059
F1 -0.00011 0.00005 0.00014
F2 0.00108 -0.00036 0.00073
F3 0.00158 -0.00039 0.00122
F4 -0.00051 -0.00023 0.00041
F5 0.03981 0.02456 -0.03533
F6 -0.00080 -0.00002 0.00051
F7 -0.00020 -0.00013 0.00022
F8 -0.00299 -0.00033 0.00059
F9 0.00207 0.00516 0.00086
F10 -0.00015 0.00164 -0.00317
F11 0.00107 -0.00136 0.00299
F12 -0.00323 -0.00498 -0.00655
F13 0.00103 0.00170 0.00281
F14 -0.00304 -0.00003 0.00146
F15 -0.00248 -0.00194 0.01282
F16 0.00615 -0.00385 -0.00423
F17 0.00646 0.00284 0.00331
F18 -0.00633 0.00530 0.00672
F19 0.00038 0.00005 0.00061
F20 -0.00138 -0.00268 0.00223
F21 -0.00061 0.00251 0.00451
F22 -0.00315 0.00016 0.00268
F23 0.00121 -0.00025 -0.00005
F24 0.00172 -0.00137 0.00288
F25 -0.00154 0.00213 -0.00270
F26 0.00126 0.00194 0.00266
F27 -0.00356 -0.00407 -0.00491
F28 -0.00246 0.00019 0.00281
Pr1 -0.01379 -0.01739 0.02209
Pr2 -0.01780 -0.00341 0.01432
Tb1 -0.00002 0.00016 -0.00592
Tb2 -0.00156 0.00038 -0.00344
Hf1 0.00116 -0.00296 -0.01290
Hf2 0.00011 0.00090 0.00351
Hf3 0.00338 0.00126 0.00213
Hf4 -0.00273 -0.00520 -0.01600

F8 moved by 0.00000 -0.01500 0.00000; energy -114468.431189
F1 0.00032 -0.00004 -0.00001
F2 0.00026 -0.00051 0.00036
F3 -0.00047 -0.00035 0.00018
F4 0.00647 -0.00323 -0.00942
F5 -0.00042 0.00079 0.00023
F6 -0.00343 -0.00163 0.00686
F7 0.00006 -0.00036 0.00016
F8 0.01042 0.02808 -0.00739
F9 -0.00034 0.00003 0.00002
F10 -0.00070 -0.00175 0.00518
F11 0.00018 -0.00008 0.00017
F12 0.00114 -0.00250 -0.00357
F13 -0.00005 0.00009 0.00026
F14 -0.00033 -0.00070 0.00031
F15 -0.00543 -0.00143 -0.00268
F16 -0.00107 0.00029 -0.00037
F17 0.00002 -0.00058 0.00005
F18 0.00004 0.00003 0.00045
F19 -0.00007 0.00022 -0.00035
F20 -0.00002 0.00010 0.00025
F21 0.00550 -0.00405 0.00184
F22 -0.00058 0.00001 0.00011
F23 -0.00315 -0.00267 0.00251
F24 0.00008 -0.00001 -0.00003
F25 0.00709 0.00072 -0.00043
F26 -0.00043 -0.00046 -0.00020
F27 -0.01024 -0.00420 0.00034
F28 0.00017 -0.00072 -0.00012
Pr1 0.00448 -0.00564 -0.00169
Pr2 0.00171 0.00261 0.00042
Tb1 0.00047 0.00317 0.00020
Tb2 -0.00021 -0.00020 -0.00027
Hf1 0.00060 -0.00033 -0.00092
Hf2 0.00037 0.00415 -0.00050
Hf3 -0.01267 -0.01387 0.00762
Hf4 0.00020 0.00502 0.00042

F8 moved by 0.00000 0.01500 0.00000; energy -114468.431190
F1 0.00022 0.00026 -0.00021
F2 0.00042 0.00020 -0.00024
F3 -0.00045 0.00008 0.00032
F4 -0.00637 0.00307 0.00932
F5 0.00019 -0.00070 -0.00021
F6 0.00296 0.00178 -0.00669
F7 -0.00004 0.00019 -0.00020
F8 -0.00855 -0.02784 0.00611
F9 -0.00018 0.00017 0.00013
F10 0.00126 0.00149 -0.00505
F11 0.00019 -0.00017 0.00025
F12 -0.00065 0.00258 0.00387
F13 -0.00009 0.00033 -0.00010
F14 -0.00074 0.00064 0.00055
F15 0.00540 0.00158 0.00215
F16 0.00132 -0.00024 0.00036
F17 0.00049 0.00079 -0.00022
F18 -0.00016 0.00014 0.00036
F19 -0.00059 -0.00051 0.00024
F20 0.00000 0.00002 0.00026
F21 -0.00553 0.00428 -0.00270
F22 -0.00044 -0.00005 0.00000
F23 0.00376 0.00244 -0.00277
F24 0.00004 0.00045 -0.00014
F25 -0.00760 -0.00059 0.00018
F26 0.00004 0.00020 -0.00022
F27 0.00987 0.00394 -0.00045
F28 0.00085 0.00068 0.00001
Pr1 -0.00660 0.00572 0.00224
Pr2 0.00097 -0.00249 -0.00127
Tb1 0.00022 -0.00275 -0.00172
Tb2 -0.00047 0.00061 0.00169
Hf1 0.00059 0.00017 -0.00067
Hf2 -0.00007 -0.00442 0.00008
Hf3 0.01107 0.01315 -0.00653
Hf4 -0.00131 -0.00519 0.00125

F8 moved by -0.01500 0.00000 0.00000; energy -114468.429652
F1 0.00129 0.00203 0.00302
F2 -0.00064 -0.00063 0.00276
F3 -0.00155 -0.00010 0.00405
F4 0.00349 0.01201 0.01230
F5 -0.00844 -0.00739 0.00116
F6 0.00700 -0.00878 0.01147
F7 0.00114 -0.00226 0.00329
F8 0.23126 0.00880 -0.11280
F9 -0.00531 0.00031 0.01030
F10 0.00492 -0.00582 0.00807
F11 0.00132 -0.00136 0.00208
F12 0.00469 0.00633 0.00733
F13 0.00149 0.00175 0.00269
F14 0.00253 -0.00023 -0.00174
F15 -0.01358 -0.01061 -0.01182
F16 -0.01642 0.00787 -0.00239
F17 -0.00624 0.00021 0.00047
F18 -0.00146 -0.00049 -0.00022
F19 -0.00072 -0.00002 0.00320
F20 -0.00096 0.00062 0.00003
F21 -0.00809 0.01017 -0.00897
F22 -0.00251 0.00003 0.00123
F23 -0.03416 0.00204 0.02429
F24 -0.00396 0.00306 -0.00260
F25 -0.02127 0.01370 -0.01158
F26 -0.00404 -0.00348 -0.00273
F27 -0.01323 -0.01612 -0.00835
F28 0.00459 -0.00036 -0.00244
Pr1 -0.03174 0.00069 0.01822
Pr2 0.02005 -0.00392 0.00949
Tb1 -0.00518 0.00053 -0.01296
Tb2 0.00707 0.00013 -0.01131
Hf1 0.00623 -0.00002 -0.00765
Hf2 -0.00846 0.00160 -0.01145
Hf3 -0.12177 -0.01392 0.06604
Hf4 0.01265 0.00363 0.01750

F8 moved by 0.01500 0.00000 0.00000; energy -114468.429631
F1 -0.00076 -0.00183 -0.00329
F2 0.00128 0.00034 -0.00265
F3 0.00066 -0.00018 -0.00357
F4 -0.00373 -0.01223 -0.01217
F5 0.00818 0.00737 -0.00114
F6 -0.00778 0.00901 -0.01116
F7 -0.00113 0.00213 -0.00340
F8 -0.23759 -0.01021 0.11793
F9 0.00473 -0.00011 -0.00993
F10 -0.00420 0.00555 -0.00806
F11 -0.00094 0.00109 -0.00163
F12 -0.00403 -0.00623 -0.00714
F13 -0.00162 -0.00131 -0.00249
F14 -0.00366 0.00017 0.00258
F15 0.01334 0.01052 0.01107
F16 0.01645 -0.00767 0.00232
F17 0.00677 -0.00002 -0.00066
F18 0.00131 0.00066 0.00104
F19 0.00001 -0.00031 -0.00332
F20 0.00092 -0.00050 0.00050
F21 0.00819 -0.00984 0.00807
F22 0.00148 -0.00007 -0.00112
F23 0.03572 -0.00238 -0.02510
F24 0.00412 -0.00265 0.00242
F25 0.02111 -0.01391 0.01154
F26 0.00369 0.00324 0.00230
F27 0.01270 0.01611 0.00837
F28 -0.00351 0.00033 0.00234
Pr1 0.02525 -0.00037 -0.01509
Pr2 -0.01717 0.00405 -0.01040
Tb1 0.00590 -0.00011 0.01134
Tb2 -0.00778 0.00028 0.01297
Hf1 -0.00496 -0.00014 0.00594
Hf2 0.00875 -0.00191 0.01129
Hf3 0.13230 0.01489 -0.07384
Hf4 -0.01400 -0.00374 -0.01585

F8 moved by 0.00437 0.00000 -0.01435; energy -114468.430079
F1 -0.00112 -0.00256 -0.00505
F2 0.00217 0.00000 -0.00327
F3 0.00225 -0.00004 -0.00554
F4 0.00412 -0.01436 -0.01416
F5 0.00617 0.00596 -0.00016
F6 0.00075 0.01189 -0.01540
F7 -0.00124 0.00300 -0.00519
F8 -0.18148 -0.00968 0.13007
F9 0.00417 -0.00002 -0.00773
F10 -0.00031 0.00910 -0.01411
F11 -0.00131 0.00164 -0.00283
F12 -0.00100 -0.00692 -0.00816
F13 -0.00206 -0.00183 -0.00384
F14 -0.00350 0.00014 0.00129
F15 0.00153 0.00399 0.00775
F16 0.01398 -0.00708 0.00240
F17 0.00280 -0.00013 0.00179
F18 0.00017 -0.00013 -0.00052
F19 0.00084 0.00006 -0.00386
F20 0.00023 0.00031 -0.00075
F21 0.00233 -0.00494 0.00750
F22 0.00125 -0.00007 -0.00192
F23 0.02835 -0.00201 -0.02376
F24 0.00228 -0.00143 0.00071
F25 0.00566 -0.00787 0.01366
F26 0.00185 0.00175 0.00077
F27 0.00518 0.01075 0.01218
F28 -0.00335 0.00007 0.00116
Pr1 0.01475 0.00051 -0.02228
Pr2 -0.00882 0.00243 -0.00864
Tb1 0.00361 -0.00060 0.01604
Tb2 -0.00647 0.00041 0.01492
Hf1 -0.00255 -0.00014 0.00977
Hf2 0.00671 -0.00377 0.01821
Hf3 0.10680 0.01246 -0.08042
Hf4 -0.00475 -0.00089 -0.01065

F8 moved by -0.00437 0.00000 0.01435; energy -114468.430085
F1 0.00167 0.00277 0.00483
F2 -0.00149 -0.00030 0.00338
F3 -0.00316 -0.00024 0.00604
F4 -0.00405 0.01390 0.01405
F5 -0.00642 -0.00595 0.00016
F6 -0.00125 -0.01143 0.01535
F7 0.00126 -0.00317 0.00513
F8 0.17581 0.00879 -0.12818
F9 -0.00471 0.00022 0.00794
F10 0.00087 -0.00958 0.01452
F11 0.00167 -0.00190 0.00326
F12 0.00153 0.00710 0.00844
F13 0.00190 0.00225 0.00401
F14 0.00244 -0.00020 -0.00047
F15 -0.00136 -0.00383 -0.00826
F16 -0.01398 0.00730 -0.00245
F17 -0.00226 0.00034 -0.00197
F18 -0.00031 0.00029 0.00132
F19 -0.00152 -0.00037 0.00374
F20 -0.00026 -0.00018 0.00125
F21 -0.00207 0.00506 -0.00832
F22 -0.00228 0.00003 0.00203
F23 -0.02714 0.00169 0.02290
F24 -0.00210 0.00181 -0.00084
F25 -0.00642 0.00793 -0.01378
F26 -0.00218 -0.00197 -0.00116
F27 -0.00593 -0.01101 -0.01213
F28 0.00436 -0.00010 -0.00122
Pr1 -0.01989 -0.00031 0.02433
Pr2 0.01165 -0.00234 0.00785
Tb1 -0.00284 0.00100 -0.01757
Tb2 0.00570 0.00000 -0.01340
Hf1 0.00379 -0.00002 -0.01141
Hf2 -0.00649 0.00354 -0.01854
Hf3 -0.09796 -0.01183 0.07705
Hf4 0.00339 0.00070 0.01211

F9 moved by 0.00000 -0.01500 0.00000; energy -114468.431150
F1 0.00004 -0.00041 -0.00032
F2 0.00035 -0.00021 -0.00009
F3 -0.00123 -0.00421 -0.00036
F4 0.00001 -0.00009 0.00003
F5 -0.00191 -0.00525 -0.00586
F6 -0.00037 0.00013 -0.00005
F7 -0.00020 -0.00023 -0.00023
F8 0.00074 -0.00009 -0.00049
F9 -0.00200 0.03311 0.00454
F10 0.00576 -0.00310 -0.00139
F11 -0.00358 -0.00173 0.00659
F12 -0.00479 -0.00334 0.00224
F13 0.00256 -0.00011 -0.00550
F14 -0.00065 -0.00071 0.00064
F15 0.00026 0.00042 0.00028
F16 0.00153 0.00061 0.00331
F17 0.00005 -0.00004 -0.00018
F18 -0.00850 -0.00077 0.00030
F19 -0.00005 -0.00019 0.00023
F20 0.01200 -0.00436 -0.00076
F21 -0.00007 0.00063 -0.00085
F22 -0.00168 -0.00262 0.00064
F23 0.00047 -0.00009 -0.00019
F24 -0.00001 0.00023 -0.00007
F25 -0.00020 0.00000 -0.00022
F26 -0.00020 -0.00017 -0.00029
F27 -0.00030 -0.00016 -0.00003
F28 0.00050 -0.00036 0.00010
Pr1 -0.00094 -0.00757 -0.00207
Pr2 0.00216 0.00530 -0.00175
Tb1 -0.00015 0.00342 -0.00068
Tb2 -0.00023 -0.00037 0.00094
Hf1 -0.00015 -0.01395 -0.00015
Hf2 0.00152 0.00678 0.00036
Hf3 -0.00027 -0.00047 0.00021
Hf4 -0.00047 -0.00001 0.00113

F9 moved by 0.00000 0.01500 0.00000; energy -114468.431152
F1 0.00052 0.00064 0.00011
F2 0.00033 -0.00010 0.00021
F3 0.00040 0.00397 0.00092
F4 -0.00002 -0.00006 0.00004
F5 0.00165 0.00525 0.00570
F6 -0.00017 0.00008 0.00028
F7 0.00024 0.00005 0.00019
F8 0.00032 0.00004 -0.00037
F9 0.00031 -0.03302 -0.00378
F10 -0.00508 0.00283 0.00142
F11 0.00386 0.00151 -0.00606
F12 0.00544 0.00343 -0.00210
F13 -0.00276 0.00045 0.00570
F14 -0.00041 0.00066 0.00022
F15 -0.00022 -0.00028 -0.00077
F16 -0.00132 -0.00056 -0.00333
F17 0.00048 0.00024 -0.00001
F18 0.00829 0.00102 0.00055
F19 -0.00061 -0.00010 -0.00034
F20 -0.01227 0.00449 0.00132
F21 0.00019 -0.00047 0.00003
F22 0.00101 0.00256 -0.00071
F23 0.00044 -0.00018 -0.00031
F24 0.00015 0.00019 -0.00010
F25 -0.00033 0.00006 0.00001
F26 -0.00017 -0.00008 -0.00014
F27 -0.00029 -0.00012 -0.00005
F28 0.00051 0.00032 -0.00020
Pr1 -0.00187 0.00773 0.00339
Pr2 0.00059 -0.00517 0.00091
Tb1 0.00089 -0.00299 -0.00088
Tb2 -0.00056 0.00078 0.00058
Hf1 0.00258 0.01387 -0.00232
Hf2 -0.00134 -0.00706 -0.00072
Hf3 -0.00005 0.00020 0.00013
Hf4 -0.00073 -0.00016 0.00050

F9 moved by -0.01500 0.00000 0.00000; energy -114468.429958
F1 -0.00372 -0.00255 -0.00397
F2 0.00053 0.00000 -0.00080
F3 0.00057 -0.00099 -0.00451
F4 0.00002 0.00052 0.00111
F5 0.00710 0.00368 -0.00016
F6 0.00013 -0.00057 0.00166
F7 -0.00448 0.00206 -0.00394
F8 -0.00452 -0.00011 0.00270
F9 0.19403 -0.00097 -0.10690
F10 -0.01164 0.00991 0.00157
F11 0.00740 -0.00987 0.00855
F12 -0.00770 -0.00745 0.00154
F13 0.00877 0.00796 0.00876
F14 -0.00704 0.00020 0.00108
F15 0.00186 0.00460 0.00608
F16 0.00587 -0.00105 -0.00478
F17 0.00106 0.00031 -0.00016
F18 -0.01463 -0.01248 -0.00893
F19 -0.00046 0.00017 -0.00199
F20 -0.01107 0.01541 -0.00625
F21 0.00152 -0.00346 0.00407
F22 -0.03557 0.00195 0.01591
F23 -0.00044 -0.00014 0.00076
F24 0.00006 -0.00096 0.00209
F25 -0.00156 0.00079 -0.00115
F26 -0.00010 0.00153 0.00247
F27 -0.00133 -0.00056 -0.00032
F28 -0.00070 -0.00004 0.00252
Pr1 -0.01180 -0.00142 -0.01055
Pr2 -0.00066 0.00120 0.01152
Tb1 -0.00848 -0.00057 -0.00183
Tb2 0.01101 0.00074 0.00058
Hf1 -0.13386 -0.00450 0.08365
Hf2 0.01844 -0.00173 0.01181
Hf3 0.00403 -0.00007 -0.00312
Hf4 -0.00266 -0.00154 -0.00907

F9 moved by 0.01500 0.00000 0.00000; energy -114468.429998
F1 0.00423 0.00275 0.00372
F2 0.00013 -0.00029 0.00092
F3 -0.00155 0.00072 0.00500
F4 -0.00004 -0.00068 -0.00103
F5 -0.00728 -0.00351 0.00028
F6 -0.00066 0.00078 -0.00141
F7 0.00449 -0.00219 0.00387
F8 0.00552 0.00005 -0.00353
F9 -0.18507 0.00134 0.09949
F10 0.01247 -0.01041 -0.00166
F11 -0.00687 0.00951 -0.00812
F12 0.00828 0.00762 -0.00146
F13 -0.00873 -0.00749 -0.00861
F14 0.00597 -0.00026 -0.00024
F15 -0.00183 -0.00448 -0.00657
F16 -0.00558 0.00110 0.00483
F17 -0.00053 -0.00011 0.00002
F18 0.01415 0.01233 0.00954
F19 -0.00025 -0.00049 0.00188
F20 0.01087 -0.01492 0.00665
F21 -0.00139 0.00361 -0.00483
F22 0.03389 -0.00195 -0.01559
F23 0.00133 -0.00013 -0.00122
F24 0.00010 0.00135 -0.00222
F25 0.00104 -0.00075 0.00094
F26 -0.00026 -0.00175 -0.00285
F27 0.00076 0.00029 0.00025
F28 0.00172 0.00000 -0.00261
Pr1 0.00943 0.00157 0.01108
Pr2 0.00315 -0.00101 -0.01229
Tb1 0.00918 0.00099 0.00034
Tb2 -0.01160 -0.00032 0.00083
Hf1 0.12583 0.00412 -0.07718
Hf2 -0.01798 0.00147 -0.01214
Hf3 -0.00434 -0.00021 0.00340
Hf4 0.00145 0.00137 0.01053

F9 moved by 0.00437 0.00000 -0.01435; energy -114468.429924
F1 0.00323 0.00316 0.00430
F2 -0.00120 0.00001 -0.00033
F3 -0.00538 -0.00049 0.00588
F4 -0.00035 -0.00219 -0.00391
F5 -0.00848 -0.00983 -0.00254
F6 -0.00131 0.00231 -0.00454
F7 0.00271 -0.00320 0.00434
F8 0.01179 -0.00006 -0.00626
F9 -0.15012 0.00461 0.15922
F10 0.01114 -0.00977 0.00493
F11 -0.00056 0.01241 -0.01196
F12 0.01058 0.00975 0.00453
F13 -0.00140 -0.01194 -0.01658
F14 0.00189 -0.00022 0.00230
F15 -0.00307 -0.00796 -0.01154
F16 -0.01287 0.00678 -0.00545
F17 -0.00008 0.00012 -0.00233
F18 0.00486 0.00934 0.01614
F19 -0.00242 0.00004 -0.00088
F20 0.00560 -0.01250 0.01394
F21 -0.00176 0.00650 -0.00848
F22 0.03529 -0.00211 -0.01960
F23 0.00182 -0.00023 -0.00371
F24 -0.00107 0.00267 -0.00452
F25 -0.00039 0.00006 -0.00076
F26 -0.00121 -0.00320 -0.00516
F27 -0.00049 -0.00043 -0.00119
F28 0.00461 -0.00010 -0.00560
Pr1 0.00807 0.00046 -0.02871
Pr2 0.01129 -0.00324 -0.01229
Tb1 0.01013 0.00127 0.01004
Tb2 -0.00679 -0.00043 0.00555
Hf1 0.08860 0.00456 -0.08504
Hf2 -0.00910 0.00159 -0.02239
Hf3 -0.00440 0.00001 0.01166
Hf4 0.00083 0.00225 0.02094

F9 moved by -0.00437 0.00000 0.01435; energy -114468.429914
F1 -0.00271 -0.00296 -0.00456
F2 0.00186 -0.00031 0.00041
F3 0.00436 0.00020 -0.00543
F4 0.00034 0.00201 0.00394
F5 0.00813 0.00972 0.00264
F6 0.00079 -0.00208 0.00474
F7 -0.00274 0.00304 -0.00442
F8 -0.01048 0.00000 0.00533
F9 0.15780 -0.00402 -0.15972
F10 -0.01042 0.00936 -0.00471
F11 0.00089 -0.01286 0.01250
F12 -0.00991 -0.00951 -0.00419
F13 0.00122 0.01259 0.01705
F14 -0.00298 0.00017 -0.00141
F15 0.00301 0.00792 0.01084
F16 0.01283 -0.00659 0.00543
F17 0.00056 0.00008 0.00219
F18 -0.00476 -0.00914 -0.01542
F19 0.00171 -0.00034 0.00071
F20 -0.00540 0.01260 -0.01355
F21 0.00185 -0.00622 0.00759
F22 -0.03671 0.00211 0.02004
F23 -0.00091 -0.00005 0.00319
F24 0.00117 -0.00223 0.00431
F25 -0.00012 -0.00004 0.00058
F26 0.00081 0.00292 0.00470
F27 -0.00008 0.00017 0.00113
F28 -0.00355 0.00007 0.00547
Pr1 -0.00931 -0.00049 0.02515
Pr2 -0.00860 0.00335 0.01119
Tb1 -0.00952 -0.00088 -0.01135
Tb2 0.00625 0.00084 -0.00392
Hf1 -0.09705 -0.00493 0.08816
Hf2 0.00964 -0.00185 0.02185
Hf3 0.00396 -0.00028 -0.01127
Hf4 -0.00193 -0.00238 -0.01920

F10 moved by 0.00000 -0.01500 0.00000; energy -114468.430016
F1 0.00356 0.00765 0.00642
F2 -0.00057 0.00011 0.00211
F3 -0.01060 -0.00142 0.00969
F4 -0.00019 0.00103 0.00183
F5 0.00148 0.00394 -0.00135
F6 -0.00049 -0.00101 0.00192
F7 0.00701 -0.03223 0.01458
F8 -0.00514 -0.00168 0.00759
F9 0.00987 -0.00289 -0.00680
F10 -0.05962 0.18606 -0.10607
F11 -0.00046 0.00091 -0.00032
F12 -0.00916 -0.03579 -0.01252
F13 -0.00079 -0.00074 -0.00041
F14 0.01569 -0.00407 -0.00609
F15 0.00086 0.00319 0.00354
F16 0.00780 -0.00396 -0.00175
F17 0.00069 0.00008 0.00037
F18 0.00091 0.00042 -0.00053
F19 -0.00149 -0.00007 0.00100
F20 0.00133 -0.00062 -0.00052
F21 0.00023 -0.00383 0.00337
F22 0.00287 -0.00026 -0.00066
F23 -0.00110 -0.00017 0.00243
F24 0.00185 -0.00132 0.00249
F25 -0.00067 0.00065 -0.00006
F26 0.00124 0.00125 0.00191
F27 -0.00043 -0.00097 -0.00043
F28 -0.00058 0.00002 0.00127
Pr1 0.00233 -0.00109 0.00918
Pr2 -0.00592 0.00092 0.00410
Tb1 0.00448 -0.00006 -0.00706
Tb2 -0.00194 0.00139 -0.00888
Hf1 -0.00603 0.00035 0.00527
Hf2 0.04088 -0.11564 0.08734
Hf3 0.00570 0.00057 -0.00619
Hf4 -0.00356 -0.00071 -0.00678

F10 moved by 0.00000 0.01500 0.00000; energy -114468.430056
F1 -0.00304 -0.00724 -0.00669
F2 0.00122 -0.00040 -0.00197
F3 0.00953 0.00123 -0.00913
F4 0.00017 -0.00118 -0.00175
F5 -0.00159 -0.00385 0.00143
F6 -0.00005 0.00122 -0.00167
F7 -0.00687 0.03153 -0.01443
F8 0.00623 0.00156 -0.00847
F9 -0.01046 0.00304 0.00700
F10 0.05733 -0.17751 0.09942
F11 0.00082 -0.00115 0.00073
F12 0.00950 0.03548 0.01251
F13 0.00065 0.00115 0.00057
F14 -0.01655 0.00406 0.00683
F15 -0.00082 -0.00310 -0.00407
F16 -0.00762 0.00409 0.00176
F17 -0.00017 0.00012 -0.00052
F18 -0.00103 -0.00027 0.00132
F19 0.00080 -0.00024 -0.00111
F20 -0.00134 0.00074 0.00102
F21 -0.00009 0.00400 -0.00416
F22 -0.00386 0.00021 0.00076
F23 0.00199 -0.00011 -0.00289
F24 -0.00169 0.00172 -0.00265
F25 0.00013 -0.00061 -0.00014
F26 -0.00160 -0.00149 -0.00232
F27 -0.00015 0.00069 0.00036
F28 0.00161 -0.00006 -0.00136
Pr1 -0.00562 0.00172 -0.00895
Pr2 0.00857 -0.00084 -0.00494
Tb1 -0.00374 0.00046 0.00551
Tb2 0.00123 -0.00091 0.01029
Hf1 0.00718 -0.00049 -0.00681
Hf2 -0.03706 0.10671 -0.08025
Hf3 -0.00598 -0.00081 0.00644
Hf4 0.00235 0.00055 0.00833

F10 moved by -0.01500 0.00000 0.00000; energy -114468.430871
F1 -0.00211 0.00052 -0.01093
F2 0.00167 -0.00068 -0.00094
F3 0.00595 -0.00397 0.00181
F4 0.00030 -0.00003 -0.00001
F5 -0.01081 -0.00440 -0.00282
F6 0.00018 0.00004 0.00009
F7 -0.00520 0.00953 -0.00766
F8 0.00511 -0.00101 0.00035
F9 -0.01246 0.00562 0.00777
F10 0.07050 -0.05911 0.04819
F11 0.00015 -0.00064 0.00091
F12 0.00957 0.00377 0.00678
F13 -0.00001 0.00068 0.00078
F14 -0.01344 0.00988 0.00232
F15 -0.00050 -0.00244 -0.00400
F16 -0.00710 0.00291 0.00122
F17 -0.00078 0.00010 -0.00062
F18 -0.00268 -0.00041 0.00056
F19 0.00121 0.00018 -0.00059
F20 -0.00224 0.00079 0.00054
F21 0.00004 0.00460 -0.00572
F22 -0.00422 0.00006 0.00065
F23 0.00062 -0.00014 -0.00127
F24 -0.00173 0.00168 -0.00269
F25 -0.00143 -0.00004 0.00083
F26 -0.00155 -0.00145 -0.00216
F27 -0.00106 0.00000 0.00047
F28 0.00142 -0.00001 -0.00104
Pr1 -0.02802 0.01158 -0.01803
Pr2 0.01582 -0.00074 -0.00401
Tb1 -0.00259 0.00006 -0.00045
Tb2 0.00056 0.00106 0.00936
Hf1 0.01129 -0.00029 -0.00607
Hf2 -0.02772 0.02200 -0.02115
Hf3 -0.00136 0.00033 -0.00120
Hf4 0.00263 -0.00001 0.00876

F10 moved by 0.01500 0.00000 0.00000; energy -114468.430888
F1 0.00260 -0.00036 0.01077
F2 -0.00099 0.00037 0.00103
F3 -0.00680 0.00371 -0.00134
F4 -0.00032 -0.00013 0.00007
F5 0.01037 0.00440 0.00275
F6 -0.00072 0.00018 0.00013
F7 0.00520 -0.00941 0.00742
F8 -0.00401 0.00094 -0.00119
F9 0.01165 -0.00522 -0.00742
F10 -0.06809 0.05777 -0.04698
F11 0.00023 0.00038 -0.00048
F12 -0.00892 -0.00353 -0.00648
F13 -0.00012 -0.00026 -0.00060
F14 0.01249 -0.01023 -0.00140
F15 0.00052 0.00253 0.00345
F16 0.00728 -0.00281 -0.00123
F17 0.00130 0.00009 0.00044
F18 0.00256 0.00058 0.00027
F19 -0.00187 -0.00048 0.00045
F20 0.00222 -0.00068 -0.00002
F21 0.00009 -0.00435 0.00482
F22 0.00315 -0.00010 -0.00054
F23 0.00029 -0.00014 0.00076
F24 0.00185 -0.00124 0.00250
F25 0.00088 0.00010 -0.00106
F26 0.00116 0.00118 0.00172
F27 0.00047 -0.00028 -0.00056
F28 -0.00038 -0.00002 0.00092
Pr1 0.02431 -0.01053 0.01765
Pr2 -0.01307 0.00088 0.00316
Tb1 0.00325 0.00035 -0.00101
Tb2 -0.00122 -0.00066 -0.00772
Hf1 -0.01005 0.00012 0.00438
Hf2 0.02741 -0.02240 0.02081
Hf3 0.00107 -0.00060 0.00156
Hf4 -0.00380 -0.00016 -0.00706

F10 moved by 0.00437 0.00000 -0.01435; energy -114468.430826
F1 -0.00718 0.00094 -0.01027
F2 0.00113 -0.00035 -0.00239
F3 0.00561 0.00610 -0.00851
F4 0.00020 -0.00176 -0.00327
F5 -0.00389 -0.00243 0.00193
F6 -0.00021 0.00190 -0.00314
F7 -0.00450 0.01416 -0.01212
F8 0.00698 0.00525 -0.01280
F9 0.00477 -0.00280 0.00315
F10 0.02519 -0.08039 0.08757
F11 0.00102 -0.00056 -0.00001
F12 0.00372 0.00417 0.01258
F13 0.00078 0.00058 -0.00029
F14 -0.00478 -0.00331 0.00961
F15 -0.00134 -0.00215 -0.00363
F16 -0.00690 0.00293 0.00175
F17 0.00030 0.00009 -0.00117
F18 0.00025 0.00112 0.00290
F19 0.00073 0.00005 -0.00256
F20 0.00032 -0.00093 0.00244
F21 -0.00092 0.00280 -0.00430
F22 -0.00228 -0.00011 0.00011
F23 0.00288 -0.00013 -0.00418
F24 -0.00201 0.00203 -0.00346
F25 0.00085 -0.00028 -0.00062
F26 -0.00181 -0.00179 -0.00288
F27 0.00043 0.00021 -0.00029
F28 0.00187 -0.00003 -0.00202
Pr1 -0.00227 0.00384 -0.01690
Pr2 0.00339 -0.00042 -0.00543
Tb1 -0.00399 -0.00020 0.00899
Tb2 0.00257 0.00105 0.01295
Hf1 -0.00111 0.00023 -0.00434
Hf2 -0.01390 0.05101 -0.06157
Hf3 -0.00870 -0.00119 0.01140
Hf4 0.00280 0.00039 0.01076

F10 moved by -0.00437 0.00000 0.01435; energy -114468.430826
F1 0.00789 -0.00079 0.01017
F2 -0.00045 0.00004 0.00250
F3 -0.00659 -0.00657 0.00913
F4 -0.00021 0.00159 0.00333
F5 0.00372 0.00252 -0.00187
F6 -0.00032 -0.00168 0.00335
F7 0.00447 -0.01425 0.01209
F8 -0.00579 -0.00511 0.01159
F9 -0.00534 0.00304 -0.00299
F10 -0.02544 0.08196 -0.08764
F11 -0.00066 0.00032 0.00042
F12 -0.00318 -0.00399 -0.01231
F13 -0.00093 -0.00017 0.00044
F14 0.00365 0.00331 -0.00874
F15 0.00135 0.00227 0.00312
F16 0.00705 -0.00282 -0.00176
F17 0.00023 0.00011 0.00101
F18 -0.00037 -0.00095 -0.00209
F19 -0.00140 -0.00035 0.00243
F20 -0.00035 0.00105 -0.00193
F21 0.00104 -0.00266 0.00351
F22 0.00126 0.00007 -0.00002
F23 -0.00195 -0.00014 0.00367
F24 0.00216 -0.00161 0.00329
F25 -0.00136 0.00032 0.00042
F26 0.00144 0.00154 0.00245
F27 -0.00100 -0.00047 0.00023
F28 -0.00085 0.00000 0.00192
Pr1 -0.00067 -0.00351 0.01758
Pr2 -0.00070 0.00055 0.00452
Tb1 0.00471 0.00062 -0.01049
Tb2 -0.00329 -0.00066 -0.01138
Hf1 0.00229 -0.00039 0.00280
Hf2 0.01532 -0.05354 0.06143
Hf3 0.00827 0.00090 -0.01101
Hf4 -0.00398 -0.00054 -0.00916

F11 moved by 0.00000 -0.01500 0.00000; energy -114468.430111
F1 0.00144 0.00049 -0.00093
F2 0.00872 -0.00537 -0.00200
F3 0.01177 -0.00435 -0.00802
F4 0.00097 0.00338 0.00404
F5 -0.00124 0.00003 0.00095
F6 -0.00030 -0.00426 0.00381
F7 0.00148 -0.00077 -0.00089
F8 -0.00068 0.00002 0.00105
F9 -0.00988 -0.00156 0.01030
F10 -0.00022 0.00089 -0.00058
F11 -0.06605 0.17066 -0.10073
F12 -0.00033 -0.00085 -0.00053
F13 -0.00956 -0.03716 -0.01118
F14 0.00281 -0.00036 -0.00049
F15 -0.00019 0.00119 0.00148
F16 -0.00068 0.00037 0.00191
F17 -0.00137 0.00006 0.00260
F18 0.00287 0.00729 0.00668
F19 0.00161 0.00404 -0.00129
F20 0.00573 -0.03019 0.01524
F21 -0.00020 -0.00106 0.00149
F22 0.01418 -0.00244 -0.00569
F23 0.00093 -0.00018 0.00024
F24 -0.00023 0.00101 -0.00050
F25 0.00140 -0.00148 0.00252
F26 -0.00024 -0.00114 -0.00093
F27 0.00102 0.00123 0.00210
F28 -0.00742 -0.00359 0.01236
Pr1 0.00272 -0.00006 -0.00573
Pr2 -0.00044 0.00106 -0.01007
Tb1 0.00666 -0.00321 0.01051
Tb2 -0.00827 0.00122 0.00514
Hf1 0.04660 -0.09454 0.07333
Hf2 -0.00716 0.00014 0.00630
Hf3 -0.00294 -0.00094 -0.00741
Hf4 0.00649 0.00043 -0.00507

F11 moved by 0.00000 0.01500 0.00000; energy -114468.430072
F1 -0.00091 -0.00027 0.00071
F2 -0.00798 0.00500 0.00209
F3 -0.01256 0.00411 0.00845
F4 -0.00101 -0.00349 -0.00395
F5 0.00104 0.00007 -0.00093
F6 -0.00024 0.00445 -0.00358
F7 -0.00147 0.00061 0.00083
F8 0.00177 -0.00008 -0.00191
F9 0.00950 0.00168 -0.01020
F10 0.00080 -0.00117 0.00066
F11 0.06937 -0.17806 0.10689
F12 0.00086 0.00090 0.00075
F13 0.00957 0.03790 0.01152
F14 -0.00391 0.00030 0.00135
F15 0.00022 -0.00107 -0.00201
F16 0.00091 -0.00029 -0.00194
F17 0.00191 0.00015 -0.00279
F18 -0.00298 -0.00731 -0.00585
F19 -0.00241 -0.00433 0.00112
F20 -0.00582 0.03081 -0.01492
F21 0.00032 0.00123 -0.00231
F22 -0.01537 0.00234 0.00589
F23 -0.00002 -0.00010 -0.00075
F24 0.00039 -0.00059 0.00033
F25 -0.00194 0.00154 -0.00274
F26 -0.00013 0.00089 0.00051
F27 -0.00161 -0.00151 -0.00218
F28 0.00840 0.00363 -0.01235
Pr1 -0.00544 0.00020 0.00661
Pr2 0.00314 -0.00097 0.00930
Tb1 -0.00503 0.00285 -0.01114
Tb2 0.00761 -0.00075 -0.00364
Hf1 -0.04939 0.10173 -0.08164
Hf2 0.00752 -0.00044 -0.00668
Hf3 0.00263 0.00067 0.00778
Hf4 -0.00773 -0.00062 0.00673

F11 moved by -0.01500 0.00000 0.00000; energy -114468.430815
F1 -0.00246 -0.00030 0.00026
F2 -0.00755 0.00366 0.00141
F3 -0.01409 0.00695 0.00942
F4 -0.00054 -0.00277 -0.00413
F5 0.00136 0.00039 -0.00046
F6 -0.00003 0.00484 -0.00515
F7 -0.00234 0.00061 0.00045
F8 0.00166 -0.00003 -0.00164
F9 0.00685 -0.00363 0.00152
F10 0.00024 -0.00077 0.00089
F11 0.07742 -0.06744 0.04828
F12 0.00039 0.00059 0.00101
F13 0.01019 0.00543 0.00713
F14 -0.00438 0.00020 0.00135
F15 0.00029 0.00011 -0.00022
F16 0.00134 -0.00046 -0.00113
F17 0.00034 0.00011 -0.00111
F18 -0.00249 -0.00024 -0.00943
F19 -0.01383 -0.00461 -0.00318
F20 -0.00571 0.01305 -0.00948
F21 0.00046 -0.00001 -0.00038
F22 -0.01365 0.00822 0.00170
F23 -0.00067 -0.00020 -0.00106
F24 -0.00147 0.00026 0.00068
F25 -0.00201 0.00156 -0.00281
F26 -0.00133 -0.00007 0.00031
F27 -0.00164 -0.00155 -0.00214
F28 0.00521 -0.00205 0.00301
Pr1 -0.00459 -0.00011 0.00097
Pr2 0.00275 0.00058 0.00857
Tb1 -0.02509 0.00926 -0.01599
Tb2 0.01514 0.00001 -0.00249
Hf1 -0.03266 0.02804 -0.02741
Hf2 0.01126 -0.00045 -0.00650
Hf3 0.00284 0.00032 0.00884
Hf4 -0.00121 0.00050 -0.00110

F11 moved by 0.01500 0.00000 0.00000; energy -114468.430810
F1 0.00300 0.00051 -0.00051
F2 0.00827 -0.00397 -0.00131
F3 0.01349 -0.00748 -0.00915
F4 0.00052 0.00263 0.00423
F5 -0.00158 -0.00030 0.00049
F6 -0.00053 -0.00472 0.00547
F7 0.00236 -0.00076 -0.00053
F8 -0.00060 -0.00003 0.00080
F9 -0.00743 0.00380 -0.00131
F10 0.00033 0.00051 -0.00083
F11 -0.07907 0.06790 -0.04855
F12 0.00013 -0.00056 -0.00082
F13 -0.01043 -0.00519 -0.00703
F14 0.00334 -0.00026 -0.00050
F15 -0.00026 0.00001 -0.00028
F16 -0.00113 0.00056 0.00113
F17 0.00018 0.00009 0.00096
F18 0.00240 0.00045 0.01018
F19 0.01350 0.00441 0.00318
F20 0.00564 -0.01312 0.01012
F21 -0.00034 0.00017 -0.00042
F22 0.01248 -0.00802 -0.00167
F23 0.00159 -0.00007 0.00058
F24 0.00163 0.00014 -0.00083
F25 0.00149 -0.00153 0.00263
F26 0.00098 -0.00017 -0.00071
F27 0.00107 0.00129 0.00209
F28 -0.00415 0.00204 -0.00315
Pr1 0.00195 0.00025 -0.00017
Pr2 -0.00010 -0.00043 -0.00952
Tb1 0.02694 -0.00999 0.01575
Tb2 -0.01592 0.00039 0.00400
Hf1 0.03443 -0.02746 0.02537
Hf2 -0.01098 0.00017 0.00627
Hf3 -0.00317 -0.00060 -0.00861
Hf4 -0.00004 -0.00066 0.00268

F11 moved by 0.00437 0.00000 -0.01435; energy -114468.430796
F1 0.00043 0.00115 0.00225
F2 -0.00650 0.00333 0.00206
F3 0.00651 -0.00437 0.00234
F4 -0.00169 -0.00223 -0.00328
F5 0.00078 0.00024 -0.00222
F6 -0.00136 0.00256 -0.00320
F7 0.00031 -0.00107 0.00216
F8 0.00199 -0.00007 -0.00257
F9 0.00567 0.00735 -0.01023
F10 0.00097 -0.00045 -0.00022
F11 0.02416 -0.08029 0.09115
F12 0.00095 0.00024 -0.00033
F13 0.00355 0.00458 0.01159
F14 -0.00182 -0.00011 0.00040
F15 0.00029 -0.00155 -0.00349
F16 0.00071 -0.00016 -0.00225
F17 0.00277 0.00016 -0.00393
F18 -0.00648 0.00035 -0.00806
F19 -0.00437 -0.00231 0.00210
F20 -0.00347 0.01358 -0.01151
F21 0.00020 0.00186 -0.00379
F22 -0.00505 -0.00276 0.00835
F23 0.00039 -0.00018 -0.00107
F24 0.00127 -0.00037 0.00013
F25 -0.00212 0.00175 -0.00334
F26 0.00063 0.00053 0.00009
F27 -0.00175 -0.00174 -0.00265
F28 0.00999 0.00968 -0.01786
Pr1 -0.00537 -0.00028 0.01038
Pr2 0.00405 0.00062 0.01101
Tb1 0.00156 0.00221 -0.01867
Tb2 0.00214 -0.00024 -0.00451
Hf1 -0.01982 0.04825 -0.05843
Hf2 -0.00204 0.00019 -0.00332
Hf3 0.00335 0.00070 0.00985
Hf4 -0.01086 -0.00115 0.01109

F11 moved by -0.00437 0.00000 0.01435; energy -114468.430799
F1 0.00010 -0.00093 -0.00247
F2 0.00721 -0.00365 -0.00195
F3 -0.00733 0.00401 -0.00183
F4 0.00169 0.00207 0.00333
F5 -0.00101 -0.00015 0.00224
F6 0.00083 -0.00231 0.00340
F7 -0.00029 0.00091 -0.00221
F8 -0.00090 0.00001 0.00172
F9 -0.00611 -0.00692 0.01020
F10 -0.00038 0.00017 0.00031
F11 -0.02285 0.07874 -0.09088
F12 -0.00041 -0.00018 0.00055
F13 -0.00370 -0.00427 -0.01146
F14 0.00074 0.00005 0.00047
F15 -0.00027 0.00168 0.00300
F16 -0.00051 0.00025 0.00224
F17 -0.00227 0.00003 0.00378
F18 0.00623 -0.00014 0.00878
F19 0.00363 0.00200 -0.00226
F20 0.00350 -0.01354 0.01198
F21 -0.00008 -0.00170 0.00300
F22 0.00406 0.00267 -0.00825
F23 0.00052 -0.00010 0.00057
F24 -0.00115 0.00081 -0.00032
F25 0.00159 -0.00170 0.00313
F26 -0.00102 -0.00081 -0.00053
F27 0.00117 0.00147 0.00258
F28 -0.00918 -0.01013 0.01836
Pr1 0.00266 0.00042 -0.00953
Pr2 -0.00135 -0.00047 -0.01192
Tb1 -0.00065 -0.00198 0.01728
Tb2 -0.00282 0.00066 0.00607
Hf1 0.01987 -0.04651 0.05673
Hf2 0.00237 -0.00047 0.00294
Hf3 -0.00369 -0.00099 -0.00952
Hf4 0.00980 0.00100 -0.00954

F12 moved by 0.00000 -0.01500 0.00000; energy -114468.430468
F1 -0.00860 -0.01840 -0.01638
F2 0.00093 -0.00011 -0.00136
F3 0.00712 -0.00002 -0.00954
F4 0.00022 -0.00107 -0.00155
F5 -0.00195 -0.00971 0.00473
F6 -0.00002 0.00096 -0.00134
F7 0.00100 0.00631 0.00059
F8 0.00688 -0.00257 -0.00589
F9 -0.00785 -0.00328 0.00791
F10 0.00402 -0.03558 0.00552
F11 0.00076 -0.00100 0.00061
F12 0.07272 0.12416 0.09549
F13 0.00055 0.00098 0.00045
F14 -0.01437 0.00057 0.00447
F15 -0.00082 -0.00476 -0.00825
F16 -0.00551 0.00336 0.00052
F17 -0.00051 0.00007 -0.00037
F18 -0.00137 -0.00026 0.00121
F19 0.00077 -0.00044 -0.00150
F20 -0.00111 0.00050 0.00107
F21 -0.00085 0.00343 -0.00407
F22 -0.00328 -0.00038 0.00058
F23 0.00148 -0.00014 -0.00236
F24 -0.00184 0.00165 -0.00308
F25 -0.00036 -0.00051 0.00030
F26 -0.00174 -0.00165 -0.00249
F27 -0.00023 0.00050 0.00030
F28 0.00192 -0.00013 -0.00156
Pr1 -0.02642 -0.02534 -0.02411
Pr2 0.00932 -0.00121 -0.00484
Tb1 -0.00361 -0.00012 0.00514
Tb2 0.00121 0.00310 0.00881
Hf1 0.00658 0.00018 -0.00598
Hf2 -0.03268 -0.04072 -0.05701
Hf3 -0.00513 0.00010 0.00473
Hf4 0.00276 0.00154 0.00925

F12 moved by 0.00000 0.01500 0.00000; energy -114468.430472
F1 0.00911 0.01872 0.01609
F2 -0.00026 -0.00019 0.00147
F3 -0.00805 -0.00033 0.00999
F4 -0.00024 0.00090 0.00160
F5 0.00166 0.00966 -0.00466
F6 -0.00052 -0.00074 0.00156
F7 -0.00103 -0.00649 -0.00076
F8 -0.00569 0.00251 0.00493
F9 0.00722 0.00349 -0.00763
F10 -0.00327 0.03570 -0.00523
F11 -0.00039 0.00075 -0.00019
F12 -0.07251 -0.12358 -0.09737
F13 -0.00069 -0.00056 -0.00029
F14 0.01324 -0.00074 -0.00363
F15 0.00084 0.00478 0.00758
F16 0.00562 -0.00318 -0.00051
F17 0.00103 0.00013 0.00020
F18 0.00124 0.00042 -0.00040
F19 -0.00145 0.00014 0.00138
F20 0.00109 -0.00037 -0.00055
F21 0.00101 -0.00322 0.00327
F22 0.00224 0.00034 -0.00048
F23 -0.00057 -0.00014 0.00186
F24 0.00197 -0.00122 0.00289
F25 -0.00018 0.00056 -0.00050
F26 0.00136 0.00138 0.00205
F27 -0.00037 -0.00076 -0.00036
F28 -0.00088 0.00009 0.00144
Pr1 0.02195 0.02344 0.02345
Pr2 -0.00655 0.00134 0.00393
Tb1 0.00430 0.00054 -0.00661
Tb2 -0.00190 -0.00269 -0.00724
Hf1 -0.00537 -0.00036 0.00437
Hf2 0.03518 0.04176 0.06033
Hf3 0.00479 -0.00040 -0.00439
Hf4 -0.00394 -0.00164 -0.00759

F12 moved by -0.01500 0.00000 0.00000; energy -114468.430767
F1 -0.00959 -0.01231 -0.01379
F2 0.00177 -0.00077 -0.00122
F3 0.00790 0.00249 0.00205
F4 0.00030 -0.00008 -0.00018
F5 -0.01000 -0.00082 0.00065
F6 0.00023 0.00019 -0.00009
F7 -0.00223 0.00443 -0.01027
F8 0.00490 0.00087 -0.00042
F9 -0.00830 -0.00508 0.00843
F10 0.00952 -0.00951 0.00645
F11 0.00032 -0.00073 0.00097
F12 0.08398 0.07234 0.07651
F13 0.00020 0.00077 0.00083
F14 -0.02148 -0.00724 0.00036
F15 -0.00088 -0.00334 -0.00723
F16 -0.00532 0.00201 -0.00032
F17 -0.00104 0.00004 -0.00063
F18 -0.00263 -0.00046 0.00089
F19 0.00131 0.00026 -0.00088
F20 -0.00235 0.00050 0.00086
F21 -0.00137 0.00250 -0.00674
F22 -0.00440 -0.00017 0.00078
F23 0.00061 -0.00007 -0.00155
F24 -0.00215 0.00199 -0.00331
F25 -0.00140 0.00012 0.00026
F26 -0.00194 -0.00180 -0.00269
F27 -0.00146 0.00025 0.00076
F28 0.00180 -0.00004 -0.00136
Pr1 -0.02268 -0.01900 -0.01307
Pr2 0.01868 -0.00024 -0.00427
Tb1 -0.00334 -0.00004 0.00042
Tb2 0.00114 0.00132 0.01039
Hf1 0.01056 0.00032 -0.00695
Hf2 -0.04296 -0.02815 -0.04600
Hf3 -0.00115 -0.00096 -0.00057
Hf4 0.00344 0.00043 0.01093

F12 moved by 0.01500 0.00000 0.00000; energy -114468.430775
F1 0.01019 0.01242 0.01344
F2 -0.00109 0.00046 0.00132
F3 -0.00878 -0.00280 -0.00161
F4 -0.00032 -0.00008 0.00024
F5 0.00968 0.00101 -0.00065
F6 -0.00076 0.00003 0.00032
F7 0.00221 -0.00460 0.01025
F8 -0.00381 -0.00092 -0.00043
F9 0.00768 0.00515 -0.00812
F10 -0.00897 0.00915 -0.00640
F11 0.00006 0.00046 -0.00053
F12 -0.08343 -0.07285 -0.07778
F13 -0.00033 -0.00034 -0.00065
F14 0.02089 0.00745 0.00064
F15 0.00090 0.00343 0.00665
F16 0.00550 -0.00192 0.00028
F17 0.00157 0.00016 0.00045
F18 0.00251 0.00064 -0.00006
F19 -0.00198 -0.00057 0.00076
F20 0.00233 -0.00039 -0.00033
F21 0.00151 -0.00232 0.00589
F22 0.00335 0.00013 -0.00066
F23 0.00029 -0.00020 0.00105
F24 0.00228 -0.00157 0.00312
F25 0.00085 -0.00006 -0.00049
F26 0.00156 0.00154 0.00225
F27 0.00086 -0.00054 -0.00085
F28 -0.00077 0.00001 0.00125
Pr1 0.01969 0.01821 0.01336
Pr2 -0.01595 0.00036 0.00345
Tb1 0.00401 0.00045 -0.00190
Tb2 -0.00182 -0.00089 -0.00882
Hf1 -0.00934 -0.00048 0.00527
Hf2 0.04320 0.02935 0.04767
Hf3 0.00088 0.00069 0.00091
Hf4 -0.00463 -0.00057 -0.00928

F12 moved by 0.00437 0.00000 -0.01435; energy -114468.430657
F1 -0.00793 -0.01479 -0.01845
F2 0.00113 -0.00028 -0.00247
F3 0.00604 -0.00560 -0.01459
F4 0.00029 -0.00169 -0.00325
F5 -0.00547 -0.00530 0.00396
F6 -0.00004 0.00158 -0.00298
F7 -0.00658 0.00452 -0.00929
F8 0.00621 -0.00390 -0.00666
F9 0.00350 0.00365 0.00246
F10 0.00391 -0.00940 0.01249
F11 0.00101 -0.00055 -0.00019
F12 0.04828 0.06963 0.11781
F13 0.00075 0.00056 -0.00052
F14 -0.00546 0.00237 0.01079
F15 -0.00099 -0.00165 -0.00379
F16 -0.00337 0.00172 0.00115
F17 -0.00036 0.00023 -0.00089
F18 -0.00001 0.00118 0.00282
F19 0.00078 -0.00031 -0.00250
F20 0.00020 -0.00085 0.00239
F21 -0.00495 0.00255 -0.00930
F22 -0.00230 -0.00016 -0.00012
F23 0.00252 -0.00019 -0.00388
F24 -0.00257 0.00256 -0.00426
F25 0.00043 -0.00039 0.00012
F26 -0.00228 -0.00215 -0.00352
F27 0.00096 -0.00029 -0.00051
F28 0.00241 0.00010 -0.00259
Pr1 -0.00118 -0.00095 -0.01520
Pr2 0.00519 -0.00052 -0.00645
Tb1 -0.00453 -0.00006 0.01020
Tb2 0.00220 0.00149 0.01315
Hf1 -0.00084 -0.00015 -0.00372
Hf2 -0.03377 -0.04236 -0.08610
Hf3 -0.00808 0.00127 0.00978
Hf4 0.00489 -0.00184 0.01410

F12 moved by -0.00437 0.00000 0.01435; energy -114468.430648
F1 0.00846 0.01507 0.01840
F2 -0.00045 -0.00003 0.00259
F3 -0.00708 0.00553 0.01547
F4 -0.00031 0.00154 0.00332
F5 0.00530 0.00533 -0.00391
F6 -0.00049 -0.00137 0.00321
F7 0.00672 -0.00473 0.00932
F8 -0.00509 0.00373 0.00572
F9 -0.00403 -0.00349 -0.00231
F10 -0.00338 0.00911 -0.01251
F11 -0.00066 0.00032 0.00059
F12 -0.05054 -0.07251 -0.12039
F13 -0.00091 -0.00016 0.00066
F14 0.00430 -0.00249 -0.00998
F15 0.00102 0.00181 0.00336
F16 0.00361 -0.00164 -0.00116
F17 0.00088 -0.00003 0.00074
F18 -0.00011 -0.00101 -0.00202
F19 -0.00145 0.00002 0.00239
F20 -0.00021 0.00098 -0.00189
F21 0.00497 -0.00239 0.00837
F22 0.00130 0.00012 0.00020
F23 -0.00161 -0.00009 0.00339
F24 0.00272 -0.00214 0.00409
F25 -0.00094 0.00043 -0.00031
F26 0.00191 0.00190 0.00310
F27 -0.00152 0.00002 0.00045
F28 -0.00140 -0.00013 0.00248
Pr1 -0.00153 0.00113 0.01599
Pr2 -0.00254 0.00065 0.00555
Tb1 0.00527 0.00048 -0.01173
Tb2 -0.00292 -0.00108 -0.01163
Hf1 0.00199 -0.00002 0.00221
Hf2 0.03709 0.04508 0.08821
Hf3 0.00769 -0.00154 -0.00945
Hf4 -0.00606 0.00163 -0.01250

F13 moved by 0.00000 -0.01500 0.00000; energy -114468.430397
F1 -0.00119 -0.00026 0.00067
F2 -0.00524 0.00334 0.00054
F3 -0.01019 -0.00475 0.00941
F4 -0.00076 -0.00539 -0.00812
F5 0.00097 -0.00020 -0.00122
F6 -0.00120 0.00416 -0.00347
F7 -0.00118 0.00039 0.00084
F8 0.00206 -0.00015 -0.00209
F9 0.00748 -0.00014 -0.01037
F10 0.00076 -0.00108 0.00057
F11 0.00542 -0.03784 0.00637
F12 0.00081 0.00079 0.00065
F13 0.07662 0.13343 0.09670
F14 -0.00339 -0.00026 0.00125
F15 0.00026 -0.00100 -0.00183
F16 0.00075 0.00000 -0.00145
F17 0.00142 0.00012 -0.00229
F18 -0.00892 -0.01889 -0.01830
F19 -0.00474 -0.00927 0.00398
F20 0.00098 0.00707 0.00070
F21 0.00031 0.00097 -0.00194
F22 -0.01329 0.00030 0.00440
F23 -0.00032 -0.00015 -0.00061
F24 -0.00006 -0.00042 0.00052
F25 -0.00204 0.00145 -0.00310
F26 -0.00024 0.00067 0.00039
F27 -0.00175 -0.00165 -0.00238
F28 0.00856 -0.00480 -0.00818
Pr1 -0.00538 -0.00026 0.00631
Pr2 0.00303 0.00269 0.00775
Tb1 -0.02158 -0.02187 -0.02151
Tb2 0.00810 -0.00081 -0.00347
Hf1 -0.03927 -0.04803 -0.05842
Hf2 0.00685 0.00016 -0.00604
Hf3 0.00295 0.00150 0.00851
Hf4 -0.00659 0.00018 0.00522

F13 moved by 0.00000 0.01500 0.00000; energy -114468.430402
F1 0.00174 0.00048 -0.00092
F2 0.00600 -0.00374 -0.00045
F3 0.00943 0.00447 -0.00906
F4 0.00074 0.00535 0.00835
F5 -0.00119 0.00029 0.00124
F6 0.00061 -0.00399 0.00364
F7 0.00120 -0.00054 -0.00091
F8 -0.00100 0.00009 0.00125
F9 -0.00797 0.00043 0.01056
F10 -0.00018 0.00081 -0.00050
F11 -0.00520 0.03723 -0.00612
F12 -0.00029 -0.00075 -0.00044
F13 -0.07621 -0.13326 -0.09427
F14 0.00232 0.00020 -0.00039
F15 -0.00024 0.00113 0.00133
F16 -0.00053 0.00009 0.00145
F17 -0.00090 0.00008 0.00213
F18 0.00879 0.01888 0.01909
F19 0.00414 0.00912 -0.00416
F20 -0.00092 -0.00692 -0.00007
F21 -0.00018 -0.00082 0.00114
F22 0.01228 -0.00026 -0.00427
F23 0.00123 -0.00012 0.00012
F24 0.00021 0.00084 -0.00069
F25 0.00152 -0.00141 0.00290
F26 -0.00012 -0.00093 -0.00082
F27 0.00117 0.00139 0.00232
F28 -0.00767 0.00480 0.00825
Pr1 0.00270 0.00039 -0.00549
Pr2 -0.00035 -0.00254 -0.00866
Tb1 0.02429 0.02455 0.02162
Tb2 -0.00887 0.00122 0.00501
Hf1 0.03785 0.04603 0.05292
Hf2 -0.00654 -0.00042 0.00573
Hf3 -0.00326 -0.00187 -0.00822
Hf4 0.00542 -0.00031 -0.00363

F13 moved by -0.01500 0.00000 0.00000; energy -114468.430754
F1 -0.00244 -0.00051 0.00035
F2 -0.00628 0.00175 -0.00056
F3 -0.01066 -0.00722 0.01031
F4 -0.00073 -0.00397 -0.00736
F5 0.00147 0.00041 -0.00066
F6 -0.00244 0.00294 -0.00939
F7 -0.00240 0.00040 0.00065
F8 0.00209 -0.00001 -0.00202
F9 0.00847 0.00278 0.00142
F10 0.00034 -0.00085 0.00094
F11 0.01050 -0.00965 0.00715
F12 0.00052 0.00064 0.00105
F13 0.08612 0.07680 0.07486
F14 -0.00457 -0.00005 0.00148
F15 0.00027 0.00013 -0.00027
F16 0.00144 -0.00055 -0.00133
F17 0.00025 0.00018 -0.00126
F18 -0.00991 -0.01275 -0.01536
F19 -0.00830 -0.00373 0.00146
F20 -0.00286 0.00453 -0.01175
F21 0.00054 0.00009 -0.00048
F22 -0.01743 -0.00588 0.00067
F23 -0.00103 -0.00012 -0.00081
F24 -0.00137 0.00034 0.00030
F25 -0.00248 0.00193 -0.00354
F26 -0.00172 0.00019 0.00059
F27 -0.00207 -0.00190 -0.00276
F28 0.00455 0.00202 0.00185
Pr1 -0.00528 -0.00022 0.00166
Pr2 0.00322 0.00108 0.00942
Tb1 -0.02298 -0.01484 -0.01251
Tb2 0.01659 -0.00052 -0.00266
Hf1 -0.04572 -0.03271 -0.04455
Hf2 0.01100 0.00039 -0.00721
Hf3 0.00409 -0.00016 0.01118
Hf4 -0.00079 -0.00095 -0.00089

F13 moved by 0.01500 0.00000 0.00000; energy -114468.430750
F1 0.00297 0.00072 -0.00060
F2 0.00703 -0.00204 0.00071
F3 0.00988 0.00714 -0.01000
F4 0.00072 0.00385 0.00751
F5 -0.00169 -0.00032 0.00069
F6 0.00187 -0.00274 0.00969
F7 0.00242 -0.00055 -0.00073
F8 -0.00103 -0.00005 0.00117
F9 -0.00902 -0.00254 -0.00117
F10 0.00023 0.00059 -0.00088
F11 -0.01011 0.00948 -0.00671
F12 0.00000 -0.00060 -0.00085
F13 -0.08646 -0.07599 -0.07320
F14 0.00351 -0.00001 -0.00063
F15 -0.00024 -0.00001 -0.00023
F16 -0.00122 0.00064 0.00132
F17 0.00029 0.00002 0.00110
F18 0.00970 0.01296 0.01623
F19 0.00768 0.00340 -0.00158
F20 0.00288 -0.00439 0.01217
F21 -0.00041 0.00007 -0.00033
F22 0.01610 0.00565 -0.00067
F23 0.00194 -0.00015 0.00034
F24 0.00153 0.00006 -0.00045
F25 0.00196 -0.00189 0.00334
F26 0.00138 -0.00043 -0.00100
F27 0.00150 0.00164 0.00269
F28 -0.00351 -0.00206 -0.00197
Pr1 0.00262 0.00035 -0.00083
Pr2 -0.00056 -0.00095 -0.01032
Tb1 0.02419 0.01643 0.01168
Tb2 -0.01734 0.00095 0.00414
Hf1 0.04677 0.03081 0.04086
Hf2 -0.01070 -0.00067 0.00696
Hf3 -0.00440 -0.00014 -0.01090
Hf4 -0.00047 0.00078 0.00248

F13 moved by 0.00437 0.00000 -0.01435; energy -114468.430662
F1 0.00030 0.00117 0.00213
F2 -0.00293 0.00137 0.00156
F3 0.00556 0.00504 0.00122
F4 -0.00099 -0.00163 -0.00288
F5 0.00080 0.00000 -0.00210
F6 -0.00772 0.00287 -0.01271
F7 0.00021 -0.00097 0.00204
F8 0.00257 0.00013 -0.00313
F9 0.00555 -0.00614 -0.01477
F10 0.00094 -0.00040 -0.00038
F11 0.00398 -0.00819 0.01182
F12 0.00090 0.00020 -0.00053
F13 0.04671 0.07040 0.11709
F14 -0.00177 -0.00007 0.00017
F15 0.00039 -0.00145 -0.00335
F16 0.00071 -0.00013 -0.00229
F17 0.00232 0.00006 -0.00353
F18 -0.00637 -0.01200 -0.01654
F19 -0.00527 -0.00531 0.00337
F20 -0.00766 0.00419 -0.00982
F21 0.00034 0.00145 -0.00342
F22 -0.00553 0.00212 0.00891
F23 -0.00032 -0.00001 -0.00067
F24 0.00084 -0.00040 0.00056
F25 -0.00269 0.00232 -0.00421
F26 0.00098 0.00018 -0.00001
F27 -0.00225 -0.00208 -0.00337
F28 0.00796 -0.00707 -0.00886
Pr1 -0.00581 -0.00019 0.01101
Pr2 0.00395 0.00081 0.01124
Tb1 0.00187 0.00035 -0.01767
Tb2 0.00316 -0.00027 -0.00525
Hf1 -0.03483 -0.04476 -0.07548
Hf2 -0.00195 -0.00022 -0.00261
Hf3 0.00565 -0.00259 0.01317
Hf4 -0.00960 0.00124 0.00930

F13 moved by -0.00437 0.00000 0.01435; energy -114468.430669
F1 0.00023 -0.00095 -0.00236
F2 0.00357 -0.00167 -0.00146
F3 -0.00640 -0.00523 -0.00072
F4 0.00097 0.00143 0.00287
F5 -0.00102 0.00008 0.00211
F6 0.00737 -0.00266 0.01319
F7 -0.00020 0.00081 -0.00210
F8 -0.00148 -0.00020 0.00227
F9 -0.00597 0.00612 0.01455
F10 -0.00035 0.00011 0.00047
F11 -0.00356 0.00795 -0.01132
F12 -0.00036 -0.00014 0.00076
F13 -0.04462 -0.06770 -0.11524
F14 0.00067 0.00002 0.00071
F15 -0.00037 0.00157 0.00285
F16 -0.00050 0.00023 0.00227
F17 -0.00181 0.00014 0.00336
F18 0.00629 0.01217 0.01724
F19 0.00457 0.00503 -0.00350
F20 0.00748 -0.00401 0.01021
F21 -0.00021 -0.00128 0.00261
F22 0.00453 -0.00211 -0.00877
F23 0.00123 -0.00027 0.00016
F24 -0.00072 0.00083 -0.00074
F25 0.00216 -0.00228 0.00401
F26 -0.00137 -0.00043 -0.00043
F27 0.00167 0.00180 0.00330
F28 -0.00704 0.00727 0.00894
Pr1 0.00309 0.00032 -0.01014
Pr2 -0.00124 -0.00069 -0.01210
Tb1 -0.00115 0.00002 0.01619
Tb2 -0.00382 0.00068 0.00680
Hf1 0.03354 0.04211 0.07234
Hf2 0.00231 -0.00004 0.00220
Hf3 -0.00600 0.00237 -0.01284
Hf4 0.00849 -0.00141 -0.00771

F15 moved by 0.00000 -0.01500 0.00000; energy -114468.430003
F1 -0.00080 -0.00141 -0.00292
F2 -0.00110 0.00004 -0.00037
F3 0.00012 -0.00014 -0.00164
F4 0.00005 0.00144 0.00169
F5 0.00159 0.00425 0.00263
F6 -0.00012 -0.00144 0.00178
F7 -0.00077 0.00136 -0.00247
F8 -0.01002 -0.00157 0.00044
F9 0.00427 0.00045 -0.00682
F10 -0.00219 0.00300 -0.00304
F11 0.00023 0.00100 -0.00147
F12 -0.00314 -0.00476 -0.00276
F13 0.00000 -0.00086 -0.00148
F14 -0.00110 0.00001 -0.00001
F15 0.05574 0.18769 0.10096
F16 0.00528 -0.00442 -0.00126
F17 -0.01503 -0.00429 0.00849
F18 0.00014 -0.00008 -0.00071
F19 -0.00160 -0.00047 -0.00020
F20 0.00041 0.00016 -0.00081
F21 0.00465 -0.03333 0.01209
F22 0.00187 -0.00038 -0.00256
F23 -0.00172 -0.00034 0.00241
F24 -0.00438 0.00730 -0.00570
F25 -0.00071 0.00046 0.00072
F26 -0.01340 -0.03096 -0.01856
F27 -0.00103 -0.00082 0.00078
F28 0.01289 -0.00279 -0.01015
Pr1 -0.00335 -0.00311 -0.00482
Pr2 0.00027 0.00145 -0.00450
Tb1 -0.00272 0.00037 0.00145
Tb2 0.00593 0.00194 0.00609
Hf1 -0.00404 -0.00027 0.00649
Hf2 0.00348 -0.00063 0.00772
Hf3 0.00710 0.00022 -0.00675
Hf4 -0.03680 -0.11908 -0.07474

F15 moved by 0.00000 0.01500 0.00000; energy -114468.430051
F1 0.00133 0.00161 0.00267
F2 0.00174 -0.00034 0.00048
F3 -0.00103 -0.00014 0.00211
F4 -0.00009 -0.00159 -0.00160
F5 -0.00175 -0.00411 -0.00275
F6 -0.00041 0.00164 -0.00153
F7 0.00078 -0.00150 0.00239
F8 0.01109 0.00143 -0.00129
F9 -0.00481 -0.00025 0.00701
F10 0.00278 -0.00329 0.00309
F11 0.00014 -0.00125 0.00188
F12 0.00363 0.00479 0.00293
F13 -0.00014 0.00127 0.00163
F14 0.00002 -0.00007 0.00085
F15 -0.05219 -0.17833 -0.09526
F16 -0.00509 0.00451 0.00127
F17 0.01530 0.00456 -0.00851
F18 -0.00026 0.00024 0.00150
F19 0.00090 0.00015 0.00009
F20 -0.00043 -0.00003 0.00130
F21 -0.00439 0.03351 -0.01267
F22 -0.00286 0.00033 0.00264
F23 0.00259 0.00005 -0.00286
F24 0.00454 -0.00669 0.00558
F25 0.00018 -0.00041 -0.00092
F26 0.01277 0.03004 0.01777
F27 0.00044 0.00054 -0.00084
F28 -0.01165 0.00284 0.00992
Pr1 0.00083 0.00371 0.00641
Pr2 0.00235 -0.00138 0.00364
Tb1 0.00342 0.00003 -0.00298
Tb2 -0.00655 -0.00145 -0.00451
Hf1 0.00522 0.00011 -0.00803
Hf2 -0.00314 0.00034 -0.00798
Hf3 -0.00733 -0.00045 0.00701
Hf4 0.03206 0.10958 0.06955

F15 moved by -0.01500 0.00000 0.00000; energy -114468.431040
F1 -0.00045 -0.00066 -0.00171
F2 -0.00144 0.00043 -0.00021
F3 -0.00056 -0.00013 -0.00004
F4 -0.00187 -0.00001 0.00083
F5 0.00261 0.00039 0.00348
F6 -0.00153 -0.00021 0.00074
F7 -0.00042 0.00067 -0.00128
F8 -0.01274 -0.00535 -0.00294
F9 0.00159 0.00034 -0.00254
F10 -0.00022 0.00071 -0.00152
F11 0.00046 -0.00033 0.00059
F12 -0.00064 -0.00082 -0.00123
F13 0.00018 0.00046 0.00056
F14 -0.00148 -0.00002 0.00041
F15 0.04778 0.05407 0.02944
F16 0.00211 0.00010 0.00202
F17 -0.01084 -0.01223 0.00233
F18 0.00016 0.00044 0.00081
F19 -0.00187 -0.00082 0.00000
F20 0.00029 -0.00036 0.00078
F21 0.00642 -0.00168 0.00377
F22 0.00085 -0.00003 -0.00099
F23 -0.00402 0.00013 0.00111
F24 -0.00279 -0.00077 -0.00893
F25 -0.00260 0.00112 -0.00060
F26 -0.00582 -0.00578 -0.00550
F27 -0.00252 -0.00147 -0.00036
F28 0.00435 0.00639 0.00501
Pr1 -0.01146 -0.00120 0.00067
Pr2 0.00460 0.00071 -0.00574
Tb1 0.00339 -0.00004 -0.00300
Tb2 0.00371 -0.00073 0.00549
Hf1 -0.00245 0.00006 -0.00064
Hf2 0.00223 -0.00043 0.00376
Hf3 0.01522 0.00133 -0.00349
Hf4 -0.03021 -0.03426 -0.02110

F15 moved by 0.01500 0.00000 0.00000; energy -114468.431037
F1 0.00099 0.00087 0.00148
F2 0.00213 -0.00074 0.00031
F3 -0.00035 -0.00014 0.00052
F4 0.00186 -0.00016 -0.00079
F5 -0.00277 -0.00029 -0.00349
F6 0.00099 0.00044 -0.00053
F7 0.00044 -0.00082 0.00122
F8 0.01419 0.00548 0.00225
F9 -0.00210 -0.00014 0.00269
F10 0.00079 -0.00098 0.00160
F11 -0.00009 0.00008 -0.00017
F12 0.00114 0.00084 0.00142
F13 -0.00033 -0.00004 -0.00040
F14 0.00039 -0.00004 0.00046
F15 -0.04848 -0.05376 -0.02965
F16 -0.00188 0.00000 -0.00201
F17 0.01110 0.01205 -0.00249
F18 -0.00028 -0.00027 0.00000
F19 0.00121 0.00052 -0.00013
F20 -0.00031 0.00047 -0.00027
F21 -0.00635 0.00189 -0.00461
F22 -0.00188 0.00000 0.00111
F23 0.00495 -0.00040 -0.00164
F24 0.00296 0.00113 0.00866
F25 0.00208 -0.00108 0.00040
F26 0.00553 0.00577 0.00525
F27 0.00195 0.00120 0.00030
F28 -0.00339 -0.00647 -0.00517
Pr1 0.00871 0.00115 -0.00021
Pr2 -0.00195 -0.00058 0.00483
Tb1 -0.00267 0.00046 0.00153
Tb2 -0.00449 0.00112 -0.00399
Hf1 0.00364 -0.00023 -0.00096
Hf2 -0.00190 0.00016 -0.00410
Hf3 -0.01565 -0.00164 0.00388
Hf4 0.02978 0.03413 0.02268

F15 moved by 0.00437 0.00000 -0.01435; energy -114468.430651
F1 -0.00145 -0.00218 -0.00454
F2 -0.00079 -0.00001 -0.00058
F3 0.00064 -0.00015 -0.00314
F4 0.00134 0.00150 0.00216
F5 0.00806 0.00755 -0.01135
F6 0.00130 -0.00134 0.00233
F7 -0.00112 0.00206 -0.00367
F8 -0.00649 -0.00078 0.00494
F9 0.00521 0.00053 -0.00845
F10 -0.00310 0.00323 -0.00395
F11 0.00013 0.00160 -0.00313
F12 -0.00604 -0.00721 -0.00507
F13 -0.00016 -0.00137 -0.00315
F14 -0.00048 -0.00002 -0.00063
F15 0.01437 0.07825 0.10847
F16 0.00598 -0.00408 -0.00061
F17 -0.00265 0.00468 0.01103
F18 0.00033 -0.00113 -0.00241
F19 -0.00126 -0.00031 -0.00075
F20 0.00040 0.00119 -0.00236
F21 0.00310 -0.00769 0.01478
F22 0.00239 -0.00011 -0.00389
F23 -0.00212 0.00001 0.00272
F24 -0.01061 0.00008 -0.01106
F25 0.00098 -0.00107 0.00234
F26 -0.00783 -0.01276 -0.01321
F27 0.00062 0.00098 0.00231
F28 0.01100 -0.01038 -0.01093
Pr1 -0.00173 -0.01147 -0.04003
Pr2 -0.00755 -0.00036 -0.00181
Tb1 -0.00537 0.00075 0.00457
Tb2 0.00773 -0.00083 0.00915
Hf1 -0.00500 -0.00051 0.01340
Hf2 0.00527 -0.00020 0.01249
Hf3 0.00093 -0.00074 -0.01128
Hf4 -0.00604 -0.03773 -0.04471

F15 moved by -0.00437 0.00000 0.01435; energy -114468.430629
F1 0.00201 0.00243 0.00435
F2 0.00148 -0.00030 0.00072
F3 -0.00156 -0.00012 0.00367
F4 -0.00136 -0.00166 -0.00209
F5 -0.00848 -0.00771 0.01173
F6 -0.00183 0.00155 -0.00209
F7 0.00115 -0.00224 0.00365
F8 0.00756 0.00068 -0.00591
F9 -0.00581 -0.00034 0.00872
F10 0.00373 -0.00356 0.00406
F11 0.00023 -0.00186 0.00357
F12 0.00671 0.00744 0.00536
F13 0.00002 0.00180 0.00334
F14 -0.00058 -0.00003 0.00149
F15 -0.01412 -0.07788 -0.11191
F16 -0.00588 0.00424 0.00057
F17 0.00330 -0.00438 -0.01130
F18 -0.00047 0.00130 0.00323
F19 0.00060 0.00001 0.00065
F20 -0.00043 -0.00107 0.00287
F21 -0.00298 0.00800 -0.01572
F22 -0.00345 0.00007 0.00403
F23 0.00307 -0.00029 -0.00321
F24 0.01059 0.00026 0.01081
F25 -0.00152 0.00113 -0.00258
F26 0.00761 0.01273 0.01285
F27 -0.00121 -0.00127 -0.00241
F28 -0.00986 0.01005 0.01067
Pr1 -0.00036 0.01319 0.04393
Pr2 0.01033 0.00049 0.00109
Tb1 0.00606 -0.00034 -0.00616
Tb2 -0.00850 0.00121 -0.00778
Hf1 0.00627 0.00035 -0.01511
Hf2 -0.00504 -0.00009 -0.01295
Hf3 -0.00125 0.00047 0.01167
Hf4 0.00396 0.03576 0.04620

F18 moved by 0.00000 -0.01500 0.00000; energy -114468.430483
F1 0.00010 0.00131 0.00151
F2 -0.00056 -0.00004 -0.00034
F3 -0.00309 -0.00070 0.00253
F4 -0.00077 -0.00158 -0.00250
F5 0.00776 0.00226 -0.00299
F6 -0.00155 0.00154 -0.00296
F7 0.00035 -0.00153 0.00145
F8 -0.00004 -0.00009 -0.00082
F9 -0.01265 -0.00085 0.00595
F10 -0.00020 0.00021 0.00097
F11 -0.00019 0.00714 0.00032
F12 -0.00028 -0.00032 0.00109
F13 -0.01292 -0.01859 -0.01645
F14 -0.01065 -0.00422 0.00261
F15 0.00037 -0.00010 -0.00141
F16 0.00335 -0.00717 0.00358
F17 0.00383 0.00066 -0.00571
F18 0.05147 0.12191 0.10436
F19 -0.00142 -0.00035 -0.00034
F20 0.00185 -0.03339 0.00909
F21 0.00020 0.00022 -0.00154
F22 0.00850 -0.00132 -0.00912
F23 0.00111 -0.00013 -0.00220
F24 0.00006 0.00111 -0.00152
F25 -0.00268 0.00337 -0.00341
F26 -0.00009 -0.00127 -0.00205
F27 -0.00481 -0.00409 -0.00428
F28 0.00250 -0.00027 -0.00225
Pr1 -0.00247 -0.00256 -0.00343
Pr2 -0.00044 -0.01062 -0.01744
Tb1 0.00532 0.00350 0.00444
Tb2 -0.00324 -0.00053 0.00328
Hf1 -0.03506 -0.05590 -0.06918
Hf2 0.00774 0.00098 -0.00758
Hf3 0.00322 0.00080 0.00826
Hf4 -0.00463 0.00057 0.00806

F18 moved by 0.00000 0.01500 0.00000; energy -114468.430482
F1 0.00046 -0.00108 -0.00174
F2 0.00123 -0.00027 0.00045
F3 0.00217 0.00043 -0.00203
F4 0.00075 0.00141 0.00255
F5 -0.00792 -0.00208 0.00302
F6 0.00100 -0.00132 0.00317
F7 -0.00033 0.00136 -0.00151
F8 0.00111 0.00003 -0.00003
F9 0.01215 0.00095 -0.00580
F10 0.00079 -0.00048 -0.00089
F11 0.00050 -0.00747 0.00002
F12 0.00081 0.00036 -0.00087
F13 0.01280 0.01919 0.01665
F14 0.00937 0.00412 -0.00174
F15 -0.00034 0.00022 0.00091
F16 -0.00308 0.00716 -0.00360
F17 -0.00324 -0.00044 0.00544
F18 -0.05428 -0.12243 -0.10657
F19 0.00075 0.00005 0.00021
F20 -0.00173 0.03346 -0.00840
F21 -0.00007 -0.00007 0.00074
F22 -0.00958 0.00120 0.00925
F23 -0.00020 -0.00014 0.00169
F24 0.00008 -0.00068 0.00133
F25 0.00214 -0.00328 0.00323
F26 -0.00028 0.00101 0.00161
F27 0.00415 0.00374 0.00415
F28 -0.00145 0.00024 0.00213
Pr1 -0.00019 0.00271 0.00422
Pr2 0.00312 0.00945 0.01511
Tb1 -0.00462 -0.00310 -0.00593
Tb2 0.00251 0.00095 -0.00172
Hf1 0.03894 0.05787 0.07207
Hf2 -0.00741 -0.00129 0.00720
Hf3 -0.00352 -0.00103 -0.00792
Hf4 0.00339 -0.00074 -0.00641

F18 moved by -0.01500 0.00000 0.00000; energy -114468.430851
F1 -0.00197 -0.00008 0.00128
F2 -0.00121 0.00045 0.00014
F3 -0.00442 -0.00041 0.00201
F4 -0.00066 -0.00109 -0.00177
F5 -0.00243 0.00286 0.00568
F6 -0.00129 0.00130 -0.00208
F7 -0.00124 -0.00020 0.00113
F8 -0.00084 0.00007 -0.00061
F9 -0.01445 -0.00815 0.00077
F10 -0.00234 0.00084 -0.00045
F11 -0.00228 0.00281 -0.00715
F12 -0.00232 -0.00129 -0.00064
F13 -0.00988 -0.00870 -0.00958
F14 -0.00875 -0.00564 0.00022
F15 0.00023 0.00026 0.00023
F16 0.00327 -0.00352 0.00170
F17 0.00171 0.00022 -0.00152
F18 0.07318 0.05210 0.05797
F19 -0.00236 -0.00071 -0.00019
F20 0.00636 -0.00446 0.00536
F21 0.00017 -0.00005 -0.00013
F22 0.00672 0.00359 0.00421
F23 0.00067 -0.00007 -0.00101
F24 0.00055 -0.00004 0.00035
F25 -0.00169 0.00095 -0.00575
F26 0.00022 0.00014 0.00007
F27 -0.00030 -0.00029 -0.00106
F28 0.00178 0.00002 -0.00133
Pr1 0.00325 0.00158 -0.00507
Pr2 -0.01214 0.00852 0.00570
Tb1 0.00556 0.00121 0.00394
Tb2 0.00150 -0.00055 -0.00181
Hf1 -0.04919 -0.04157 -0.05519
Hf2 0.01510 0.00156 -0.00357
Hf3 0.00298 -0.00150 0.00689
Hf4 -0.00352 -0.00018 0.00128

F18 moved by 0.01500 0.00000 0.00000; energy -114468.430850
F1 0.00247 0.00029 -0.00148
F2 0.00187 -0.00075 -0.00001
F3 0.00348 0.00013 -0.00150
F4 0.00064 0.00093 0.00183
F5 0.00228 -0.00285 -0.00578
F6 0.00075 -0.00108 0.00231
F7 0.00126 0.00004 -0.00117
F8 0.00193 -0.00013 -0.00026
F9 0.01433 0.00865 -0.00052
F10 0.00290 -0.00110 0.00050
F11 0.00262 -0.00305 0.00763
F12 0.00283 0.00133 0.00083
F13 0.00973 0.00901 0.00963
F14 0.00753 0.00540 0.00058
F15 -0.00021 -0.00014 -0.00074
F16 -0.00312 0.00363 -0.00171
F17 -0.00120 -0.00003 0.00137
F18 -0.07321 -0.05362 -0.05901
F19 0.00167 0.00040 0.00009
F20 -0.00641 0.00457 -0.00489
F21 -0.00005 0.00022 -0.00068
F22 -0.00770 -0.00364 -0.00410
F23 0.00024 -0.00021 0.00053
F24 -0.00040 0.00045 -0.00051
F25 0.00118 -0.00091 0.00550
F26 -0.00058 -0.00038 -0.00048
F27 -0.00025 0.00003 0.00100
F28 -0.00076 -0.00006 0.00123
Pr1 -0.00587 -0.00145 0.00599
Pr2 0.01467 -0.00813 -0.00635
Tb1 -0.00480 -0.00077 -0.00545
Tb2 -0.00222 0.00095 0.00327
Hf1 0.05004 0.04286 0.05538
Hf2 -0.01467 -0.00181 0.00321
Hf3 -0.00331 0.00120 -0.00654
Hf4 0.00234 0.00002 0.00031

F18 moved by 0.00437 0.00000 -0.01435; energy -114468.430549
F1 0.00234 0.00184 0.00203
F2 -0.00061 0.00003 -0.00074
F3 -0.00327 -0.00034 0.00315
F4 -0.00129 -0.00249 -0.00418
F5 0.01146 -0.00101 -0.00470
F6 -0.00222 0.00268 -0.00489
F7 0.00108 -0.00170 0.00207
F8 0.00034 -0.00002 -0.00148
F9 -0.00497 0.00239 0.01298
F10 0.00120 -0.00131 0.00272
F11 -0.00843 0.00500 -0.00889
F12 0.00148 0.00118 0.00290
F13 -0.01235 -0.01510 -0.01855
F14 -0.00631 -0.00057 0.00594
F15 0.00034 -0.00105 -0.00310
F16 0.00875 -0.00064 -0.00255
F17 0.00411 0.00049 -0.00642
F18 0.03321 0.08457 0.12814
F19 -0.00160 -0.00045 -0.00082
F20 0.00212 -0.01048 0.01521
F21 0.00029 0.00121 -0.00341
F22 0.00903 -0.00765 -0.01349
F23 0.00181 -0.00009 -0.00403
F24 -0.00014 0.00176 -0.00326
F25 -0.00594 0.00328 -0.00920
F26 -0.00028 -0.00202 -0.00369
F27 -0.00536 -0.00371 -0.00520
F28 0.00335 -0.00002 -0.00384
Pr1 -0.01101 -0.00288 -0.00137
Pr2 0.00370 -0.01084 -0.02346
Tb1 0.00819 0.00154 0.00823
Tb2 -0.00608 0.00021 0.00668
Hf1 -0.02506 -0.04358 -0.08033
Hf2 0.00164 -0.00014 -0.01226
Hf3 0.00578 -0.00059 0.01498
Hf4 -0.00528 0.00051 0.01481

F18 moved by -0.00437 0.00000 0.01435; energy -114468.430559
F1 -0.00179 -0.00163 -0.00228
F2 0.00128 -0.00034 0.00084
F3 0.00235 0.00006 -0.00267
F4 0.00126 0.00232 0.00422
F5 -0.01141 0.00103 0.00464
F6 0.00168 -0.00245 0.00509
F7 -0.00106 0.00155 -0.00215
F8 0.00073 -0.00004 0.00063
F9 0.00431 -0.00227 -0.01282
F10 -0.00060 0.00103 -0.00262
F11 0.00890 -0.00528 0.00936
F12 -0.00093 -0.00112 -0.00266
F13 0.01215 0.01551 0.01884
F14 0.00524 0.00055 -0.00502
F15 -0.00031 0.00118 0.00259
F16 -0.00839 0.00075 0.00249
F17 -0.00356 -0.00029 0.00622
F18 -0.03605 -0.08638 -0.12863
F19 0.00093 0.00014 0.00069
F20 -0.00218 0.01057 -0.01474
F21 -0.00016 -0.00105 0.00259
F22 -0.01018 0.00786 0.01390
F23 -0.00090 -0.00019 0.00351
F24 0.00028 -0.00133 0.00307
F25 0.00531 -0.00320 0.00887
F26 -0.00009 0.00177 0.00326
F27 0.00471 0.00340 0.00508
F28 -0.00231 -0.00001 0.00372
Pr1 0.00825 0.00298 0.00212
Pr2 -0.00111 0.00967 0.02137
Tb1 -0.00747 -0.00113 -0.00967
Tb2 0.00541 0.00021 -0.00510
Hf1 0.02910 0.04663 0.08108
Hf2 -0.00139 -0.00016 0.01191
Hf3 -0.00604 0.00032 -0.01458
Hf4 0.00405 -0.00068 -0.01316

F22 moved by 0.00000 -0.01500 0.00000; energy -114468.431149
F1 -0.00755 -0.00567 -0.00314
F2 0.00045 0.00050 -0.00012
F3 -0.00037 -0.00082 0.00014
F4 0.00001 -0.00005 0.00005
F5 -0.00008 -0.00025 -0.00016
F6 -0.00037 0.00008 0.00003
F7 0.00631 -0.00188 0.00274
F8 0.00059 0.00000 -0.00047
F9 0.00155 -0.00250 -0.00141
F10 0.00036 -0.00036 -0.00004
F11 0.00838 -0.00251 -0.00016
F12 0.00010 -0.00034 -0.00009
F13 -0.00581 0.00046 0.00053
F14 -0.00020 -0.00073 0.00044
F15 0.00000 -0.00029 -0.00034
F16 0.00001 0.00034 0.00018
F17 0.00028 -0.00024 0.00002
F18 0.00358 -0.00115 -0.00663
F19 0.00088 0.00045 0.00031
F20 -0.00638 -0.00276 0.00889
F21 0.00002 -0.00018 -0.00040
F22 -0.00413 0.03342 0.00516
F23 0.00053 -0.00005 -0.00020
F24 -0.00201 -0.00462 0.00687
F25 -0.00024 -0.00008 -0.00022
F26 0.00184 -0.00375 -0.00987
F27 -0.00029 -0.00010 -0.00002
F28 0.00032 -0.00077 0.00007
Pr1 -0.00139 -0.00028 0.00096
Pr2 0.00116 0.00259 -0.00123
Tb1 0.00004 0.00279 -0.00138
Tb2 -0.00333 -0.00918 0.00149
Hf1 0.00678 -0.01310 -0.00373
Hf2 0.00001 0.00543 0.00079
Hf3 -0.00017 -0.00039 0.00023
Hf4 -0.00088 0.00601 0.00069

F22 moved by 0.00000 0.01500 0.00000; energy -114468.431148
F1 0.00787 0.00579 0.00284
F2 0.00022 -0.00082 0.00024
F3 -0.00056 0.00054 0.00036
F4 -0.00003 -0.00011 0.00000
F5 -0.00013 0.00035 0.00019
F6 -0.00017 0.00014 0.00020
F7 -0.00637 0.00168 -0.00283
F8 0.00049 -0.00006 -0.00039
F9 -0.00235 0.00268 0.00181
F10 0.00020 0.00011 0.00010
F11 -0.00786 0.00227 0.00056
F12 0.00041 0.00037 0.00029
F13 0.00571 -0.00011 -0.00039
F14 -0.00088 0.00067 0.00041
F15 0.00003 0.00042 -0.00014
F16 0.00022 -0.00026 -0.00019
F17 0.00024 0.00044 -0.00017
F18 -0.00365 0.00138 0.00738
F19 -0.00152 -0.00072 -0.00042
F20 0.00648 0.00287 -0.00854
F21 0.00011 0.00033 -0.00039
F22 0.00426 -0.03351 -0.00569
F23 0.00038 -0.00023 -0.00032
F24 0.00208 0.00497 -0.00687
F25 -0.00029 0.00013 0.00001
F26 -0.00225 0.00347 0.00960
F27 -0.00029 -0.00018 -0.00005
F28 0.00072 0.00074 -0.00017
Pr1 -0.00128 0.00041 -0.00019
Pr2 0.00151 -0.00246 0.00038
Tb1 0.00065 -0.00237 -0.00012
Tb2 0.00308 0.00961 -0.00019
Hf1 -0.00695 0.01318 0.00285
Hf2 0.00039 -0.00569 -0.00105
Hf3 -0.00015 0.00011 0.00010
Hf4 -0.00033 -0.00618 0.00081

F22 moved by -0.01500 0.00000 0.00000; energy -114468.429724
F1 -0.01038 -0.01267 -0.00917
F2 -0.00859 0.00750 0.00122
F3 -0.00728 -0.00024 0.00095
F4 -0.00105 -0.00064 -0.00021
F5 -0.00113 0.00039 0.00245
F6 -0.00187 0.00066 -0.00081
F7 -0.01566 0.01195 -0.01233
F8 -0.00146 -0.00010 0.00081
F9 -0.03465 -0.00123 0.02693
F10 -0.00339 0.00323 -0.00294
F11 -0.01284 0.01455 -0.00848
F12 -0.00361 -0.00273 -0.00297
F13 -0.01674 -0.01249 -0.01022
F14 0.00354 0.00031 -0.00237
F15 0.00137 0.00241 0.00319
F16 -0.00020 0.00001 0.00302
F17 -0.00093 0.00010 0.00380
F18 0.00701 0.00911 0.01268
F19 -0.01589 -0.00907 -0.00146
F20 0.00374 -0.01217 0.01236
F21 0.00133 -0.00189 0.00293
F22 0.22253 -0.00378 -0.10253
F23 -0.00454 -0.00031 0.00905
F24 0.00418 -0.00793 0.00897
F25 0.00103 -0.00139 0.00229
F26 0.00458 0.00777 0.01119
F27 0.00061 0.00097 0.00167
F28 0.00426 0.00019 -0.00283
Pr1 0.00597 0.00025 -0.01104
Pr2 -0.00407 -0.00029 -0.01226
Tb1 0.01944 0.00332 0.00866
Tb2 -0.01652 0.00197 0.00800
Hf1 -0.12728 0.00857 0.05899
Hf2 0.01403 -0.00393 0.01743
Hf3 0.00582 -0.00036 -0.00607
Hf4 -0.01136 -0.00203 -0.01087

F22 moved by 0.01500 0.00000 0.00000; energy -114468.429669
F1 0.01083 0.01264 0.00884
F2 0.00921 -0.00767 -0.00109
F3 0.00638 -0.00003 -0.00048
F4 0.00101 0.00048 0.00029
F5 0.00088 -0.00031 -0.00244
F6 0.00131 -0.00044 0.00105
F7 0.01535 -0.01185 0.01199
F8 0.00253 0.00004 -0.00166
F9 0.03481 0.00147 -0.02718
F10 0.00398 -0.00350 0.00300
F11 0.01328 -0.01502 0.00899
F12 0.00414 0.00278 0.00316
F13 0.01680 0.01309 0.01052
F14 -0.00456 -0.00037 0.00322
F15 -0.00135 -0.00232 -0.00375
F16 0.00039 0.00010 -0.00303
F17 0.00148 0.00009 -0.00399
F18 -0.00740 -0.00896 -0.01179
F19 0.01502 0.00861 0.00130
F20 -0.00400 0.01237 -0.01180
F21 -0.00121 0.00207 -0.00378
F22 -0.23167 0.00463 0.10892
F23 0.00541 0.00003 -0.00935
F24 -0.00388 0.00830 -0.00917
F25 -0.00154 0.00142 -0.00247
F26 -0.00477 -0.00805 -0.01169
F27 -0.00118 -0.00122 -0.00172
F28 -0.00328 -0.00022 0.00271
Pr1 -0.00865 -0.00011 0.01205
Pr2 0.00678 0.00042 0.01131
Tb1 -0.01856 -0.00289 -0.01024
Tb2 0.01209 -0.00165 -0.00457
Hf1 0.14018 -0.00951 -0.06844
Hf2 -0.01388 0.00360 -0.01768
Hf3 -0.00607 0.00008 0.00629
Hf4 0.01015 0.00190 0.01267

F22 moved by 0.00437 0.00000 -0.01435; energy -114468.430116
F1 0.00269 0.00524 0.00756
F2 0.00674 -0.00584 0.00012
F3 0.00218 0.00009 0.00191
F4 0.00027 -0.00023 -0.00068
F5 0.00156 0.00002 -0.00291
F6 0.00004 0.00026 -0.00031
F7 0.00155 -0.00395 0.00773
F8 0.00224 0.00004 -0.00242
F9 0.02504 0.00115 -0.02320
F10 0.00195 -0.00181 0.00115
F11 0.00552 -0.00998 0.01159
F12 0.00210 0.00135 0.00107
F13 0.00537 0.00808 0.01218
F14 -0.00402 -0.00007 0.00176
F15 -0.00138 -0.00311 -0.00552
F16 0.00117 -0.00021 -0.00345
F17 0.00307 -0.00005 -0.00600
F18 0.00185 -0.01146 -0.01580
F19 0.01150 0.00714 0.00157
F20 0.00378 0.01337 -0.01266
F21 -0.00153 0.00275 -0.00553
F22 -0.17107 0.00656 0.12718
F23 0.00491 -0.00005 -0.00694
F24 0.00070 0.01031 -0.01099
F25 -0.00189 0.00187 -0.00371
F26 0.00134 -0.01404 -0.02046
F27 -0.00149 -0.00171 -0.00278
F28 -0.00322 -0.00019 0.00154
Pr1 -0.00690 -0.00023 0.01382
Pr2 0.00419 0.00093 0.01563
Tb1 -0.00958 -0.00160 -0.00877
Tb2 0.00274 -0.00169 -0.01614
Hf1 0.10820 -0.00720 -0.07406
Hf2 -0.00401 0.00068 -0.01133
Hf3 -0.00361 0.00002 0.00947
Hf4 0.00799 0.00359 0.01936

F22 moved by -0.00437 0.00000 0.01435; energy -114468.430141
F1 -0.00201 -0.00497 -0.00779
F2 -0.00610 0.00561 -0.00001
F3 -0.00306 -0.00037 -0.00143
F4 -0.00029 0.00007 0.00074
F5 -0.00177 0.00007 0.00292
F6 -0.00059 -0.00003 0.00053
F7 -0.00139 0.00375 -0.00780
F8 -0.00116 -0.00010 0.00157
F9 -0.02534 -0.00093 0.02303
F10 -0.00134 0.00151 -0.00105
F11 -0.00530 0.00971 -0.01107
F12 -0.00154 -0.00128 -0.00082
F13 -0.00568 -0.00766 -0.01193
F14 0.00291 0.00001 -0.00086
F15 0.00142 0.00325 0.00502
F16 -0.00096 0.00030 0.00343
F17 -0.00255 0.00025 0.00585
F18 -0.00190 0.01138 0.01630
F19 -0.01232 -0.00757 -0.00171
F20 -0.00371 -0.01298 0.01301
F21 0.00166 -0.00259 0.00473
F22 0.16346 -0.00627 -0.12513
F23 -0.00402 -0.00023 0.00648
F24 -0.00061 -0.01014 0.01099
F25 0.00136 -0.00182 0.00351
F26 -0.00183 0.01422 0.02063
F27 0.00090 0.00144 0.00272
F28 0.00428 0.00016 -0.00168
Pr1 0.00415 0.00036 -0.01296
Pr2 -0.00143 -0.00078 -0.01651
Tb1 0.01039 0.00205 0.00732
Tb2 -0.00549 0.00209 0.01861
Hf1 -0.09835 0.00654 0.06943
Hf2 0.00418 -0.00093 0.01088
Hf3 0.00334 -0.00030 -0.00917
Hf4 -0.00930 -0.00380 -0.01777

Pr1 moved by 0.00000 -0.01500 0.00000; energy -114468.429903
F1 0.00138 0.00335 0.00138
F2 0.00012 0.00001 0.00020
F3 -0.00147 0.00259 0.00122
F4 -0.00022 0.00011 0.00051
F5 -0.02142 -0.05359 0.01280
F6 0.00046 -0.00055 0.00029
F7 0.00079 0.00093 0.00129
F8 0.00105 -0.00573 0.00015
F9 -0.00182 -0.00755 0.00012
F10 0.01173 -0.00176 0.00762
F11 0.00000 -0.00027 -0.00021
F12 -0.01742 -0.02318 -0.00590
F13 -0.00036 -0.00010 -0.00026
F14 0.00343 0.00251 -0.00086
F15 -0.00126 -0.00356 -0.01399
F16 0.02590 -0.00950 0.00427
F17 -0.00082 0.00533 0.00307
F18 0.00146 -0.00259 -0.00223
F19 -0.00054 -0.00023 -0.00004
F20 -0.00066 0.00151 0.00048
F21 -0.00824 -0.00917 0.00696
F22 -0.00036 -0.00037 -0.00019
F23 -0.00008 -0.00058 0.00022
F24 -0.00094 0.00281 -0.00117
F25 0.00006 -0.00128 0.00061
F26 -0.00069 0.00089 -0.00093
F27 0.00054 0.00078 0.00074
F28 0.00086 0.00249 -0.00082
Pr1 0.01861 0.19971 -0.00598
Pr2 -0.01448 -0.02547 -0.00271
Tb1 0.00045 -0.00063 -0.00070
Tb2 -0.00012 0.00112 0.00031
Hf1 0.00303 0.00528 0.00027
Hf2 -0.00674 -0.04503 -0.01021
Hf3 0.00065 0.00415 -0.00135
Hf4 0.00712 -0.04245 0.00502

Pr1 moved by 0.00000 0.01500 0.00000; energy -114468.429915
F1 -0.00086 -0.00317 -0.00165
F2 0.00056 -0.00031 -0.00010
F3 0.00056 -0.00287 -0.00081
F4 0.00021 -0.00031 -0.00048
F5 0.01847 0.04856 -0.01171
F6 -0.00100 0.00080 -0.00009
F7 -0.00079 -0.00106 -0.00140
F8 -0.00001 0.00563 -0.00103
F9 0.00116 0.00775 0.00004
F10 -0.01038 0.00105 -0.00681
F11 0.00037 -0.00001 0.00064
F12 0.01982 0.02560 0.00766
F13 0.00021 0.00054 0.00045
F14 -0.00453 -0.00259 0.00170
F15 0.00109 0.00326 0.01247
F16 -0.02641 0.00955 -0.00431
F17 0.00138 -0.00513 -0.00315
F18 -0.00158 0.00268 0.00298
F19 -0.00012 -0.00009 -0.00008
F20 0.00063 -0.00132 -0.00001
F21 0.00842 0.01089 -0.00942
F22 -0.00072 0.00033 0.00032
F23 0.00104 0.00030 -0.00076
F24 0.00109 -0.00242 0.00101
F25 -0.00054 0.00127 -0.00079
F26 0.00033 -0.00114 0.00052
F27 -0.00108 -0.00098 -0.00077
F28 0.00014 -0.00255 0.00075
Pr1 -0.01986 -0.19765 0.00621
Pr2 0.01660 0.02535 0.00183
Tb1 0.00025 0.00104 -0.00076
Tb2 -0.00059 -0.00071 0.00124
Hf1 -0.00156 -0.00542 -0.00198
Hf2 0.00737 0.04500 0.01029
Hf3 -0.00128 -0.00446 0.00185
Hf4 -0.00838 0.04260 -0.00386

Pr1 moved by -0.01500 0.00000 0.00000; energy -114468.429304
F1 0.00549 0.00482 0.00904
F2 0.00063 -0.00003 0.00131
F3 -0.00898 -0.00062 0.00703
F4 0.00275 -0.00321 -0.00499
F5 -0.02630 -0.03608 0.00525
F6 0.00124 0.00294 -0.00501
F7 0.00402 -0.00602 0.00896
F8 -0.02597 0.00537 0.00780
F9 -0.01097 0.00058 0.00621
F10 -0.02519 0.00323 -0.00802
F11 -0.00309 0.00396 -0.00498
F12 -0.02075 -0.02354 -0.00583
F13 -0.00403 -0.00383 -0.00577
F14 0.01811 -0.00041 -0.00465
F15 -0.01004 -0.00208 -0.00405
F16 -0.08295 0.01794 -0.00424
F17 -0.00173 -0.00070 0.00980
F18 0.00448 -0.00106 -0.00835
F19 -0.00082 0.00013 0.00032
F20 0.00325 0.00112 -0.00816
F21 -0.01336 0.00189 -0.00203
F22 0.00678 -0.00007 -0.00350
F23 0.01143 -0.00044 -0.00296
F24 0.00192 -0.00145 0.00316
F25 0.01705 -0.00790 0.00925
F26 0.00120 0.00162 0.00301
F27 0.01414 0.00710 0.00653
F28 -0.00487 0.00015 0.00120
Pr1 0.28099 0.01859 0.00106
Pr2 -0.05767 0.01569 0.00255
Tb1 0.00808 0.00027 0.00471
Tb2 -0.00826 -0.00007 -0.00921
Hf1 -0.00825 -0.00091 0.03378
Hf2 -0.01875 0.01009 -0.04376
Hf3 -0.06452 -0.00275 0.02139
Hf4 0.01494 -0.00430 -0.01684

Pr1 moved by 0.01500 0.00000 0.00000; energy -114468.429271
F1 -0.00493 -0.00459 -0.00928
F2 0.00003 -0.00028 -0.00118
F3 0.00810 0.00035 -0.00653
F4 -0.00276 0.00312 0.00515
F5 0.02560 0.03457 -0.00497
F6 -0.00175 -0.00279 0.00535
F7 -0.00398 0.00583 -0.00904
F8 0.03101 -0.00572 -0.01107
F9 0.01026 -0.00035 -0.00545
F10 0.02715 -0.00472 0.00962
F11 0.00345 -0.00421 0.00540
F12 0.02162 0.02481 0.00673
F13 0.00387 0.00425 0.00595
F14 -0.01910 0.00034 0.00541
F15 0.01013 0.00209 0.00351
F16 0.07603 -0.01492 0.00397
F17 0.00207 0.00088 -0.00983
F18 -0.00464 0.00121 0.00900
F19 0.00015 -0.00044 -0.00041
F20 -0.00330 -0.00096 0.00854
F21 0.01344 -0.00167 0.00111
F22 -0.00784 0.00004 0.00359
F23 -0.01057 0.00016 0.00258
F24 -0.00186 0.00193 -0.00341
F25 -0.01758 0.00798 -0.00938
F26 -0.00165 -0.00195 -0.00351
F27 -0.01475 -0.00739 -0.00655
F28 0.00599 -0.00019 -0.00137
Pr1 -0.28220 -0.01970 -0.00060
Pr2 0.06035 -0.01539 -0.00328
Tb1 -0.00745 0.00015 -0.00632
Tb2 0.00764 0.00048 0.01072
Hf1 0.00982 0.00074 -0.03521
Hf2 0.01880 -0.01039 0.04357
Hf3 0.06453 0.00250 -0.02164
Hf4 -0.01569 0.00424 0.01884

Pr1 moved by 0.00437 0.00000 -0.01435; energy -114468.429430
F1 0.00333 0.00381 0.00791
F2 0.00158 -0.00049 0.00494
F3 0.00058 0.00004 0.00901
F4 -0.00306 0.00331 0.00696
F5 0.01016 0.02351 -0.02230
F6 -0.00319 -0.00341 0.00733
F7 0.00338 -0.00373 0.00762
F8 0.02618 -0.00361 -0.02220
F9 -0.00815 -0.00253 -0.02935
F10 -0.00880 0.00710 -0.01964
F11 0.00169 -0.00721 0.01184
F12 -0.00596 -0.01541 -0.01743
F13 0.00227 0.00702 0.01272
F14 0.00356 -0.00073 -0.00343
F15 0.00304 -0.00560 -0.04272
F16 0.02209 -0.00367 -0.01403
F17 0.01225 0.00161 -0.01128
F18 -0.00662 -0.00319 -0.00036
F19 0.00110 -0.00027 0.00573
F20 -0.00597 0.00360 -0.00024
F21 0.00970 0.01597 -0.02129
F22 -0.01364 0.00055 0.01111
F23 -0.00311 -0.00018 0.00568
F24 0.00898 -0.00715 0.01351
F25 -0.00905 0.00656 -0.00999
F26 0.00808 0.00862 0.01295
F27 -0.00797 -0.00660 -0.00801
F28 -0.00917 0.00071 0.01221
Pr1 -0.08314 -0.01104 0.24859
Pr2 0.02150 -0.00236 0.03092
Tb1 0.00340 0.00032 -0.03210
Tb2 -0.00749 0.00057 -0.02676
Hf1 0.04784 -0.00028 -0.05229
Hf2 -0.02370 0.00529 -0.01597
Hf3 0.04339 0.00216 -0.01074
Hf4 -0.03506 -0.01327 -0.04890

Pr1 moved by -0.00437 0.00000 0.01435; energy -114468.429463
F1 -0.00274 -0.00351 -0.00801
F2 -0.00093 0.00020 -0.00481
F3 -0.00164 -0.00032 -0.00841
F4 0.00299 -0.00349 -0.00692
F5 -0.01067 -0.02399 0.02210
F6 0.00258 0.00364 -0.00713
F7 -0.00335 0.00347 -0.00757
F8 -0.02227 0.00338 0.02020
F9 0.00631 0.00298 0.03423
F10 0.01006 -0.00792 0.02011
F11 -0.00131 0.00698 -0.01144
F12 0.00697 0.01596 0.01779
F13 -0.00241 -0.00663 -0.01257
F14 -0.00462 0.00067 0.00433
F15 -0.00366 0.00396 0.03878
F16 -0.02235 0.00403 0.01379
F17 -0.01163 -0.00139 0.01098
F18 0.00661 0.00346 0.00130
F19 -0.00182 -0.00003 -0.00585
F20 0.00605 -0.00359 0.00087
F21 -0.00964 -0.01413 0.01911
F22 0.01271 -0.00059 -0.01101
F23 0.00403 -0.00010 -0.00621
F24 -0.00880 0.00756 -0.01366
F25 0.00843 -0.00646 0.00969
F26 -0.00840 -0.00887 -0.01335
F27 0.00731 0.00627 0.00784
F28 0.01022 -0.00073 -0.01231
Pr1 0.07940 0.01177 -0.24631
Pr2 -0.01848 0.00235 -0.03195
Tb1 -0.00259 0.00010 0.03057
Tb2 0.00674 -0.00017 0.02818
Hf1 -0.04732 0.00015 0.05099
Hf2 0.02398 -0.00557 0.01498
Hf3 -0.04327 -0.00240 0.01123
Hf4 0.03350 0.01295 0.05044

Tb1 moved by 0.00000 -0.01500 0.00000; energy -114468.429750
F1 0.00244 -0.00283 -0.00324
F2 0.03049 -0.01735 0.00372
F3 -0.00208 -0.01070 0.00082
F4 -0.00067 -0.00517 -0.01405
F5 -0.00032 -0.00005 0.00000
F6 -0.01060 -0.01097 0.00556
F7 -0.00096 0.00158 0.00107
F8 0.00087 0.00294 -0.00118
F9 -0.00105 0.00331 0.00101
F10 0.00014 -0.00038 -0.00044
F11 0.00926 -0.00278 0.00486
F12 0.00002 -0.00031 -0.00027
F13 -0.01677 -0.02429 -0.00534
F14 -0.00044 -0.00044 0.00022
F15 -0.00024 0.00025 0.00025
F16 -0.00010 0.00022 0.00012
F17 -0.00030 -0.00047 0.00045
F18 0.00093 0.00339 0.00211
F19 -0.01519 -0.03990 0.00859
F20 0.00092 0.00175 0.00162
F21 0.00082 -0.00068 -0.00016
F22 0.00261 0.00257 -0.00091
F23 -0.00034 0.00593 0.00298
F24 0.00078 -0.00078 0.00062
F25 -0.00138 0.00293 -0.00180
F26 -0.00001 0.00083 0.00030
F27 -0.00116 0.00101 -0.00120
F28 -0.00137 -0.00938 0.00143
Pr1 -0.00128 -0.00077 0.00054
Pr2 0.00163 0.00098 -0.00075
Tb1 0.01248 0.21954 -0.00070
Tb2 -0.01488 -0.03039 -0.00167
Hf1 -0.00634 -0.05155 -0.01035
Hf2 0.00235 0.00685 0.00069
Hf3 0.00891 -0.04980 0.00606
Hf4 0.00080 0.00491 -0.00098

Tb1 moved by 0.00000 0.01500 0.00000; energy -114468.429753
F1 -0.00191 0.00312 0.00308
F2 -0.02831 0.01670 -0.00356
F3 0.00135 0.01040 -0.00038
F4 0.00090 0.00559 0.01540
F5 0.00009 0.00015 0.00002
F6 0.00991 0.00919 -0.00348
F7 0.00099 -0.00180 -0.00110
F8 0.00024 -0.00298 0.00029
F9 0.00052 -0.00310 -0.00076
F10 0.00044 0.00013 0.00050
F11 -0.00998 0.00329 -0.00539
F12 0.00051 0.00034 0.00045
F13 0.01453 0.02214 0.00388
F14 -0.00058 0.00037 0.00060
F15 0.00026 -0.00009 -0.00073
F16 0.00031 -0.00013 -0.00013
F17 0.00076 0.00068 -0.00056
F18 -0.00105 -0.00321 -0.00128
F19 0.01750 0.04404 -0.00962
F20 -0.00093 -0.00164 -0.00107
F21 -0.00068 0.00081 -0.00062
F22 -0.00360 -0.00259 0.00101
F23 0.00120 -0.00622 -0.00355
F24 -0.00069 0.00125 -0.00082
F25 0.00084 -0.00286 0.00157
F26 -0.00039 -0.00114 -0.00076
F27 0.00056 -0.00129 0.00111
F28 0.00224 0.00942 -0.00142
Pr1 -0.00140 0.00090 0.00028
Pr2 0.00108 -0.00085 -0.00014
Tb1 -0.01342 -0.21983 -0.00067
Tb2 0.01466 0.03106 0.00318
Hf1 0.00719 0.05118 0.00834
Hf2 -0.00235 -0.00715 -0.00089
Hf3 -0.00912 0.04920 -0.00522
Hf4 -0.00168 -0.00506 0.00241

Tb1 moved by -0.01500 0.00000 0.00000; energy -114468.429331
F1 0.00553 -0.00114 -0.00803
F2 -0.06715 0.01952 -0.00194
F3 -0.01270 0.00027 0.00429
F4 -0.01257 -0.00197 -0.00320
F5 -0.00073 0.00028 0.00018
F6 -0.01674 0.00135 -0.00079
F7 0.00404 0.00102 -0.00920
F8 -0.00505 0.00010 0.00130
F9 -0.00911 -0.00042 0.00767
F10 -0.00262 0.00398 -0.00540
F11 -0.02659 0.00646 -0.00733
F12 -0.00340 -0.00393 -0.00614
F13 -0.02394 -0.02342 -0.00591
F14 0.00690 -0.00016 -0.00366
F15 0.00304 -0.00304 -0.00536
F16 0.00044 0.00020 0.00135
F17 0.01159 -0.00007 -0.00351
F18 0.00511 0.00505 0.01017
F19 -0.02923 -0.03086 0.00490
F20 0.00407 -0.00616 0.01000
F21 0.00191 0.00298 -0.00590
F22 0.01845 -0.00032 -0.00456
F23 -0.00085 -0.00139 0.01053
F24 0.01704 -0.00830 0.00872
F25 0.00126 -0.00156 0.00308
F26 0.01536 0.00783 0.00710
F27 0.00064 0.00149 0.00334
F28 -0.01570 0.00329 0.00089
Pr1 0.00645 0.00016 0.00596
Pr2 -0.00665 -0.00016 -0.01030
Tb1 0.27518 0.01383 0.00551
Tb2 -0.06178 0.01489 0.00307
Hf1 -0.02138 0.00885 -0.04662
Hf2 -0.01063 -0.00176 0.03674
Hf3 0.01735 -0.00474 -0.01901
Hf4 -0.06755 -0.00214 0.02208

Tb1 moved by 0.01500 0.00000 0.00000; energy -114468.429335
F1 -0.00496 0.00137 0.00792
F2 0.07452 -0.02347 0.00208
F3 0.01197 -0.00056 -0.00431
F4 0.01251 0.00192 0.00327
F5 0.00052 -0.00019 -0.00019
F6 0.01626 -0.00123 0.00114
F7 -0.00400 -0.00121 0.00925
F8 0.00603 -0.00015 -0.00207
F9 0.00855 0.00062 -0.00749
F10 0.00322 -0.00425 0.00548
F11 0.02544 -0.00523 0.00623
F12 0.00394 0.00398 0.00634
F13 0.02324 0.02241 0.00532
F14 -0.00795 0.00010 0.00453
F15 -0.00302 0.00310 0.00474
F16 -0.00021 -0.00011 -0.00138
F17 -0.01102 0.00026 0.00324
F18 -0.00525 -0.00489 -0.00935
F19 0.02956 0.03271 -0.00540
F20 -0.00412 0.00631 -0.00947
F21 -0.00181 -0.00276 0.00498
F22 -0.01955 0.00029 0.00473
F23 0.00194 0.00113 -0.01115
F24 -0.01690 0.00867 -0.00893
F25 -0.00170 0.00154 -0.00318
F26 -0.01570 -0.00805 -0.00755
F27 -0.00114 -0.00168 -0.00332
F28 0.01291 -0.00313 0.00095
Pr1 -0.00907 -0.00004 -0.00502
Pr2 0.00925 0.00031 0.00942
Tb1 -0.27581 -0.01189 -0.00574
Tb2 0.06111 -0.01465 -0.00164
Hf1 0.02279 -0.00902 0.04486
Hf2 0.01060 0.00149 -0.03727
Hf3 -0.01813 0.00433 0.01893
Hf4 0.06595 0.00196 -0.01993

Tb1 moved by 0.00437 0.00000 -0.01435; energy -114468.429463
F1 -0.00611 -0.00362 -0.00200
F2 0.02397 -0.00697 -0.01710
F3 -0.01003 -0.00313 -0.03218
F4 0.00489 -0.00507 -0.04421
F5 0.00166 -0.00034 0.00559
F6 0.01151 0.01240 -0.01937
F7 -0.00601 0.00390 -0.00157
F8 -0.00948 0.00084 0.01234
F9 0.00135 0.00035 0.00820
F10 0.00140 -0.00736 0.01145
F11 -0.00772 0.00880 -0.02056
F12 0.00245 0.00681 0.01324
F13 -0.00500 -0.01397 -0.01880
F14 -0.01437 0.00095 0.01225
F15 -0.00301 0.00309 0.00594
F16 0.00168 -0.00012 0.00430
F17 -0.00316 -0.00002 0.00562
F18 0.00289 0.00355 0.00780
F19 0.01242 0.01974 -0.02377
F20 0.00332 -0.00313 0.00719
F21 -0.00288 -0.00315 0.00635
F22 0.00297 -0.00053 -0.00390
F23 0.01219 0.00151 -0.01286
F24 -0.00809 0.00671 -0.00963
F25 0.00848 -0.00720 0.01417
F26 -0.00778 -0.00661 -0.00854
F27 0.00759 0.00858 0.01364
F28 0.00952 -0.00171 -0.01513
Pr1 0.00161 0.00006 -0.03090
Pr2 -0.00585 0.00058 -0.02788
Tb1 -0.07447 -0.00394 0.24780
Tb2 0.01966 -0.00172 0.03091
Hf1 -0.02337 0.00379 -0.01251
Hf2 0.05232 -0.00008 -0.05191
Hf3 -0.03622 -0.01439 -0.04736
Hf4 0.04166 0.00145 -0.00661

Tb1 moved by -0.00437 0.00000 0.01435; energy -114468.429432
F1 0.00656 0.00373 0.00164
F2 -0.02280 0.00635 0.01744
F3 0.01050 0.00260 0.02748
F4 -0.00421 0.00712 0.04828
F5 -0.00184 0.00043 -0.00557
F6 -0.01207 -0.01400 0.02103
F7 0.00593 -0.00395 0.00138
F8 0.01054 -0.00092 -0.01320
F9 -0.00172 -0.00014 -0.00814
F10 -0.00083 0.00706 -0.01135
F11 0.00746 -0.00851 0.02068
F12 -0.00192 -0.00674 -0.01301
F13 0.00437 0.01389 0.01882
F14 0.01318 -0.00100 -0.01138
F15 0.00309 -0.00294 -0.00642
F16 -0.00144 0.00020 -0.00432
F17 0.00367 0.00023 -0.00574
F18 -0.00307 -0.00347 -0.00714
F19 -0.01272 -0.01943 0.02384
F20 -0.00336 0.00337 -0.00682
F21 0.00307 0.00330 -0.00712
F22 -0.00403 0.00049 0.00397
F23 -0.01136 -0.00181 0.01250
F24 0.00831 -0.00635 0.00954
F25 -0.00904 0.00725 -0.01439
F26 0.00749 0.00642 0.00820
F27 -0.00822 -0.00883 -0.01373
F28 -0.01080 0.00177 0.01594
Pr1 -0.00441 0.00007 0.03176
Pr2 0.00858 -0.00044 0.02712
Tb1 0.07534 0.00356 -0.25060
Tb2 -0.02067 0.00226 -0.02924
Hf1 0.02465 -0.00395 0.01158
Hf2 -0.05127 -0.00022 0.05126
Hf3 0.03626 0.01427 0.04770
Hf4 -0.04324 -0.00164 0.00802

Hf1 moved by 0.00000 -0.01500 0.00000; energy -114468.428306
F1 0.00192 0.00135 0.00048
F2 -0.00127 0.00156 0.00100
F3 -0.00174 0.00725 0.00142
F4 -0.00056 -0.00044 -0.00039
F5 -0.00082 0.00375 0.00281
F6 0.00161 0.00065 0.00232
F7 -0.00134 -0.00002 0.00031
F8 0.00060 -0.00028 -0.00048
F9 -0.00541 -0.01387 0.00428
F10 0.00010 0.00026 0.00030
F11 0.02990 -0.10228 0.06152
F12 0.00067 0.00031 0.00017
F13 -0.03068 -0.04595 -0.05324
F14 -0.00420 0.00507 0.00015
F15 0.00016 -0.00014 -0.00066
F16 0.00145 -0.00391 -0.00499
F17 0.00172 0.00017 -0.00206
F18 -0.04355 -0.05790 -0.06173
F19 -0.00457 -0.00142 -0.00215
F20 0.03246 -0.10939 0.04588
F21 0.00016 0.00074 -0.00100
F22 0.00938 -0.01329 -0.00484
F23 0.00050 -0.00056 -0.00065
F24 0.00094 0.00043 -0.00119
F25 -0.00076 0.00161 0.00155
F26 -0.00076 0.00042 0.00075
F27 -0.00036 -0.00076 -0.00054
F28 0.00248 0.00608 -0.00334
Pr1 -0.00221 0.00543 0.00004
Pr2 0.00556 -0.04238 0.01436
Tb1 0.00939 -0.05120 0.00615
Tb2 0.00180 0.00519 -0.00028
Hf1 -0.00069 0.41236 -0.00667
Hf2 0.00219 -0.00731 -0.00253
Hf3 -0.00072 0.00313 -0.00029
Hf4 -0.00336 -0.00466 0.00354

Hf1 moved by 0.00000 0.01500 0.00000; energy -114468.428299
F1 -0.00139 -0.00119 -0.00074
F2 0.00193 -0.00184 -0.00089
F3 0.00067 -0.00751 -0.00093
F4 0.00054 0.00028 0.00046
F5 0.00057 -0.00373 -0.00274
F6 -0.00214 -0.00044 -0.00207
F7 0.00133 -0.00008 -0.00040
F8 0.00049 0.00022 -0.00038
F9 0.00319 0.01396 -0.00301
F10 0.00051 -0.00057 -0.00022
F11 -0.02569 0.09400 -0.05460
F12 -0.00013 -0.00023 0.00005
F13 0.03287 0.04813 0.05696
F14 0.00317 -0.00514 0.00074
F15 -0.00013 0.00025 0.00015
F16 -0.00127 0.00406 0.00500
F17 -0.00119 0.00003 0.00189
F18 0.04092 0.05589 0.05834
F19 0.00387 0.00108 0.00203
F20 -0.03604 0.11929 -0.05197
F21 -0.00004 -0.00057 0.00019
F22 -0.00867 0.01300 0.00400
F23 0.00040 0.00028 0.00017
F24 -0.00079 -0.00006 0.00105
F25 0.00023 -0.00157 -0.00176
F26 0.00040 -0.00063 -0.00114
F27 -0.00021 0.00050 0.00048
F28 -0.00145 -0.00611 0.00318
Pr1 -0.00055 -0.00527 0.00100
Pr2 -0.00298 0.04267 -0.01565
Tb1 -0.00848 0.05153 -0.00738
Tb2 -0.00230 -0.00477 0.00170
Hf1 0.00168 -0.41354 0.00567
Hf2 -0.00184 0.00703 0.00215
Hf3 0.00040 -0.00341 0.00060
Hf4 0.00210 0.00449 -0.00191

Hf1 moved by -0.01500 0.00000 0.00000; energy -114468.427878
F1 0.01575 0.00827 0.00583
F2 0.01352 -0.00663 0.00031
F3 0.01846 0.00136 -0.00465
F4 0.00207 0.00340 0.00624
F5 -0.01170 -0.00631 -0.00413
F6 0.00330 -0.00346 0.00812
F7 0.01586 -0.00751 0.00576
F8 0.00614 -0.00003 -0.00203
F9 -0.12511 -0.00119 0.05361
F10 0.01097 -0.00675 0.00155
F11 -0.03380 0.04766 -0.03063
F12 0.01024 0.00601 0.00170
F13 -0.04630 -0.03756 -0.04880
F14 0.01272 -0.00079 0.00028
F15 -0.00304 -0.00458 -0.00708
F16 -0.01358 0.00590 -0.00197
F17 -0.00179 -0.00003 0.00071
F18 -0.04964 -0.03751 -0.04377
F19 0.01849 0.00477 0.00430
F20 -0.02968 0.03419 -0.01402
F21 -0.00287 0.00409 -0.00618
F22 -0.14018 0.00720 0.07129
F23 0.00535 -0.00004 -0.00327
F24 -0.00011 0.00623 -0.00963
F25 0.00375 -0.00331 0.00683
F26 -0.00079 -0.00726 -0.01123
F27 0.00290 0.00281 0.00447
F28 -0.01026 0.00025 0.00574
Pr1 -0.01047 0.00236 0.04732
Pr2 0.01676 -0.00768 -0.03145
Tb1 -0.02195 -0.00657 -0.03257
Tb2 -0.06717 -0.00102 0.02497
Hf1 0.46928 -0.00142 0.00523
Hf2 -0.05997 0.00215 -0.00791
Hf3 -0.01434 0.00032 -0.01301
Hf4 0.01719 0.00266 0.01805

Hf1 moved by 0.01500 0.00000 0.00000; energy -114468.427907
F1 -0.01513 -0.00799 -0.00606
F2 -0.01280 0.00629 -0.00024
F3 -0.01934 -0.00166 0.00508
F4 -0.00207 -0.00356 -0.00619
F5 0.01157 0.00642 0.00414
F6 -0.00381 0.00367 -0.00789
F7 -0.01577 0.00727 -0.00582
F8 -0.00505 -0.00003 0.00119
F9 0.13458 0.00154 -0.06138
F10 -0.01037 0.00646 -0.00139
F11 0.03330 -0.04823 0.03128
F12 -0.00967 -0.00593 -0.00140
F13 0.04619 0.03954 0.05084
F14 -0.01393 0.00072 0.00067
F15 0.00305 0.00469 0.00656
F16 0.01386 -0.00583 0.00190
F17 0.00232 0.00023 -0.00092
F18 0.04960 0.03647 0.04306
F19 -0.01915 -0.00499 -0.00454
F20 0.03032 -0.03456 0.01471
F21 0.00299 -0.00392 0.00536
F22 0.12730 -0.00656 -0.06324
F23 -0.00442 -0.00024 0.00272
F24 0.00021 -0.00577 0.00938
F25 -0.00432 0.00339 -0.00707
F26 0.00039 0.00696 0.01073
F27 -0.00352 -0.00310 -0.00457
F28 0.01125 -0.00030 -0.00578
Pr1 0.00761 -0.00223 -0.04665
Pr2 -0.01387 0.00781 0.03088
Tb1 0.02221 0.00695 0.03108
Tb2 0.06633 0.00146 -0.02310
Hf1 -0.46595 0.00083 -0.00768
Hf2 0.06029 -0.00240 0.00733
Hf3 0.01401 -0.00059 0.01339
Hf4 -0.01826 -0.00281 -0.01639

Hf1 moved by 0.00437 0.00000 -0.01435; energy -114468.427718
F1 -0.00753 -0.00970 -0.01455
F2 0.00297 0.00018 -0.00071
F3 0.00616 -0.00004 -0.01739
F4 0.00342 0.00633 0.01147
F5 -0.00461 0.00270 0.01091
F6 0.00601 -0.00659 0.01465
F7 -0.00821 0.00874 -0.01414
F8 -0.00762 -0.00015 0.00866
F9 0.11926 0.00160 -0.08216
F10 -0.00784 0.00759 -0.00552
F11 -0.01478 0.05910 -0.05603
F12 -0.00852 -0.00669 -0.00513
F13 -0.02629 -0.04058 -0.07088
F14 0.01152 0.00059 -0.00606
F15 0.00105 0.00837 0.01604
F16 -0.00217 -0.00316 0.01557
F17 -0.00850 -0.00017 0.01689
F18 -0.03985 -0.05822 -0.08489
F19 0.00337 0.00003 -0.00249
F20 -0.01257 0.05960 -0.04730
F21 0.00137 -0.00802 0.01541
F22 0.09504 -0.00496 -0.07101
F23 -0.00401 -0.00014 0.01013
F24 -0.00146 -0.00578 0.01071
F25 0.00823 -0.00705 0.01412
F26 -0.00178 0.00758 0.01275
F27 0.00634 0.00623 0.01091
F28 -0.00765 -0.00004 0.01342
Pr1 0.03448 0.00046 -0.05493
Pr2 -0.02032 -0.00187 -0.04606
Tb1 -0.03698 -0.00675 -0.01703
Tb2 0.03910 0.00220 -0.00752
Hf1 -0.12983 -0.00525 0.47476
Hf2 0.00983 -0.00294 0.04270
Hf3 -0.00834 0.00028 -0.04203
Hf4 0.01069 -0.00348 -0.05329

Hf1 moved by -0.00437 0.00000 0.01435; energy -114468.427699
F1 0.00806 0.00991 0.01434
F2 -0.00225 -0.00049 0.00085
F3 -0.00702 -0.00024 0.01783
F4 -0.00345 -0.00647 -0.01136
F5 0.00442 -0.00254 -0.01087
F6 -0.00657 0.00677 -0.01439
F7 0.00821 -0.00890 0.01408
F8 0.00865 0.00009 -0.00950
F9 -0.11024 -0.00128 0.07769
F10 0.00837 -0.00782 0.00553
F11 0.01616 -0.06105 0.05648
F12 0.00898 0.00669 0.00527
F13 0.02846 0.04344 0.07280
F14 -0.01262 -0.00065 0.00686
F15 -0.00102 -0.00822 -0.01654
F16 0.00240 0.00310 -0.01539
F17 0.00905 0.00036 -0.01706
F18 0.03702 0.05531 0.08346
F19 -0.00401 -0.00033 0.00240
F20 0.01183 -0.05822 0.04800
F21 -0.00126 0.00816 -0.01620
F22 -0.10473 0.00535 0.07455
F23 0.00493 -0.00013 -0.01058
F24 0.00167 0.00618 -0.01086
F25 -0.00874 0.00710 -0.01432
F26 0.00149 -0.00784 -0.01317
F27 -0.00691 -0.00650 -0.01098
F28 0.00860 0.00001 -0.01349
Pr1 -0.03679 -0.00035 0.05562
Pr2 0.02274 0.00211 0.04549
Tb1 0.03765 0.00718 0.01517
Tb2 -0.04000 -0.00177 0.00887
Hf1 0.13022 0.00562 -0.47489
Hf2 -0.00942 0.00265 -0.04287
Hf3 0.00804 -0.00057 0.04230
Hf4 -0.01192 0.00332 0.05486

Hf2 moved by 0.00000 -0.01500 0.00000; energy -114468.428319
F1 -0.04497 -0.05662 -0.05912
F2 0.00340 -0.00421 -0.00710
F3 -0.00651 -0.01273 0.00466
F4 0.00006 -0.00043 -0.00011
F5 -0.00342 -0.00225 -0.00209
F6 0.00000 0.00091 -0.00067
F7 0.03402 -0.10869 0.04320
F8 0.00229 0.00425 -0.00370
F9 -0.00178 0.00702 0.00140
F10 0.02084 -0.10666 0.05797
F11 -0.00015 0.00019 0.00045
F12 -0.02946 -0.04188 -0.05598
F13 0.00045 0.00047 0.00014
F14 0.01301 -0.01328 -0.00737
F15 -0.00028 -0.00043 -0.00040
F16 -0.00215 0.00141 0.00077
F17 0.00020 -0.00024 -0.00026
F18 0.00162 0.00124 0.00094
F19 -0.00202 0.00348 0.00417
F20 -0.00149 0.00037 0.00045
F21 0.00141 0.00099 0.00047
F22 -0.00431 0.00555 -0.00027
F23 0.00196 0.00017 -0.00230
F24 0.00008 0.00190 0.00251
F25 0.00055 0.00029 -0.00133
F26 -0.00065 -0.00093 -0.00124
F27 -0.00076 0.00054 0.00090
F28 0.00072 -0.00027 -0.00015
Pr1 0.00880 -0.04488 0.00909
Pr2 0.00388 0.00437 -0.00197
Tb1 -0.00124 0.00720 -0.00129
Tb2 0.00424 -0.04938 0.01737
Hf1 0.00287 -0.00725 -0.00300
Hf2 0.00254 0.41073 0.00057
Hf3 -0.00274 -0.00414 0.00306
Hf4 -0.00105 0.00319 0.00023

Hf2 moved by 0.00000 0.01500 0.00000; energy -114468.428308
F1 0.04820 0.05897 0.06301
F2 -0.00266 0.00382 0.00717
F3 0.00728 0.01270 -0.00518
F4 -0.00008 0.00029 0.00019
F5 0.00322 0.00237 0.00211
F6 -0.00053 -0.00071 0.00090
F7 -0.03053 0.09895 -0.03724
F8 -0.00122 -0.00432 0.00288
F9 0.00141 -0.00683 -0.00122
F10 -0.02365 0.11571 -0.06504
F11 0.00048 -0.00039 -0.00004
F12 0.02806 0.04061 0.05295
F13 -0.00062 -0.00010 0.00001
F14 -0.01576 0.01374 0.00922
F15 0.00031 0.00055 -0.00011
F16 0.00237 -0.00134 -0.00078
F17 0.00033 0.00043 0.00008
F18 -0.00175 -0.00102 -0.00011
F19 0.00140 -0.00370 -0.00434
F20 0.00148 -0.00030 0.00009
F21 -0.00129 -0.00083 -0.00130
F22 0.00322 -0.00557 0.00034
F23 -0.00105 -0.00045 0.00180
F24 0.00006 -0.00147 -0.00268
F25 -0.00110 -0.00021 0.00111
F26 0.00027 0.00067 0.00080
F27 0.00017 -0.00084 -0.00100
F28 0.00029 0.00023 0.00005
Pr1 -0.01168 0.04514 -0.00851
Pr2 -0.00137 -0.00424 0.00120
Tb1 0.00201 -0.00681 -0.00045
Tb2 -0.00483 0.04963 -0.01535
Hf1 -0.00168 0.00709 0.00146
Hf2 -0.00312 -0.41230 -0.00069
Hf3 0.00246 0.00388 -0.00274
Hf4 -0.00014 -0.00335 0.00140

Hf2 moved by -0.01500 0.00000 0.00000; energy -114468.427911
F1 -0.05285 -0.03977 -0.04635
F2 -0.01477 0.00738 -0.00322
F3 -0.14527 -0.00289 0.06407
F4 -0.00276 -0.00488 -0.00668
F5 0.01919 0.00370 0.00600
F6 -0.00287 0.00419 -0.00548
F7 -0.03048 0.03666 -0.01509
F8 -0.00805 0.00019 0.00382
F9 0.01793 0.00155 -0.00412
F10 -0.02687 0.03859 -0.02351
F11 0.01130 -0.00746 0.00125
F12 -0.04276 -0.03456 -0.05089
F13 0.01076 0.00689 0.00112
F14 -0.12204 0.01130 0.06473
F15 0.00207 0.00337 0.00577
F16 0.01212 -0.00618 -0.00002
F17 0.00444 0.00021 -0.00316
F18 0.01479 0.00763 0.00653
F19 -0.01425 -0.00801 -0.00425
F20 0.01539 -0.00711 0.00610
F21 0.00320 -0.00329 0.00673
F22 0.01350 -0.00021 -0.00002
F23 -0.00204 -0.00014 0.00067
F24 0.00434 -0.00292 0.00731
F25 -0.00126 0.00497 -0.00863
F26 0.00284 0.00267 0.00439
F27 -0.00149 -0.00596 -0.00925
F28 0.00646 -0.00001 -0.00189
Pr1 -0.01990 -0.00696 -0.03021
Pr2 -0.06313 -0.00091 0.02503
Tb1 -0.01020 0.00256 0.05027
Tb2 0.01728 -0.00881 -0.03186
Hf1 -0.05954 0.00191 -0.00895
Hf2 0.46491 0.00336 -0.00384
Hf3 0.01477 0.00246 0.01571
Hf4 -0.01478 0.00047 -0.01209

Hf2 moved by 0.01500 0.00000 0.00000; energy -114468.427912
F1 0.05342 0.04148 0.04794
F2 0.01536 -0.00766 0.00337
F3 0.13356 0.00237 -0.05551
F4 0.00275 0.00473 0.00675
F5 -0.01941 -0.00371 -0.00584
F6 0.00233 -0.00398 0.00570
F7 0.02973 -0.03639 0.01488
F8 0.00916 -0.00024 -0.00474
F9 -0.01849 -0.00132 0.00436
F10 0.02827 -0.03925 0.02382
F11 -0.01095 0.00722 -0.00092
F12 0.04342 0.03330 0.04941
F13 -0.01094 -0.00650 -0.00104
F14 0.13205 -0.01247 -0.07199
F15 -0.00205 -0.00326 -0.00627
F16 -0.01196 0.00630 0.00005
F17 -0.00393 -0.00001 0.00303
F18 -0.01499 -0.00752 -0.00571
F19 0.01348 0.00767 0.00413
F20 -0.01548 0.00732 -0.00559
F21 -0.00309 0.00346 -0.00754
F22 -0.01441 0.00018 0.00003
F23 0.00293 -0.00014 -0.00112
F24 -0.00415 0.00330 -0.00745
F25 0.00077 -0.00495 0.00848
F26 -0.00317 -0.00290 -0.00480
F27 0.00094 0.00572 0.00923
F28 -0.00543 -0.00003 0.00176
Pr1 0.01765 0.00714 0.03108
Pr2 0.06591 0.00102 -0.02623
Tb1 0.01104 -0.00214 -0.05154
Tb2 -0.01820 0.00922 0.03309
Hf1 0.06073 -0.00211 0.00758
Hf2 -0.46524 -0.00244 0.00333
Hf3 -0.01518 -0.00274 -0.01541
Hf4 0.01357 -0.00064 0.01367

Hf2 moved by 0.00437 0.00000 -0.01435; energy -114468.427661
F1 -0.03665 -0.05048 -0.07525
F2 -0.00238 -0.00486 0.01632
F3 0.11158 0.00197 -0.07235
F4 0.00089 0.00851 0.01627
F5 0.00411 -0.00003 -0.00236
F6 0.00064 -0.00821 0.01546
F7 -0.01033 0.05041 -0.04088
F8 -0.00780 -0.00037 0.01338
F9 0.00586 0.00020 -0.01730
F10 -0.01226 0.06961 -0.06074
F11 -0.00914 0.00820 -0.00507
F12 -0.03342 -0.04770 -0.08738
F13 -0.00998 -0.00735 -0.00467
F14 0.10792 -0.01066 -0.07986
F15 0.00318 0.00659 0.01184
F16 0.00264 0.00075 -0.00016
F17 -0.00409 0.00003 0.01132
F18 -0.00765 -0.00920 -0.01447
F19 -0.00481 0.00359 0.01212
F20 -0.00803 0.00875 -0.01401
F21 0.00558 -0.00666 0.01425
F22 0.01223 0.00092 -0.00591
F23 -0.00783 -0.00045 0.01683
F24 0.00939 -0.00690 0.01399
F25 -0.00071 -0.00578 0.01179
F26 0.00728 0.00633 0.01068
F27 -0.00129 0.00762 0.01347
F28 -0.00711 -0.00009 0.00799
Pr1 -0.03765 -0.00770 -0.01869
Pr2 0.04085 0.00187 -0.01254
Tb1 0.03863 0.00030 -0.05632
Tb2 -0.02352 -0.00262 -0.04303
Hf1 0.01079 -0.00291 0.04211
Hf2 -0.13821 -0.00018 0.47930
Hf3 0.01037 -0.00368 -0.05468
Hf4 -0.00910 0.00019 -0.04145

Hf2 moved by -0.00437 0.00000 0.01435; energy -114468.427659
F1 0.03970 0.05345 0.07690
F2 0.00304 0.00477 -0.01642
F3 -0.12184 -0.00243 0.07693
F4 -0.00090 -0.00869 -0.01621
F5 -0.00436 0.00012 0.00234
F6 -0.00116 0.00845 -0.01525
F7 0.01092 -0.05151 0.04050
F8 0.00894 0.00031 -0.01425
F9 -0.00643 0.00000 0.01750
F10 0.01182 -0.06785 0.06069
F11 0.00956 -0.00850 0.00555
F12 0.03110 0.04478 0.08500
F13 0.00990 0.00781 0.00490
F14 -0.09987 0.00981 0.07670
F15 -0.00314 -0.00649 -0.01238
F16 -0.00247 -0.00065 0.00012
F17 0.00459 0.00017 -0.01151
F18 0.00752 0.00936 0.01525
F19 0.00410 -0.00399 -0.01227
F20 0.00801 -0.00862 0.01450
F21 -0.00543 0.00685 -0.01507
F22 -0.01321 -0.00095 0.00605
F23 0.00871 0.00018 -0.01732
F24 -0.00926 0.00730 -0.01414
F25 0.00011 0.00584 -0.01201
F26 -0.00766 -0.00658 -0.01110
F27 0.00064 -0.00787 -0.01353
F28 0.00818 0.00005 -0.00810
Pr1 0.03493 0.00780 0.01986
Pr2 -0.03792 -0.00175 0.01183
Tb1 -0.03835 0.00015 0.05494
Tb2 0.02312 0.00291 0.04415
Hf1 -0.00969 0.00274 -0.04383
Hf2 0.13955 -0.00001 -0.47840
Hf3 -0.01066 0.00338 0.05501
Hf4 0.00789 -0.00034 0.04306
```

The force constants are Φ(iα, jβ) = −ΔF(jβ)/Δu(iα), with the forces at rest taken off. In the first cell the force on F1 changes by -0.12428 eV/Å along its shift, so its spring that way is 0.12428/0.015 = 8.285 eV/Å² from this one sense. The two senses are averaged, and symmetry supplies the other atoms.

An exact Φ is symmetric, and each row sums to zero over the atoms, since moving the whole crystal costs nothing. The raw one is asymmetric by 0.00064 eV/Å² in root mean square and 0.011 at most, and its sums miss zero by up to 0.00019. Both faults were taken out. That repair, weighted by the masses and applied to a mode's eigenvector, measures the mode's noise, which is taken as no less than the root-mean-square asymmetry divided by the mode's mean mass, weighted by the squared displacements. For the lowest mode its size is 7.71e-05 eV/Å²/amu, which is worth 521.47 × √7.71e-05 = 4.6 cm⁻¹. A mode whose frequency is under its own noise can't be told from zero.

Each site's own block of Φ gives the springs that hold it when all other atoms stand still, and the frequencies at which it would rattle alone:

| Site | Atoms | Principal springs (eV/Å²) | Lone frequencies (cm⁻¹) |
| --- | --- | --- | --- |
| F1 | 2 | 2.28 3.34 18.48 | 181 219 514 |
| F2 | 2 | 2.98 3.58 12.57 | 206 226 424 |
| F3 | 2 | 2.45 4.16 18.26 | 187 244 511 |
| F4 | 2 | 1.91 4.31 17.63 | 165 248 502 |
| F5 | 2 | 2.32 3.47 11.65 | 182 223 408 |
| F8 | 2 | 1.82 2.25 20.08 | 161 180 536 |
| F9 | 2 | 2.18 3.73 17.94 | 177 231 507 |
| F10 | 2 | 2.12 3.01 18.68 | 174 207 517 |
| F11 | 2 | 2.22 2.98 18.96 | 178 207 521 |
| F12 | 2 | 1.87 2.64 19.20 | 163 194 524 |
| F13 | 2 | 1.97 2.95 19.32 | 168 206 526 |
| F15 | 2 | 1.91 3.61 18.17 | 165 227 510 |
| F18 | 2 | 2.03 2.83 18.30 | 170 201 512 |
| F22 | 2 | 2.16 2.73 19.13 | 176 198 523 |
| Pr1 | 2 | 12.93 17.30 19.06 | 158 183 192 |
| Tb1 | 2 | 14.45 17.37 18.67 | 157 172 179 |
| Hf1 | 2 | 27.50 31.09 33.34 | 205 218 225 |
| Hf2 | 2 | 27.42 30.99 33.32 | 204 217 225 |

#### The modes

Dividing Φ by the square roots of the two masses gives the dynamical matrix, whose eigenvalues are the squared frequencies. Three are the crystal's rigid translations, which leaves 105 optical modes. The matrix was first split by the point group's representations, so that each mode has a label however close two frequencies lie. By symmetry the optical modes are 53A + 52B, allowed in both Raman and infrared spectra.

For the highest mode the eigenvalue is 1.5501 eV/Å²/amu, and 521.47 × √1.5501 = 649.3 cm⁻¹. These are transverse frequencies, without the field of a long polar wave. The number of atoms that take part is the inverse of the sum of the squares of their shares of the kinetic energy.

| Mode | cm⁻¹ | THz | Symmetry | Allowed in | Atoms taking part | Kinetic energy and motion |
| --- | --- | --- | --- | --- | --- | --- |
| 1 | 52.8 | 1.58 | B | Raman and infrared | 22.4 | F 58%, Hf 24% |
| 2 | 53.0 | 1.59 | A | Raman and infrared | 18.0 | F 42%, Hf 38% |
| 3 | 60.7 | 1.82 | B | Raman and infrared | 20.7 | F 93% |
| 4 | 63.7 | 1.91 | A | Raman and infrared | 20.6 | F 67%, Hf 24% |
| 5 | 64.0 | 1.92 | A | Raman and infrared | 20.6 | F 72%, Hf 21% |
| 6 | 66.7 | 2.00 | B | Raman and infrared | 18.5 | F 47%, Hf 24%, Pr 16% |
| 7 | 77.4 | 2.32 | A | Raman and infrared | 24.6 | F 60%, Hf 16% |
| 8 | 77.5 | 2.32 | B | Raman and infrared | 15.2 | F 54%, Hf 45% |
| 9 | 81.0 | 2.43 | A | Raman and infrared | 20.0 | F 52%, Hf 34% |
| 10 | 82.0 | 2.46 | B | Raman and infrared | 24.2 | F 62%, Tb 17% |
| 11 | 85.1 | 2.55 | A | Raman and infrared | 18.7 | F 49%, Hf 26%, Tb 16% |
| 12 | 87.1 | 2.61 | B | Raman and infrared | 15.2 | Hf 46%, F 37% |
| 13 | 94.2 | 2.83 | A | Raman and infrared | 24.8 | F 58%, Hf 23% |
| 14 | 94.6 | 2.84 | B | Raman and infrared | 27.3 | F 86% |
| 15 | 104.7 | 3.14 | B | Raman and infrared | 20.2 | F 86% |
| 16 | 105.9 | 3.17 | A | Raman and infrared | 19.0 | F 49%, Hf 35% |
| 17 | 109.5 | 3.28 | A | Raman and infrared | 21.1 | F 60%, Hf 26% |
| 18 | 110.2 | 3.30 | B | Raman and infrared | 21.7 | F 48%, Hf 29% |
| 19 | 114.5 | 3.43 | A | Raman and infrared | 25.8 | F 69% |
| 20 | 117.2 | 3.51 | A | Raman and infrared | 25.1 | F 75% |
| 21 | 123.4 | 3.70 | B | Raman and infrared | 18.4 | F 69%, Hf 15% |
| 22 | 125.8 | 3.77 | B | Raman and infrared | 17.7 | F 73%, Hf 19% |
| 23 | 126.9 | 3.80 | A | Raman and infrared | 23.0 | F 79% |
| 24 | 127.8 | 3.83 | B | Raman and infrared | 23.9 | F 68% |
| 25 | 128.6 | 3.86 | A | Raman and infrared | 22.6 | F 86% |
| 26 | 131.2 | 3.93 | B | Raman and infrared | 18.8 | F 61%, Hf 21% |
| 27 | 132.5 | 3.97 | A | Raman and infrared | 17.8 | F 73%, Tb 18% |
| 28 | 134.8 | 4.04 | A | Raman and infrared | 22.5 | F 61%, Hf 15% |
| 29 | 140.6 | 4.21 | A | Raman and infrared | 18.6 | F 48%, Hf 23%, Pr 17% |
| 30 | 142.6 | 4.27 | B | Raman and infrared | 16.1 | F 58%, Tb 24% |
| 31 | 146.7 | 4.40 | A | Raman and infrared | 25.6 | F 89% |
| 32 | 147.7 | 4.43 | B | Raman and infrared | 23.9 | F 60% |
| 33 | 150.0 | 4.50 | B | Raman and infrared | 16.7 | F 66%, Hf 17% |
| 34 | 151.0 | 4.53 | A | Raman and infrared | 20.6 | F 59%, Tb 21% |
| 35 | 156.8 | 4.70 | A | Raman and infrared | 24.2 | F 58% |
| 36 | 159.6 | 4.78 | A | Raman and infrared | 18.4 | F 71% |
| 37 | 161.4 | 4.84 | B | Raman and infrared | 22.1 | F 82% |
| 38 | 164.9 | 4.94 | A | Raman and infrared | 20.8 | F 85% |
| 39 | 168.6 | 5.05 | B | Raman and infrared | 13.9 | F 74%, Pr 16% |
| 40 | 172.9 | 5.18 | A | Raman and infrared | 24.8 | F 83% |
| 41 | 174.0 | 5.22 | B | Raman and infrared | 10.0 | F 75% |
| 42 | 177.1 | 5.31 | B | Raman and infrared | 22.9 | F 81% |
| 43 | 178.5 | 5.35 | B | Raman and infrared | 22.4 | F 70% |
| 44 | 180.2 | 5.40 | A | Raman and infrared | 23.0 | F 89% |
| 45 | 182.2 | 5.46 | B | Raman and infrared | 24.4 | F 89% |
| 46 | 187.0 | 5.61 | A | Raman and infrared | 17.5 | F 85% |
| 47 | 191.7 | 5.75 | B | Raman and infrared | 21.7 | F 80% |
| 48 | 194.0 | 5.82 | A | Raman and infrared | 23.9 | F 81% |
| 49 | 197.5 | 5.92 | B | Raman and infrared | 12.3 | F 81% |
| 50 | 203.0 | 6.09 | B | Raman and infrared | 26.7 | F 72% |
| 51 | 204.9 | 6.14 | A | Raman and infrared | 18.9 | F 67%, Tb 19% |
| 52 | 208.6 | 6.25 | A | Raman and infrared | 18.1 | F 83% |
| 53 | 212.2 | 6.36 | B | Raman and infrared | 23.8 | F 77% |
| 54 | 221.9 | 6.65 | A | Raman and infrared | 21.2 | F 83% |
| 55 | 224.0 | 6.71 | B | Raman and infrared | 19.9 | F 67%, Hf 19% |
| 56 | 225.9 | 6.77 | A | Raman and infrared | 23.7 | F 74%, Hf 15% |
| 57 | 229.7 | 6.89 | A | Raman and infrared | 19.3 | F 81% |
| 58 | 232.8 | 6.98 | B | Raman and infrared | 25.0 | F 55%, Hf 20% |
| 59 | 236.7 | 7.10 | A | Raman and infrared | 20.0 | F 87% |
| 60 | 238.6 | 7.15 | B | Raman and infrared | 22.3 | F 84% |
| 61 | 242.9 | 7.28 | B | Raman and infrared | 22.9 | F 83% |
| 62 | 247.6 | 7.42 | B | Raman and infrared | 28.5 | F 87% |
| 63 | 250.6 | 7.51 | A | Raman and infrared | 18.8 | F 76% |
| 64 | 254.5 | 7.63 | B | Raman and infrared | 19.6 | F 91% |
| 65 | 255.1 | 7.65 | A | Raman and infrared | 18.2 | F 84% |
| 66 | 260.3 | 7.80 | A | Raman and infrared | 28.9 | F 81% |
| 67 | 260.5 | 7.81 | B | Raman and infrared | 24.1 | F 89% |
| 68 | 263.5 | 7.90 | B | Raman and infrared | 16.2 | F 89% |
| 69 | 267.6 | 8.02 | A | Raman and infrared | 15.8 | F 97% |
| 70 | 272.6 | 8.17 | B | Raman and infrared | 16.7 | F 95% |
| 71 | 274.6 | 8.23 | A | Raman and infrared | 11.3 | F 98% |
| 72 | 280.6 | 8.41 | B | Raman and infrared | 20.1 | F 91% |
| 73 | 283.6 | 8.50 | A | Raman and infrared | 23.0 | F 77% |
| 74 | 286.5 | 8.59 | A | Raman and infrared | 14.0 | F 75%, Pr 16% |
| 75 | 287.4 | 8.62 | B | Raman and infrared | 17.4 | F 89% |
| 76 | 296.1 | 8.88 | A | Raman and infrared | 7.7 | F 89% |
| 77 | 309.1 | 9.27 | B | Raman and infrared | 11.7 | F 94% |
| 78 | 388.4 | 11.64 | A | Raman and infrared | 2.3 | F 95% |
| 79 | 400.6 | 12.01 | A | Raman and infrared | 2.3 | F 96% |
| 80 | 419.5 | 12.58 | B | Raman and infrared | 4.2 | F 94% |
| 81 | 436.3 | 13.08 | B | Raman and infrared | 4.4 | F 96% |
| 82 | 464.1 | 13.91 | A | Raman and infrared | 16.8 | F 89%; stretches Hf–F |
| 83 | 468.0 | 14.03 | B | Raman and infrared | 16.4 | F 88%; stretches Hf–F |
| 84 | 472.9 | 14.18 | B | Raman and infrared | 15.6 | F 89%; stretches Hf–F |
| 85 | 473.1 | 14.18 | A | Raman and infrared | 16.6 | F 89%; stretches Hf–F |
| 86 | 481.3 | 14.43 | B | Raman and infrared | 15.2 | F 90%; stretches Hf–F |
| 87 | 482.6 | 14.47 | A | Raman and infrared | 13.5 | F 90%; stretches Hf–F |
| 88 | 484.1 | 14.51 | B | Raman and infrared | 16.0 | F 89%; stretches Hf–F |
| 89 | 484.9 | 14.54 | A | Raman and infrared | 13.7 | F 89%; stretches Hf–F |
| 90 | 493.2 | 14.79 | B | Raman and infrared | 16.7 | F 89%; stretches Hf–F |
| 91 | 494.0 | 14.81 | A | Raman and infrared | 10.4 | F 91%; stretches Hf–F |
| 92 | 500.0 | 14.99 | A | Raman and infrared | 10.8 | F 95%; stretches Hf–F |
| 93 | 506.4 | 15.18 | B | Raman and infrared | 15.5 | F 100%; stretches Hf–F |
| 94 | 508.2 | 15.23 | A | Raman and infrared | 13.6 | F 100%; stretches Hf–F |
| 95 | 508.9 | 15.26 | B | Raman and infrared | 13.6 | F 99%; stretches Hf–F |
| 96 | 512.5 | 15.36 | B | Raman and infrared | 11.2 | F 99%; stretches Hf–F |
| 97 | 513.7 | 15.40 | A | Raman and infrared | 11.7 | F 100%; stretches Hf–F |
| 98 | 519.8 | 15.58 | A | Raman and infrared | 12.5 | F 99%; stretches Hf–F |
| 99 | 591.3 | 17.73 | B | Raman and infrared | 12.0 | F 99%; stretches Hf–F |
| 100 | 607.9 | 18.22 | B | Raman and infrared | 19.6 | F 92%; stretches Hf–F |
| 101 | 614.6 | 18.43 | A | Raman and infrared | 21.0 | F 89%; stretches Hf–F |
| 102 | 630.9 | 18.91 | B | Raman and infrared | 19.2 | F 100%; stretches Hf–F |
| 103 | 635.2 | 19.04 | A | Raman and infrared | 19.2 | F 98%; stretches Hf–F |
| 104 | 639.9 | 19.18 | B | Raman and infrared | 22.7 | F 98%; stretches Hf–F |
| 105 | 649.3 | 19.46 | A | Raman and infrared | 23.6 | F 100%; stretches Hf–F |

The eigenvectors of the lowest and highest modes follow, weighted by mass and of unit length, with one partner of any degenerate set:

| Atom | 53 cm⁻¹ (B) | 53 cm⁻¹ (A) | 61 cm⁻¹ (B) | 640 cm⁻¹ (B) | 649 cm⁻¹ (A) |
| --- | --- | --- | --- | --- | --- |
| F1 | -0.021 0.180 -0.086 | 0.100 -0.011 0.053 | 0.040 0.024 -0.024 | 0.074 0.127 0.144 | -0.068 -0.123 -0.140 |
| F2 | 0.049 0.017 0.107 | -0.022 -0.033 0.041 | 0.011 0.022 0.058 | -0.009 0.005 0.019 | 0.008 0.006 0.000 |
| F3 | 0.053 0.031 0.058 | 0.053 -0.055 0.000 | 0.010 0.142 0.015 | -0.161 0.001 0.131 | 0.144 -0.001 -0.119 |
| F4 | 0.128 -0.186 0.094 | -0.151 0.045 -0.070 | -0.182 0.021 0.028 | 0.048 0.146 0.113 | 0.044 0.140 0.111 |
| F5 | -0.051 0.036 -0.089 | -0.018 0.023 0.049 | -0.019 0.017 -0.048 | -0.003 0.000 -0.018 | 0.009 -0.006 0.002 |
| F6 | -0.021 -0.180 -0.086 | -0.100 -0.011 -0.053 | 0.040 -0.024 -0.024 | 0.074 -0.127 0.144 | 0.068 -0.123 0.140 |
| F7 | 0.128 0.186 0.094 | 0.151 0.045 0.070 | -0.182 -0.021 0.028 | 0.048 -0.146 0.113 | -0.044 0.140 -0.111 |
| F8 | -0.058 -0.062 -0.101 | 0.037 0.042 0.136 | 0.021 0.282 0.057 | 0.227 0.011 -0.131 | 0.199 0.008 -0.113 |
| F9 | -0.042 -0.009 -0.044 | -0.074 0.063 -0.011 | 0.010 -0.249 0.003 | 0.115 -0.002 -0.098 | -0.139 0.002 0.120 |
| F10 | -0.052 0.046 -0.051 | -0.020 0.043 0.147 | 0.146 -0.014 -0.129 | -0.076 0.172 -0.122 | 0.071 -0.151 0.106 |
| F11 | 0.069 0.012 0.073 | 0.009 -0.020 -0.116 | -0.117 -0.044 0.076 | 0.075 -0.146 0.105 | -0.083 0.159 -0.112 |
| F12 | -0.047 -0.001 0.075 | 0.019 0.009 0.085 | -0.165 0.052 0.077 | -0.111 -0.145 -0.164 | 0.101 0.129 0.138 |
| F13 | -0.014 0.058 -0.080 | -0.047 0.010 -0.088 | 0.158 -0.094 -0.062 | 0.093 0.126 0.128 | -0.107 -0.141 -0.139 |
| F14 | -0.058 0.062 -0.101 | -0.037 0.042 -0.136 | 0.021 -0.282 0.057 | 0.227 -0.011 -0.131 | -0.199 0.008 0.113 |
| F15 | -0.142 0.163 -0.091 | 0.182 -0.052 0.069 | 0.246 -0.008 -0.039 | -0.044 -0.130 -0.100 | -0.048 -0.151 -0.118 |
| F16 | -0.051 -0.036 -0.089 | 0.018 0.023 -0.049 | -0.019 -0.017 -0.048 | -0.003 0.000 -0.018 | -0.009 -0.006 -0.002 |
| F17 | -0.042 0.009 -0.044 | 0.074 0.063 0.011 | 0.010 0.249 0.003 | 0.115 0.002 -0.098 | 0.139 0.002 -0.120 |
| F18 | 0.022 -0.170 0.086 | -0.096 -0.012 -0.034 | -0.099 -0.014 0.028 | -0.058 -0.105 -0.120 | 0.065 0.122 0.139 |
| F19 | 0.049 -0.017 0.107 | 0.022 -0.033 -0.041 | 0.011 -0.022 0.058 | -0.009 -0.005 0.019 | -0.008 0.006 0.000 |
| F20 | -0.142 -0.163 -0.091 | -0.182 -0.052 -0.069 | 0.246 0.008 -0.039 | -0.044 0.130 -0.100 | 0.048 -0.151 0.118 |
| F21 | 0.022 0.170 0.086 | 0.096 -0.012 0.034 | -0.099 0.014 0.028 | -0.058 0.105 -0.120 | -0.065 0.122 -0.139 |
| F22 | 0.044 -0.040 0.082 | 0.012 -0.024 0.119 | -0.017 0.220 -0.046 | -0.152 0.002 0.083 | 0.188 -0.003 -0.104 |
| F23 | 0.053 -0.031 0.058 | -0.053 -0.055 0.000 | 0.010 -0.142 0.015 | -0.161 -0.001 0.131 | -0.144 -0.001 0.119 |
| F24 | -0.014 -0.058 -0.080 | 0.047 0.010 0.088 | 0.158 0.094 -0.062 | 0.093 -0.126 0.128 | 0.107 -0.141 0.139 |
| F25 | -0.047 0.001 0.075 | -0.019 0.009 -0.085 | -0.165 -0.052 0.077 | -0.111 0.145 -0.164 | -0.101 0.129 -0.138 |
| F26 | 0.069 -0.012 0.073 | -0.009 -0.020 0.116 | -0.117 0.044 0.076 | 0.075 0.146 0.105 | 0.083 0.159 0.112 |
| F27 | -0.052 -0.046 -0.051 | 0.020 0.043 -0.147 | 0.146 0.014 -0.129 | -0.076 -0.172 -0.122 | -0.071 -0.151 -0.106 |
| F28 | 0.044 0.040 0.082 | -0.012 -0.024 -0.119 | -0.017 -0.220 -0.046 | -0.152 -0.002 0.083 | -0.188 -0.003 0.104 |
| Pr1 | -0.089 0.134 -0.130 | 0.042 0.042 0.212 | 0.000 0.013 -0.014 | 0.002 0.005 0.068 | -0.026 -0.007 0.003 |
| Pr2 | -0.089 -0.134 -0.130 | -0.042 0.042 -0.212 | 0.000 -0.013 -0.014 | 0.002 -0.005 0.068 | 0.026 -0.007 -0.003 |
| Tb1 | 0.106 -0.130 0.139 | -0.053 -0.052 -0.223 | -0.036 -0.060 0.026 | -0.002 -0.003 -0.063 | 0.022 0.005 0.000 |
| Tb2 | 0.106 0.130 0.139 | 0.053 -0.052 0.223 | -0.036 0.060 0.026 | -0.002 0.003 -0.063 | -0.022 0.005 0.000 |
| Hf1 | -0.018 -0.201 0.029 | -0.283 -0.023 -0.134 | 0.018 -0.146 0.000 | -0.002 -0.001 -0.009 | 0.002 0.003 -0.001 |
| Hf2 | 0.016 0.271 -0.055 | 0.256 0.027 0.153 | 0.002 0.072 -0.011 | -0.003 -0.002 0.019 | 0.002 0.001 -0.007 |
| Hf3 | 0.016 -0.271 -0.055 | -0.256 0.027 -0.153 | 0.002 -0.072 -0.011 | -0.003 0.002 0.019 | -0.002 0.001 0.007 |
| Hf4 | -0.018 0.201 0.029 | 0.283 -0.023 0.134 | 0.018 0.146 0.000 | -0.002 0.001 -0.009 | -0.002 0.003 0.001 |

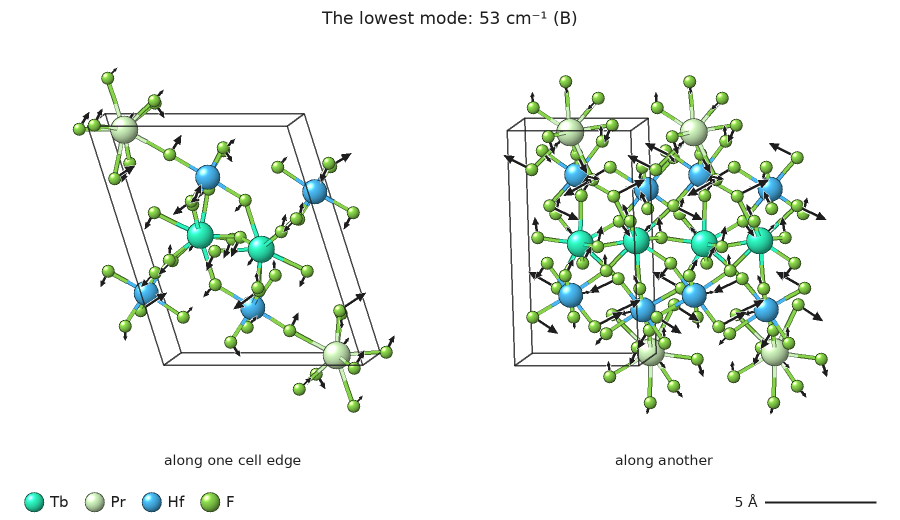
The lowest mode of ordering F1-1 (P2_1), at 53 cm⁻¹ (B). Its kinetic energy and motion: F 58%, Hf 24%. The arrows give the atoms' displacements, much enlarged and seen along two edges of the cell. Those under 15% of the largest are left out.

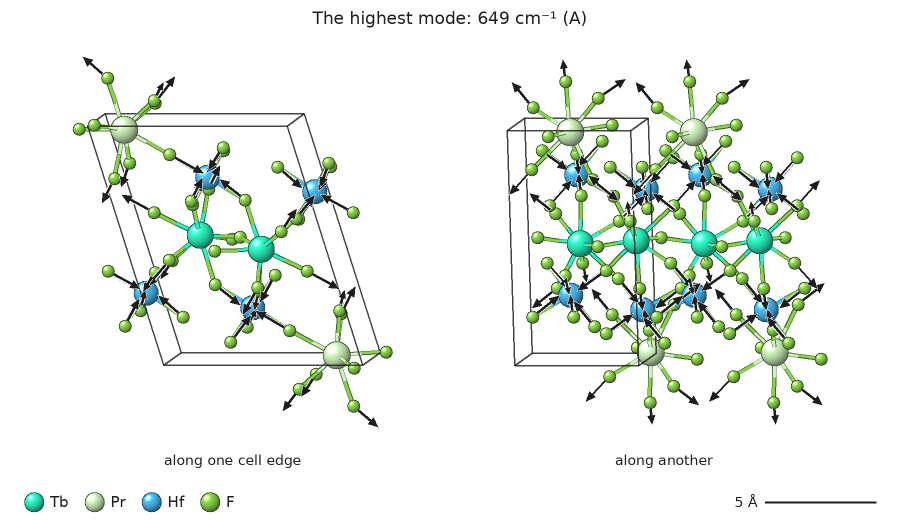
The highest mode of ordering F1-1 (P2_1), at 649 cm⁻¹ (A). Its kinetic energy and motion: F 100%; stretches Hf–F. The arrows give the atoms' displacements, much enlarged and seen along two edges of the cell. Those under 15% of the largest are left out.

#### Convergence and error bars

To test the settings, a mode was frozen in, by 0.03 Å for the atom that moves most, in both senses. The table has its normal coordinate Q in Å √amu, and the returned forces projected on it, in eV/(Å √amu). The frequency is 521.47 times the root of (F₋ − F₊)/2Q.

| Mode | k-mesh | Cutoff (eV) | Q | F₊ | F₋ | cm⁻¹ |
| --- | --- | --- | --- | --- | --- | --- |
| 192 cm⁻¹ (B) | 4×3×2 | 500 | 0.42604 | -0.057608 | 0.057608 | 191.75 |
| 192 cm⁻¹ (B) | 6×4×3 | 500 | 0.42604 | -0.057609 | 0.057608 | 191.76 |
| 192 cm⁻¹ (B) | 4×3×2 | 650 | 0.42604 | -0.057654 | 0.057654 | 191.83 |
| 649 cm⁻¹ (A) | 4×3×2 | 500 | 0.57135 | -0.919447 | 0.855968 | 650.00 |
| 649 cm⁻¹ (A) | 6×4×3 | 500 | 0.57135 | -0.919441 | 0.855986 | 650.00 |
| 649 cm⁻¹ (A) | 4×3×2 | 650 | 0.57135 | -0.918529 | 0.856122 | 649.86 |

So the mode at 192 cm⁻¹ (B) moves by 0.00 for the finer mesh, 0.08 for the higher cutoff, 0.05 for freezing the mode in place of single atoms and 0.06 for the noise in the force constants, which add in quadrature to ±0.2 cm⁻¹.

So the mode at 649 cm⁻¹ (A) moves by 0.00 for the finer mesh, 0.14 for the higher cutoff, 0.75 for freezing the mode in place of single atoms and 0.03 for the noise in the force constants, which add in quadrature to ±0.8 cm⁻¹.

The error bars are numerical, and rounded up. They leave out the functional's own error, which is usually the larger, and all effects of temperature.

#### Against the learned potential

The search for structures calculated the same modes in its learned interatomic potential, which is neither PET-MAD nor PET-OMat, and returned the frequencies in the last column.

| Place | DFT (cm⁻¹) | Potential (cm⁻¹) |
| --- | --- | --- |
| 1 | 53 | 53 |
| 2 | 53 | 55 |
| 3 | 61 | 63 |
| 4 | 64 | 65 |
| 5 | 64 | 69 |
| 6 | 67 | 69 |
| 7 | 77 | 79 |
| 8 | 78 | 79 |
| 9 | 81 | 82 |
| 10 | 82 | 85 |
| 11 | 85 | 86 |
| 12 | 87 | 87 |
| 13 | 94 | 93 |
| 14 | 95 | 97 |
| 15 | 105 | 104 |
| 16 | 106 | 104 |
| 17 | 110 | 111 |
| 18 | 110 | 111 |
| 19 | 115 | 116 |
| 20 | 117 | 118 |
| 21 | 123 | 125 |
| 22 | 126 | 126 |
| 23 | 127 | 128 |
| 24 | 128 | 130 |
| 25 | 129 | 130 |
| 26 | 131 | 133 |
| 27 | 132 | 135 |
| 28 | 135 | 135 |
| 29 | 141 | 140 |
| 30 | 143 | 145 |
| 31 | 147 | 148 |
| 32 | 148 | 149 |
| 33 | 150 | 150 |
| 34 | 151 | 152 |
| 35 | 157 | 155 |
| 36 | 160 | 158 |
| 37 | 161 | 162 |
| 38 | 165 | 167 |
| 39 | 169 | 169 |
| 40 | 173 | 172 |
| 41 | 174 | 172 |
| 42 | 177 | 175 |
| 43 | 178 | 179 |
| 44 | 180 | 181 |
| 45 | 182 | 181 |
| 46 | 187 | 186 |
| 47 | 192 | 190 |
| 48 | 194 | 191 |
| 49 | 197 | 200 |
| 50 | 203 | 201 |
| 51 | 205 | 203 |
| 52 | 209 | 209 |
| 53 | 212 | 212 |
| 54 | 222 | 220 |
| 55 | 224 | 224 |
| 56 | 226 | 227 |
| 57 | 230 | 229 |
| 58 | 233 | 231 |
| 59 | 237 | 237 |
| 60 | 239 | 238 |
| 61 | 243 | 242 |
| 62 | 248 | 246 |
| 63 | 251 | 249 |
| 64 | 254 | 254 |
| 65 | 255 | 255 |
| 66 | 260 | 261 |
| 67 | 261 | 261 |
| 68 | 263 | 266 |
| 69 | 268 | 269 |
| 70 | 273 | 270 |
| 71 | 275 | 277 |
| 72 | 281 | 278 |
| 73 | 284 | 285 |
| 74 | 287 | 287 |
| 75 | 287 | 288 |
| 76 | 296 | 294 |
| 77 | 309 | 307 |
| 78 | 388 | 356 |
| 79 | 401 | 390 |
| 80 | 420 | 407 |
| 81 | 436 | 429 |
| 82 | 464 | 462 |
| 83 | 468 | 466 |
| 84 | 473 | 467 |
| 85 | 473 | 468 |
| 86 | 481 | 477 |
| 87 | 483 | 478 |
| 88 | 484 | 479 |
| 89 | 485 | 480 |
| 90 | 493 | 490 |
| 91 | 494 | 492 |
| 92 | 500 | 494 |
| 93 | 506 | 500 |
| 94 | 508 | 501 |
| 95 | 509 | 505 |
| 96 | 512 | 507 |
| 97 | 514 | 508 |
| 98 | 520 | 514 |
| 99 | 591 | 591 |
| 100 | 608 | 603 |
| 101 | 615 | 606 |
| 102 | 631 | 632 |
| 103 | 635 | 636 |
| 104 | 640 | 641 |
| 105 | 649 | 651 |

Paired in order of frequency, the learned potential's 105 optical modes differ from DFT's by 5 cm⁻¹ in root mean square (1.7% of DFT's mean frequency), and by 32 at most. Above 100 cm⁻¹ the potential is 0.2% lower at the median. Its lowest is 53 cm⁻¹ and its highest 651. Each method is on its own relaxed cell.

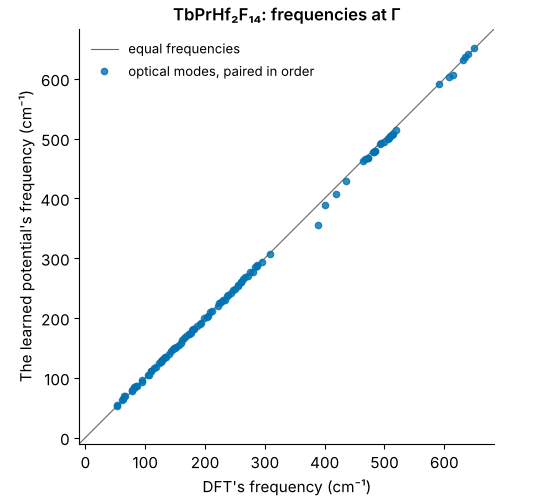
The optical frequencies at Γ of ordering F1-1 (P2_1), in the learned potential against DFT, paired in order of frequency and not by symmetry. An imaginary frequency is drawn as negative.


```
Our DFT code, r²SCAN+rVV10, a relaxation of the cell and the atoms: 36 atoms (P-1 at rest), 4×3×2 k-points, 500 eV, 5 s on one NVIDIA H100 GPU
Our DFT code, r²SCAN+rVV10, the forces and stress at rest: 36 atoms (P-1 at rest), 4×3×2 k-points, 500 eV, 4 s on one NVIDIA H100 GPU
Our DFT code, r²SCAN+rVV10, the forces of a displaced cell: 36 atoms (P-1 at rest), 4×3×2 k-points, 500 eV, 4 s (median of 108 runs) on one NVIDIA H100 GPU
Our DFT code, r²SCAN+rVV10, the forces of a frozen mode: 36 atoms (P-1 at rest), 4×3×2 k-points, 500 eV, 4 s (median of 4 runs) on one NVIDIA H100 GPU
Our DFT code, r²SCAN+rVV10, the forces of a frozen mode: 36 atoms (P-1 at rest), 6×4×3 k-points, 500 eV, 5 s (median of 4 runs) on one NVIDIA H100 GPU
Our DFT code, r²SCAN+rVV10, the forces of a frozen mode: 36 atoms (P-1 at rest), 4×3×2 k-points, 650 eV, 4 s (median of 4 runs) on one NVIDIA H100 GPU
Our DFT code, r²SCAN+rVV10, a relaxation of the cell and the atoms: 36 atoms (P2_1 at rest), 4×3×2 k-points, 500 eV, 6 s on one NVIDIA H100 GPU
Our DFT code, r²SCAN+rVV10, the forces and stress at rest: 36 atoms (P2_1 at rest), 4×3×2 k-points, 500 eV, 4 s on one NVIDIA H100 GPU
Our DFT code, r²SCAN+rVV10, the forces of a displaced cell: 36 atoms (P2_1 at rest), 4×3×2 k-points, 500 eV, 4 s (median of 108 runs) on one NVIDIA H100 GPU
Our DFT code, r²SCAN+rVV10, the forces of a frozen mode: 36 atoms (P2_1 at rest), 4×3×2 k-points, 500 eV, 4 s (median of 4 runs) on one NVIDIA H100 GPU
Our DFT code, r²SCAN+rVV10, the forces of a frozen mode: 36 atoms (P2_1 at rest), 6×4×3 k-points, 500 eV, 5 s (median of 4 runs) on one NVIDIA H100 GPU
Our DFT code, r²SCAN+rVV10, the forces of a frozen mode: 36 atoms (P2_1 at rest), 4×3×2 k-points, 650 eV, 4 s (median of 4 runs) on one NVIDIA H100 GPU
```

### Limits

Only Γ was calculated, so these modes say nothing of distortions that enlarge the cell. They are harmonic, at 0 K.

## Permittivity and Born charges: polymorph F1 of TbPrHf2F14

Polymorph F1 of TbPrHf2F14 has several orderings, and each that is calculated stands for those nearest to it. At 300 K, ordering F1-2 (P-1) stands for 68% and ordering F1-1 (P2_1) stands for 26% of the polymorph. Orderings that stand for the other 5% weren't taken further.

### Ordering F1-2 (P-1)

#### The electrons' response

A steady field polarises the electrons while the nuclei stay where they are. Density-functional perturbation theory gives that response, local fields included, here in r²SCAN in our DFT code, starting from a mesh of 4×2×2 k-points. The cell is the one that was relaxed for the vibrations, in r²SCAN+rVV10, and the axes are its Cartesian ones. The gap in this run is 7.90 eV.

It printed the following, with the sites numbered from 0 in the order F1, F2, F3, F4, F5, F6, F7, F8, F9, F10, F11, F12, F13, F14, F15, F16, F17, F18, F19, F20, F21, F22, F23, F24, F25, F26, F27, F28, Pr1, Pr2, Tb1, Tb2, Hf1, Hf2, Hf3, Hf4.

```
  ε∞ (high-frequency dielectric tensor):
        2.229955     0.000998     0.000360
        0.000998     2.239419     0.007360
        0.000360     0.007360     2.248905
  Born effective charges Z* (e; rows j = field, columns β = displacement):
    site 0:
        -1.39262    0.29820   -0.78397
         0.30531   -0.81092    0.31427
        -0.76412    0.27845   -1.48109
    site 1:
        -1.41510   -0.65480   -0.06595
        -0.62069   -1.47256   -0.06953
        -0.03146   -0.02615   -0.76495
    site 2:
        -0.64178   -0.02982   -0.03622
         0.02889   -1.43554   -0.66430
         0.00377   -0.69735   -1.49704
    site 3:
        -1.56829    0.29481   -0.75859
         0.29556   -0.72540    0.22598
        -0.77199    0.22646   -1.42304
    site 4:
        -1.40183    0.66946    0.05637
         0.60282   -1.47650   -0.06606
         0.02847   -0.03460   -0.75658
    site 5:
        -1.37888   -0.34049    0.80065
        -0.30462   -0.83154    0.32788
         0.76609    0.33248   -1.49222
    site 6:
        -1.55962   -0.26767    0.75938
        -0.30336   -0.73045    0.21178
         0.75111    0.17661   -1.40151
    site 7:
        -0.62936    0.01605    0.02044
         0.05103   -2.18644   -0.81525
         0.02116   -0.87672   -1.10540
    site 8:
        -0.64178   -0.02982   -0.03622
         0.02889   -1.43554   -0.66430
         0.00377   -0.69735   -1.49704
    site 9:
        -1.55993   -0.53890    0.71313
        -0.52193   -1.01539    0.43825
         0.69718    0.44181   -1.19809
    site 10:
        -1.55993   -0.53890    0.71313
        -0.52193   -1.01539    0.43825
         0.69718    0.44181   -1.19809
    site 11:
        -1.40465    0.58262   -0.72111
         0.55707   -1.08838    0.54464
        -0.69108    0.55526   -1.36977
    site 12:
        -1.40465    0.58262   -0.72111
         0.55707   -1.08838    0.54464
        -0.69108    0.55526   -1.36977
    site 13:
        -0.63672   -0.02400   -0.02386
        -0.05480   -2.13762   -0.85205
        -0.02661   -0.83955   -1.13658
    site 14:
        -1.56829    0.29481   -0.75859
         0.29556   -0.72540    0.22598
        -0.77199    0.22646   -1.42304
    site 15:
        -1.41510   -0.65480   -0.06595
        -0.62069   -1.47256   -0.06953
        -0.03146   -0.02615   -0.76495
    site 16:
        -0.65824    0.03874    0.04183
        -0.01790   -1.38216   -0.67978
         0.00462   -0.64440   -1.49073
    site 17:
        -1.39262    0.29820   -0.78397
         0.30531   -0.81092    0.31427
        -0.76412    0.27845   -1.48109
    site 18:
        -1.40183    0.66946    0.05637
         0.60282   -1.47650   -0.06606
         0.02847   -0.03460   -0.75658
    site 19:
        -1.55962   -0.26767    0.75938
        -0.30336   -0.73045    0.21178
         0.75111    0.17661   -1.40151
    site 20:
        -1.37888   -0.34049    0.80065
        -0.30462   -0.83154    0.32788
         0.76609    0.33248   -1.49222
    site 21:
        -0.63672   -0.02400   -0.02386
        -0.05480   -2.13762   -0.85205
        -0.02661   -0.83955   -1.13658
    site 22:
        -0.65824    0.03874    0.04183
        -0.01790   -1.38216   -0.67978
         0.00462   -0.64440   -1.49073
    site 23:
        -1.43710   -0.56357    0.70773
        -0.57219   -1.07194    0.53821
         0.70281    0.54113   -1.35466
    site 24:
        -1.43710   -0.56357    0.70773
        -0.57219   -1.07194    0.53821
         0.70281    0.54113   -1.35466
    site 25:
        -1.55371    0.49900   -0.72675
         0.51049   -0.99810    0.42468
        -0.69978    0.40633   -1.21218
    site 26:
        -1.55371    0.49900   -0.72675
         0.51049   -0.99810    0.42468
        -0.69978    0.40633   -1.21218
    site 27:
        -0.62936    0.01605    0.02044
         0.05103   -2.18644   -0.81525
         0.02116   -0.87672   -1.10540
    site 28:
         3.95590    0.05042   -0.05571
        -0.12985    4.09391    0.06427
        -0.02006   -0.03676    4.05116
    site 29:
         3.95590    0.05042   -0.05571
        -0.12985    4.09391    0.06427
        -0.02006   -0.03676    4.05116
    site 30:
         3.98888   -0.07168    0.05006
         0.17673    4.00145    0.09970
         0.02843    0.00340    3.95842
    site 31:
         3.98888   -0.07168    0.05006
         0.17673    4.00145    0.09970
         0.02843    0.00340    3.95842
    site 32:
         4.64832   -0.06843    0.13733
         0.07634    4.63293   -0.02039
        -0.14721    0.12454    4.83626
    site 33:
         4.64832   -0.06843    0.13733
         0.07634    4.63293   -0.02039
        -0.14721    0.12454    4.83626
    site 34:
         4.64475    0.11007   -0.11476
        -0.07890    4.63467   -0.02231
         0.14866    0.06905    4.83801
    site 35:
         4.64475    0.11007   -0.11476
        -0.07890    4.63467   -0.02231
         0.14866    0.06905    4.83801
  Z* charge neutrality: 1.375e-4 e pre-enforcement
```

The principal values of the electronic permittivity ε∞ are 2.230, 2.235 and 2.253, with a mean of 2.239. Their square roots, 1.493, 1.495 and 1.501, are the refractive indices well below the gap and above the vibrations.

The log of the vibrations tells of the 4f electrons.

#### Born charges

A Born charge Z*(αβ) is the dipole along α that appears for each Å that the atom moves along β, which is also the force along β in a field along α. The charges have to sum to zero over the cell. Our DFT code's raw ones missed that by 0.00014 e, which it took off itself. The printed tensors come to the following in e, for one atom of each site:

| Site | Atoms | Mean | Principal values of the symmetric part |
| --- | --- | --- | --- |
| F1 | 2 | -1.228 | -2.33 -0.70 -0.66 |
| F2 | 2 | -1.218 | -2.09 -0.81 -0.76 |
| F3 | 2 | -1.191 | -2.15 -0.79 -0.64 |
| F4 | 2 | -1.239 | -2.35 -0.74 -0.63 |
| F5 | 2 | -1.212 | -2.08 -0.80 -0.75 |
| F6 | 2 | -1.234 | -2.36 -0.69 -0.65 |
| F7 | 2 | -1.231 | -2.31 -0.74 -0.63 |
| F8 | 2 | -1.307 | -2.65 -0.64 -0.63 |
| F10 | 2 | -1.258 | -2.44 -0.69 -0.64 |
| F12 | 2 | -1.288 | -2.53 -0.68 -0.65 |
| F14 | 2 | -1.304 | -2.62 -0.65 -0.64 |
| F17 | 2 | -1.177 | -2.10 -0.77 -0.66 |
| F24 | 2 | -1.288 | -2.52 -0.69 -0.65 |
| F26 | 2 | -1.255 | -2.42 -0.70 -0.65 |
| Pr1 | 2 | 4.034 | 3.94 4.05 4.11 |
| Tb1 | 2 | 3.983 | 3.92 3.94 4.08 |
| Hf1 | 2 | 4.706 | 4.62 4.65 4.85 |
| Hf3 | 2 | 4.706 | 4.62 4.65 4.84 |

The mean Born charges are -1.24 on F (nominally -1), +4.03 on Pr (nominally +3), +3.98 on Tb (nominally +3) and +4.71 on Hf (nominally +4). A Born charge differs from the ion's own charge because electrons shift along the bonds as their lengths change. The nominal charges are only those assumed for the formula, and needn't be the ions' own.

#### The lattice's part

In a slow field the ions move too, along the modes that were calculated for the vibrations at Γ. A mode with the mass-weighted eigenvector e has the dipole p(α) = Σ Z*(αβ) e(β)/√m, summed over the atoms, and adds 4π(e²/4πε₀) p(α) p(β)/(V ω²) to the permittivity, where e²/4πε₀ = 14.400 eV Å.

For the mode that adds most, at 179 cm⁻¹ (Au), |p|² is 0.40680 e²/amu, ω² is 0.11847 eV/Å²/amu and V is 554.53 Å³. So it adds 4π × 14.400 × 0.40680/(554.53 × 0.11847) = 1.120 to the trace, or 0.373 to the mean. All the real modes that carry a dipole follow.

| cm⁻¹ | Symmetry | Dipole p (e/√amu) | Δε xx | yy | zz | yz | xz | xy | Mean |
| --- | --- | --- | --- | --- | --- | --- | --- | --- | --- |
| 64.5 | Au | 0.1277 0.0222 0.0277 | 0.348 | 0.011 | 0.016 | 0.013 | 0.076 | 0.061 | 0.125 |
| 76.3 | Au | -0.0220 -0.0030 0.1227 | 0.007 | 0.000 | 0.230 | -0.006 | -0.041 | 0.001 | 0.079 |
| 85.5 | Au | 0.0212 -0.0016 0.0398 | 0.005 | 0.000 | 0.019 | -0.001 | 0.010 | 0.000 | 0.008 |
| 93.9 | Au | -0.0219 -0.0910 0.0599 | 0.005 | 0.083 | 0.036 | -0.055 | -0.013 | 0.020 | 0.041 |
| 102.4 | Au | -0.1301 -0.2436 -0.0642 | 0.143 | 0.502 | 0.035 | 0.132 | 0.071 | 0.268 | 0.227 |
| 108.7 | Au | 0.1075 -0.1743 0.0150 | 0.087 | 0.228 | 0.002 | -0.020 | 0.012 | -0.141 | 0.105 |
| 113.5 | Au | 0.1050 0.0608 -0.0255 | 0.076 | 0.025 | 0.004 | -0.011 | -0.018 | 0.044 | 0.035 |
| 120.1 | Au | -0.0276 -0.0245 0.0892 | 0.005 | 0.004 | 0.049 | -0.013 | -0.015 | 0.004 | 0.019 |
| 128.7 | Au | -0.0914 0.1205 0.2040 | 0.045 | 0.078 | 0.223 | 0.132 | -0.100 | -0.059 | 0.115 |
| 130.3 | Au | 0.0160 0.0530 -0.0220 | 0.001 | 0.015 | 0.003 | -0.006 | -0.002 | 0.004 | 0.006 |
| 132.8 | Au | 0.0796 -0.0147 0.0288 | 0.032 | 0.001 | 0.004 | -0.002 | 0.012 | -0.006 | 0.012 |
| 139.5 | Au | -0.4308 -0.0440 -0.2200 | 0.847 | 0.009 | 0.221 | 0.044 | 0.432 | 0.086 | 0.359 |
| 144.1 | Au | 0.2720 -0.0098 -0.0592 | 0.316 | 0.000 | 0.015 | 0.002 | -0.069 | -0.011 | 0.111 |
| 149.5 | Au | -0.0546 0.0397 -0.3640 | 0.012 | 0.006 | 0.526 | -0.057 | 0.079 | -0.009 | 0.181 |
| 153.8 | Au | 0.3758 -0.0307 -0.3435 | 0.530 | 0.004 | 0.443 | 0.040 | -0.484 | -0.043 | 0.325 |
| 156.4 | Au | 0.3277 -0.0586 0.1862 | 0.389 | 0.012 | 0.126 | -0.040 | 0.221 | -0.070 | 0.176 |
| 158.4 | Au | 0.0452 0.0086 0.0188 | 0.007 | 0.000 | 0.001 | 0.001 | 0.003 | 0.001 | 0.003 |
| 161.9 | Au | -0.1230 -0.0891 0.1729 | 0.051 | 0.027 | 0.101 | -0.052 | -0.072 | 0.037 | 0.060 |
| 167.1 | Au | -0.0168 0.1465 0.0951 | 0.001 | 0.068 | 0.029 | 0.044 | -0.005 | -0.008 | 0.033 |
| 174.2 | Au | 0.2520 0.1890 -0.3376 | 0.186 | 0.105 | 0.333 | -0.187 | -0.249 | 0.139 | 0.208 |
| 179.5 | Au | 0.1639 -0.5179 -0.3343 | 0.074 | 0.739 | 0.308 | 0.477 | -0.151 | -0.234 | 0.373 |
| 190.4 | Au | 0.4383 0.1466 0.3173 | 0.470 | 0.053 | 0.246 | 0.114 | 0.340 | 0.157 | 0.256 |
| 193.1 | Au | -0.0030 -0.0683 0.6659 | 0.000 | 0.011 | 1.055 | -0.108 | -0.005 | 0.000 | 0.355 |
| 197.0 | Au | 0.1466 -0.0326 0.0472 | 0.049 | 0.002 | 0.005 | -0.004 | 0.016 | -0.011 | 0.019 |
| 208.8 | Au | 0.0638 -0.7285 0.0539 | 0.008 | 1.081 | 0.006 | -0.080 | 0.007 | -0.095 | 0.365 |
| 209.7 | Au | 0.1356 0.0915 0.1061 | 0.037 | 0.017 | 0.023 | 0.020 | 0.029 | 0.025 | 0.026 |
| 221.6 | Au | 0.0059 -0.0331 -0.0724 | 0.000 | 0.002 | 0.009 | 0.004 | -0.001 | 0.000 | 0.004 |
| 223.0 | Au | -0.2996 0.0638 -0.0326 | 0.160 | 0.007 | 0.002 | -0.004 | 0.017 | -0.034 | 0.056 |
| 236.2 | Au | 0.0116 0.0988 -0.1559 | 0.000 | 0.016 | 0.039 | -0.025 | -0.003 | 0.002 | 0.018 |
| 239.4 | Au | -0.1221 -0.2142 0.2188 | 0.023 | 0.071 | 0.074 | -0.073 | -0.041 | 0.041 | 0.056 |
| 242.0 | Au | 0.1006 -0.0476 0.1532 | 0.015 | 0.003 | 0.036 | -0.011 | 0.023 | -0.007 | 0.018 |
| 255.9 | Au | -0.1751 -0.0587 0.0962 | 0.042 | 0.005 | 0.013 | -0.008 | -0.023 | 0.014 | 0.020 |
| 260.0 | Au | 0.0297 -0.0608 -0.0881 | 0.001 | 0.005 | 0.010 | 0.007 | -0.003 | -0.002 | 0.005 |
| 272.5 | Au | -0.0128 -0.0104 0.1159 | 0.000 | 0.000 | 0.016 | -0.001 | -0.002 | 0.000 | 0.005 |
| 279.4 | Au | 0.1019 0.0069 -0.0047 | 0.012 | 0.000 | 0.000 | 0.000 | -0.001 | 0.001 | 0.004 |
| 286.9 | Au | 0.0817 -0.0352 0.2283 | 0.007 | 0.001 | 0.056 | -0.009 | 0.020 | -0.003 | 0.022 |
| 289.5 | Au | 0.0604 0.0041 -0.1721 | 0.004 | 0.000 | 0.031 | -0.001 | -0.011 | 0.000 | 0.012 |
| 398.1 | Au | 0.7592 -0.0532 0.0004 | 0.323 | 0.002 | 0.000 | 0.000 | 0.000 | -0.023 | 0.108 |
| 436.6 | Au | 0.0408 -0.7173 -0.0946 | 0.001 | 0.240 | 0.004 | 0.032 | -0.002 | -0.014 | 0.081 |
| 464.6 | Au | 0.9334 0.1173 0.0487 | 0.358 | 0.006 | 0.001 | 0.002 | 0.019 | 0.045 | 0.122 |
| 472.4 | Au | -0.0047 0.6778 -0.3661 | 0.000 | 0.183 | 0.053 | -0.099 | 0.001 | -0.001 | 0.079 |
| 480.1 | Au | 0.0710 1.3147 -0.4075 | 0.002 | 0.665 | 0.064 | -0.206 | -0.011 | 0.036 | 0.244 |
| 484.3 | Au | 1.1963 -0.0736 0.0790 | 0.541 | 0.002 | 0.002 | -0.002 | 0.036 | -0.033 | 0.182 |
| 490.6 | Au | -0.0991 0.4858 1.5247 | 0.004 | 0.087 | 0.857 | 0.273 | -0.056 | -0.018 | 0.316 |
| 507.6 | Au | 0.2384 0.0194 -0.0799 | 0.020 | 0.000 | 0.002 | -0.001 | -0.007 | 0.002 | 0.007 |
| 510.7 | Au | 0.1179 0.0161 0.2434 | 0.005 | 0.000 | 0.020 | 0.001 | 0.010 | 0.001 | 0.008 |
| 518.1 | Au | 0.1364 0.0617 0.2441 | 0.006 | 0.001 | 0.020 | 0.005 | 0.011 | 0.003 | 0.009 |
| 592.3 | Au | 0.0086 0.1947 -0.0479 | 0.000 | 0.010 | 0.001 | -0.002 | 0.000 | 0.000 | 0.003 |
| 614.8 | Au | -0.0018 0.0687 -0.0102 | 0.000 | 0.001 | 0.000 | 0.000 | 0.000 | 0.000 | 0.000 |
| 629.8 | Au | 0.0202 0.0557 -0.0056 | 0.000 | 0.001 | 0.000 | 0.000 | 0.000 | 0.000 | 0.000 |
| 634.7 | Au | -0.0205 0.0187 -0.0193 | 0.000 | 0.000 | 0.000 | 0.000 | 0.000 | 0.000 | 0.000 |

With ε∞, the static permittivity is:

```
7.486  0.173  0.061
0.173  6.627  0.269
0.061  0.269  7.618
```

Its principal values are 6.53, 7.46 and 7.73, with a mean of 7.24, of which the lattice gives 69%. It is the value at fixed cell shape, harmonic and at 0 K.

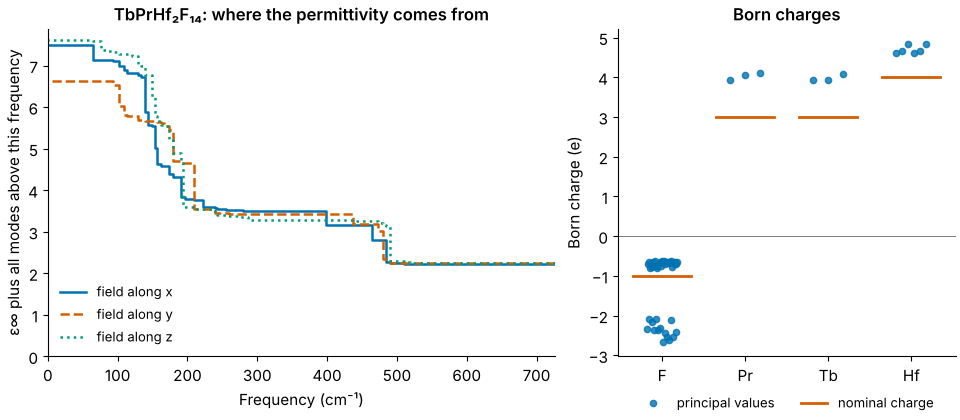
Left: the diagonal entries of the permittivity of ordering F1-2 (P-1), as ε∞ plus what each real polar mode adds, summed from the highest mode down, so that they reach the static values at zero frequency. Right: the three principal values of the Born charge of each site, by element.

#### Longitudinal modes

A long longitudinal wave of polarisation carries its own field, which stiffens it. For a wave along the unit vector q, the dynamical matrix gains 4π(e²/4πε₀) (q·p)(q·p)′/(V q·ε∞·q) between any two polar modes. The table has the polar modes' frequencies in cm⁻¹, in order, without that field and for waves along each axis. A row needn't be one mode throughout, since the field mixes them.

| No field | q along x | q along y | q along z |
| --- | --- | --- | --- |
| 64.5 | 65.8 | 64.5 | 64.5 |
| 76.3 | 76.3 | 76.3 | 77.3 |
| 85.5 | 85.5 | 85.5 | 85.6 |
| 93.9 | 93.9 | 94.2 | 94.0 |
| 102.4 | 103.1 | 104.9 | 102.6 |
| 108.7 | 109.2 | 111.2 | 108.7 |
| 113.5 | 114.0 | 114.0 | 113.5 |
| 120.1 | 120.1 | 120.2 | 120.4 |
| 128.7 | 128.9 | 129.4 | 129.8 |
| 130.3 | 130.3 | 130.6 | 130.3 |
| 132.8 | 133.0 | 132.9 | 132.9 |
| 139.5 | 142.1 | 139.5 | 140.4 |
| 144.1 | 146.9 | 144.1 | 144.2 |
| 149.5 | 149.6 | 149.6 | 151.2 |
| 153.8 | 155.3 | 153.8 | 155.7 |
| 156.4 | 158.4 | 156.5 | 158.4 |
| 158.4 | 161.4 | 158.4 | 159.3 |
| 161.9 | 167.0 | 162.1 | 163.5 |
| 167.1 | 167.6 | 167.6 | 167.4 |
| 174.2 | 177.1 | 174.6 | 176.1 |
| 179.5 | 181.6 | 186.5 | 182.3 |
| 190.4 | 193.1 | 191.4 | 190.9 |
| 193.1 | 196.3 | 193.4 | 197.0 |
| 197.0 | 205.9 | 197.0 | 208.6 |
| 208.8 | 209.0 | 209.7 | 209.4 |
| 209.7 | 213.4 | 221.6 | 221.1 |
| 221.6 | 221.6 | 222.9 | 222.9 |
| 223.0 | 233.1 | 233.6 | 228.8 |
| 236.2 | 236.2 | 237.0 | 237.2 |
| 239.4 | 240.7 | 241.9 | 241.3 |
| 242.0 | 244.6 | 253.5 | 252.6 |
| 255.9 | 259.1 | 257.5 | 257.9 |
| 260.0 | 260.4 | 261.6 | 262.7 |
| 272.5 | 272.5 | 272.5 | 274.0 |
| 279.4 | 280.1 | 279.4 | 279.4 |
| 286.9 | 287.3 | 287.0 | 288.4 |
| 289.5 | 289.7 | 289.5 | 296.5 |
| 398.1 | 410.3 | 398.2 | 398.1 |
| 436.6 | 436.7 | 443.0 | 436.8 |
| 464.6 | 471.7 | 464.7 | 464.6 |
| 472.4 | 472.4 | 474.0 | 473.2 |
| 480.1 | 480.1 | 484.3 | 480.8 |
| 484.3 | 490.5 | 489.4 | 484.3 |
| 490.6 | 506.7 | 507.6 | 507.5 |
| 507.6 | 510.5 | 510.7 | 510.1 |
| 510.7 | 517.8 | 518.1 | 517.4 |
| 518.1 | 592.2 | 583.8 | 591.8 |
| 592.3 | 597.7 | 607.6 | 610.4 |
| 614.8 | 614.8 | 616.8 | 614.9 |
| 629.8 | 629.8 | 630.4 | 629.8 |
| 634.7 | 634.8 | 634.8 | 634.8 |

The Lyddane–Sachs–Teller relation checks the bookkeeping: the product of the squared frequencies with the field, over that without it, has to equal ε(0)/ε∞ along q. Along x the product is 3.357, and 7.486/2.230 = 3.357. Along y the product is 2.959, and 6.627/2.239 = 2.959. Along z the product is 3.388, and 7.618/2.249 = 3.388.

Over all directions the highest polar vibration reaches 635 cm⁻¹, against 635 without the field.

#### Error bars

The response was calculated again on the same structure on a mesh of 5×3×3, to see how much rests on the k-points. That run printed:

```
  ε∞ (high-frequency dielectric tensor):
        2.229973     0.001007     0.000365
        0.001007     2.240242     0.007774
        0.000365     0.007774     2.249167
  Born effective charges Z* (e; rows j = field, columns β = displacement):
    site 0:
        -1.39262    0.29820   -0.78397
         0.30530   -0.81090    0.31427
        -0.76412    0.27846   -1.48109
    site 1:
        -1.41510   -0.65480   -0.06595
        -0.62084   -1.47266   -0.06950
        -0.03154   -0.02621   -0.76493
    site 2:
        -0.64178   -0.02982   -0.03622
         0.02891   -1.43552   -0.66446
         0.00378   -0.69734   -1.49712
    site 3:
        -1.56829    0.29481   -0.75859
         0.29554   -0.72539    0.22598
        -0.77200    0.22647   -1.42304
    site 4:
        -1.40184    0.66946    0.05637
         0.60295   -1.47658   -0.06603
         0.02854   -0.03465   -0.75657
    site 5:
        -1.37888   -0.34049    0.80065
        -0.30462   -0.83152    0.32789
         0.76609    0.33249   -1.49222
    site 6:
        -1.55962   -0.26767    0.75938
        -0.30334   -0.73044    0.21176
         0.75112    0.17662   -1.40152
    site 7:
        -0.62936    0.01605    0.02044
         0.05093   -2.18628   -0.81517
         0.02111   -0.87663   -1.10535
    site 8:
        -0.64178   -0.02982   -0.03622
         0.02891   -1.43552   -0.66446
         0.00378   -0.69734   -1.49712
    site 9:
        -1.55993   -0.53890    0.71313
        -0.52195   -1.01539    0.43825
         0.69717    0.44181   -1.19810
    site 10:
        -1.55993   -0.53890    0.71313
        -0.52195   -1.01539    0.43825
         0.69717    0.44181   -1.19810
    site 11:
        -1.40465    0.58262   -0.72111
         0.55707   -1.08838    0.54463
        -0.69108    0.55526   -1.36977
    site 12:
        -1.40465    0.58262   -0.72111
         0.55707   -1.08838    0.54463
        -0.69108    0.55526   -1.36977
    site 13:
        -0.63672   -0.02400   -0.02386
        -0.05474   -2.13755   -0.85197
        -0.02658   -0.83951   -1.13654
    site 14:
        -1.56829    0.29481   -0.75859
         0.29554   -0.72539    0.22598
        -0.77200    0.22647   -1.42304
    site 15:
        -1.41510   -0.65480   -0.06595
        -0.62084   -1.47266   -0.06950
        -0.03154   -0.02621   -0.76493
    site 16:
        -0.65824    0.03874    0.04183
        -0.01792   -1.38212   -0.67997
         0.00461   -0.64438   -1.49083
    site 17:
        -1.39262    0.29820   -0.78397
         0.30530   -0.81090    0.31427
        -0.76412    0.27846   -1.48109
    site 18:
        -1.40184    0.66946    0.05637
         0.60295   -1.47658   -0.06603
         0.02854   -0.03465   -0.75657
    site 19:
        -1.55962   -0.26767    0.75938
        -0.30334   -0.73044    0.21176
         0.75112    0.17662   -1.40152
    site 20:
        -1.37888   -0.34049    0.80065
        -0.30462   -0.83152    0.32789
         0.76609    0.33249   -1.49222
    site 21:
        -0.63672   -0.02400   -0.02386
        -0.05474   -2.13755   -0.85197
        -0.02658   -0.83951   -1.13654
    site 22:
        -0.65824    0.03874    0.04183
        -0.01792   -1.38212   -0.67997
         0.00461   -0.64438   -1.49083
    site 23:
        -1.43710   -0.56357    0.70773
        -0.57223   -1.07197    0.53823
         0.70279    0.54112   -1.35465
    site 24:
        -1.43710   -0.56357    0.70773
        -0.57223   -1.07197    0.53823
         0.70279    0.54112   -1.35465
    site 25:
        -1.55371    0.49899   -0.72675
         0.51053   -0.99814    0.42470
        -0.69976    0.40631   -1.21217
    site 26:
        -1.55371    0.49899   -0.72675
         0.51053   -0.99814    0.42470
        -0.69976    0.40631   -1.21217
    site 27:
        -0.62936    0.01605    0.02044
         0.05093   -2.18628   -0.81517
         0.02111   -0.87663   -1.10535
    site 28:
         3.95590    0.05042   -0.05572
        -0.12975    4.09390    0.06433
        -0.02000   -0.03675    4.05119
    site 29:
         3.95590    0.05042   -0.05572
        -0.12975    4.09390    0.06433
        -0.02000   -0.03675    4.05119
    site 30:
         3.98887   -0.07168    0.05006
         0.17669    4.00153    0.09980
         0.02841    0.00345    3.95846
    site 31:
         3.98887   -0.07168    0.05006
         0.17669    4.00153    0.09980
         0.02841    0.00345    3.95846
    site 32:
         4.64832   -0.06843    0.13733
         0.07628    4.63286   -0.02039
        -0.14724    0.12451    4.83626
    site 33:
         4.64832   -0.06843    0.13733
         0.07628    4.63286   -0.02039
        -0.14724    0.12451    4.83626
    site 34:
         4.64475    0.11007   -0.11476
        -0.07883    4.63455   -0.02234
         0.14871    0.06899    4.83799
    site 35:
         4.64475    0.11007   -0.11476
        -0.07883    4.63455   -0.02234
         0.14871    0.06899    4.83799
  Z* charge neutrality: 1.370e-4 e pre-enforcement
```

Its mean ε∞ is 2.2398, and its Born charges differ from the first run's by at most 0.001 e.

The response was calculated again on the same structure in HSE06, from a mesh of 3×2×2, to see how much rests on the functional. That run printed:

```
  ε∞ (high-frequency dielectric tensor):
        2.152550     0.000834     0.000348
        0.000834     2.161239     0.006976
        0.000348     0.006976     2.170454
  Born effective charges Z* (e; rows j = field, columns β = displacement):
    site 0:
        -1.38234    0.29081   -0.76483
         0.29601   -0.81490    0.30482
        -0.74677    0.27259   -1.46872
    site 1:
        -1.40268   -0.63723   -0.06335
        -0.60572   -1.46225   -0.06706
        -0.03150   -0.02674   -0.77139
    site 2:
        -0.65009   -0.02659   -0.03384
         0.02705   -1.42399   -0.64682
         0.00223   -0.67918   -1.48343
    site 3:
        -1.54948    0.28687   -0.73639
         0.28778   -0.73123    0.22030
        -0.74895    0.22065   -1.40831
    site 4:
        -1.38949    0.65019    0.05434
         0.58858   -1.46743   -0.06367
         0.02857   -0.03421   -0.76362
    site 5:
        -1.36738   -0.33033    0.77806
        -0.29654   -0.83594    0.31942
         0.74667    0.32400   -1.47785
    site 6:
        -1.54176   -0.26106    0.73825
        -0.29359   -0.73542    0.20565
         0.73072    0.17374   -1.38923
    site 7:
        -0.63760    0.01566    0.01996
         0.04853   -2.14979   -0.79291
         0.02045   -0.84956   -1.09939
    site 8:
        -0.65009   -0.02659   -0.03384
         0.02705   -1.42399   -0.64682
         0.00223   -0.67918   -1.48343
    site 9:
        -1.54227   -0.52231    0.69175
        -0.50891   -1.01366    0.42620
         0.67892    0.42917   -1.19040
    site 10:
        -1.54227   -0.52231    0.69175
        -0.50891   -1.01366    0.42620
         0.67892    0.42917   -1.19040
    site 11:
        -1.38938    0.56489   -0.69869
         0.54161   -1.08206    0.52832
        -0.67095    0.53791   -1.35607
    site 12:
        -1.38938    0.56489   -0.69869
         0.54161   -1.08206    0.52832
        -0.67095    0.53791   -1.35607
    site 13:
        -0.64421   -0.02350   -0.02323
        -0.05188   -2.10413   -0.82852
        -0.02526   -0.81799   -1.12988
    site 14:
        -1.54948    0.28687   -0.73639
         0.28778   -0.73123    0.22030
        -0.74895    0.22065   -1.40831
    site 15:
        -1.40268   -0.63723   -0.06335
        -0.60572   -1.46225   -0.06706
        -0.03150   -0.02674   -0.77139
    site 16:
        -0.66590    0.03574    0.03919
        -0.01568   -1.37184   -0.66207
         0.00595   -0.63221   -1.48198
    site 17:
        -1.38234    0.29081   -0.76483
         0.29601   -0.81490    0.30482
        -0.74677    0.27259   -1.46872
    site 18:
        -1.38949    0.65019    0.05434
         0.58858   -1.46743   -0.06367
         0.02857   -0.03421   -0.76362
    site 19:
        -1.54176   -0.26106    0.73825
        -0.29359   -0.73542    0.20565
         0.73072    0.17374   -1.38923
    site 20:
        -1.36738   -0.33033    0.77806
        -0.29654   -0.83594    0.31942
         0.74667    0.32400   -1.47785
    site 21:
        -0.64421   -0.02350   -0.02323
        -0.05188   -2.10413   -0.82852
        -0.02526   -0.81799   -1.12988
    site 22:
        -0.66590    0.03574    0.03919
        -0.01568   -1.37184   -0.66207
         0.00595   -0.63221   -1.48198
    site 23:
        -1.42154   -0.54796    0.68764
        -0.55571   -1.06532    0.52166
         0.68308    0.52456   -1.34088
    site 24:
        -1.42154   -0.54796    0.68764
        -0.55571   -1.06532    0.52166
         0.68308    0.52456   -1.34088
    site 25:
        -1.53696    0.48550   -0.70524
         0.49750   -0.99608    0.41267
        -0.68230    0.39595   -1.20415
    site 26:
        -1.53696    0.48550   -0.70524
         0.49750   -0.99608    0.41267
        -0.68230    0.39595   -1.20415
    site 27:
        -0.63760    0.01566    0.01996
         0.04853   -2.14979   -0.79291
         0.02045   -0.84956   -1.09939
    site 28:
         3.91556    0.04347   -0.05615
        -0.12577    4.05422    0.06157
        -0.02209   -0.03347    4.01180
    site 29:
         3.91556    0.04347   -0.05615
        -0.12577    4.05422    0.06157
        -0.02209   -0.03347    4.01180
    site 30:
         3.94751   -0.06357    0.05065
         0.16921    3.96288    0.09635
         0.02984    0.00579    3.92305
    site 31:
         3.94751   -0.06357    0.05065
         0.16921    3.96288    0.09635
         0.02984    0.00579    3.92305
    site 32:
         4.63088   -0.06648    0.13001
         0.07337    4.61801   -0.01636
        -0.13883    0.12047    4.81423
    site 33:
         4.63088   -0.06648    0.13001
         0.07337    4.61801   -0.01636
        -0.13883    0.12047    4.81423
    site 34:
         4.62715    0.10590   -0.10815
        -0.07584    4.61892   -0.01954
         0.14021    0.06853    4.81624
    site 35:
         4.62715    0.10590   -0.10815
        -0.07584    4.61892   -0.01954
         0.14021    0.06853    4.81624
  Z* charge neutrality: 3.766e-6 e pre-enforcement
```

Its mean ε∞ is 2.1614, and its Born charges differ from the first run's by at most 0.042 e.

The mean of ε∞ is 2.24 ± 0.01. None of the tests changes it in these digits. With the field's response in HSE06 instead it is 2.16, which the error bar leaves out.

The mean static permittivity is 7.24 ± 0.01. Worked out again, it changes by 0.006 with every frequency raised by 0.02%, as the tests moved the first frozen mode, with its noise added in quadrature. With the field's response in HSE06 instead it is 7.14, which the error bar leaves out.

The error bars are numerical, and rounded up. They leave out the functional's own error, which is usually the larger, and all effects of temperature.

### Ordering F1-1 (P2_1)

#### The electrons' response

A steady field polarises the electrons while the nuclei stay where they are. Density-functional perturbation theory gives that response, local fields included, here in r²SCAN in our DFT code, starting from a mesh of 4×2×2 k-points. The cell is the one that was relaxed for the vibrations, in r²SCAN+rVV10, and the axes are its Cartesian ones. The gap in this run is 7.87 eV.

It printed the following, with the sites numbered from 0 in the order F1, F2, F3, F4, F5, F6, F7, F8, F9, F10, F11, F12, F13, F14, F15, F16, F17, F18, F19, F20, F21, F22, F23, F24, F25, F26, F27, F28, Pr1, Pr2, Tb1, Tb2, Hf1, Hf2, Hf3, Hf4.

```
  ε∞ (high-frequency dielectric tensor):
        2.238652     0.000000    -0.007326
        0.000000     2.229653    -0.000000
       -0.007326    -0.000000     2.249974
  Born effective charges Z* (e; rows j = field, columns β = displacement):
    site 0:
        -0.83302   -0.30961   -0.32359
        -0.31473   -1.39265   -0.77502
        -0.30797   -0.77011   -1.47051
    site 1:
        -1.44844    0.61947    0.08040
         0.66114   -1.38455   -0.04249
         0.03837   -0.01262   -0.77977
    site 2:
        -1.41996   -0.02655    0.66159
         0.03309   -0.64871   -0.03665
         0.66546    0.00326   -1.47971
    site 3:
        -0.73277   -0.29761   -0.21072
        -0.28489   -1.57232   -0.75492
        -0.19757   -0.76549   -1.40427
    site 4:
        -1.49438   -0.59343    0.05133
        -0.65054   -1.43555    0.07570
         0.01826    0.04350   -0.74062
    site 5:
        -0.83302    0.30961   -0.32359
         0.31473   -1.39265    0.77502
        -0.30797    0.77011   -1.47051
    site 6:
        -0.73277    0.29761   -0.21072
         0.28489   -1.57232    0.75492
        -0.19757    0.76549   -1.40427
    site 7:
        -2.17145   -0.06520    0.89182
        -0.02596   -0.62766    0.02425
         0.87125    0.02836   -1.14954
    site 8:
        -1.40036   -0.01737    0.68514
         0.03617   -0.65097   -0.04026
         0.67737   -0.00455   -1.51273
    site 9:
        -0.98950    0.50666   -0.44504
         0.48588   -1.55968    0.72650
        -0.41406    0.69539   -1.21367
    site 10:
        -1.02627    0.52829   -0.42511
         0.55688   -1.54508    0.71960
        -0.44103    0.70114   -1.20618
    site 11:
        -1.07366   -0.56151   -0.56835
        -0.55939   -1.41506   -0.74288
        -0.54252   -0.69607   -1.38370
    site 12:
        -1.09010   -0.57101   -0.52038
        -0.59179   -1.43004   -0.69387
        -0.55750   -0.70464   -1.34196
    site 13:
        -2.17145    0.06520    0.89182
         0.02596   -0.62766   -0.02425
         0.87125   -0.02836   -1.14954
    site 14:
        -0.72290   -0.30262   -0.22739
        -0.27619   -1.54993   -0.76615
        -0.20170   -0.75934   -1.42570
    site 15:
        -1.49438    0.59343    0.05133
         0.65054   -1.43555   -0.07570
         0.01826   -0.04350   -0.74062
    site 16:
        -1.40036    0.01737    0.68514
        -0.03617   -0.65097    0.04026
         0.67737    0.00455   -1.51273
    site 17:
        -0.80896   -0.30197   -0.31593
        -0.32280   -1.37835   -0.81325
        -0.29754   -0.76062   -1.50269
    site 18:
        -1.44844   -0.61947    0.08040
        -0.66114   -1.38455    0.04249
         0.03837    0.01262   -0.77977
    site 19:
        -0.72290    0.30262   -0.22739
         0.27619   -1.54993    0.76615
        -0.20170    0.75934   -1.42570
    site 20:
        -0.80896    0.30197   -0.31593
         0.32280   -1.37835    0.81325
        -0.29754    0.76062   -1.50269
    site 21:
        -2.14013    0.03874    0.78545
         0.01361   -0.63870   -0.01753
         0.84642   -0.01907   -1.10263
    site 22:
        -1.41996    0.02655    0.66159
        -0.03309   -0.64871    0.03665
         0.66546   -0.00326   -1.47971
    site 23:
        -1.09010    0.57101   -0.52038
         0.59179   -1.43004    0.69387
        -0.55750    0.70464   -1.34196
    site 24:
        -1.07366    0.56151   -0.56835
         0.55939   -1.41506    0.74288
        -0.54252    0.69607   -1.38370
    site 25:
        -1.02627   -0.52829   -0.42511
        -0.55688   -1.54508   -0.71960
        -0.44103   -0.70114   -1.20618
    site 26:
        -0.98950   -0.50666   -0.44504
        -0.48588   -1.55968   -0.72650
        -0.41406   -0.69539   -1.21367
    site 27:
        -2.14013   -0.03874    0.78545
        -0.01361   -0.63870    0.01753
         0.84642    0.01907   -1.10263
    site 28:
         4.07121    0.17792   -0.08583
        -0.07321    3.97188   -0.06324
         0.01292   -0.01977    4.05523
    site 29:
         4.07121   -0.17792   -0.08583
         0.07321    3.97188    0.06324
         0.01292    0.01977    4.05523
    site 30:
         4.00562    0.12305   -0.08063
        -0.04259    3.97132   -0.03492
         0.01831   -0.02602    3.97722
    site 31:
         4.00562   -0.12305   -0.08063
         0.04259    3.97132    0.03492
         0.01831    0.02602    3.97722
    site 32:
         4.62851   -0.06716    0.02347
         0.07787    4.62890    0.10700
        -0.08468   -0.13981    4.83177
    site 33:
         4.64658   -0.08597    0.02377
         0.09624    4.65717    0.13949
        -0.10380   -0.14527    4.84947
    site 34:
         4.64658    0.08597    0.02377
        -0.09624    4.65717   -0.13949
        -0.10380    0.14527    4.84947
    site 35:
         4.62851    0.06716    0.02347
        -0.07787    4.62890   -0.10700
        -0.08468    0.13981    4.83177
  Z* charge neutrality: 1.628e-4 e pre-enforcement
```

The principal values of the electronic permittivity ε∞ are 2.230, 2.235 and 2.254, with a mean of 2.239. Their square roots, 1.493, 1.495 and 1.501, are the refractive indices well below the gap and above the vibrations.

The log of the vibrations tells of the 4f electrons.

#### Born charges

A Born charge Z*(αβ) is the dipole along α that appears for each Å that the atom moves along β, which is also the force along β in a field along α. The charges have to sum to zero over the cell. Our DFT code's raw ones missed that by 0.00016 e, which it took off itself. The printed tensors come to the following in e, for one atom of each site:

| Site | Atoms | Mean | Principal values of the symmetric part |
| --- | --- | --- | --- |
| F1 | 2 | -1.232 | -2.34 -0.70 -0.66 |
| F2 | 2 | -1.204 | -2.06 -0.80 -0.76 |
| F3 | 2 | -1.183 | -2.11 -0.79 -0.65 |
| F4 | 2 | -1.236 | -2.33 -0.74 -0.64 |
| F5 | 2 | -1.224 | -2.09 -0.85 -0.73 |
| F8 | 2 | -1.316 | -2.68 -0.64 -0.63 |
| F9 | 2 | -1.188 | -2.14 -0.77 -0.65 |
| F10 | 2 | -1.254 | -2.42 -0.70 -0.64 |
| F11 | 2 | -1.259 | -2.45 -0.69 -0.65 |
| F12 | 2 | -1.291 | -2.54 -0.68 -0.65 |
| F13 | 2 | -1.287 | -2.52 -0.69 -0.65 |
| F15 | 2 | -1.233 | -2.33 -0.74 -0.63 |
| F18 | 2 | -1.230 | -2.35 -0.69 -0.64 |
| F22 | 2 | -1.294 | -2.59 -0.66 -0.64 |
| Pr1 | 2 | 4.033 | 3.94 4.03 4.13 |
| Tb1 | 2 | 3.985 | 3.94 3.96 4.06 |
| Hf1 | 2 | 4.696 | 4.62 4.63 4.84 |
| Hf2 | 2 | 4.718 | 4.64 4.66 4.86 |

The mean Born charges are -1.25 on F (nominally -1), +4.03 on Pr (nominally +3), +3.98 on Tb (nominally +3) and +4.71 on Hf (nominally +4). A Born charge differs from the ion's own charge because electrons shift along the bonds as their lengths change. The nominal charges are only those assumed for the formula, and needn't be the ions' own.

#### The lattice's part

In a slow field the ions move too, along the modes that were calculated for the vibrations at Γ. A mode with the mass-weighted eigenvector e has the dipole p(α) = Σ Z*(αβ) e(β)/√m, summed over the atoms, and adds 4π(e²/4πε₀) p(α) p(β)/(V ω²) to the permittivity, where e²/4πε₀ = 14.400 eV Å.

For the mode that adds most, at 192 cm⁻¹ (B), |p|² is 0.59593 e²/amu, ω² is 0.13514 eV/Å²/amu and V is 554.68 Å³. So it adds 4π × 14.400 × 0.59593/(554.68 × 0.13514) = 1.439 to the trace, or 0.480 to the mean. All the real modes that carry a dipole follow.

| cm⁻¹ | Symmetry | Dipole p (e/√amu) | Δε xx | yy | zz | yz | xz | xy | Mean |
| --- | --- | --- | --- | --- | --- | --- | --- | --- | --- |
| 52.8 | B | 0.0257 0.0000 -0.0241 | 0.021 | 0.000 | 0.018 | 0.000 | -0.020 | 0.000 | 0.013 |
| 53.0 | A | 0.0000 -0.0069 0.0000 | 0.000 | 0.002 | 0.000 | 0.000 | 0.000 | 0.000 | 0.001 |
| 60.7 | B | -0.0178 0.0000 -0.0030 | 0.008 | 0.000 | 0.000 | 0.000 | 0.001 | 0.000 | 0.003 |
| 63.7 | A | 0.0000 0.0454 0.0000 | 0.000 | 0.045 | 0.000 | 0.000 | 0.000 | 0.000 | 0.015 |
| 64.0 | A | 0.0000 0.1256 0.0000 | 0.000 | 0.341 | 0.000 | 0.000 | 0.000 | 0.000 | 0.114 |
| 66.7 | B | 0.0039 0.0000 -0.0008 | 0.000 | 0.000 | 0.000 | 0.000 | 0.000 | 0.000 | 0.000 |
| 77.4 | A | 0.0000 -0.0157 0.0000 | 0.000 | 0.004 | 0.000 | 0.000 | 0.000 | 0.000 | 0.001 |
| 77.5 | B | 0.0067 0.0000 0.1276 | 0.001 | 0.000 | 0.241 | 0.000 | 0.013 | 0.000 | 0.080 |
| 81.0 | A | 0.0000 0.0008 0.0000 | 0.000 | 0.000 | 0.000 | 0.000 | 0.000 | 0.000 | 0.000 |
| 82.0 | B | -0.0801 0.0000 -0.0004 | 0.085 | 0.000 | 0.000 | 0.000 | 0.000 | 0.000 | 0.028 |
| 85.1 | A | 0.0000 -0.0075 0.0000 | 0.000 | 0.001 | 0.000 | 0.000 | 0.000 | 0.000 | 0.000 |
| 87.1 | B | 0.0422 0.0000 -0.0222 | 0.021 | 0.000 | 0.006 | 0.000 | -0.011 | 0.000 | 0.009 |
| 94.2 | A | 0.0000 -0.0304 0.0000 | 0.000 | 0.009 | 0.000 | 0.000 | 0.000 | 0.000 | 0.003 |
| 94.6 | B | -0.1079 0.0000 -0.0609 | 0.115 | 0.000 | 0.037 | 0.000 | 0.065 | 0.000 | 0.051 |
| 104.7 | B | 0.2746 0.0000 -0.0487 | 0.610 | 0.000 | 0.019 | 0.000 | -0.108 | 0.000 | 0.210 |
| 105.9 | A | 0.0000 0.1212 0.0000 | 0.000 | 0.116 | 0.000 | 0.000 | 0.000 | 0.000 | 0.039 |
| 109.5 | A | 0.0000 -0.1302 0.0000 | 0.000 | 0.125 | 0.000 | 0.000 | 0.000 | 0.000 | 0.042 |
| 110.2 | B | 0.0044 0.0000 0.0371 | 0.000 | 0.000 | 0.010 | 0.000 | 0.001 | 0.000 | 0.003 |
| 114.5 | A | 0.0000 0.1637 0.0000 | 0.000 | 0.181 | 0.000 | 0.000 | 0.000 | 0.000 | 0.060 |
| 117.2 | A | 0.0000 -0.0082 0.0000 | 0.000 | 0.000 | 0.000 | 0.000 | 0.000 | 0.000 | 0.000 |
| 123.4 | B | 0.1127 0.0000 0.0120 | 0.074 | 0.000 | 0.001 | 0.000 | 0.008 | 0.000 | 0.025 |
| 125.8 | B | -0.0035 0.0000 0.0595 | 0.000 | 0.000 | 0.020 | 0.000 | -0.001 | 0.000 | 0.007 |
| 126.9 | A | 0.0000 -0.0675 0.0000 | 0.000 | 0.025 | 0.000 | 0.000 | 0.000 | 0.000 | 0.008 |
| 127.8 | B | -0.0685 0.0000 0.0790 | 0.026 | 0.000 | 0.034 | 0.000 | -0.029 | 0.000 | 0.020 |
| 128.6 | A | 0.0000 0.0711 0.0000 | 0.000 | 0.027 | 0.000 | 0.000 | 0.000 | 0.000 | 0.009 |
| 131.2 | B | 0.0919 0.0000 -0.2121 | 0.044 | 0.000 | 0.232 | 0.000 | -0.100 | 0.000 | 0.092 |
| 132.5 | A | 0.0000 0.1237 0.0000 | 0.000 | 0.077 | 0.000 | 0.000 | 0.000 | 0.000 | 0.026 |
| 134.8 | A | 0.0000 -0.1077 0.0000 | 0.000 | 0.057 | 0.000 | 0.000 | 0.000 | 0.000 | 0.019 |
| 140.6 | A | 0.0000 0.4205 0.0000 | 0.000 | 0.794 | 0.000 | 0.000 | 0.000 | 0.000 | 0.265 |
| 142.6 | B | -0.0099 0.0000 0.2065 | 0.000 | 0.000 | 0.186 | 0.000 | -0.009 | 0.000 | 0.062 |
| 146.7 | A | 0.0000 -0.1466 0.0000 | 0.000 | 0.089 | 0.000 | 0.000 | 0.000 | 0.000 | 0.030 |
| 147.7 | B | -0.0796 0.0000 -0.0497 | 0.026 | 0.000 | 0.010 | 0.000 | 0.016 | 0.000 | 0.012 |
| 150.0 | B | -0.0495 0.0000 -0.5143 | 0.010 | 0.000 | 1.043 | 0.000 | 0.100 | 0.000 | 0.351 |
| 151.0 | A | 0.0000 0.1701 0.0000 | 0.000 | 0.113 | 0.000 | 0.000 | 0.000 | 0.000 | 0.038 |
| 156.8 | A | 0.0000 0.3212 0.0000 | 0.000 | 0.372 | 0.000 | 0.000 | 0.000 | 0.000 | 0.124 |
| 159.6 | A | 0.0000 -0.4193 0.0000 | 0.000 | 0.613 | 0.000 | 0.000 | 0.000 | 0.000 | 0.204 |
| 161.4 | B | 0.1453 0.0000 0.0805 | 0.072 | 0.000 | 0.022 | 0.000 | 0.040 | 0.000 | 0.031 |
| 164.9 | A | 0.0000 -0.0989 0.0000 | 0.000 | 0.032 | 0.000 | 0.000 | 0.000 | 0.000 | 0.011 |
| 168.6 | B | -0.0582 0.0000 -0.1719 | 0.011 | 0.000 | 0.092 | 0.000 | 0.031 | 0.000 | 0.034 |
| 172.9 | A | 0.0000 0.1694 0.0000 | 0.000 | 0.085 | 0.000 | 0.000 | 0.000 | 0.000 | 0.028 |
| 174.0 | B | -0.0101 0.0000 -0.3285 | 0.000 | 0.000 | 0.316 | 0.000 | 0.010 | 0.000 | 0.106 |
| 177.1 | B | -0.0510 0.0000 -0.0772 | 0.007 | 0.000 | 0.017 | 0.000 | 0.011 | 0.000 | 0.008 |
| 178.5 | B | -0.5493 0.0000 0.2974 | 0.840 | 0.000 | 0.246 | 0.000 | -0.455 | 0.000 | 0.362 |
| 180.2 | A | 0.0000 0.1715 0.0000 | 0.000 | 0.080 | 0.000 | 0.000 | 0.000 | 0.000 | 0.027 |
| 182.2 | B | -0.0868 0.0000 -0.0315 | 0.020 | 0.000 | 0.003 | 0.000 | 0.007 | 0.000 | 0.008 |
| 187.0 | A | 0.0000 -0.2943 0.0000 | 0.000 | 0.220 | 0.000 | 0.000 | 0.000 | 0.000 | 0.073 |
| 191.7 | B | 0.0537 0.0000 -0.7701 | 0.007 | 0.000 | 1.432 | 0.000 | -0.100 | 0.000 | 0.480 |
| 194.0 | A | 0.0000 0.3752 0.0000 | 0.000 | 0.332 | 0.000 | 0.000 | 0.000 | 0.000 | 0.111 |
| 197.5 | B | 0.0598 0.0000 0.0214 | 0.008 | 0.000 | 0.001 | 0.000 | 0.003 | 0.000 | 0.003 |
| 203.0 | B | 0.4510 0.0000 0.0975 | 0.438 | 0.000 | 0.020 | 0.000 | 0.095 | 0.000 | 0.153 |
| 204.9 | A | 0.0000 0.0114 0.0000 | 0.000 | 0.000 | 0.000 | 0.000 | 0.000 | 0.000 | 0.000 |
| 208.6 | A | 0.0000 -0.2042 0.0000 | 0.000 | 0.085 | 0.000 | 0.000 | 0.000 | 0.000 | 0.028 |
| 212.2 | B | 0.5815 0.0000 0.0371 | 0.666 | 0.000 | 0.003 | 0.000 | 0.042 | 0.000 | 0.223 |
| 221.9 | A | 0.0000 -0.1041 0.0000 | 0.000 | 0.020 | 0.000 | 0.000 | 0.000 | 0.000 | 0.007 |
| 224.0 | B | 0.0816 0.0000 0.0200 | 0.012 | 0.000 | 0.001 | 0.000 | 0.003 | 0.000 | 0.004 |
| 225.9 | A | 0.0000 0.0071 0.0000 | 0.000 | 0.000 | 0.000 | 0.000 | 0.000 | 0.000 | 0.000 |
| 229.7 | A | 0.0000 -0.2081 0.0000 | 0.000 | 0.073 | 0.000 | 0.000 | 0.000 | 0.000 | 0.024 |
| 232.8 | B | -0.1813 0.0000 -0.2046 | 0.054 | 0.000 | 0.069 | 0.000 | 0.061 | 0.000 | 0.041 |
| 236.7 | A | 0.0000 -0.1663 0.0000 | 0.000 | 0.044 | 0.000 | 0.000 | 0.000 | 0.000 | 0.015 |
| 238.6 | B | -0.0243 0.0000 -0.1969 | 0.001 | 0.000 | 0.060 | 0.000 | 0.007 | 0.000 | 0.020 |
| 242.9 | B | 0.1712 0.0000 0.2311 | 0.044 | 0.000 | 0.080 | 0.000 | 0.059 | 0.000 | 0.041 |
| 247.6 | B | 0.0553 0.0000 0.0075 | 0.004 | 0.000 | 0.000 | 0.000 | 0.001 | 0.000 | 0.002 |
| 250.6 | A | 0.0000 0.0400 0.0000 | 0.000 | 0.002 | 0.000 | 0.000 | 0.000 | 0.000 | 0.001 |
| 254.5 | B | -0.0251 0.0000 -0.0741 | 0.001 | 0.000 | 0.008 | 0.000 | 0.003 | 0.000 | 0.003 |
| 255.1 | A | 0.0000 -0.1662 0.0000 | 0.000 | 0.038 | 0.000 | 0.000 | 0.000 | 0.000 | 0.013 |
| 260.3 | A | 0.0000 -0.0863 0.0000 | 0.000 | 0.010 | 0.000 | 0.000 | 0.000 | 0.000 | 0.003 |
| 260.5 | B | -0.0394 0.0000 0.1314 | 0.002 | 0.000 | 0.023 | 0.000 | -0.007 | 0.000 | 0.008 |
| 263.5 | B | 0.0670 0.0000 -0.0702 | 0.006 | 0.000 | 0.006 | 0.000 | -0.006 | 0.000 | 0.004 |
| 267.6 | A | 0.0000 -0.0106 0.0000 | 0.000 | 0.000 | 0.000 | 0.000 | 0.000 | 0.000 | 0.000 |
| 272.6 | B | 0.0164 0.0000 0.0689 | 0.000 | 0.000 | 0.006 | 0.000 | 0.001 | 0.000 | 0.002 |
| 274.6 | A | 0.0000 0.0438 0.0000 | 0.000 | 0.002 | 0.000 | 0.000 | 0.000 | 0.000 | 0.001 |
| 280.6 | B | 0.0114 0.0000 0.0019 | 0.000 | 0.000 | 0.000 | 0.000 | 0.000 | 0.000 | 0.000 |
| 283.6 | A | 0.0000 0.1136 0.0000 | 0.000 | 0.014 | 0.000 | 0.000 | 0.000 | 0.000 | 0.005 |
| 286.5 | A | 0.0000 0.0883 0.0000 | 0.000 | 0.008 | 0.000 | 0.000 | 0.000 | 0.000 | 0.003 |
| 287.4 | B | 0.0529 0.0000 0.2292 | 0.003 | 0.000 | 0.056 | 0.000 | 0.013 | 0.000 | 0.020 |
| 296.1 | A | 0.0000 0.0127 0.0000 | 0.000 | 0.000 | 0.000 | 0.000 | 0.000 | 0.000 | 0.000 |
| 309.1 | B | -0.0216 0.0000 0.0952 | 0.000 | 0.000 | 0.008 | 0.000 | -0.002 | 0.000 | 0.003 |
| 388.4 | A | 0.0000 0.5615 0.0000 | 0.000 | 0.185 | 0.000 | 0.000 | 0.000 | 0.000 | 0.062 |
| 400.6 | A | 0.0000 0.4914 0.0000 | 0.000 | 0.133 | 0.000 | 0.000 | 0.000 | 0.000 | 0.044 |
| 419.5 | B | 0.3823 0.0000 -0.0158 | 0.074 | 0.000 | 0.000 | 0.000 | -0.003 | 0.000 | 0.025 |
| 436.3 | B | -0.6137 0.0000 0.0904 | 0.176 | 0.000 | 0.004 | 0.000 | -0.026 | 0.000 | 0.060 |
| 464.1 | A | 0.0000 0.9041 0.0000 | 0.000 | 0.337 | 0.000 | 0.000 | 0.000 | 0.000 | 0.112 |
| 468.0 | B | 0.2995 0.0000 -0.0560 | 0.036 | 0.000 | 0.001 | 0.000 | -0.007 | 0.000 | 0.013 |
| 472.9 | B | 0.7416 0.0000 0.3150 | 0.218 | 0.000 | 0.039 | 0.000 | 0.093 | 0.000 | 0.086 |
| 473.1 | A | 0.0000 -0.0770 0.0000 | 0.000 | 0.002 | 0.000 | 0.000 | 0.000 | 0.000 | 0.001 |
| 481.3 | B | -1.2663 0.0000 -0.2902 | 0.614 | 0.000 | 0.032 | 0.000 | 0.141 | 0.000 | 0.215 |
| 482.6 | A | 0.0000 -0.8196 0.0000 | 0.000 | 0.256 | 0.000 | 0.000 | 0.000 | 0.000 | 0.085 |
| 484.1 | B | 0.0881 0.0000 0.6651 | 0.003 | 0.000 | 0.167 | 0.000 | 0.022 | 0.000 | 0.057 |
| 484.9 | A | 0.0000 0.8876 0.0000 | 0.000 | 0.297 | 0.000 | 0.000 | 0.000 | 0.000 | 0.099 |
| 493.2 | B | 0.4224 0.0000 -1.4337 | 0.065 | 0.000 | 0.750 | 0.000 | -0.221 | 0.000 | 0.272 |
| 494.0 | A | 0.0000 -0.2448 0.0000 | 0.000 | 0.022 | 0.000 | 0.000 | 0.000 | 0.000 | 0.007 |
| 500.0 | A | 0.0000 0.0106 0.0000 | 0.000 | 0.000 | 0.000 | 0.000 | 0.000 | 0.000 | 0.000 |
| 506.4 | B | -0.0199 0.0000 0.0340 | 0.000 | 0.000 | 0.000 | 0.000 | 0.000 | 0.000 | 0.000 |
| 508.2 | A | 0.0000 0.2229 0.0000 | 0.000 | 0.017 | 0.000 | 0.000 | 0.000 | 0.000 | 0.006 |
| 508.9 | B | 0.0766 0.0000 -0.1983 | 0.002 | 0.000 | 0.013 | 0.000 | -0.005 | 0.000 | 0.005 |
| 512.5 | B | -0.0359 0.0000 -0.1889 | 0.000 | 0.000 | 0.012 | 0.000 | 0.002 | 0.000 | 0.004 |
| 513.7 | A | 0.0000 0.0596 0.0000 | 0.000 | 0.001 | 0.000 | 0.000 | 0.000 | 0.000 | 0.000 |
| 519.8 | A | 0.0000 -0.1666 0.0000 | 0.000 | 0.009 | 0.000 | 0.000 | 0.000 | 0.000 | 0.003 |
| 591.3 | B | 0.2065 0.0000 0.0334 | 0.011 | 0.000 | 0.000 | 0.000 | 0.002 | 0.000 | 0.004 |
| 607.9 | B | 0.0365 0.0000 0.0532 | 0.000 | 0.000 | 0.001 | 0.000 | 0.000 | 0.000 | 0.000 |
| 614.6 | A | 0.0000 0.0018 0.0000 | 0.000 | 0.000 | 0.000 | 0.000 | 0.000 | 0.000 | 0.000 |
| 630.9 | B | 0.0599 0.0000 0.0048 | 0.001 | 0.000 | 0.000 | 0.000 | 0.000 | 0.000 | 0.000 |
| 635.2 | A | 0.0000 0.0222 0.0000 | 0.000 | 0.000 | 0.000 | 0.000 | 0.000 | 0.000 | 0.000 |
| 639.9 | B | -0.0392 0.0000 0.0512 | 0.000 | 0.000 | 0.001 | 0.000 | 0.000 | 0.000 | 0.000 |
| 649.3 | A | 0.0000 0.0044 0.0000 | 0.000 | 0.000 | 0.000 | 0.000 | 0.000 | 0.000 | 0.000 |

With ε∞, the static permittivity is:

```
 6.676   0.000  -0.266
 0.000   7.526   0.000
-0.266   0.000   7.597
```

Its principal values are 6.60, 7.53 and 7.67, with a mean of 7.27, of which the lattice gives 69%. It is the value at fixed cell shape, harmonic and at 0 K.

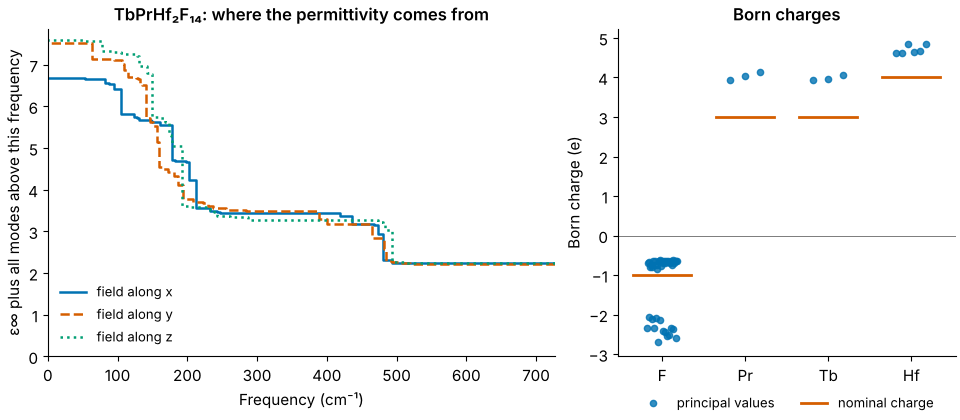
Left: the diagonal entries of the permittivity of ordering F1-1 (P2_1), as ε∞ plus what each real polar mode adds, summed from the highest mode down, so that they reach the static values at zero frequency. Right: the three principal values of the Born charge of each site, by element.

#### Longitudinal modes

A long longitudinal wave of polarisation carries its own field, which stiffens it. For a wave along the unit vector q, the dynamical matrix gains 4π(e²/4πε₀) (q·p)(q·p)′/(V q·ε∞·q) between any two polar modes. The table has the polar modes' frequencies in cm⁻¹, in order, without that field and for waves along each axis. A row needn't be one mode throughout, since the field mixes them.

| No field | q along x | q along y | q along z |
| --- | --- | --- | --- |
| 52.8 | 52.9 | 52.8 | 52.9 |
| 53.0 | 53.0 | 53.0 | 53.0 |
| 60.7 | 60.7 | 60.7 | 60.7 |
| 63.7 | 63.7 | 63.7 | 63.7 |
| 64.0 | 64.0 | 65.5 | 64.0 |
| 66.7 | 66.7 | 66.7 | 66.7 |
| 77.4 | 77.4 | 77.4 | 77.4 |
| 77.5 | 77.5 | 77.5 | 78.6 |
| 81.0 | 81.0 | 81.0 | 81.0 |
| 82.0 | 82.4 | 82.0 | 82.0 |
| 85.1 | 85.1 | 85.1 | 85.1 |
| 87.1 | 87.2 | 87.1 | 87.1 |
| 94.2 | 94.2 | 94.3 | 94.2 |
| 94.6 | 95.2 | 94.6 | 94.8 |
| 104.7 | 105.9 | 104.7 | 104.8 |
| 105.9 | 109.2 | 106.3 | 105.9 |
| 109.5 | 109.5 | 110.1 | 109.5 |
| 110.2 | 110.2 | 110.2 | 110.2 |
| 114.5 | 114.5 | 115.7 | 114.5 |
| 117.2 | 117.2 | 117.2 | 117.2 |
| 123.4 | 124.1 | 123.4 | 123.4 |
| 125.8 | 125.8 | 125.8 | 125.9 |
| 126.9 | 126.9 | 127.0 | 126.9 |
| 127.8 | 128.1 | 127.8 | 127.9 |
| 128.6 | 128.6 | 128.7 | 128.6 |
| 131.2 | 131.7 | 131.2 | 132.4 |
| 132.5 | 132.5 | 132.8 | 132.5 |
| 134.8 | 134.8 | 135.1 | 134.8 |
| 140.6 | 140.6 | 142.6 | 140.6 |
| 142.6 | 142.6 | 144.4 | 143.2 |
| 146.7 | 146.7 | 147.6 | 146.7 |
| 147.7 | 147.9 | 147.7 | 147.7 |
| 150.0 | 150.1 | 150.0 | 151.0 |
| 151.0 | 151.0 | 151.8 | 156.8 |
| 156.8 | 156.8 | 157.8 | 157.2 |
| 159.6 | 159.6 | 161.4 | 159.6 |
| 161.4 | 161.9 | 164.6 | 161.7 |
| 164.9 | 164.9 | 168.6 | 164.9 |
| 168.6 | 168.6 | 169.9 | 169.1 |
| 172.9 | 172.9 | 174.0 | 172.9 |
| 174.0 | 174.0 | 175.6 | 175.6 |
| 177.1 | 177.1 | 177.1 | 177.2 |
| 178.5 | 180.2 | 178.5 | 180.2 |
| 180.2 | 182.0 | 181.7 | 180.8 |
| 182.2 | 186.8 | 182.2 | 182.2 |
| 187.0 | 187.0 | 189.8 | 187.0 |
| 191.7 | 191.8 | 191.7 | 194.0 |
| 194.0 | 194.0 | 197.5 | 197.5 |
| 197.5 | 197.5 | 203.0 | 202.8 |
| 203.0 | 204.9 | 204.8 | 204.9 |
| 204.9 | 206.4 | 205.1 | 208.6 |
| 208.6 | 208.6 | 212.2 | 212.2 |
| 212.2 | 221.9 | 217.1 | 221.9 |
| 221.9 | 223.7 | 223.3 | 223.8 |
| 224.0 | 225.9 | 224.0 | 225.4 |
| 225.9 | 229.7 | 225.9 | 225.9 |
| 229.7 | 230.5 | 232.8 | 229.7 |
| 232.8 | 236.7 | 233.3 | 235.5 |
| 236.7 | 238.5 | 238.6 | 236.7 |
| 238.6 | 240.1 | 242.1 | 240.7 |
| 242.9 | 247.3 | 242.9 | 247.6 |
| 247.6 | 250.6 | 247.6 | 250.6 |
| 250.6 | 254.0 | 250.8 | 253.2 |
| 254.5 | 255.1 | 254.5 | 255.1 |
| 255.1 | 256.1 | 257.6 | 256.9 |
| 260.3 | 260.3 | 260.5 | 260.3 |
| 260.5 | 260.9 | 261.6 | 262.8 |
| 263.5 | 264.6 | 263.5 | 267.3 |
| 267.6 | 267.6 | 267.6 | 267.6 |
| 272.6 | 272.6 | 272.6 | 273.5 |
| 274.6 | 274.6 | 274.8 | 274.6 |
| 280.6 | 280.6 | 280.6 | 280.6 |
| 283.6 | 283.6 | 284.3 | 283.6 |
| 286.5 | 286.5 | 287.2 | 286.5 |
| 287.4 | 287.6 | 287.4 | 293.4 |
| 296.1 | 296.1 | 296.1 | 296.1 |
| 309.1 | 309.2 | 309.1 | 310.0 |
| 388.4 | 388.4 | 392.9 | 388.4 |
| 400.6 | 400.6 | 408.5 | 400.6 |
| 419.5 | 421.4 | 419.5 | 419.5 |
| 436.3 | 441.5 | 436.3 | 436.4 |
| 464.1 | 464.1 | 468.0 | 464.1 |
| 468.0 | 468.4 | 470.6 | 468.0 |
| 472.9 | 473.1 | 472.9 | 473.1 |
| 473.1 | 475.1 | 473.2 | 473.5 |
| 481.3 | 482.6 | 481.3 | 481.5 |
| 482.6 | 484.1 | 483.7 | 482.6 |
| 484.1 | 484.9 | 484.1 | 484.9 |
| 484.9 | 492.1 | 493.2 | 485.8 |
| 493.2 | 494.0 | 493.7 | 494.0 |
| 494.0 | 500.0 | 500.0 | 500.0 |
| 500.0 | 506.4 | 506.4 | 506.4 |
| 506.4 | 508.2 | 507.5 | 508.2 |
| 508.2 | 508.8 | 508.9 | 508.6 |
| 508.9 | 512.4 | 512.5 | 512.2 |
| 512.5 | 513.7 | 513.7 | 513.7 |
| 513.7 | 519.8 | 519.3 | 519.8 |
| 519.8 | 582.5 | 591.3 | 591.1 |
| 591.3 | 606.6 | 597.9 | 605.8 |
| 607.9 | 610.7 | 607.9 | 612.9 |
| 614.6 | 614.6 | 614.6 | 614.6 |
| 630.9 | 631.6 | 630.9 | 630.9 |
| 635.2 | 635.2 | 635.3 | 635.2 |
| 639.9 | 640.1 | 639.9 | 640.3 |
| 649.3 | 649.3 | 649.3 | 649.3 |

The Lyddane–Sachs–Teller relation checks the bookkeeping: the product of the squared frequencies with the field, over that without it, has to equal ε(0)/ε∞ along q. Along x the product is 2.982, and 6.676/2.239 = 2.982. Along y the product is 3.375, and 7.526/2.230 = 3.375. Along z the product is 3.376, and 7.597/2.250 = 3.376.

Over all directions the highest polar vibration reaches 649 cm⁻¹, against 649 without the field.

#### Error bars

The response was calculated again on the same structure on a mesh of 5×3×3, to see how much rests on the k-points. That run printed:

```
  ε∞ (high-frequency dielectric tensor):
        2.239475     0.000000    -0.007743
        0.000000     2.229668    -0.000000
       -0.007743    -0.000000     2.250238
  Born effective charges Z* (e; rows j = field, columns β = displacement):
    site 0:
        -0.83301   -0.30960   -0.32358
        -0.31473   -1.39265   -0.77502
        -0.30798   -0.77012   -1.47052
    site 1:
        -1.44851    0.61960    0.08040
         0.66114   -1.38455   -0.04249
         0.03841   -0.01269   -0.77977
    site 2:
        -1.41995   -0.02658    0.66178
         0.03309   -0.64871   -0.03665
         0.66545    0.00327   -1.47980
    site 3:
        -0.73275   -0.29758   -0.21070
        -0.28489   -1.57232   -0.75492
        -0.19758   -0.76550   -1.40428
    site 4:
        -1.49449   -0.59359    0.05127
        -0.65054   -1.43555    0.07570
         0.01833    0.04358   -0.74059
    site 5:
        -0.83301    0.30960   -0.32358
         0.31473   -1.39265    0.77502
        -0.30798    0.77012   -1.47052
    site 6:
        -0.73275    0.29758   -0.21070
         0.28489   -1.57232    0.75492
        -0.19758    0.76550   -1.40428
    site 7:
        -2.17130   -0.06509    0.89171
        -0.02596   -0.62766    0.02425
         0.87117    0.02831   -1.14947
    site 8:
        -1.40032   -0.01738    0.68531
         0.03617   -0.65097   -0.04026
         0.67735   -0.00454   -1.51281
    site 9:
        -0.98951    0.50669   -0.44506
         0.48588   -1.55968    0.72650
        -0.41405    0.69538   -1.21367
    site 10:
        -1.02628    0.52832   -0.42511
         0.55688   -1.54508    0.71960
        -0.44102    0.70113   -1.20619
    site 11:
        -1.07368   -0.56153   -0.56837
        -0.55939   -1.41506   -0.74289
        -0.54251   -0.69606   -1.38369
    site 12:
        -1.09012   -0.57103   -0.52037
        -0.59179   -1.43004   -0.69388
        -0.55749   -0.70463   -1.34197
    site 13:
        -2.17130    0.06509    0.89171
         0.02596   -0.62766   -0.02425
         0.87117   -0.02831   -1.14947
    site 14:
        -0.72289   -0.30261   -0.22739
        -0.27619   -1.54993   -0.76615
        -0.20171   -0.75935   -1.42570
    site 15:
        -1.49449    0.59359    0.05127
         0.65054   -1.43555   -0.07570
         0.01833   -0.04358   -0.74059
    site 16:
        -1.40032    0.01738    0.68531
        -0.03617   -0.65097    0.04026
         0.67735    0.00454   -1.51281
    site 17:
        -0.80895   -0.30197   -0.31594
        -0.32280   -1.37835   -0.81325
        -0.29754   -0.76062   -1.50269
    site 18:
        -1.44851   -0.61960    0.08040
        -0.66114   -1.38455    0.04249
         0.03841    0.01269   -0.77977
    site 19:
        -0.72289    0.30261   -0.22739
         0.27619   -1.54993    0.76615
        -0.20171    0.75935   -1.42570
    site 20:
        -0.80895    0.30197   -0.31594
         0.32280   -1.37835    0.81325
        -0.29754    0.76062   -1.50269
    site 21:
        -2.14005    0.03868    0.78539
         0.01361   -0.63870   -0.01753
         0.84637   -0.01904   -1.10260
    site 22:
        -1.41995    0.02658    0.66178
        -0.03309   -0.64871    0.03665
         0.66545   -0.00327   -1.47980
    site 23:
        -1.09012    0.57103   -0.52037
         0.59179   -1.43004    0.69388
        -0.55749    0.70463   -1.34197
    site 24:
        -1.07368    0.56153   -0.56837
         0.55939   -1.41506    0.74289
        -0.54251    0.69606   -1.38369
    site 25:
        -1.02628   -0.52832   -0.42511
        -0.55688   -1.54508   -0.71960
        -0.44102   -0.70113   -1.20619
    site 26:
        -0.98951   -0.50669   -0.44506
        -0.48588   -1.55968   -0.72650
        -0.41405   -0.69538   -1.21367
    site 27:
        -2.14005   -0.03868    0.78539
        -0.01361   -0.63870    0.01753
         0.84637    0.01904   -1.10260
    site 28:
         4.07124    0.17785   -0.08583
        -0.07320    3.97188   -0.06324
         0.01290   -0.01973    4.05522
    site 29:
         4.07124   -0.17785   -0.08583
         0.07320    3.97188    0.06324
         0.01290    0.01973    4.05522
    site 30:
         4.00566    0.12298   -0.08078
        -0.04259    3.97131   -0.03492
         0.01828   -0.02599    3.97730
    site 31:
         4.00566   -0.12298   -0.08078
         0.04259    3.97131    0.03492
         0.01828    0.02599    3.97730
    site 32:
         4.62843   -0.06712    0.02348
         0.07787    4.62890    0.10700
        -0.08464   -0.13984    4.83176
    site 33:
         4.64647   -0.08588    0.02381
         0.09625    4.65717    0.13949
        -0.10374   -0.14533    4.84945
    site 34:
         4.64647    0.08588    0.02381
        -0.09625    4.65717   -0.13949
        -0.10374    0.14533    4.84945
    site 35:
         4.62843    0.06712    0.02348
        -0.07787    4.62890   -0.10700
        -0.08464    0.13984    4.83176
  Z* charge neutrality: 1.627e-4 e pre-enforcement
```

Its mean ε∞ is 2.2398, and its Born charges differ from the first run's by at most 0.001 e.

The response was calculated again on the same structure in HSE06, from a mesh of 3×2×2, to see how much rests on the functional. That run printed:

```
  ε∞ (high-frequency dielectric tensor):
        2.160562     0.000000    -0.006951
        0.000000     2.152209    -0.000000
       -0.006951    -0.000000     2.171393
  Born effective charges Z* (e; rows j = field, columns β = displacement):
    site 0:
        -0.83627   -0.30046   -0.31431
        -0.30646   -1.38181   -0.75610
        -0.30042   -0.75164   -1.45742
    site 1:
        -1.44069    0.60591    0.07776
         0.64481   -1.37421   -0.04112
         0.03854   -0.01341   -0.78510
    site 2:
        -1.40832   -0.02427    0.64467
         0.02978   -0.65655   -0.03408
         0.65071    0.00162   -1.46927
    site 3:
        -0.73752   -0.28879   -0.20535
        -0.27709   -1.55364   -0.73384
        -0.19334   -0.74336   -1.39071
    site 4:
        -1.48312   -0.57794    0.04916
        -0.63039   -1.42101    0.07246
         0.01844    0.04293   -0.74896
    site 5:
        -0.83627    0.30046   -0.31431
         0.30646   -1.38181    0.75610
        -0.30042    0.75164   -1.45742
    site 6:
        -0.73752    0.28879   -0.20535
         0.27709   -1.55364    0.73384
        -0.19334    0.74336   -1.39071
    site 7:
        -2.13327   -0.06215    0.86453
        -0.02548   -0.63567    0.02391
         0.84681    0.02738   -1.14222
    site 8:
        -1.38991   -0.01567    0.66671
         0.03335   -0.65901   -0.03784
         0.66176   -0.00566   -1.50031
    site 9:
        -0.98797    0.49257   -0.43129
         0.47169   -1.54192    0.70445
        -0.40295    0.67802   -1.20611
    site 10:
        -1.02411    0.51632   -0.41452
         0.54072   -1.52865    0.69831
        -0.42885    0.68297   -1.19770
    site 11:
        -1.06666   -0.54438   -0.54952
        -0.54302   -1.39924   -0.71922
        -0.52649   -0.67631   -1.37017
    site 12:
        -1.08400   -0.55621   -0.50598
        -0.57470   -1.41481   -0.67465
        -0.53955   -0.68439   -1.32796
    site 13:
        -2.13327    0.06215    0.86453
         0.02548   -0.63567   -0.02391
         0.84681   -0.02738   -1.14222
    site 14:
        -0.72893   -0.29388   -0.22092
        -0.26953   -1.53230   -0.74392
        -0.19753   -0.73825   -1.41205
    site 15:
        -1.48312    0.57794    0.04916
         0.63039   -1.42101   -0.07246
         0.01844   -0.04293   -0.74896
    site 16:
        -1.38991    0.01567    0.66671
        -0.03335   -0.65901    0.03784
         0.66176    0.00566   -1.50031
    site 17:
        -0.81402   -0.29351   -0.30731
        -0.31357   -1.36747   -0.79023
        -0.29097   -0.74226   -1.48889
    site 18:
        -1.44069   -0.60591    0.07776
        -0.64481   -1.37421    0.04112
         0.03854    0.01341   -0.78510
    site 19:
        -0.72893    0.29388   -0.22092
         0.26953   -1.53230    0.74392
        -0.19753    0.73825   -1.41205
    site 20:
        -0.81402    0.29351   -0.30731
         0.31357   -1.36747    0.79023
        -0.29097    0.74226   -1.48889
    site 21:
        -2.10899    0.03644    0.76632
         0.01316   -0.64642   -0.01692
         0.82242   -0.01801   -1.09699
    site 22:
        -1.40832    0.02427    0.64467
        -0.02978   -0.65655    0.03408
         0.65071   -0.00162   -1.46927
    site 23:
        -1.08400    0.55621   -0.50598
         0.57470   -1.41481    0.67465
        -0.53955    0.68439   -1.32796
    site 24:
        -1.06666    0.54438   -0.54952
         0.54302   -1.39924    0.71922
        -0.52649    0.67631   -1.37017
    site 25:
        -1.02411   -0.51632   -0.41452
        -0.54072   -1.52865   -0.69831
        -0.42885   -0.68297   -1.19770
    site 26:
        -0.98797   -0.49257   -0.43129
        -0.47169   -1.54192   -0.70445
        -0.40295   -0.67802   -1.20611
    site 27:
        -2.10899   -0.03644    0.76632
        -0.01316   -0.64642    0.01692
         0.82242    0.01801   -1.09699
    site 28:
         4.03052    0.17054   -0.08214
        -0.06347    3.92959   -0.06332
         0.01094   -0.02202    4.01683
    site 29:
         4.03052   -0.17054   -0.08214
         0.06347    3.92959    0.06332
         0.01094    0.02202    4.01683
    site 30:
         3.96894    0.11927   -0.07816
        -0.03762    3.93180   -0.03611
         0.01470   -0.02725    3.93977
    site 31:
         3.96894   -0.11927   -0.07816
         0.03762    3.93180    0.03611
         0.01470    0.02725    3.93977
    site 32:
         4.61654   -0.06488    0.02052
         0.07508    4.61267    0.10110
        -0.08252   -0.13240    4.81011
    site 33:
         4.62775   -0.08243    0.01984
         0.09307    4.63863    0.13188
        -0.10168   -0.13654    4.82714
    site 34:
         4.62775    0.08243    0.01984
        -0.09307    4.63863   -0.13188
        -0.10168    0.13654    4.82714
    site 35:
         4.61654    0.06488    0.02052
        -0.07508    4.61267   -0.10110
        -0.08252    0.13240    4.81011
  Z* charge neutrality: 4.156e-6 e pre-enforcement
```

Its mean ε∞ is 2.1614, and its Born charges differ from the first run's by at most 0.043 e.

The mean of ε∞ is 2.24 ± 0.01. None of the tests changes it in these digits. With the field's response in HSE06 instead it is 2.16, which the error bar leaves out.

The mean static permittivity is 7.27 ± 0.01. Worked out again, it changes by 0.009 with every frequency raised by 0.05%, as the tests moved the first frozen mode, with its noise added in quadrature. With the field's response in HSE06 instead it is 7.16, which the error bar leaves out.

The error bars are numerical, and rounded up. They leave out the functional's own error, which is usually the larger, and all effects of temperature.

Weighted over these orderings, which stand for 95% of the polymorph, the mean of ε∞ is 2.24 ± 0.01, with a spread among them of 0.00, and that of the static permittivity is 7.2 ± 0.1, with a spread among them of 0.0.


```
Our DFT code, r²SCAN, ε∞ and the Born charges: 36 atoms (P-1 at rest), 4×2×2 k-points, 500 eV, 58 s on one NVIDIA H100 GPU
Our DFT code, HSE06, ε∞ and the Born charges: 36 atoms (P-1 at rest), 3×2×2 k-points, 500 eV, 104 s on one NVIDIA H100 GPU
Our DFT code, r²SCAN, ε∞ and the Born charges on the finer mesh: 36 atoms (P-1 at rest), 5×3×3 k-points, 500 eV, 132 s on one NVIDIA H100 GPU
Our DFT code, r²SCAN, ε∞ and the Born charges: 36 atoms (P2_1 at rest), 4×2×2 k-points, 500 eV, 48 s on one NVIDIA H100 GPU
Our DFT code, HSE06, ε∞ and the Born charges: 36 atoms (P2_1 at rest), 3×2×2 k-points, 500 eV, 94 s on one NVIDIA H100 GPU
Our DFT code, r²SCAN, ε∞ and the Born charges on the finer mesh: 36 atoms (P2_1 at rest), 5×3×3 k-points, 500 eV, 94 s on one NVIDIA H100 GPU
```

### Limits

The static value is harmonic, at 0 K and fixed cell shape, and leaves out any conduction by ions or electrons.

## Infrared spectrum and reflectivity: polymorph F1 of TbPrHf2F14

Polymorph F1 of TbPrHf2F14 has several orderings, and each that is calculated stands for those nearest to it. At 300 K, ordering F1-2 (P-1) stands for 68% and ordering F1-1 (P2_1) stands for 26% of the polymorph. Orderings that stand for the other 5% weren't taken further.

### Ordering F1-2 (P-1)

#### The lines

A vibration absorbs infrared light if it moves charge. Its dipole p is the sum over the atoms of the Born charge times the mass-weighted eigenvector over the root of the mass. The modes are from r²SCAN+rVV10 and the Born charges from r²SCAN, both in our DFT code. A line's strength, averaged over directions, is 974.88 |p|² in km/mol of cells, with p in e/√amu. For the strongest, at 491 cm⁻¹ (Au), that is 974.88 × 2.57051 = 2505.9 km/mol, or 1253.0 for each of the cell's 2 formula units.

The log of the vibrations tells of the 4f electrons.

| cm⁻¹ | µm | Symmetry | Strength (km/mol per formula unit) | Share of all (%) | Share along x, y, z (%) | Kinetic energy and motion |
| --- | --- | --- | --- | --- | --- | --- |
| 64.5 | 155.1 | Au | 8.56 | 0.1 | 93 3 4 | F 76%, Hf 20% |
| 76.3 | 131.1 | Au | 7.58 | 0.1 | 3 0 97 | F 53%, Hf 46% |
| 85.5 | 117.0 | Au | 0.993 | 0.0 | 22 0 78 | F 51%, Hf 24% |
| 93.9 | 106.5 | Au | 6.02 | 0.1 | 4 67 29 | F 88% |
| 102.4 | 97.6 | Au | 39.2 | 0.6 | 21 74 5 | F 75%, Hf 16% |
| 108.7 | 92.0 | Au | 20.5 | 0.3 | 27 72 1 | F 52%, Hf 36% |
| 113.5 | 88.1 | Au | 7.49 | 0.1 | 72 24 4 | F 85% |
| 120.1 | 83.2 | Au | 4.54 | 0.1 | 8 6 85 | F 90% |
| 128.7 | 77.7 | Au | 31.4 | 0.5 | 13 23 65 | F 58%, Tb 19% |
| 130.3 | 76.7 | Au | 1.73 | 0.0 | 7 79 14 | F 71%, Hf 19% |
| 132.8 | 75.3 | Au | 3.60 | 0.1 | 86 3 11 | F 60%, Tb 21% |
| 139.5 | 71.7 | Au | 115 | 1.9 | 79 1 21 | F 68%, Pr 20% |
| 144.1 | 69.4 | Au | 37.8 | 0.6 | 95 0 5 | F 53%, Hf 23%, Pr 18% |
| 149.5 | 66.9 | Au | 66.8 | 1.1 | 2 1 97 | F 66% |
| 153.8 | 65.0 | Au | 127 | 2.1 | 54 0 45 | F 75% |
| 156.4 | 63.9 | Au | 70.9 | 1.2 | 74 2 24 | F 78% |
| 158.4 | 63.1 | Au | 1.20 | 0.0 | 83 3 14 | F 67% |
| 161.9 | 61.8 | Au | 25.8 | 0.4 | 29 15 56 | F 77% |
| 167.1 | 59.8 | Au | 15.0 | 0.2 | 1 70 29 | F 88% |
| 174.2 | 57.4 | Au | 104 | 1.7 | 30 17 53 | F 81% |
| 179.5 | 55.7 | Au | 198 | 3.3 | 7 66 27 | F 67%, Pr 16% |
| 190.4 | 52.5 | Au | 153 | 2.5 | 61 7 32 | F 80% |
| 193.1 | 51.8 | Au | 218 | 3.6 | 0 1 99 | F 83% |
| 197.0 | 50.8 | Au | 12.1 | 0.2 | 87 4 9 | F 78% |
| 208.8 | 47.9 | Au | 262 | 4.3 | 1 99 1 | F 79%, Hf 19% |
| 209.7 | 47.7 | Au | 18.5 | 0.3 | 48 22 30 | F 77%, Hf 15% |
| 221.6 | 45.1 | Au | 3.11 | 0.1 | 1 17 82 | F 69% |
| 223.0 | 44.8 | Au | 46.3 | 0.8 | 95 4 1 | F 65%, Tb 17% |
| 236.2 | 42.3 | Au | 16.7 | 0.3 | 0 29 71 | F 81% |
| 239.4 | 41.8 | Au | 53.0 | 0.9 | 14 42 44 | F 71% |
| 242.0 | 41.3 | Au | 17.5 | 0.3 | 28 6 65 | F 81% |
| 255.9 | 39.1 | Au | 21.1 | 0.3 | 71 8 21 | F 84% |
| 260.0 | 38.5 | Au | 6.01 | 0.1 | 7 30 63 | F 92% |
| 272.5 | 36.7 | Au | 6.68 | 0.1 | 1 1 98 | F 96% |
| 279.4 | 35.8 | Au | 5.10 | 0.1 | 99 0 0 | F 95% |
| 286.9 | 34.9 | Au | 29.3 | 0.5 | 11 2 87 | F 89% |
| 289.5 | 34.5 | Au | 16.2 | 0.3 | 11 0 89 | F 92% |
| 398.1 | 25.1 | Au | 282 | 4.7 | 100 0 0 | F 96% |
| 436.6 | 22.9 | Au | 256 | 4.2 | 0 98 2 | F 96% |
| 464.6 | 21.5 | Au | 433 | 7.1 | 98 2 0 | F 89%; stretches Hf–F |
| 472.4 | 21.2 | Au | 289 | 4.8 | 0 77 23 | F 89%; stretches Hf–F |
| 480.1 | 20.8 | Au | 926 | 15.3 | 0 91 9 | F 90%; stretches Hf–F |
| 484.3 | 20.6 | Au | 703 | 11.6 | 99 0 0 | F 90%; stretches Hf–F |
| 490.6 | 20.4 | Au | 1253 | 20.7 | 0 9 90 | F 90%; stretches Hf–F |
| 507.6 | 19.7 | Au | 31.0 | 0.5 | 89 1 10 | F 100%; stretches Hf–F |
| 510.7 | 19.6 | Au | 35.8 | 0.6 | 19 0 81 | F 99%; stretches Hf–F |
| 518.1 | 19.3 | Au | 40.0 | 0.7 | 23 5 73 | F 99%; stretches Hf–F |
| 592.3 | 16.9 | Au | 19.6 | 0.3 | 0 94 6 | F 99%; stretches Hf–F |
| 614.8 | 16.3 | Au | 2.35 | 0.0 | 0 98 2 | F 89%; stretches Hf–F |
| 629.8 | 15.9 | Au | 1.73 | 0.0 | 12 88 1 | F 100%; stretches Hf–F |
| 634.7 | 15.8 | Au | 0.557 | 0.0 | 37 31 33 | F 98%; stretches Hf–F |

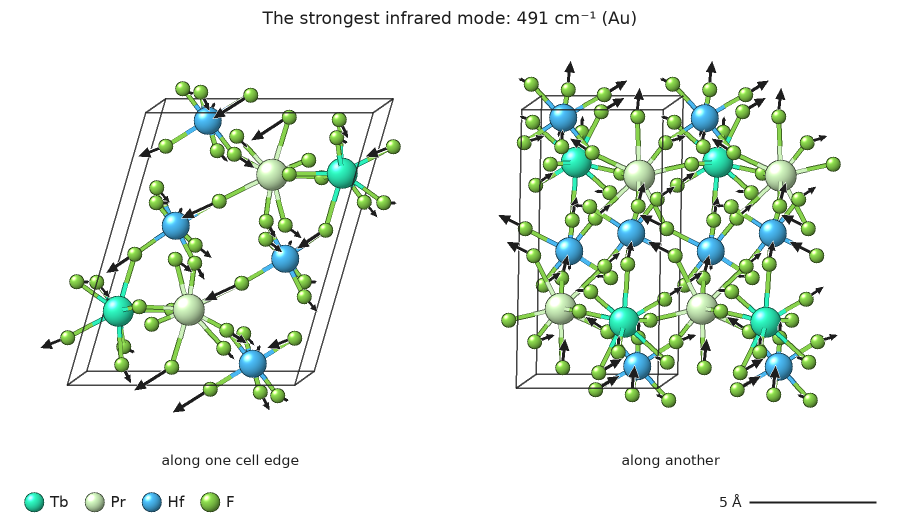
The strongest infrared mode of ordering F1-2 (P-1), at 491 cm⁻¹ (Au). Its kinetic energy and motion: F 90%; stretches Hf–F. The arrows give the atoms' displacements, much enlarged and seen along two edges of the cell. Those under 15% of the largest are left out.

#### The spectrum

A line's oscillator tensor is S(αβ) = 4π(e²/4πε₀) p(α) p(β)/V, with e²/4πε₀ = 14.400 eV Å and V = 554.53 Å³, times 521.47² to put it in cm⁻². With ε∞, from the permittivity's run, in the last row:

| cm⁻¹ | S xx | yy | zz | yz | xz | xy |
| --- | --- | --- | --- | --- | --- | --- |
| 64.5 | 1447 | 44 | 68 | 55 | 314 | 252 |
| 76.3 | 43 | 1 | 1335 | -33 | -240 | 6 |
| 85.5 | 40 | 0 | 141 | -6 | 75 | -3 |
| 93.9 | 43 | 734 | 319 | -484 | -117 | 177 |
| 102.4 | 1501 | 5265 | 366 | 1388 | 741 | 2812 |
| 108.7 | 1024 | 2694 | 20 | -232 | 143 | -1661 |
| 113.5 | 977 | 328 | 57 | -137 | -237 | 566 |
| 120.1 | 68 | 53 | 706 | -194 | -219 | 60 |
| 128.7 | 742 | 1289 | 3691 | 2181 | -1655 | -978 |
| 130.3 | 23 | 250 | 43 | -104 | -31 | 75 |
| 132.8 | 563 | 19 | 74 | -38 | 204 | -104 |
| 139.5 | 16467 | 172 | 4296 | 859 | 8411 | 1681 |
| 144.1 | 6566 | 9 | 311 | 51 | -1428 | -237 |
| 149.5 | 265 | 140 | 11757 | -1283 | 1765 | -193 |
| 153.8 | 12530 | 84 | 10473 | 937 | -11456 | -1025 |
| 156.4 | 9528 | 304 | 3075 | -968 | 5413 | -1703 |
| 158.4 | 181 | 7 | 31 | 14 | 75 | 34 |
| 161.9 | 1342 | 704 | 2653 | -1367 | -1887 | 972 |
| 167.1 | 25 | 1905 | 803 | 1237 | -141 | -218 |
| 174.2 | 5637 | 3171 | 10112 | -5663 | -7550 | 4228 |
| 179.5 | 2384 | 23799 | 9914 | 15361 | -4862 | -7533 |
| 190.4 | 17046 | 1908 | 8934 | 4129 | 12340 | 5703 |
| 193.1 | 1 | 414 | 39344 | -4037 | -178 | 18 |
| 197.0 | 1907 | 94 | 197 | -136 | 613 | -424 |
| 208.8 | 361 | 47097 | 257 | -3482 | 305 | -4122 |
| 209.7 | 1632 | 743 | 1000 | 862 | 1277 | 1101 |
| 221.6 | 3 | 97 | 466 | 213 | -38 | -17 |
| 223.0 | 7966 | 361 | 94 | -184 | 867 | -1695 |
| 236.2 | 12 | 867 | 2157 | -1367 | -161 | 102 |
| 239.4 | 1324 | 4071 | 4248 | -4158 | -2371 | 2321 |
| 242.0 | 899 | 201 | 2081 | -647 | 1368 | -425 |
| 255.9 | 2721 | 306 | 822 | -501 | -1496 | 912 |
| 260.0 | 78 | 328 | 688 | 475 | -232 | -160 |
| 272.5 | 14 | 10 | 1193 | -107 | -131 | 12 |
| 279.4 | 921 | 4 | 2 | -3 | -42 | 63 |
| 286.9 | 592 | 110 | 4626 | -713 | 1655 | -255 |
| 289.5 | 324 | 2 | 2629 | -63 | -922 | 22 |
| 398.1 | 51143 | 252 | 0 | -2 | 29 | -3587 |
| 436.6 | 148 | 45661 | 794 | 6023 | -342 | -2596 |
| 464.6 | 77310 | 1221 | 210 | 507 | 4033 | 9716 |
| 472.4 | 2 | 40769 | 11893 | -22020 | 153 | -282 |
| 480.1 | 447 | 153383 | 14735 | -47541 | -2568 | 8285 |
| 484.3 | 126991 | 481 | 554 | -516 | 8391 | -7813 |
| 490.6 | 871 | 20939 | 206286 | 65722 | -13407 | -4271 |
| 507.6 | 5044 | 33 | 566 | -137 | -1690 | 410 |
| 510.7 | 1232 | 23 | 5259 | 348 | 2546 | 168 |
| 518.1 | 1651 | 338 | 5287 | 1337 | 2954 | 747 |
| 592.3 | 7 | 3362 | 204 | -828 | -36 | 148 |
| 614.8 | 0 | 418 | 9 | -62 | 2 | -11 |
| 629.8 | 36 | 275 | 3 | -28 | -10 | 100 |
| 634.7 | 37 | 31 | 33 | -32 | 35 | -34 |
| ε∞ | 2.230 | 2.239 | 2.249 | 0.007 | 0.000 | 0.001 |

Each line is a damped oscillator, which adds S/(ω₀² − ω² − iγω) to ε∞. A harmonic calculation gives no γ, so for drawing and tabulating the curves it is set to 3 cm⁻¹ plus 2% of ω₀, which is a setting and not a result. The peaks' heights rest on that, and their areas don't. With the complex index N = √ε, the reflectivity at normal incidence is |(N − 1)/(N + 1)|² and the absorption coefficient is 4πω Im N, with ω in cm⁻¹. Where a line is strong enough for its longitudinal frequency to lie well above it compared with the damping, the real part of the permittivity along its polarisation is negative over much of the range between the two, so light of that polarisation is strongly reflected there (a reststrahlen band), with a peak reflectivity that depends on the assumed damping. The permittivity has off-diagonal entries, which mix the polarisations, so these curves from its diagonal are approximate.

| cm⁻¹ | ε xx (real, imaginary) | ε yy (real, imaginary) | ε zz (real, imaginary) | Reflectivity along x, y, z (%) | Mean absorption (cm⁻¹) |
| --- | --- | --- | --- | --- | --- |
| 8 | 7.50, 0.01 | 6.64, 0.01 | 7.63, 0.01 | 21.6 19.4 21.9 | 0.176 |
| 16 | 7.55, 0.02 | 6.67, 0.02 | 7.67, 0.02 | 21.8 19.5 22.0 | 0.725 |
| 24 | 7.64, 0.04 | 6.72, 0.02 | 7.74, 0.03 | 22.0 19.6 22.2 | 1.71 |
| 32 | 7.78, 0.06 | 6.79, 0.03 | 7.84, 0.04 | 22.3 19.8 22.4 | 3.29 |
| 40 | 7.99, 0.09 | 6.90, 0.05 | 7.99, 0.06 | 22.8 20.1 22.8 | 5.85 |
| 48 | 8.35, 0.15 | 7.05, 0.06 | 8.19, 0.09 | 23.6 20.5 23.2 | 10.6 |
| 56 | 9.11, 0.40 | 7.25, 0.09 | 8.50, 0.14 | 25.3 21.0 23.9 | 24.9 |
| 64 | 9.14, 5.13 | 7.51, 0.26 | 8.97, 0.46 | 29.4 21.7 25.0 | 253 |
| 72 | 7.09, 0.56 | 7.81, 0.17 | 10.07, 1.01 | 20.7 22.4 27.3 | 88.7 |
| 80 | 8.11, 0.34 | 8.44, 0.28 | 7.21, 1.25 | 23.1 23.8 21.4 | 114 |
| 88 | 8.96, 0.41 | 9.66, 0.70 | 8.47, 0.60 | 25.0 26.4 24.0 | 104 |
| 96 | 10.25, 0.81 | 10.60, 2.56 | 8.91, 0.79 | 27.6 29.0 24.9 | 261 |
| 104 | 9.38, 2.98 | 4.38, 8.68 | 9.44, 0.93 | 27.2 33.7 26.0 | 987 |
| 112 | 9.73, 2.66 | 2.71, 3.11 | 10.86, 0.76 | 27.6 16.2 28.6 | 647 |
| 120 | 11.06, 1.44 | 5.26, 0.96 | 12.41, 2.15 | 29.2 15.9 31.6 | 366 |
| 128 | 14.86, 3.20 | 6.60, 2.33 | 13.70, 6.02 | 35.3 21.1 35.7 | 887 |
| 136 | 21.49, 10.70 | 6.32, 0.78 | 14.50, 4.33 | 44.8 18.8 35.4 | 1048 |
| 144 | 3.30, 15.74 | 7.53, 0.65 | 15.51, 6.74 | 46.6 21.8 38.0 | 2101 |
| 152 | 10.37, 15.88 | 8.95, 0.99 | 8.88, 18.37 | 44.5 25.1 47.3 | 2954 |
| 160 | -6.41, 9.11 | 10.76, 1.94 | 2.55, 7.83 | 59.6 28.9 33.1 | 3313 |
| 168 | 0.58, 3.51 | 12.40, 4.33 | 8.33, 5.70 | 22.6 32.8 29.3 | 1946 |
| 176 | 0.89, 6.28 | 15.75, 12.45 | 7.43, 13.00 | 31.8 42.7 40.9 | 3734 |
| 184 | 3.88, 4.73 | -1.64, 8.38 | 7.27, 9.44 | 22.8 44.0 35.2 | 3730 |
| 192 | -4.27, 11.82 | 4.38, 4.38 | 4.38, 33.73 | 53.8 22.0 60.0 | 6195 |
| 200 | -3.10, 2.89 | 11.03, 5.49 | -13.68, 7.41 | 55.3 32.2 79.0 | 5481 |
| 208 | 0.01, 2.25 | 7.64, 31.03 | -6.27, 2.89 | 20.9 57.5 75.1 | 6197 |
| 216 | 1.30, 1.88 | -10.57, 6.70 | -3.45, 1.44 | 10.2 74.5 72.3 | 5423 |
| 224 | -0.69, 4.92 | -4.47, 2.28 | -1.41, 1.23 | 34.2 70.4 49.9 | 4824 |
| 232 | -0.20, 1.22 | -1.32, 1.64 | 0.69, 1.70 | 21.6 42.5 11.6 | 2830 |
| 240 | 0.72, 1.58 | -1.52, 3.00 | -0.76, 4.09 | 10.5 38.9 32.8 | 3863 |
| 248 | 1.11, 0.82 | -0.97, 0.86 | -1.11, 1.24 | 3.2 47.9 43.4 | 2710 |
| 256 | 1.27, 1.62 | 0.08, 0.64 | 0.09, 1.09 | 8.5 15.4 15.3 | 2002 |
| 264 | 1.27, 0.52 | 0.57, 0.39 | 0.54, 0.72 | 1.6 3.1 5.6 | 991 |
| 272 | 1.95, 0.38 | 1.14, 0.25 | 1.26, 0.99 | 3.1 0.4 4.2 | 756 |
| 280 | 2.19, 0.65 | 1.58, 0.21 | 1.93, 1.03 | 4.7 1.4 5.3 | 774 |
| 288 | 2.25, 0.57 | 1.90, 0.21 | 1.01, 2.86 | 4.7 2.6 17.3 | 1533 |
| 296 | 2.47, 0.26 | 2.19, 0.16 | 0.29, 0.82 | 5.0 3.8 10.3 | 834 |
| 304 | 2.82, 0.18 | 2.46, 0.14 | 1.04, 0.33 | 6.5 4.9 0.7 | 332 |
| 312 | 3.11, 0.17 | 2.71, 0.13 | 1.51, 0.22 | 7.7 6.0 1.2 | 229 |
| 320 | 3.39, 0.17 | 2.94, 0.13 | 1.85, 0.17 | 8.8 7.0 2.4 | 196 |
| 328 | 3.67, 0.18 | 3.16, 0.13 | 2.13, 0.15 | 9.9 7.9 3.5 | 185 |
| 336 | 3.97, 0.20 | 3.39, 0.14 | 2.38, 0.14 | 11.0 8.8 4.6 | 186 |
| 344 | 4.29, 0.23 | 3.61, 0.15 | 2.61, 0.13 | 12.2 9.7 5.6 | 196 |
| 352 | 4.67, 0.28 | 3.85, 0.16 | 2.83, 0.13 | 13.5 10.6 6.5 | 215 |
| 360 | 5.13, 0.37 | 4.10, 0.18 | 3.04, 0.14 | 15.1 11.5 7.4 | 248 |
| 368 | 5.75, 0.52 | 4.38, 0.21 | 3.26, 0.15 | 17.0 12.5 8.3 | 304 |
| 376 | 6.63, 0.84 | 4.69, 0.24 | 3.49, 0.16 | 19.7 13.6 9.2 | 410 |
| 384 | 8.09, 1.72 | 5.06, 0.29 | 3.72, 0.17 | 23.7 14.8 10.1 | 662 |
| 392 | 10.23, 5.47 | 5.50, 0.38 | 3.98, 0.20 | 31.2 16.2 11.1 | 1574 |
| 400 | 1.06, 10.70 | 6.00, 0.52 | 4.27, 0.23 | 41.5 17.8 12.1 | 3957 |
| 408 | 0.14, 3.06 | 6.70, 0.67 | 4.60, 0.27 | 23.3 19.8 13.3 | 2396 |
| 416 | 2.29, 1.41 | 7.74, 1.04 | 4.99, 0.33 | 7.8 22.5 14.6 | 1235 |
| 424 | 3.80, 1.06 | 9.34, 2.07 | 5.47, 0.42 | 11.4 26.4 16.2 | 1235 |
| 432 | 5.15, 1.10 | 10.96, 6.18 | 6.05, 0.60 | 15.7 32.9 17.9 | 2289 |
| 440 | 6.66, 1.45 | 3.72, 7.60 | 6.64, 0.80 | 20.2 31.4 19.6 | 3639 |
| 448 | 8.77, 2.42 | 5.38, 3.35 | 7.64, 1.01 | 25.6 20.5 22.2 | 2400 |
| 456 | 11.89, 5.73 | 8.76, 3.45 | 9.10, 1.57 | 33.4 26.7 25.6 | 3131 |
| 464 | 8.40, 15.39 | 12.95, 6.66 | 11.29, 2.95 | 44.0 35.4 30.3 | 6745 |
| 472 | 3.21, 10.00 | 14.27, 17.26 | 13.50, 6.54 | 37.4 46.4 35.9 | 9472 |
| 480 | 6.51, 16.26 | -0.89, 29.28 | 15.77, 12.27 | 45.5 60.1 42.5 | 15444 |
| 488 | -10.64, 16.57 | -12.59, 13.81 | 11.48, 29.84 | 65.9 69.9 55.9 | 22589 |
| 496 | -9.42, 5.56 | -10.85, 5.92 | -15.18, 19.65 | 74.5 77.0 70.9 | 22998 |
| 504 | -6.18, 3.05 | -7.53, 2.62 | -11.12, 6.89 | 73.7 81.1 75.3 | 18619 |
| 512 | -5.00, 2.12 | -5.37, 1.49 | -7.68, 4.06 | 74.8 82.3 74.5 | 16052 |
| 520 | -3.95, 1.28 | -4.01, 0.99 | -6.13, 2.57 | 78.1 82.6 76.6 | 14288 |
| 528 | -3.03, 0.75 | -3.06, 0.68 | -4.69, 1.35 | 81.2 83.0 81.0 | 12604 |
| 536 | -2.30, 0.51 | -2.34, 0.50 | -3.50, 0.84 | 81.8 82.5 82.3 | 11106 |
| 544 | -1.75, 0.38 | -1.79, 0.39 | -2.66, 0.59 | 81.5 81.5 82.4 | 9835 |
| 552 | -1.33, 0.30 | -1.35, 0.31 | -2.04, 0.44 | 80.5 79.7 81.9 | 8700 |
| 560 | -0.99, 0.24 | -0.98, 0.27 | -1.56, 0.34 | 78.9 76.7 80.9 | 7638 |
| 568 | -0.71, 0.20 | -0.67, 0.24 | -1.17, 0.28 | 76.4 71.2 79.4 | 6592 |
| 576 | -0.48, 0.17 | -0.39, 0.24 | -0.86, 0.23 | 72.7 59.3 77.0 | 5507 |
| 584 | -0.28, 0.14 | -0.13, 0.32 | -0.59, 0.20 | 66.6 34.2 73.0 | 4433 |
| 592 | -0.10, 0.12 | -0.13, 0.52 | -0.38, 0.18 | 54.7 25.9 66.4 | 3902 |
| 600 | 0.05, 0.11 | -0.16, 0.31 | -0.21, 0.15 | 32.0 38.0 60.5 | 2953 |
| 608 | 0.18, 0.10 | 0.02, 0.20 | -0.04, 0.12 | 15.7 28.5 45.3 | 1775 |
| 616 | 0.30, 0.09 | 0.16, 0.17 | 0.11, 0.11 | 8.5 16.3 23.2 | 1092 |
| 624 | 0.41, 0.08 | 0.28, 0.14 | 0.24, 0.10 | 4.9 9.3 11.8 | 742 |
| 632 | 0.50, 0.07 | 0.38, 0.12 | 0.35, 0.09 | 3.0 5.7 6.6 | 588 |
| 640 | 0.58, 0.07 | 0.48, 0.09 | 0.45, 0.08 | 1.8 3.4 3.9 | 443 |
| 648 | 0.66, 0.06 | 0.57, 0.07 | 0.54, 0.07 | 1.1 2.0 2.3 | 352 |
| 656 | 0.73, 0.05 | 0.66, 0.06 | 0.63, 0.06 | 0.6 1.1 1.4 | 297 |
| 664 | 0.80, 0.05 | 0.74, 0.06 | 0.70, 0.06 | 0.3 0.6 0.8 | 257 |
| 672 | 0.86, 0.04 | 0.80, 0.05 | 0.77, 0.05 | 0.1 0.3 0.4 | 227 |
| 680 | 0.92, 0.04 | 0.87, 0.05 | 0.84, 0.05 | 0.1 0.1 0.2 | 203 |
| 688 | 0.97, 0.04 | 0.93, 0.04 | 0.90, 0.04 | 0.0 0.0 0.1 | 183 |
| 696 | 1.02, 0.03 | 0.98, 0.04 | 0.95, 0.04 | 0.0 0.0 0.0 | 167 |
| 704 | 1.07, 0.03 | 1.03, 0.04 | 1.01, 0.04 | 0.0 0.0 0.0 | 153 |
| 712 | 1.11, 0.03 | 1.08, 0.03 | 1.05, 0.03 | 0.1 0.0 0.0 | 141 |
| 720 | 1.15, 0.03 | 1.12, 0.03 | 1.10, 0.03 | 0.1 0.1 0.1 | 130 |
| 728 | 1.19, 0.03 | 1.16, 0.03 | 1.14, 0.03 | 0.2 0.1 0.1 | 121 |
| 736 | 1.22, 0.02 | 1.20, 0.03 | 1.18, 0.03 | 0.3 0.2 0.2 | 113 |
| 744 | 1.26, 0.02 | 1.23, 0.03 | 1.22, 0.03 | 0.3 0.3 0.2 | 106 |
| 752 | 1.29, 0.02 | 1.27, 0.02 | 1.25, 0.02 | 0.4 0.3 0.3 | 99.2 |

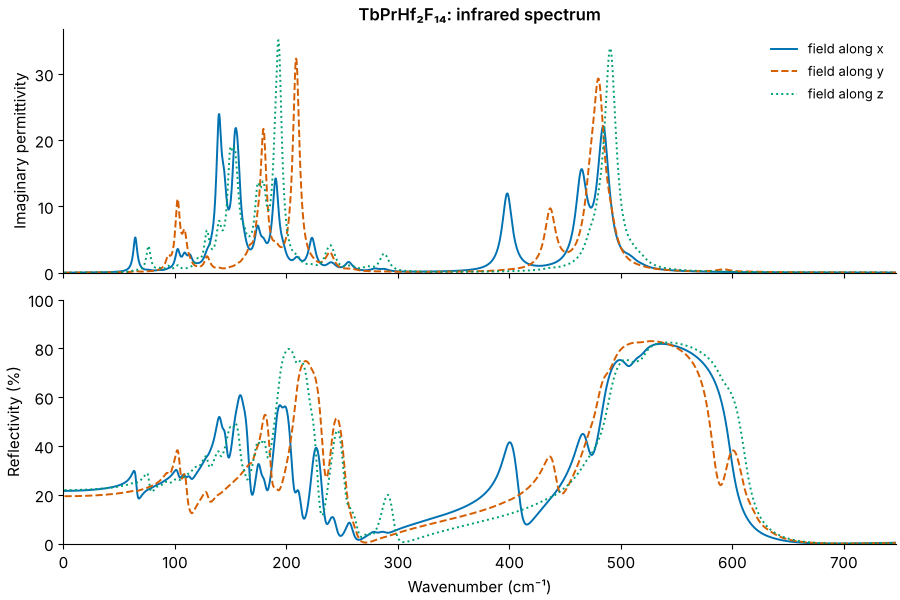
The imaginary permittivity (top) and the reflectivity at normal incidence (bottom) of ordering F1-2 (P-1), for light polarised along each Cartesian axis. Each line has an assumed width of 3 cm⁻¹ plus 2% of its frequency.

Without damping, the widest bands of negative permittivity are 508–592 cm⁻¹ along x; 491–584 cm⁻¹ along y; 518–592 cm⁻¹ along z.

#### Error bars

The whole strength is 6052 ± 1 km/mol per formula unit. None of the tests changes it in these digits. With the field's response in HSE06 instead it is 5917 km/mol per formula unit, which the error bar leaves out.

The error bars are numerical, and rounded up. They leave out the functional's own error, which is usually the larger, and all effects of temperature.

### Ordering F1-1 (P2_1)

#### The lines

A vibration absorbs infrared light if it moves charge. Its dipole p is the sum over the atoms of the Born charge times the mass-weighted eigenvector over the root of the mass. The modes are from r²SCAN+rVV10 and the Born charges from r²SCAN, both in our DFT code. A line's strength, averaged over directions, is 974.88 |p|² in km/mol of cells, with p in e/√amu. For the strongest, at 493 cm⁻¹ (B), that is 974.88 × 2.23396 = 2177.8 km/mol, or 1088.9 for each of the cell's 2 formula units.

The log of the vibrations tells of the 4f electrons.

| cm⁻¹ | µm | Symmetry | Strength (km/mol per formula unit) | Share of all (%) | Share along x, y, z (%) | Kinetic energy and motion |
| --- | --- | --- | --- | --- | --- | --- |
| 52.8 | 189.4 | B (⊥ b) | 0.604 | 0.0 | 53 0 47 | F 58%, Hf 24% |
| 53.0 | 188.7 | A (∥ b) | 0.0235 | 0.0 | 0 100 0 | F 42%, Hf 38% |
| 60.7 | 164.7 | B (⊥ b) | 0.159 | 0.0 | 97 0 3 | F 93% |
| 63.7 | 157.1 | A (∥ b) | 1.00 | 0.0 | 0 100 0 | F 67%, Hf 24% |
| 64.0 | 156.2 | A (∥ b) | 7.69 | 0.1 | 0 100 0 | F 72%, Hf 21% |
| 66.7 | 149.9 | B (⊥ b) | 0.0077 | 0.0 | 96 0 4 | F 47%, Hf 24%, Pr 16% |
| 77.4 | 129.3 | A (∥ b) | 0.119 | 0.0 | 0 100 0 | F 60%, Hf 16% |
| 77.5 | 129.0 | B (⊥ b) | 7.96 | 0.1 | 0 0 100 | F 54%, Hf 45% |
| 81.0 | 123.4 | A (∥ b) | 0.0003 | 0.0 | 0 100 0 | F 52%, Hf 34% |
| 82.0 | 122.0 | B (⊥ b) | 3.12 | 0.1 | 100 0 0 | F 62%, Tb 17% |
| 85.1 | 117.5 | A (∥ b) | 0.0273 | 0.0 | 0 100 0 | F 49%, Hf 26%, Tb 16% |
| 87.1 | 114.8 | B (⊥ b) | 1.11 | 0.0 | 78 0 22 | Hf 46%, F 37% |
| 94.2 | 106.1 | A (∥ b) | 0.452 | 0.0 | 0 100 0 | F 58%, Hf 23% |
| 94.6 | 105.7 | B (⊥ b) | 7.48 | 0.1 | 76 0 24 | F 86% |
| 104.7 | 95.5 | B (⊥ b) | 37.9 | 0.6 | 97 0 3 | F 86% |
| 105.9 | 94.5 | A (∥ b) | 7.16 | 0.1 | 0 100 0 | F 49%, Hf 35% |
| 109.5 | 91.3 | A (∥ b) | 8.26 | 0.1 | 0 100 0 | F 60%, Hf 26% |
| 110.2 | 90.8 | B (⊥ b) | 0.681 | 0.0 | 1 0 99 | F 48%, Hf 29% |
| 114.5 | 87.3 | A (∥ b) | 13.1 | 0.2 | 0 100 0 | F 69% |
| 117.2 | 85.3 | A (∥ b) | 0.0325 | 0.0 | 0 100 0 | F 75% |
| 123.4 | 81.1 | B (⊥ b) | 6.26 | 0.1 | 99 0 1 | F 69%, Hf 15% |
| 125.8 | 79.5 | B (⊥ b) | 1.73 | 0.0 | 0 0 100 | F 73%, Hf 19% |
| 126.9 | 78.8 | A (∥ b) | 2.22 | 0.0 | 0 100 0 | F 79% |
| 127.8 | 78.3 | B (⊥ b) | 5.33 | 0.1 | 43 0 57 | F 68% |
| 128.6 | 77.8 | A (∥ b) | 2.46 | 0.0 | 0 100 0 | F 86% |
| 131.2 | 76.2 | B (⊥ b) | 26.0 | 0.4 | 16 0 84 | F 61%, Hf 21% |
| 132.5 | 75.5 | A (∥ b) | 7.46 | 0.1 | 0 100 0 | F 73%, Tb 18% |
| 134.8 | 74.2 | A (∥ b) | 5.65 | 0.1 | 0 100 0 | F 61%, Hf 15% |
| 140.6 | 71.1 | A (∥ b) | 86.2 | 1.4 | 0 100 0 | F 48%, Hf 23%, Pr 17% |
| 142.6 | 70.1 | B (⊥ b) | 20.8 | 0.3 | 0 0 100 | F 58%, Tb 24% |
| 146.7 | 68.2 | A (∥ b) | 10.5 | 0.2 | 0 100 0 | F 89% |
| 147.7 | 67.7 | B (⊥ b) | 4.29 | 0.1 | 72 0 28 | F 60% |
| 150.0 | 66.7 | B (⊥ b) | 130 | 2.1 | 1 0 99 | F 66%, Hf 17% |
| 151.0 | 66.2 | A (∥ b) | 14.1 | 0.2 | 0 100 0 | F 59%, Tb 21% |
| 156.8 | 63.8 | A (∥ b) | 50.3 | 0.8 | 0 100 0 | F 58% |
| 159.6 | 62.7 | A (∥ b) | 85.7 | 1.4 | 0 100 0 | F 71% |
| 161.4 | 62.0 | B (⊥ b) | 13.5 | 0.2 | 77 0 23 | F 82% |
| 164.9 | 60.6 | A (∥ b) | 4.77 | 0.1 | 0 100 0 | F 85% |
| 168.6 | 59.3 | B (⊥ b) | 16.0 | 0.3 | 10 0 90 | F 74%, Pr 16% |
| 172.9 | 57.8 | A (∥ b) | 14.0 | 0.2 | 0 100 0 | F 83% |
| 174.0 | 57.5 | B (⊥ b) | 52.7 | 0.9 | 0 0 100 | F 75% |
| 177.1 | 56.5 | B (⊥ b) | 4.17 | 0.1 | 30 0 70 | F 81% |
| 178.5 | 56.0 | B (⊥ b) | 190 | 3.1 | 77 0 23 | F 70% |
| 180.2 | 55.5 | A (∥ b) | 14.3 | 0.2 | 0 100 0 | F 89% |
| 182.2 | 54.9 | B (⊥ b) | 4.16 | 0.1 | 88 0 12 | F 89% |
| 187.0 | 53.5 | A (∥ b) | 42.2 | 0.7 | 0 100 0 | F 85% |
| 191.7 | 52.2 | B (⊥ b) | 290 | 4.8 | 0 0 100 | F 80% |
| 194.0 | 51.5 | A (∥ b) | 68.6 | 1.1 | 0 100 0 | F 81% |
| 197.5 | 50.6 | B (⊥ b) | 1.97 | 0.0 | 89 0 11 | F 81% |
| 203.0 | 49.3 | B (⊥ b) | 104 | 1.7 | 96 0 4 | F 72% |
| 204.9 | 48.8 | A (∥ b) | 0.0637 | 0.0 | 0 100 0 | F 67%, Tb 19% |
| 208.6 | 47.9 | A (∥ b) | 20.3 | 0.3 | 0 100 0 | F 83% |
| 212.2 | 47.1 | B (⊥ b) | 165 | 2.7 | 100 0 0 | F 77% |
| 221.9 | 45.1 | A (∥ b) | 5.28 | 0.1 | 0 100 0 | F 83% |
| 224.0 | 44.6 | B (⊥ b) | 3.44 | 0.1 | 94 0 6 | F 67%, Hf 19% |
| 225.9 | 44.3 | A (∥ b) | 0.0249 | 0.0 | 0 100 0 | F 74%, Hf 15% |
| 229.7 | 43.5 | A (∥ b) | 21.1 | 0.3 | 0 100 0 | F 81% |
| 232.8 | 43.0 | B (⊥ b) | 36.4 | 0.6 | 44 0 56 | F 55%, Hf 20% |
| 236.7 | 42.2 | A (∥ b) | 13.5 | 0.2 | 0 100 0 | F 87% |
| 238.6 | 41.9 | B (⊥ b) | 19.2 | 0.3 | 1 0 99 | F 84% |
| 242.9 | 41.2 | B (⊥ b) | 40.3 | 0.7 | 35 0 65 | F 83% |
| 247.6 | 40.4 | B (⊥ b) | 1.52 | 0.0 | 98 0 2 | F 87% |
| 250.6 | 39.9 | A (∥ b) | 0.779 | 0.0 | 0 100 0 | F 76% |
| 254.5 | 39.3 | B (⊥ b) | 2.98 | 0.0 | 10 0 90 | F 91% |
| 255.1 | 39.2 | A (∥ b) | 13.5 | 0.2 | 0 100 0 | F 84% |
| 260.3 | 38.4 | A (∥ b) | 3.63 | 0.1 | 0 100 0 | F 81% |
| 260.5 | 38.4 | B (⊥ b) | 9.16 | 0.2 | 8 0 92 | F 89% |
| 263.5 | 38.0 | B (⊥ b) | 4.59 | 0.1 | 48 0 52 | F 89% |
| 267.6 | 37.4 | A (∥ b) | 0.0544 | 0.0 | 0 100 0 | F 97% |
| 272.6 | 36.7 | B (⊥ b) | 2.44 | 0.0 | 5 0 95 | F 95% |
| 274.6 | 36.4 | A (∥ b) | 0.935 | 0.0 | 0 100 0 | F 98% |
| 280.6 | 35.6 | B (⊥ b) | 0.0648 | 0.0 | 97 0 3 | F 91% |
| 283.6 | 35.3 | A (∥ b) | 6.29 | 0.1 | 0 100 0 | F 77% |
| 286.5 | 34.9 | A (∥ b) | 3.80 | 0.1 | 0 100 0 | F 75%, Pr 16% |
| 287.4 | 34.8 | B (⊥ b) | 27.0 | 0.4 | 5 0 95 | F 89% |
| 296.1 | 33.8 | A (∥ b) | 0.0782 | 0.0 | 0 100 0 | F 89% |
| 309.1 | 32.3 | B (⊥ b) | 4.65 | 0.1 | 5 0 95 | F 94% |
| 388.4 | 25.7 | A (∥ b) | 154 | 2.5 | 0 100 0 | F 95% |
| 400.6 | 25.0 | A (∥ b) | 118 | 1.9 | 0 100 0 | F 96% |
| 419.5 | 23.8 | B (⊥ b) | 71.4 | 1.2 | 100 0 0 | F 94% |
| 436.3 | 22.9 | B (⊥ b) | 188 | 3.1 | 98 0 2 | F 96% |
| 464.1 | 21.5 | A (∥ b) | 398 | 6.6 | 0 100 0 | F 89%; stretches Hf–F |
| 468.0 | 21.4 | B (⊥ b) | 45.3 | 0.7 | 97 0 3 | F 88%; stretches Hf–F |
| 472.9 | 21.1 | B (⊥ b) | 316 | 5.2 | 85 0 15 | F 89%; stretches Hf–F |
| 473.1 | 21.1 | A (∥ b) | 2.89 | 0.0 | 0 100 0 | F 89%; stretches Hf–F |
| 481.3 | 20.8 | B (⊥ b) | 823 | 13.6 | 95 0 5 | F 90%; stretches Hf–F |
| 482.6 | 20.7 | A (∥ b) | 327 | 5.4 | 0 100 0 | F 90%; stretches Hf–F |
| 484.1 | 20.7 | B (⊥ b) | 219 | 3.6 | 2 0 98 | F 89%; stretches Hf–F |
| 484.9 | 20.6 | A (∥ b) | 384 | 6.3 | 0 100 0 | F 89%; stretches Hf–F |
| 493.2 | 20.3 | B (⊥ b) | 1089 | 18.0 | 8 0 92 | F 89%; stretches Hf–F |
| 494.0 | 20.2 | A (∥ b) | 29.2 | 0.5 | 0 100 0 | F 91%; stretches Hf–F |
| 500.0 | 20.0 | A (∥ b) | 0.0549 | 0.0 | 0 100 0 | F 95%; stretches Hf–F |
| 506.4 | 19.7 | B (⊥ b) | 0.756 | 0.0 | 26 0 74 | F 100%; stretches Hf–F |
| 508.2 | 19.7 | A (∥ b) | 24.2 | 0.4 | 0 100 0 | F 100%; stretches Hf–F |
| 508.9 | 19.6 | B (⊥ b) | 22.0 | 0.4 | 13 0 87 | F 99%; stretches Hf–F |
| 512.5 | 19.5 | B (⊥ b) | 18.0 | 0.3 | 3 0 97 | F 99%; stretches Hf–F |
| 513.7 | 19.5 | A (∥ b) | 1.73 | 0.0 | 0 100 0 | F 100%; stretches Hf–F |
| 519.8 | 19.2 | A (∥ b) | 13.5 | 0.2 | 0 100 0 | F 99%; stretches Hf–F |
| 591.3 | 16.9 | B (⊥ b) | 21.3 | 0.4 | 97 0 3 | F 99%; stretches Hf–F |
| 607.9 | 16.4 | B (⊥ b) | 2.03 | 0.0 | 32 0 68 | F 92%; stretches Hf–F |
| 614.6 | 16.3 | A (∥ b) | 0.0016 | 0.0 | 0 100 0 | F 89%; stretches Hf–F |
| 630.9 | 15.8 | B (⊥ b) | 1.76 | 0.0 | 99 0 1 | F 100%; stretches Hf–F |
| 635.2 | 15.7 | A (∥ b) | 0.241 | 0.0 | 0 100 0 | F 98%; stretches Hf–F |
| 639.9 | 15.6 | B (⊥ b) | 2.03 | 0.0 | 37 0 63 | F 98%; stretches Hf–F |
| 649.3 | 15.4 | A (∥ b) | 0.0094 | 0.0 | 0 100 0 | F 100%; stretches Hf–F |

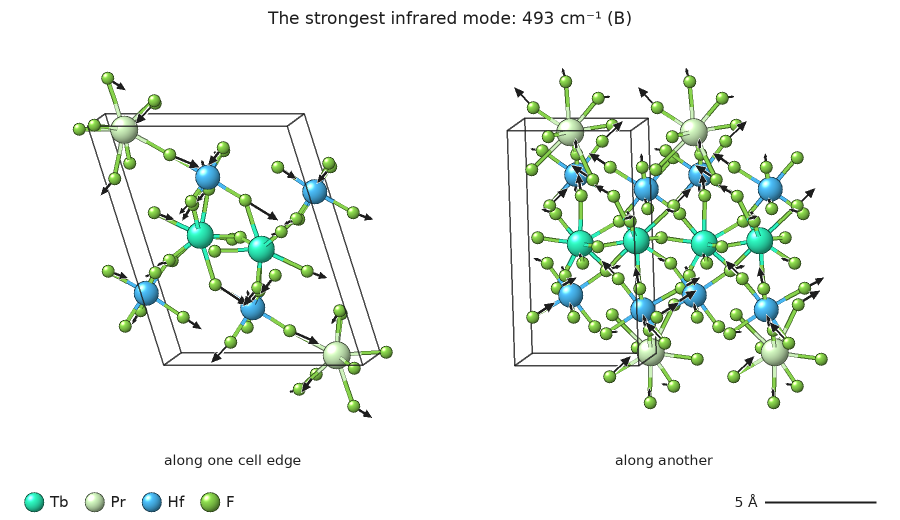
The strongest infrared mode of ordering F1-1 (P2_1), at 493 cm⁻¹ (B). Its kinetic energy and motion: F 89%; stretches Hf–F. The arrows give the atoms' displacements, much enlarged and seen along two edges of the cell. Those under 15% of the largest are left out.

#### The spectrum

A line's oscillator tensor is S(αβ) = 4π(e²/4πε₀) p(α) p(β)/V, with e²/4πε₀ = 14.400 eV Å and V = 554.68 Å³, times 521.47² to put it in cm⁻². With ε∞, from the permittivity's run, in the last row:

| cm⁻¹ | S xx | yy | zz | yz | xz | xy |
| --- | --- | --- | --- | --- | --- | --- |
| 52.8 | 58 | 0 | 52 | 0 | -55 | 0 |
| 53.0 | 0 | 4 | 0 | 0 | 0 | 0 |
| 60.7 | 28 | 0 | 1 | 0 | 5 | 0 |
| 63.7 | 0 | 183 | 0 | 0 | 0 | 0 |
| 64.0 | 0 | 1399 | 0 | 0 | 0 | 0 |
| 66.7 | 1 | 0 | 0 | 0 | 0 | 0 |
| 77.4 | 0 | 22 | 0 | 0 | 0 | 0 |
| 77.5 | 4 | 0 | 1445 | 0 | 76 | 0 |
| 81.0 | 0 | 0 | 0 | 0 | 0 | 0 |
| 82.0 | 569 | 0 | 0 | 0 | 3 | 0 |
| 85.1 | 0 | 5 | 0 | 0 | 0 | 0 |
| 87.1 | 158 | 0 | 44 | 0 | -83 | 0 |
| 94.2 | 0 | 82 | 0 | 0 | 0 | 0 |
| 94.6 | 1033 | 0 | 329 | 0 | 583 | 0 |
| 104.7 | 6688 | 0 | 211 | 0 | -1187 | 0 |
| 105.9 | 0 | 1303 | 0 | 0 | 0 | 0 |
| 109.5 | 0 | 1503 | 0 | 0 | 0 | 0 |
| 110.2 | 2 | 0 | 122 | 0 | 14 | 0 |
| 114.5 | 0 | 2377 | 0 | 0 | 0 | 0 |
| 117.2 | 0 | 6 | 0 | 0 | 0 | 0 |
| 123.4 | 1126 | 0 | 13 | 0 | 120 | 0 |
| 125.8 | 1 | 0 | 314 | 0 | -18 | 0 |
| 126.9 | 0 | 404 | 0 | 0 | 0 | 0 |
| 127.8 | 417 | 0 | 553 | 0 | -480 | 0 |
| 128.6 | 0 | 448 | 0 | 0 | 0 | 0 |
| 131.2 | 750 | 0 | 3991 | 0 | -1730 | 0 |
| 132.5 | 0 | 1357 | 0 | 0 | 0 | 0 |
| 134.8 | 0 | 1029 | 0 | 0 | 0 | 0 |
| 140.6 | 0 | 15685 | 0 | 0 | 0 | 0 |
| 142.6 | 9 | 0 | 3784 | 0 | -181 | 0 |
| 146.7 | 0 | 1908 | 0 | 0 | 0 | 0 |
| 147.7 | 562 | 0 | 219 | 0 | 351 | 0 |
| 150.0 | 217 | 0 | 23465 | 0 | 2257 | 0 |
| 151.0 | 0 | 2568 | 0 | 0 | 0 | 0 |
| 156.8 | 0 | 9151 | 0 | 0 | 0 | 0 |
| 159.6 | 0 | 15595 | 0 | 0 | 0 | 0 |
| 161.4 | 1874 | 0 | 575 | 0 | 1038 | 0 |
| 164.9 | 0 | 868 | 0 | 0 | 0 | 0 |
| 168.6 | 300 | 0 | 2620 | 0 | 887 | 0 |
| 172.9 | 0 | 2545 | 0 | 0 | 0 | 0 |
| 174.0 | 9 | 0 | 9575 | 0 | 293 | 0 |
| 177.1 | 231 | 0 | 528 | 0 | 349 | 0 |
| 178.5 | 26764 | 0 | 7845 | 0 | -14491 | 0 |
| 180.2 | 0 | 2609 | 0 | 0 | 0 | 0 |
| 182.2 | 669 | 0 | 88 | 0 | 243 | 0 |
| 187.0 | 0 | 7684 | 0 | 0 | 0 | 0 |
| 191.7 | 256 | 0 | 52609 | 0 | -3671 | 0 |
| 194.0 | 0 | 12485 | 0 | 0 | 0 | 0 |
| 197.5 | 318 | 0 | 40 | 0 | 113 | 0 |
| 203.0 | 18047 | 0 | 844 | 0 | 3902 | 0 |
| 204.9 | 0 | 12 | 0 | 0 | 0 | 0 |
| 208.6 | 0 | 3699 | 0 | 0 | 0 | 0 |
| 212.2 | 29997 | 0 | 122 | 0 | 1914 | 0 |
| 221.9 | 0 | 961 | 0 | 0 | 0 | 0 |
| 224.0 | 591 | 0 | 35 | 0 | 145 | 0 |
| 225.9 | 0 | 5 | 0 | 0 | 0 | 0 |
| 229.7 | 0 | 3843 | 0 | 0 | 0 | 0 |
| 232.8 | 2915 | 0 | 3714 | 0 | 3290 | 0 |
| 236.7 | 0 | 2453 | 0 | 0 | 0 | 0 |
| 238.6 | 52 | 0 | 3440 | 0 | 424 | 0 |
| 242.9 | 2600 | 0 | 4738 | 0 | 3509 | 0 |
| 247.6 | 272 | 0 | 5 | 0 | 37 | 0 |
| 250.6 | 0 | 142 | 0 | 0 | 0 | 0 |
| 254.5 | 56 | 0 | 487 | 0 | 165 | 0 |
| 255.1 | 0 | 2451 | 0 | 0 | 0 | 0 |
| 260.3 | 0 | 660 | 0 | 0 | 0 | 0 |
| 260.5 | 137 | 0 | 1531 | 0 | -459 | 0 |
| 263.5 | 398 | 0 | 437 | 0 | -417 | 0 |
| 267.6 | 0 | 10 | 0 | 0 | 0 | 0 |
| 272.6 | 24 | 0 | 421 | 0 | 100 | 0 |
| 274.6 | 0 | 170 | 0 | 0 | 0 | 0 |
| 280.6 | 11 | 0 | 0 | 0 | 2 | 0 |
| 283.6 | 0 | 1144 | 0 | 0 | 0 | 0 |
| 286.5 | 0 | 692 | 0 | 0 | 0 | 0 |
| 287.4 | 249 | 0 | 4659 | 0 | 1076 | 0 |
| 296.1 | 0 | 14 | 0 | 0 | 0 | 0 |
| 309.1 | 41 | 0 | 805 | 0 | -182 | 0 |
| 388.4 | 0 | 27969 | 0 | 0 | 0 | 0 |
| 400.6 | 0 | 21419 | 0 | 0 | 0 | 0 |
| 419.5 | 12968 | 0 | 22 | 0 | -535 | 0 |
| 436.3 | 33414 | 0 | 724 | 0 | -4920 | 0 |
| 464.1 | 0 | 72514 | 0 | 0 | 0 | 0 |
| 468.0 | 7959 | 0 | 278 | 0 | -1488 | 0 |
| 472.9 | 48786 | 0 | 8802 | 0 | 20723 | 0 |
| 473.1 | 0 | 526 | 0 | 0 | 0 | 0 |
| 481.3 | 142241 | 0 | 7470 | 0 | 32597 | 0 |
| 482.6 | 0 | 59593 | 0 | 0 | 0 | 0 |
| 484.1 | 688 | 0 | 39237 | 0 | 5196 | 0 |
| 484.9 | 0 | 69882 | 0 | 0 | 0 | 0 |
| 493.2 | 15832 | 0 | 182346 | 0 | -53730 | 0 |
| 494.0 | 0 | 5318 | 0 | 0 | 0 | 0 |
| 500.0 | 0 | 10 | 0 | 0 | 0 | 0 |
| 506.4 | 35 | 0 | 102 | 0 | -60 | 0 |
| 508.2 | 0 | 4408 | 0 | 0 | 0 | 0 |
| 508.9 | 520 | 0 | 3490 | 0 | -1347 | 0 |
| 512.5 | 115 | 0 | 3167 | 0 | 602 | 0 |
| 513.7 | 0 | 315 | 0 | 0 | 0 | 0 |
| 519.8 | 0 | 2462 | 0 | 0 | 0 | 0 |
| 591.3 | 3784 | 0 | 99 | 0 | 612 | 0 |
| 607.9 | 118 | 0 | 251 | 0 | 172 | 0 |
| 614.6 | 0 | 0 | 0 | 0 | 0 | 0 |
| 630.9 | 318 | 0 | 2 | 0 | 26 | 0 |
| 635.2 | 0 | 44 | 0 | 0 | 0 | 0 |
| 639.9 | 136 | 0 | 233 | 0 | -178 | 0 |
| 649.3 | 0 | 2 | 0 | 0 | 0 | 0 |
| ε∞ | 2.239 | 2.230 | 2.250 | 0.000 | -0.007 | 0.000 |

Each line is a damped oscillator, which adds S/(ω₀² − ω² − iγω) to ε∞. A harmonic calculation gives no γ, so for drawing and tabulating the curves it is set to 3 cm⁻¹ plus 2% of ω₀, which is a setting and not a result. The peaks' heights rest on that, and their areas don't. With the complex index N = √ε, the reflectivity at normal incidence is |(N − 1)/(N + 1)|² and the absorption coefficient is 4πω Im N, with ω in cm⁻¹. Where a line is strong enough for its longitudinal frequency to lie well above it compared with the damping, the real part of the permittivity along its polarisation is negative over much of the range between the two, so light of that polarisation is strongly reflected there (a reststrahlen band), with a peak reflectivity that depends on the assumed damping. The permittivity has off-diagonal entries, which mix the polarisations, so these curves from its diagonal are approximate.

| cm⁻¹ | ε xx (real, imaginary) | ε yy (real, imaginary) | ε zz (real, imaginary) | Reflectivity along x, y, z (%) | Mean absorption (cm⁻¹) |
| --- | --- | --- | --- | --- | --- |
| 8 | 6.69, 0.01 | 7.54, 0.01 | 7.61, 0.01 | 19.6 21.7 21.9 | 0.181 |
| 16 | 6.72, 0.02 | 7.60, 0.02 | 7.65, 0.02 | 19.6 21.9 22.0 | 0.748 |
| 24 | 6.78, 0.03 | 7.69, 0.04 | 7.72, 0.03 | 19.8 22.1 22.1 | 1.78 |
| 32 | 6.87, 0.04 | 7.84, 0.06 | 7.82, 0.04 | 20.0 22.4 22.4 | 3.47 |
| 40 | 7.00, 0.06 | 8.07, 0.09 | 7.97, 0.06 | 20.4 23.0 22.7 | 6.38 |
| 48 | 7.21, 0.11 | 8.46, 0.17 | 8.21, 0.12 | 20.9 23.8 23.3 | 13.9 |
| 56 | 7.23, 0.18 | 9.32, 0.48 | 8.28, 0.18 | 21.0 25.7 23.5 | 33.9 |
| 64 | 7.52, 0.17 | 7.96, 5.87 | 8.79, 0.21 | 21.7 29.1 24.6 | 281 |
| 72 | 8.08, 0.25 | 7.01, 0.53 | 9.85, 0.72 | 23.0 20.5 26.8 | 78.0 |
| 80 | 9.11, 1.18 | 8.08, 0.32 | 6.73, 2.00 | 25.5 23.0 20.9 | 212 |
| 88 | 8.76, 1.16 | 9.00, 0.36 | 8.37, 0.54 | 24.8 25.0 23.7 | 129 |
| 96 | 9.11, 2.85 | 10.05, 0.68 | 8.75, 0.87 | 26.7 27.1 24.6 | 290 |
| 104 | 9.56, 12.10 | 12.30, 2.64 | 9.74, 0.79 | 39.8 31.6 26.6 | 964 |
| 112 | 3.43, 1.65 | 10.06, 4.27 | 10.51, 0.70 | 11.6 29.6 28.0 | 564 |
| 120 | 6.34, 1.32 | 9.45, 1.91 | 12.43, 1.04 | 19.2 26.5 31.2 | 361 |
| 128 | 5.97, 1.82 | 13.30, 3.47 | 14.85, 4.30 | 18.9 33.4 35.8 | 746 |
| 136 | 6.25, 0.80 | 16.81, 8.48 | 13.09, 3.73 | 18.6 40.3 33.3 | 954 |
| 144 | 7.85, 0.85 | 2.70, 11.26 | 17.01, 9.72 | 22.6 40.4 41.3 | 2048 |
| 152 | 8.53, 1.15 | 9.40, 9.69 | -3.44, 19.21 | 24.3 36.4 56.7 | 3193 |
| 160 | 10.63, 2.64 | -4.19, 21.50 | 4.64, 4.27 | 29.1 58.7 21.9 | 3301 |
| 168 | 12.58, 3.05 | -2.53, 4.58 | 11.11, 6.73 | 32.2 45.7 33.7 | 2369 |
| 176 | 18.19, 15.56 | 1.22, 3.99 | 8.07, 13.48 | 46.2 22.3 41.6 | 3586 |
| 184 | -1.83, 7.28 | 4.13, 6.18 | 10.84, 9.75 | 43.3 27.4 37.2 | 3711 |
| 192 | 5.56, 3.47 | 1.54, 9.65 | -4.54, 40.80 | 21.1 38.7 66.2 | 6038 |
| 200 | 11.88, 9.71 | -3.64, 3.47 | -13.10, 6.68 | 37.8 56.7 79.5 | 5971 |
| 208 | 5.27, 12.94 | -0.89, 3.48 | -6.54, 2.32 | 41.4 32.7 79.7 | 5382 |
| 216 | -10.49, 10.58 | -0.32, 1.34 | -3.06, 1.29 | 68.5 24.1 71.4 | 5674 |
| 224 | -4.45, 2.88 | 1.11, 1.71 | -0.60, 1.23 | 65.7 9.5 31.4 | 3643 |
| 232 | -1.80, 2.77 | 0.33, 2.55 | 0.88, 3.25 | 42.6 19.4 19.9 | 3664 |
| 240 | -0.96, 1.87 | 0.05, 1.39 | -0.46, 4.09 | 34.4 16.9 30.8 | 3586 |
| 248 | -1.03, 1.14 | 1.32, 0.80 | -1.72, 1.73 | 43.2 3.1 48.3 | 3024 |
| 256 | 0.06, 0.56 | 1.23, 1.58 | -0.24, 1.17 | 16.7 8.3 22.7 | 2109 |
| 264 | 0.64, 0.52 | 1.25, 0.62 | -0.12, 1.07 | 3.3 2.0 20.0 | 1487 |
| 272 | 1.14, 0.29 | 1.94, 0.40 | 0.67, 0.68 | 0.5 3.1 4.1 | 747 |
| 280 | 1.60, 0.23 | 2.42, 0.59 | 1.46, 0.77 | 1.6 5.4 3.0 | 688 |
| 288 | 1.90, 0.27 | 2.10, 0.64 | 0.84, 2.02 | 2.7 4.3 12.9 | 1373 |
| 296 | 2.18, 0.17 | 2.46, 0.26 | 0.73, 0.57 | 3.8 5.0 2.8 | 560 |
| 304 | 2.47, 0.15 | 2.82, 0.19 | 1.36, 0.38 | 5.0 6.5 1.2 | 341 |
| 312 | 2.71, 0.15 | 3.13, 0.17 | 1.48, 0.39 | 6.0 7.8 1.5 | 328 |
| 320 | 2.95, 0.14 | 3.42, 0.17 | 1.82, 0.19 | 7.0 8.9 2.3 | 214 |
| 328 | 3.18, 0.14 | 3.72, 0.19 | 2.11, 0.15 | 8.0 10.1 3.5 | 193 |
| 336 | 3.41, 0.14 | 4.03, 0.21 | 2.36, 0.14 | 8.9 11.3 4.5 | 193 |
| 344 | 3.65, 0.15 | 4.38, 0.25 | 2.59, 0.13 | 9.8 12.5 5.5 | 205 |
| 352 | 3.89, 0.17 | 4.81, 0.32 | 2.81, 0.13 | 10.7 14.0 6.4 | 230 |
| 360 | 4.16, 0.19 | 5.36, 0.45 | 3.02, 0.14 | 11.7 15.8 7.3 | 275 |
| 368 | 4.45, 0.22 | 6.13, 0.71 | 3.23, 0.14 | 12.8 18.2 8.2 | 364 |
| 376 | 4.79, 0.26 | 7.38, 1.46 | 3.46, 0.16 | 13.9 21.9 9.1 | 581 |
| 384 | 5.19, 0.33 | 8.86, 4.71 | 3.69, 0.17 | 15.3 28.4 10.0 | 1420 |
| 392 | 5.69, 0.43 | 3.51, 6.22 | 3.95, 0.19 | 16.8 27.6 10.9 | 2439 |
| 400 | 6.36, 0.62 | 2.67, 6.24 | 4.23, 0.22 | 18.8 28.3 12.0 | 2701 |
| 408 | 7.33, 1.10 | 1.08, 2.51 | 4.55, 0.26 | 21.6 14.9 13.1 | 2004 |
| 416 | 8.33, 2.85 | 2.78, 1.20 | 4.93, 0.32 | 25.2 8.3 14.4 | 1588 |
| 424 | 7.14, 3.36 | 4.11, 0.95 | 5.39, 0.41 | 23.7 12.2 15.9 | 1661 |
| 432 | 8.69, 5.41 | 5.37, 1.03 | 5.94, 0.58 | 29.2 16.3 17.6 | 2207 |
| 440 | 3.90, 5.76 | 6.85, 1.41 | 6.51, 0.75 | 26.1 20.6 19.3 | 3041 |
| 448 | 5.85, 2.89 | 8.93, 2.42 | 7.47, 0.95 | 20.4 25.9 21.8 | 2171 |
| 456 | 9.01, 3.34 | 11.99, 5.86 | 8.84, 1.45 | 27.0 33.7 25.1 | 3080 |
| 464 | 13.00, 6.92 | 7.78, 14.86 | 10.90, 2.62 | 35.7 43.5 29.5 | 6696 |
| 472 | 12.90, 16.97 | 4.30, 9.83 | 13.35, 5.74 | 45.9 36.3 35.1 | 9121 |
| 480 | 1.81, 27.12 | 6.39, 17.52 | 15.77, 11.96 | 57.5 47.0 42.3 | 14990 |
| 488 | -12.66, 13.97 | -10.37, 16.06 | 12.14, 23.07 | 69.9 65.6 51.2 | 21359 |
| 496 | -10.51, 6.46 | -9.41, 5.98 | -11.90, 25.90 | 74.9 73.4 67.3 | 23021 |
| 504 | -7.56, 2.82 | -6.38, 3.02 | -12.69, 8.74 | 80.0 74.7 75.1 | 19287 |
| 512 | -5.44, 1.59 | -4.93, 2.03 | -8.91, 4.30 | 81.7 75.2 77.2 | 16488 |
| 520 | -4.04, 0.98 | -3.87, 1.39 | -6.53, 2.16 | 82.8 76.1 80.9 | 14397 |
| 528 | -3.05, 0.68 | -3.07, 0.81 | -4.74, 1.25 | 82.9 80.2 82.4 | 12650 |
| 536 | -2.32, 0.50 | -2.33, 0.53 | -3.55, 0.83 | 82.3 81.5 82.8 | 11147 |
| 544 | -1.77, 0.39 | -1.77, 0.39 | -2.70, 0.59 | 81.2 81.3 82.6 | 9869 |
| 552 | -1.33, 0.32 | -1.34, 0.30 | -2.07, 0.45 | 79.3 80.4 82.1 | 8727 |
| 560 | -0.96, 0.27 | -1.00, 0.24 | -1.59, 0.35 | 76.0 78.8 81.1 | 7655 |
| 568 | -0.64, 0.24 | -0.72, 0.20 | -1.20, 0.28 | 69.9 76.4 79.5 | 6598 |
| 576 | -0.36, 0.26 | -0.48, 0.17 | -0.88, 0.23 | 56.0 72.8 77.2 | 5500 |
| 584 | -0.10, 0.37 | -0.28, 0.14 | -0.61, 0.20 | 29.6 66.8 73.4 | 4475 |
| 592 | -0.18, 0.56 | -0.11, 0.12 | -0.39, 0.18 | 27.3 55.1 67.4 | 4031 |
| 600 | -0.19, 0.30 | 0.05, 0.11 | -0.20, 0.16 | 40.1 32.4 58.3 | 2989 |
| 608 | 0.00, 0.19 | 0.18, 0.10 | -0.05, 0.15 | 32.1 15.8 41.9 | 1874 |
| 616 | 0.16, 0.14 | 0.30, 0.09 | 0.09, 0.12 | 16.8 8.6 24.8 | 1066 |
| 624 | 0.30, 0.12 | 0.40, 0.08 | 0.22, 0.10 | 8.4 5.0 12.4 | 725 |
| 632 | 0.40, 0.12 | 0.50, 0.07 | 0.35, 0.10 | 5.1 3.0 6.8 | 611 |
| 640 | 0.48, 0.10 | 0.58, 0.07 | 0.44, 0.10 | 3.3 1.8 4.2 | 510 |
| 648 | 0.57, 0.08 | 0.66, 0.06 | 0.52, 0.08 | 2.0 1.1 2.7 | 386 |
| 656 | 0.66, 0.06 | 0.74, 0.05 | 0.61, 0.07 | 1.1 0.6 1.6 | 310 |
| 664 | 0.74, 0.06 | 0.80, 0.05 | 0.69, 0.06 | 0.6 0.3 0.9 | 264 |
| 672 | 0.81, 0.05 | 0.86, 0.04 | 0.76, 0.05 | 0.3 0.1 0.5 | 231 |
| 680 | 0.87, 0.05 | 0.92, 0.04 | 0.83, 0.05 | 0.1 0.1 0.2 | 206 |
| 688 | 0.93, 0.04 | 0.97, 0.04 | 0.89, 0.04 | 0.0 0.0 0.1 | 185 |
| 696 | 0.98, 0.04 | 1.02, 0.03 | 0.95, 0.04 | 0.0 0.0 0.0 | 168 |
| 704 | 1.03, 0.04 | 1.07, 0.03 | 1.00, 0.04 | 0.0 0.0 0.0 | 154 |
| 712 | 1.08, 0.03 | 1.11, 0.03 | 1.05, 0.04 | 0.0 0.1 0.0 | 142 |
| 720 | 1.12, 0.03 | 1.15, 0.03 | 1.09, 0.03 | 0.1 0.1 0.1 | 131 |
| 728 | 1.16, 0.03 | 1.19, 0.03 | 1.13, 0.03 | 0.1 0.2 0.1 | 122 |
| 736 | 1.20, 0.03 | 1.22, 0.02 | 1.17, 0.03 | 0.2 0.3 0.2 | 113 |
| 744 | 1.23, 0.03 | 1.26, 0.02 | 1.21, 0.03 | 0.3 0.3 0.2 | 106 |
| 752 | 1.27, 0.02 | 1.29, 0.02 | 1.24, 0.03 | 0.4 0.4 0.3 | 99.6 |

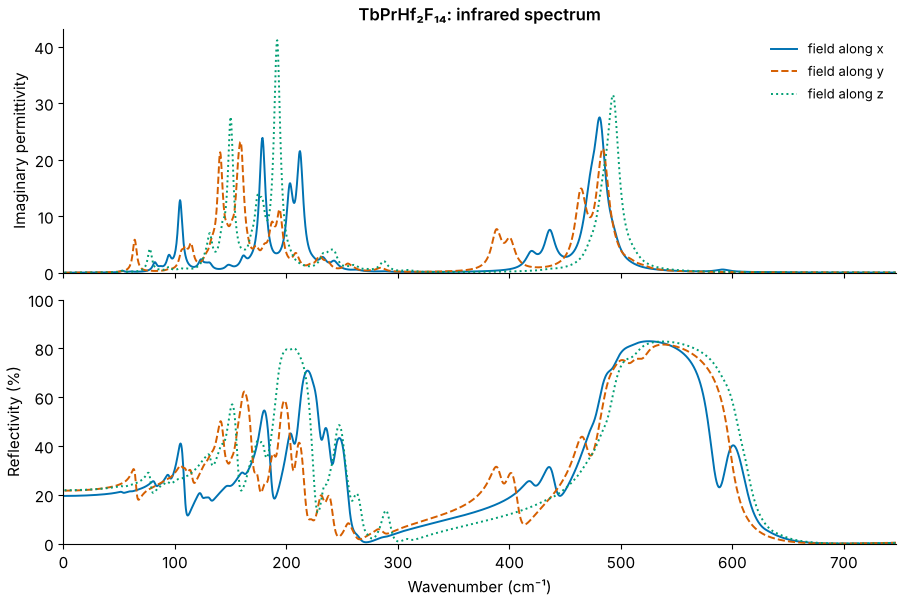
The imaginary permittivity (top) and the reflectivity at normal incidence (bottom) of ordering F1-1 (P2_1), for light polarised along each Cartesian axis. Each line has an assumed width of 3 cm⁻¹ plus 2% of its frequency.

Without damping, the widest bands of negative permittivity are 493–582 cm⁻¹ along x; 520–598 cm⁻¹ along y; 513–591 cm⁻¹ along z.

#### Error bars

The whole strength is 6056 ± 1 km/mol per formula unit. None of the tests changes it in these digits. With the field's response in HSE06 instead it is 5921 km/mol per formula unit, which the error bar leaves out.

The error bars are numerical, and rounded up. They leave out the functional's own error, which is usually the larger, and all effects of temperature.

### The polymorph's average

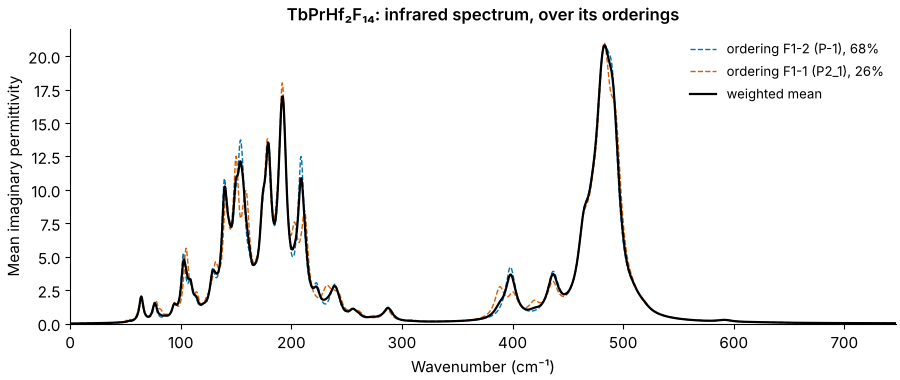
The infrared spectrum of each ordering that was calculated, with the share of the polymorph that it stands for at 300 K, and their mean, weighted by those shares alone. Real disorder would also widen the lines.

### Limits

Widths are assumed. Overtones, combinations, free carriers and the shifts that a powder's grains cause are left out.

## Phonon polaritons: polymorph F1 of TbPrHf2F14

### Ordering F1-2 (P-1)

It stands for 68% of the polymorph at 300 K. Its modes are its own, so what follows isn't averaged with other orderings.

The modes are from r²SCAN+rVV10, and the response to a field from r²SCAN, in our DFT code. The log of the vibrations tells of the 4f electrons.

Light and a polar vibration of the same frequency mix into a phonon polariton. Its wave vector is k = 2πν√ε(ν), where ε(ν) is ε∞ plus each mode's S/(ν₀² − ν²). The strengths S follow from the Born charges and the modes, and are printed in the log of the infrared spectrum.

With ε∞ of 2.230, 2.239 and 2.249 along x, y and z, and without damping, these give the following. A dash marks a negative permittivity, at which no wave travels. Only the diagonal is used, which is approximate in a crystal of this low symmetry.

| cm⁻¹ | ε xx | ε yy | ε zz | k/2π along x, y, z's fields (cm⁻¹) |
| --- | --- | --- | --- | --- |
| 10.4 | 7.51 | 6.64 | 7.64 | 29 27 29 |
| 20.4 | 7.60 | 6.69 | 7.70 | 56 53 57 |
| 30.4 | 7.75 | 6.78 | 7.82 | 85 79 85 |
| 40.4 | 8.01 | 6.91 | 8.00 | 114 106 114 |
| 50.4 | 8.53 | 7.10 | 8.27 | 147 134 145 |
| 60.4 | 10.75 | 7.43 | 8.81 | 198 165 179 |
| 70.4 | 6.50 | 7.71 | 9.86 | 179 196 221 |
| 80.4 | 8.15 | 8.50 | 6.87 | 229 234 211 |
| 90.4 | 9.35 | 10.77 | 9.00 | 276 297 271 |
| 100.4 | 13.57 | 20.58 | 10.11 | 370 455 319 |
| 110.4 | 8.05 | -2.96 | 10.56 | 313 – 359 |
| 120.4 | 10.24 | 4.53 | 2.09 | 385 256 174 |
| 130.4 | 14.95 | -6.11 | 3.39 | 504 – 240 |
| 140.4 | -45.52 | 6.36 | -0.85 | – 354 – |
| 150.4 | 13.90 | 8.28 | -24.08 | 561 433 – |
| 160.4 | -8.05 | 12.20 | 5.30 | – 560 369 |
| 170.4 | 4.17 | 14.65 | 13.96 | 348 652 637 |
| 180.4 | -5.32 | -66.34 | -24.00 | – – – |
| 190.4 | -1960.23 | -215.77 | -992.55 | – – – |
| 200.4 | -4.04 | 13.38 | -16.03 | – 733 – |
| 210.4 | -6.22 | -70.52 | -9.59 | – – – |
| 220.4 | 6.86 | -6.96 | -1.37 | 577 – – |
| 230.4 | -1.06 | -1.79 | 0.63 | – – 184 |
| 240.4 | -0.87 | -9.41 | -7.24 | – – – |
| 250.4 | 1.71 | -0.64 | -0.69 | 328 – – |
| 260.4 | 0.02 | -1.32 | -3.23 | 35 – – |
| 270.4 | 1.85 | 1.02 | 2.07 | 367 274 389 |
| 280.4 | 0.75 | 1.59 | 2.38 | 242 353 433 |
| 290.4 | 1.47 | 1.94 | -5.90 | 352 404 – |
| 300.4 | 2.65 | 2.34 | 0.63 | 489 459 238 |
| 310.4 | 3.05 | 2.66 | 1.40 | 542 506 368 |
| 320.4 | 3.41 | 2.95 | 1.86 | 592 550 437 |
| 330.4 | 3.76 | 3.23 | 2.21 | 641 594 491 |
| 340.4 | 4.15 | 3.51 | 2.51 | 694 638 539 |
| 350.4 | 4.61 | 3.81 | 2.78 | 752 684 585 |
| 360.4 | 5.20 | 4.12 | 3.06 | 822 732 630 |
| 370.4 | 6.06 | 4.48 | 3.33 | 912 784 676 |
| 380.4 | 7.65 | 4.91 | 3.62 | 1052 843 724 |
| 390.4 | 12.68 | 5.45 | 3.94 | 1390 911 775 |
| 400.4 | -23.39 | 5.96 | 4.30 | – 977 830 |
| 410.4 | 0.03 | 7.09 | 4.73 | 67 1092 893 |
| 420.4 | 3.05 | 8.93 | 5.28 | 734 1256 966 |
| 430.4 | 4.94 | 14.95 | 6.04 | 957 1664 1058 |
| 440.4 | 6.95 | -6.05 | 6.59 | 1161 – 1131 |
| 450.4 | 10.62 | 6.16 | 8.20 | 1468 1118 1290 |
| 460.4 | 26.40 | 12.56 | 10.82 | 2365 1632 1514 |
| 470.4 | -3.55 | 39.40 | 20.34 | – 2953 2121 |
| 480.4 | 28.20 | -512.65 | -27.62 | 2551 – – |
| 490.4 | -17.44 | 119.18 | 1340.60 | – 5354 17956 |
| 500.4 | -8.24 | -10.33 | -19.86 | – – – |
| 510.4 | -2.39 | -6.00 | 10.26 | – – 1635 |
| 520.4 | -4.79 | -4.24 | -8.59 | – – – |
| 530.4 | -2.91 | -2.90 | -4.56 | – – – |
| 540.4 | -2.03 | -2.06 | -3.11 | – – – |
| 550.4 | -1.44 | -1.45 | -2.20 | – – – |
| 560.4 | -0.99 | -0.98 | -1.57 | – – – |
| 570.4 | -0.65 | -0.58 | -1.09 | – – – |
| 580.4 | -0.37 | -0.18 | -0.72 | – – – |
| 590.4 | -0.14 | 1.34 | -0.35 | – 684 – |
| 600.4 | 0.05 | -0.32 | -0.22 | 132 – – |
| 610.4 | 0.21 | 0.11 | 0.00 | 282 198 – |
| 620.4 | 0.36 | 0.18 | 0.17 | 371 266 258 |
| 630.4 | 0.44 | 0.01 | 0.32 | 417 46 359 |
| 640.4 | 0.58 | 0.47 | 0.45 | 487 438 429 |
| 650.4 | 0.68 | 0.59 | 0.57 | 537 502 489 |
| 660.4 | 0.77 | 0.70 | 0.67 | 580 552 540 |
| 670.4 | 0.85 | 0.79 | 0.76 | 618 595 584 |
| 680.4 | 0.92 | 0.87 | 0.84 | 653 634 624 |
| 690.4 | 0.99 | 0.94 | 0.91 | 686 670 660 |
| 700.4 | 1.05 | 1.01 | 0.98 | 716 702 694 |
| 710.4 | 1.10 | 1.07 | 1.04 | 745 733 725 |
| 720.4 | 1.15 | 1.12 | 1.10 | 773 762 755 |
| 730.4 | 1.20 | 1.17 | 1.15 | 799 790 783 |
| 740.4 | 1.24 | 1.22 | 1.20 | 825 816 810 |
| 750.4 | 1.28 | 1.26 | 1.24 | 849 842 836 |
| 760.4 | 1.32 | 1.30 | 1.28 | 873 866 861 |
| 770.4 | 1.35 | 1.33 | 1.32 | 896 890 886 |
| 780.4 | 1.39 | 1.37 | 1.36 | 919 913 909 |
| 790.4 | 1.42 | 1.40 | 1.39 | 941 936 932 |

Where some of the whole tensor's principal values are negative and others positive the crystal is hyperbolic, and guides light on cones. These are the ranges over which the number of negative values stays the same, leaving out those narrower than 3 cm⁻¹:

| From (cm⁻¹) | To (cm⁻¹) | Signs |
| --- | --- | --- |
| 103 | 106 | one principal value negative |
| 140 | 143 | one principal value negative |
| 164 | 167 | one principal value negative |
| 174 | 179 | one principal value negative |
| 182 | 190 | one principal value negative |
| 193 | 196 | two negative |
| 197 | 206 | two negative |
| 213 | 221 | two negative |
| 226 | 234 | two negative |
| 244 | 250 | two negative |
| 250 | 256 | one principal value negative |
| 256 | 260 | one principal value negative |
| 289 | 296 | one principal value negative |
| 398 | 410 | one principal value negative |
| 437 | 443 | one principal value negative |
| 465 | 472 | one principal value negative |
| 480 | 484 | one principal value negative |
| 484 | 491 | two negative |
| 491 | 507 | all three negative |
| 511 | 517 | all three negative |
| 518 | 583 | all three negative |
| 583 | 592 | two negative |
| 592 | 598 | all three negative |
| 598 | 607 | two negative |
| 607 | 611 | one principal value negative |

A flat face binds a surface polariton near where ε rises through −1, and a small sphere resonates where it rises through −2. Taking each axis as if it were isotropic, and leaving out crossings that lie within 1 cm⁻¹ of a mode with strength along that axis:

| Axis | ε = −1 (cm⁻¹) | ε = −2 (cm⁻¹) |
| --- | --- | --- |
| x | 66, 142, 147, 155, 177, 181, 204, 212, 231, 243, 258, 409, 471, 560 | 66, 142, 147, 155, 166, 177, 181, 203, 211, 229, 257, 407, 471, 506, 541 |
| y | 105, 111, 186, 232, 249, 442, 474, 489, 560, 595 | 105, 111, 186, 230, 245, 442, 474, 489, 541, 594 |
| z | 151, 163, 176, 182, 226, 249, 257, 261, 288, 293, 573 | 151, 163, 176, 182, 220, 247, 288, 292, 553 |

With a break of under 0.5 cm⁻¹ taken as none, the widest band in which ε is under −1 is 507.6–560.3 cm⁻¹ along x, 490.6–559.9 cm⁻¹ along y and 518.1–572.7 cm⁻¹ along z. Such a band can end within 1 cm⁻¹ of a mode, and so at a crossing that the table leaves out.

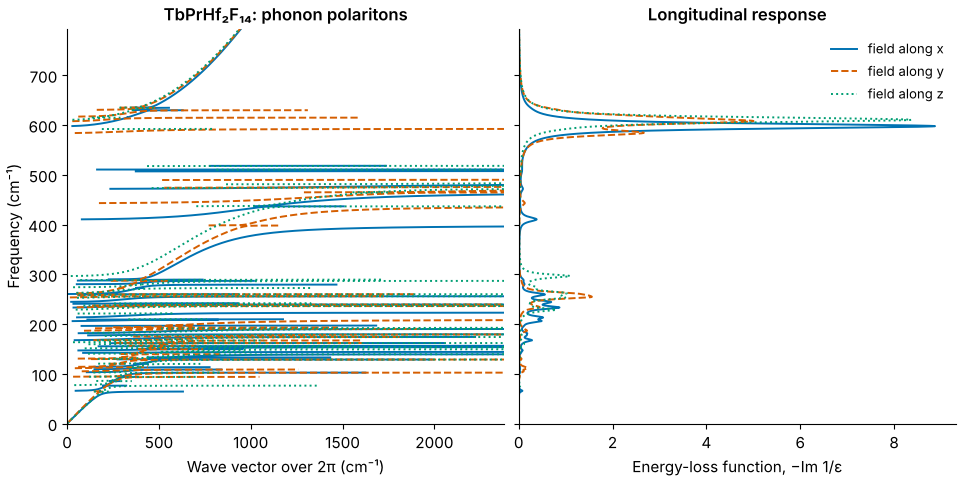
Left: the dispersion of light in ordering F1-2 (P-1), without damping, for a field along each Cartesian axis. No wave travels where a curve is missing. Right: the energy-loss function with the assumed widths, which peaks at the longitudinal frequencies.

The widest ranges over which it is hyperbolic without a break, on a grid with steps of 0.13 cm⁻¹, are 244–264, 190–210 and 226–242 cm⁻¹.

### Ordering F1-1 (P2_1)

It stands for 26% of the polymorph at 300 K. Its modes are its own, so what follows isn't averaged with other orderings.

The modes are from r²SCAN+rVV10, and the response to a field from r²SCAN, in our DFT code. The log of the vibrations tells of the 4f electrons.

Light and a polar vibration of the same frequency mix into a phonon polariton. Its wave vector is k = 2πν√ε(ν), where ε(ν) is ε∞ plus each mode's S/(ν₀² − ν²). The strengths S follow from the Born charges and the modes, and are printed in the log of the infrared spectrum.

With ε∞ of 2.239, 2.230 and 2.250 along x, y and z, and without damping, these give the following. A dash marks a negative permittivity, at which no wave travels. Only the diagonal is used, which is approximate in a crystal of this low symmetry.

| cm⁻¹ | ε xx | ε yy | ε zz | k/2π along x, y, z's fields (cm⁻¹) |
| --- | --- | --- | --- | --- |
| 10.4 | 6.69 | 7.55 | 7.62 | 27 29 29 |
| 20.4 | 6.75 | 7.64 | 7.68 | 53 56 57 |
| 30.4 | 6.85 | 7.80 | 7.80 | 80 85 85 |
| 40.4 | 7.01 | 8.08 | 7.98 | 107 115 114 |
| 50.4 | 7.41 | 8.67 | 8.40 | 137 148 146 |
| 60.4 | 8.17 | 11.45 | 8.57 | 173 204 177 |
| 70.4 | 7.96 | 6.45 | 9.65 | 199 179 219 |
| 80.4 | 10.66 | 8.11 | 5.58 | 263 229 190 |
| 90.4 | 9.69 | 9.37 | 8.79 | 281 277 268 |
| 100.4 | 13.43 | 11.44 | 9.35 | 368 340 307 |
| 110.4 | 1.55 | 3.52 | 7.89 | 138 207 310 |
| 120.4 | 7.14 | 9.47 | 12.76 | 322 370 430 |
| 130.4 | 8.67 | 15.78 | 30.38 | 384 518 719 |
| 140.4 | 7.17 | 303.22 | 21.65 | 376 2445 653 |
| 150.4 | 6.18 | 21.80 | -185.93 | 374 702 – |
| 160.4 | 16.19 | -63.05 | 6.38 | 645 – 405 |
| 170.4 | 15.20 | 0.98 | 12.69 | 664 169 607 |
| 180.4 | -30.57 | -39.26 | -3.02 | – – – |
| 190.4 | 4.63 | 2.75 | 104.03 | 410 316 1942 |
| 200.4 | 23.06 | -4.47 | -14.27 | 962 – – |
| 210.4 | 34.29 | -5.56 | -5.44 | 1232 – – |
| 220.4 | -8.09 | 2.03 | -1.65 | – 314 – |
| 230.4 | -0.13 | -10.68 | 3.70 | – – 443 |
| 240.4 | 0.37 | -0.72 | -1.25 | 146 – – |
| 250.4 | -0.99 | 3.22 | -1.35 | – 449 – |
| 260.4 | 2.98 | -11.39 | 26.67 | 450 – 1345 |
| 270.4 | 1.00 | 1.82 | 0.75 | 271 365 234 |
| 280.4 | 1.73 | 2.89 | 1.79 | 369 477 376 |
| 290.4 | 1.86 | 1.90 | -1.48 | 396 400 – |
| 300.4 | 2.34 | 2.65 | 1.08 | 460 489 312 |
| 310.4 | 2.62 | 3.07 | 0.50 | 502 544 220 |
| 320.4 | 2.96 | 3.44 | 1.81 | 552 594 431 |
| 330.4 | 3.25 | 3.81 | 2.18 | 596 645 488 |
| 340.4 | 3.55 | 4.23 | 2.49 | 641 700 537 |
| 350.4 | 3.85 | 4.74 | 2.76 | 687 763 583 |
| 360.4 | 4.18 | 5.45 | 3.03 | 737 841 628 |
| 370.4 | 4.56 | 6.64 | 3.30 | 791 954 673 |
| 380.4 | 5.02 | 9.87 | 3.59 | 853 1195 721 |
| 390.4 | 5.62 | -10.89 | 3.90 | 926 – 771 |
| 400.4 | 6.51 | 134.68 | 4.26 | 1022 4647 826 |
| 410.4 | 8.27 | 0.90 | 4.68 | 1180 389 888 |
| 420.4 | -9.59 | 3.46 | 5.17 | – 782 956 |
| 430.4 | 11.63 | 5.17 | 5.94 | 1468 978 1049 |
| 440.4 | -2.24 | 7.18 | 6.50 | – 1180 1123 |
| 450.4 | 6.73 | 10.82 | 7.99 | 1168 1482 1273 |
| 460.4 | 12.88 | 28.15 | 10.37 | 1652 2443 1483 |
| 470.4 | 31.73 | -0.58 | 17.27 | 2650 – 1955 |
| 480.4 | 160.01 | 41.35 | 34.73 | 6077 3089 2831 |
| 490.4 | -12.71 | -20.71 | 60.75 | – – 3822 |
| 500.4 | -10.75 | -8.95 | -26.30 | – – – |
| 510.4 | -6.47 | -7.11 | -11.73 | – – – |
| 520.4 | -4.15 | -8.34 | -7.07 | – – – |
| 530.4 | -2.89 | -2.98 | -4.54 | – – – |
| 540.4 | -2.05 | -2.06 | -3.15 | – – – |
| 550.4 | -1.44 | -1.45 | -2.24 | – – – |
| 560.4 | -0.96 | -1.00 | -1.60 | – – – |
| 570.4 | -0.55 | -0.66 | -1.12 | – – – |
| 580.4 | -0.12 | -0.38 | -0.74 | – – – |
| 590.4 | 3.21 | -0.15 | -0.35 | 1058 – – |
| 600.4 | -0.32 | 0.05 | -0.19 | – 129 – |
| 610.4 | -0.01 | 0.21 | -0.09 | – 281 – |
| 620.4 | 0.24 | 0.35 | 0.16 | 303 370 246 |
| 630.4 | 0.85 | 0.48 | 0.33 | 582 439 361 |
| 640.4 | 0.25 | 0.58 | 0.06 | 321 488 155 |
| 650.4 | 0.59 | 0.68 | 0.54 | 500 537 478 |
| 660.4 | 0.70 | 0.77 | 0.65 | 552 580 533 |
| 670.4 | 0.79 | 0.85 | 0.75 | 596 618 579 |
| 680.4 | 0.87 | 0.92 | 0.83 | 635 653 620 |
| 690.4 | 0.94 | 0.99 | 0.91 | 670 686 657 |
| 700.4 | 1.01 | 1.05 | 0.97 | 703 716 691 |
| 710.4 | 1.07 | 1.10 | 1.04 | 734 745 723 |
| 720.4 | 1.12 | 1.15 | 1.09 | 763 773 753 |
| 730.4 | 1.17 | 1.20 | 1.14 | 790 799 781 |
| 740.4 | 1.22 | 1.24 | 1.19 | 817 825 809 |
| 750.4 | 1.26 | 1.28 | 1.24 | 842 849 835 |
| 760.4 | 1.30 | 1.32 | 1.28 | 867 873 860 |
| 770.4 | 1.34 | 1.35 | 1.32 | 890 896 884 |
| 780.4 | 1.37 | 1.39 | 1.35 | 913 919 908 |
| 790.4 | 1.40 | 1.42 | 1.39 | 936 941 931 |
| 800.4 | 1.43 | 1.45 | 1.42 | 958 962 953 |
| 810.4 | 1.46 | 1.47 | 1.45 | 980 983 975 |

Where some of the whole tensor's principal values are negative and others positive the crystal is hyperbolic, and guides light on cones. These are the ranges over which the number of negative values stays the same, leaving out those narrower than 3 cm⁻¹:

| From (cm⁻¹) | To (cm⁻¹) | Signs |
| --- | --- | --- |
| 152 | 157 | one principal value negative |
| 165 | 169 | one principal value negative |
| 182 | 187 | one principal value negative |
| 194 | 203 | two negative |
| 209 | 212 | two negative |
| 212 | 217 | all three negative |
| 217 | 222 | two negative |
| 225 | 230 | one principal value negative |
| 243 | 247 | two negative |
| 251 | 254 | one principal value negative |
| 264 | 267 | one principal value negative |
| 287 | 294 | one principal value negative |
| 388 | 393 | one principal value negative |
| 401 | 408 | one principal value negative |
| 436 | 442 | one principal value negative |
| 464 | 468 | one principal value negative |
| 485 | 493 | two negative |
| 494 | 507 | all three negative |
| 513 | 519 | all three negative |
| 520 | 582 | all three negative |
| 582 | 591 | two negative |
| 591 | 598 | all three negative |
| 598 | 605 | two negative |

A flat face binds a surface polariton near where ε rises through −1, and a small sphere resonates where it rises through −2. Taking each axis as if it were isotropic, and leaving out crossings that lie within 1 cm⁻¹ of a mode with strength along that axis:

| Axis | ε = −1 (cm⁻¹) | ε = −2 (cm⁻¹) |
| --- | --- | --- |
| x | 109, 186, 206, 230, 250, 421, 441, 475, 492, 559, 595 | 108, 186, 206, 229, 237, 246, 421, 440, 475, 492, 541, 593 |
| y | 65, 116, 144, 169, 175, 181, 190, 215, 233, 240, 257, 393, 407, 470, 484, 560 | 65, 144, 169, 175, 181, 189, 203, 213, 232, 239, 256, 392, 406, 470, 484, 507, 519, 541 |
| z | 132, 157, 176, 181, 222, 235, 240, 251, 256, 262, 265, 291, 486, 573 | 156, 175, 181, 219, 235, 240, 249, 262, 290, 486, 554 |

With a break of under 0.5 cm⁻¹ taken as none, the widest band in which ε is under −1 is 493.2–559.5 cm⁻¹ along x, 519.9–560.5 cm⁻¹ along y and 493.2–573.3 cm⁻¹ along z. Such a band can end within 1 cm⁻¹ of a mode, and so at a crossing that the table leaves out.

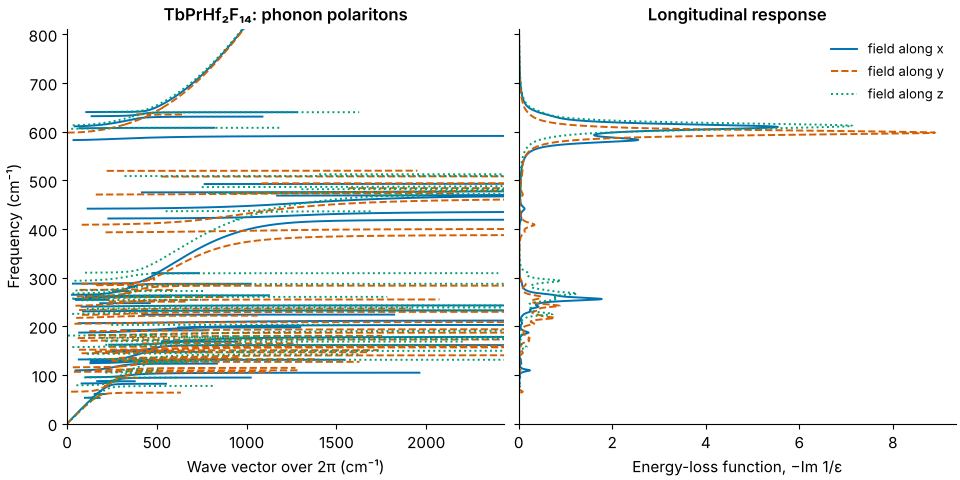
Left: the dispersion of light in ordering F1-1 (P2_1), without damping, for a field along each Cartesian axis. No wave travels where a curve is missing. Right: the energy-loss function with the assumed widths, which peaks at the longitudinal frequencies.

The widest ranges over which it is hyperbolic without a break, on a grid with steps of 0.14 cm⁻¹, are 598–613, 240–254 and 179–190 cm⁻¹.

## Raman spectrum: polymorph F1 of TbPrHf2F14

Polymorph F1 of TbPrHf2F14 has several orderings, and each that is calculated stands for those nearest to it. At 300 K, ordering F1-2 (P-1) stands for 68% and ordering F1-1 (P2_1) stands for 26% of the polymorph. Orderings that stand for the other 5% weren't taken further.

### Ordering F1-2 (P-1)

#### The Raman tensors

A vibration scatters light if it changes the polarisability. The modes are from r²SCAN+rVV10. Third-order perturbation theory in r²SCAN, in our DFT code, gives how a shift of each atom changes the cell's polarisability. It bounds its own error by the change between its k-meshes and by a sum rule.

The log of the vibrations tells of the 4f electrons.

It returned these slopes of the polarisability in Å², for a shift of each atom along each axis, and 0.0692 Å² as the bound on any one's error. They were then made to sum to zero over the atoms, and averaged over the symmetry.

| Atom | Shift | xx | yy | zz | yz | xz | xy |
| --- | --- | --- | --- | --- | --- | --- | --- |
| F1 | x | 1.3464 | 0.1112 | 0.4871 | 0.2277 | 0.6965 | -0.1276 |
| F1 | y | -0.3912 | -1.1396 | -0.3828 | 0.2117 | 0.0883 | 0.1806 |
| F1 | z | 0.7747 | 0.1495 | 1.2595 | -0.0023 | 0.5539 | 0.2361 |
| F2 | x | -0.2640 | 0.8160 | 0.3960 | -0.2483 | -0.0888 | -0.4202 |
| F2 | y | -0.9885 | 0.4312 | -0.5179 | -0.0629 | -0.1189 | 0.3940 |
| F2 | z | -0.0022 | 0.2461 | 0.2901 | -0.2146 | 0.1347 | -0.0743 |
| F3 | x | -0.0879 | -0.0140 | -0.0116 | -0.0001 | 0.1190 | 0.5463 |
| F3 | y | 0.6840 | 1.0858 | 1.3740 | -0.0061 | 0.0325 | 0.0223 |
| F3 | z | -0.0550 | -0.6225 | 1.4466 | 0.7875 | 0.1242 | 0.1448 |
| F4 | x | -0.9537 | -0.4188 | -1.3707 | 0.0907 | -0.3100 | -0.0473 |
| F4 | y | -0.0013 | 0.5042 | 0.4429 | -0.0849 | 0.0689 | -0.4025 |
| F4 | z | 0.3851 | 0.2532 | -1.1469 | 0.3265 | -0.8808 | -0.0675 |
| F5 | x | 0.3148 | -0.6786 | -0.4077 | 0.2424 | -0.0763 | -0.6369 |
| F5 | y | -1.1739 | 0.3583 | -0.4248 | -0.1137 | 0.1093 | -0.1801 |
| F5 | z | 0.0124 | 0.2162 | 0.3174 | -0.1951 | -0.1260 | 0.0833 |
| F6 | x | 1.3375 | -0.0581 | 0.5296 | 0.2091 | -0.8502 | 0.1561 |
| F6 | y | 0.4938 | 1.1330 | 0.4756 | -0.1468 | 0.0067 | 0.1369 |
| F6 | z | -0.8744 | 0.0327 | -1.2529 | 0.0545 | 0.7271 | 0.2310 |
| F7 | x | -0.9959 | -0.4880 | -1.1954 | -0.0106 | 0.2124 | 0.0708 |
| F7 | y | -0.0145 | -0.5930 | -0.3448 | 0.0706 | 0.0014 | -0.4123 |
| F7 | z | -0.3219 | -0.1391 | 1.0449 | -0.2153 | -0.7503 | -0.1096 |
| F8 | x | -0.2411 | 0.0117 | -0.0833 | -0.0011 | 0.2570 | 0.4129 |
| F8 | y | 0.3441 | 2.0698 | 0.3908 | 0.7524 | 0.1328 | 0.0497 |
| F8 | z | 0.2337 | 0.6136 | 0.8476 | 0.5908 | -0.0238 | 0.0657 |
| F9 | x | 0.0879 | 0.0140 | 0.0116 | 0.0001 | -0.1190 | -0.5463 |
| F9 | y | -0.6840 | -1.0858 | -1.3740 | 0.0061 | -0.0325 | -0.0223 |
| F9 | z | 0.0550 | 0.6225 | -1.4466 | -0.7875 | -0.1242 | -0.1448 |
| F10 | x | 1.1743 | 1.0190 | 0.6942 | -0.3721 | -0.2609 | 0.3028 |
| F10 | y | -0.0720 | 0.4431 | 0.0725 | -0.6854 | -0.1541 | 0.7507 |
| F10 | z | -0.0696 | -0.6534 | -0.8379 | 0.4362 | 0.5431 | -0.1940 |
| F11 | x | -1.1743 | -1.0190 | -0.6942 | 0.3721 | 0.2609 | -0.3028 |
| F11 | y | 0.0720 | -0.4431 | -0.0725 | 0.6854 | 0.1541 | -0.7507 |
| F11 | z | 0.0696 | 0.6534 | 0.8379 | -0.4362 | -0.5431 | 0.1940 |
| F12 | x | -1.0663 | -0.4000 | 0.1721 | 0.1232 | -0.6212 | 0.6236 |
| F12 | y | 0.5591 | 0.5915 | -0.1975 | -0.5202 | 0.1759 | -0.5820 |
| F12 | z | -0.8229 | -0.7089 | -0.8142 | 0.1992 | -0.2876 | 0.2566 |
| F13 | x | 1.0663 | 0.4000 | -0.1721 | -0.1232 | 0.6212 | -0.6236 |
| F13 | y | -0.5591 | -0.5915 | 0.1975 | 0.5202 | -0.1759 | 0.5820 |
| F13 | z | 0.8229 | 0.7089 | 0.8142 | -0.1992 | 0.2876 | -0.2566 |
| F14 | x | -0.1889 | 0.0083 | -0.0149 | -0.0336 | -0.2870 | -0.4526 |
| F14 | y | -0.4465 | -1.8592 | -0.3420 | -0.5406 | 0.0986 | -0.0181 |
| F14 | z | -0.2938 | -0.5375 | -0.9071 | -0.5445 | -0.0310 | 0.0273 |
| F15 | x | 0.9537 | 0.4188 | 1.3707 | -0.0907 | 0.3100 | 0.0473 |
| F15 | y | 0.0013 | -0.5042 | -0.4429 | 0.0849 | -0.0689 | 0.4025 |
| F15 | z | -0.3851 | -0.2532 | 1.1469 | -0.3265 | 0.8808 | 0.0675 |
| F16 | x | 0.2640 | -0.8160 | -0.3960 | 0.2483 | 0.0888 | 0.4202 |
| F16 | y | 0.9885 | -0.4312 | 0.5179 | 0.0629 | 0.1189 | -0.3940 |
| F16 | z | 0.0022 | -0.2461 | -0.2901 | 0.2146 | -0.1347 | 0.0743 |
| F17 | x | 0.0159 | -0.0112 | 0.0042 | -0.0100 | 0.2075 | 0.5463 |
| F17 | y | 0.7496 | 1.2386 | 1.0837 | -0.1181 | 0.0163 | 0.0085 |
| F17 | z | 0.1370 | -0.3748 | 1.4550 | 0.5826 | -0.0921 | -0.1145 |
| F18 | x | -1.3464 | -0.1112 | -0.4871 | -0.2277 | -0.6965 | 0.1276 |
| F18 | y | 0.3912 | 1.1396 | 0.3828 | -0.2117 | -0.0883 | -0.1806 |
| F18 | z | -0.7747 | -0.1495 | -1.2595 | 0.0023 | -0.5539 | -0.2361 |
| F19 | x | -0.3148 | 0.6786 | 0.4077 | -0.2424 | 0.0763 | 0.6369 |
| F19 | y | 1.1739 | -0.3583 | 0.4248 | 0.1137 | -0.1093 | 0.1801 |
| F19 | z | -0.0124 | -0.2162 | -0.3174 | 0.1951 | 0.1260 | -0.0833 |
| F20 | x | 0.9959 | 0.4880 | 1.1954 | 0.0106 | -0.2124 | -0.0708 |
| F20 | y | 0.0145 | 0.5930 | 0.3448 | -0.0706 | -0.0014 | 0.4123 |
| F20 | z | 0.3219 | 0.1391 | -1.0449 | 0.2153 | 0.7503 | 0.1096 |
| F21 | x | -1.3375 | 0.0581 | -0.5296 | -0.2091 | 0.8502 | -0.1561 |
| F21 | y | -0.4938 | -1.1330 | -0.4756 | 0.1468 | -0.0067 | -0.1369 |
| F21 | z | 0.8744 | -0.0327 | 1.2529 | -0.0545 | -0.7271 | -0.2310 |
| F22 | x | 0.1889 | -0.0083 | 0.0149 | 0.0336 | 0.2870 | 0.4526 |
| F22 | y | 0.4465 | 1.8592 | 0.3420 | 0.5406 | -0.0986 | 0.0181 |
| F22 | z | 0.2938 | 0.5375 | 0.9071 | 0.5445 | 0.0310 | -0.0273 |
| F23 | x | -0.0159 | 0.0112 | -0.0042 | 0.0100 | -0.2075 | -0.5463 |
| F23 | y | -0.7496 | -1.2386 | -1.0837 | 0.1181 | -0.0163 | -0.0085 |
| F23 | z | -0.1370 | 0.3748 | -1.4550 | -0.5826 | 0.0921 | 0.1145 |
| F24 | x | 0.9930 | 0.3438 | -0.1360 | -0.0521 | -0.5074 | 0.4943 |
| F24 | y | 0.4819 | 0.6261 | -0.1973 | -0.4311 | -0.0806 | 0.4410 |
| F24 | z | -0.6929 | -0.6204 | -0.8224 | 0.1808 | 0.2265 | -0.1166 |
| F25 | x | -0.9930 | -0.3438 | 0.1360 | 0.0521 | 0.5074 | -0.4943 |
| F25 | y | -0.4819 | -0.6261 | 0.1973 | 0.4311 | 0.0806 | -0.4410 |
| F25 | z | 0.6929 | 0.6204 | 0.8224 | -0.1808 | -0.2265 | 0.1166 |
| F26 | x | -1.1613 | -0.9738 | -0.5737 | 0.2743 | -0.1713 | 0.2414 |
| F26 | y | -0.0630 | 0.3907 | -0.0556 | -0.6253 | 0.0640 | -0.6701 |
| F26 | z | -0.1364 | -0.6856 | -0.8543 | 0.3353 | -0.4493 | 0.1386 |
| F27 | x | 1.1613 | 0.9738 | 0.5737 | -0.2743 | 0.1713 | -0.2414 |
| F27 | y | 0.0630 | -0.3907 | 0.0556 | 0.6253 | -0.0640 | 0.6701 |
| F27 | z | 0.1364 | 0.6856 | 0.8543 | -0.3353 | 0.4493 | -0.1386 |
| F28 | x | 0.2411 | -0.0117 | 0.0833 | 0.0011 | -0.2570 | -0.4129 |
| F28 | y | -0.3441 | -2.0698 | -0.3908 | -0.7524 | -0.1328 | -0.0497 |
| F28 | z | -0.2337 | -0.6136 | -0.8476 | -0.5908 | 0.0238 | -0.0657 |
| Pr1 | x | 0.2596 | 0.2129 | -0.1727 | 0.0165 | -0.0892 | -0.1582 |
| Pr1 | y | -0.2210 | -1.3198 | -0.2069 | 0.0350 | -0.1229 | 0.1461 |
| Pr1 | z | 0.0218 | -0.1590 | -0.2478 | -0.4855 | 0.0143 | 0.0133 |
| Pr2 | x | -0.2596 | -0.2129 | 0.1727 | -0.0165 | 0.0892 | 0.1582 |
| Pr2 | y | 0.2210 | 1.3198 | 0.2069 | -0.0350 | 0.1229 | -0.1461 |
| Pr2 | z | -0.0218 | 0.1590 | 0.2478 | 0.4855 | -0.0143 | -0.0133 |
| Tb1 | x | -0.1819 | -0.4344 | 0.1646 | -0.0529 | -0.0464 | -0.3431 |
| Tb1 | y | -0.4106 | -1.1621 | -0.1752 | -0.0339 | 0.1744 | -0.0817 |
| Tb1 | z | 0.1138 | -0.1723 | -0.2465 | -0.6006 | -0.0732 | 0.0136 |
| Tb2 | x | 0.1819 | 0.4344 | -0.1646 | 0.0529 | 0.0464 | 0.3431 |
| Tb2 | y | 0.4106 | 1.1621 | 0.1752 | 0.0339 | -0.1744 | 0.0817 |
| Tb2 | z | -0.1138 | 0.1723 | 0.2465 | 0.6006 | 0.0732 | -0.0136 |
| Hf1 | x | 0.2275 | 0.2175 | -0.0773 | -0.1799 | 0.1036 | 0.3377 |
| Hf1 | y | -0.0100 | 0.0111 | 0.1845 | 0.1623 | 0.1121 | -0.1342 |
| Hf1 | z | -0.1664 | -0.4106 | 0.4358 | 0.2798 | 0.1620 | 0.4548 |
| Hf2 | x | -0.2275 | -0.2175 | 0.0773 | 0.1799 | -0.1036 | -0.3377 |
| Hf2 | y | 0.0100 | -0.0111 | -0.1845 | -0.1623 | -0.1121 | 0.1342 |
| Hf2 | z | 0.1664 | 0.4106 | -0.4358 | -0.2798 | -0.1620 | -0.4548 |
| Hf3 | x | -0.3260 | -0.1341 | 0.4061 | 0.0560 | 0.3971 | 0.1919 |
| Hf3 | y | -0.0151 | -0.0960 | -0.2903 | 0.0267 | -0.0142 | 0.1555 |
| Hf3 | z | -0.0115 | -0.4175 | 0.6222 | 0.0056 | -0.2210 | -0.3629 |
| Hf4 | x | 0.3260 | 0.1341 | -0.4061 | -0.0560 | -0.3971 | -0.1919 |
| Hf4 | y | 0.0151 | 0.0960 | 0.2903 | -0.0267 | 0.0142 | -0.1555 |
| Hf4 | z | 0.0115 | 0.4175 | -0.6222 | -0.0056 | 0.2210 | 0.3629 |

Summing over the atoms with a mode's eigenvector, over the roots of the masses, gives its Raman tensor, in Å²/√amu. A degenerate mode has one for each partner.

| cm⁻¹ | Symmetry | xx | yy | zz | yz | xz | xy |
| --- | --- | --- | --- | --- | --- | --- | --- |
| 52.7 | Ag | 0.062 | -0.019 | -0.004 | -0.031 | -0.003 | 0.002 |
| 53.9 | Ag | -0.004 | -0.003 | 0.005 | 0.009 | 0.003 | 0.007 |
| 60.4 | Ag | 0.018 | 0.021 | -0.001 | -0.007 | -0.013 | -0.026 |
| 65.1 | Ag | 0.033 | 0.016 | 0.000 | -0.018 | 0.007 | 0.002 |
| 66.3 | Ag | -0.012 | -0.021 | 0.000 | 0.004 | 0.006 | 0.000 |
| 77.6 | Ag | 0.013 | -0.033 | 0.018 | -0.007 | 0.004 | 0.019 |
| 82.2 | Ag | -0.024 | 0.055 | -0.044 | -0.023 | -0.001 | -0.011 |
| 83.6 | Ag | -0.019 | 0.008 | -0.014 | -0.011 | 0.023 | 0.006 |
| 88.1 | Ag | 0.021 | 0.045 | -0.003 | -0.011 | -0.020 | -0.003 |
| 96.9 | Ag | -0.073 | -0.049 | -0.028 | -0.005 | -0.007 | -0.021 |
| 109.3 | Ag | 0.011 | 0.042 | -0.030 | 0.032 | -0.007 | -0.059 |
| 111.3 | Ag | 0.006 | 0.025 | -0.025 | 0.018 | 0.007 | 0.054 |
| 116.8 | Ag | 0.086 | 0.000 | 0.092 | -0.064 | 0.001 | 0.023 |
| 124.5 | Ag | -0.015 | -0.019 | 0.013 | -0.001 | -0.004 | 0.034 |
| 129.0 | Ag | -0.002 | -0.020 | 0.070 | -0.039 | -0.006 | -0.047 |
| 131.0 | Ag | 0.126 | -0.060 | 0.132 | -0.047 | -0.006 | -0.025 |
| 133.7 | Ag | 0.047 | 0.057 | -0.144 | -0.030 | -0.022 | -0.015 |
| 146.3 | Ag | -0.002 | 0.031 | -0.056 | 0.017 | 0.013 | -0.075 |
| 151.2 | Ag | -0.002 | -0.201 | -0.029 | -0.139 | 0.011 | 0.017 |
| 166.8 | Ag | -0.176 | 0.065 | 0.016 | -0.138 | -0.001 | -0.009 |
| 171.3 | Ag | 0.068 | -0.015 | -0.017 | 0.024 | 0.068 | 0.057 |
| 174.8 | Ag | -0.005 | 0.068 | 0.078 | -0.033 | 0.036 | -0.011 |
| 178.9 | Ag | -0.006 | -0.025 | 0.061 | 0.041 | 0.037 | -0.008 |
| 181.1 | Ag | 0.015 | -0.020 | 0.047 | -0.006 | 0.011 | -0.082 |
| 194.1 | Ag | -0.194 | -0.025 | -0.083 | -0.077 | -0.005 | 0.000 |
| 205.8 | Ag | 0.052 | 0.053 | 0.201 | 0.021 | -0.096 | -0.042 |
| 211.3 | Ag | 0.124 | 0.237 | 0.283 | 0.041 | 0.043 | 0.075 |
| 221.9 | Ag | 0.154 | 0.103 | 0.207 | 0.004 | 0.010 | 0.039 |
| 226.3 | Ag | 0.068 | 0.028 | 0.153 | -0.024 | 0.029 | -0.069 |
| 238.8 | Ag | 0.093 | -0.126 | -0.011 | 0.081 | -0.134 | -0.220 |
| 246.4 | Ag | -0.082 | 0.015 | 0.041 | -0.045 | -0.086 | 0.323 |
| 252.0 | Ag | -0.087 | 0.341 | 0.209 | -0.160 | -0.107 | -0.109 |
| 257.1 | Ag | -0.253 | 0.189 | 0.059 | -0.161 | 0.101 | -0.051 |
| 260.6 | Ag | -0.079 | 0.058 | -0.012 | -0.055 | 0.082 | 0.297 |
| 263.3 | Ag | 0.219 | -0.305 | 0.142 | 0.203 | 0.108 | 0.132 |
| 267.9 | Ag | 0.133 | 0.357 | -0.218 | -0.070 | 0.128 | 0.145 |
| 279.1 | Ag | -0.258 | -0.326 | 0.281 | 0.097 | 0.214 | 0.057 |
| 281.6 | Ag | -0.237 | -0.399 | 0.265 | 0.149 | -0.110 | 0.002 |
| 288.7 | Ag | 0.261 | 0.077 | -0.002 | 0.092 | 0.025 | 0.011 |
| 303.8 | Ag | 0.074 | 0.133 | -0.090 | -0.086 | 0.084 | -0.037 |
| 398.2 | Ag | 0.394 | -0.250 | 0.058 | 0.083 | -0.011 | -0.066 |
| 425.6 | Ag | -0.041 | -0.086 | 0.028 | 0.006 | 0.042 | 0.032 |
| 468.3 | Ag | -0.001 | 0.031 | 0.004 | -0.049 | 0.038 | 0.110 |
| 472.5 | Ag | 0.141 | 0.004 | 0.231 | 0.051 | -0.068 | 0.025 |
| 482.4 | Ag | -0.018 | 0.376 | -0.489 | -0.003 | 0.027 | 0.040 |
| 485.4 | Ag | 0.116 | 0.068 | -0.162 | -0.070 | -0.222 | -0.187 |
| 493.8 | Ag | -0.020 | 0.143 | -0.156 | -0.045 | -0.023 | 0.033 |
| 499.9 | Ag | 0.180 | -0.246 | 0.045 | -0.526 | 0.024 | -0.005 |
| 505.8 | Ag | 0.043 | 0.043 | -0.036 | -0.012 | 0.542 | -0.310 |
| 510.3 | Ag | -0.078 | 0.124 | 0.020 | -0.011 | -0.171 | 0.140 |
| 515.3 | Ag | -0.393 | 0.248 | 0.205 | 0.129 | 0.082 | -0.021 |
| 606.7 | Ag | 0.050 | 0.048 | 0.110 | 0.001 | -0.021 | -0.034 |
| 638.9 | Ag | 0.023 | 0.026 | 0.036 | 0.014 | -0.068 | 0.023 |
| 648.6 | Ag | -1.013 | -1.081 | -1.255 | -0.002 | -0.004 | 0.000 |

#### The lines of a powder

A powder sees only a tensor's mean a and its anisotropy γ, summed in squares over any partners. The activity, here for each primitive cell, is 45a² + 7γ², and the depolarisation ratio is 3γ²/(45a² + 4γ²), which is 0.75 unless the mode keeps the whole symmetry. For the strongest line, at 649 cm⁻¹ (Ag), a² = 1.2458 and γ² = 0.0469 Å⁴/amu, so 45a² + 7γ² = 56.39. A line's area is the activity times (ν₀ − ν)⁴ (n + 1)/ν, where ν₀ is the laser's 18,797 cm⁻¹ and n is the mode's occupation, here 0.047 at 300 K. As the share of the light that is sent straight back, this line's is 10.4 × 10⁻⁹ per cm and steradian.

| cm⁻¹ | Symmetry | a² | γ² | Activity (Å⁴/amu) | Depolarisation | Area (strongest = 100) | Kinetic energy and motion |
| --- | --- | --- | --- | --- | --- | --- | --- |
| 52.7 | Ag | 0.0002 | 0.0087 | 0.0683 | 0.62 | 7.3 | Hf 40%, F 38% |
| 53.9 | Ag | 0 | 0.0005 | 0.0037 | 0.74 | 0.4 | F 56%, Hf 25% |
| 60.4 | Ag | 0.0002 | 0.0031 | 0.0293 | 0.48 | 2.4 | F 89% |
| 65.1 | Ag | 0.0003 | 0.0019 | 0.0249 | 0.29 | 1.8 | F 66%, Hf 27% |
| 66.3 | Ag | 0.0001 | 0.0005 | 0.0087 | 0.20 | 0.6 | F 58%, Hf 17%, Pr 15% |
| 77.6 | Ag | 0 | 0.0037 | 0.0259 | 0.75 | 1.3 | F 57%, Tb 20%, Hf 17% |
| 82.2 | Ag | 0 | 0.0100 | 0.0708 | 0.74 | 3.3 | F 48%, Hf 34% |
| 83.6 | Ag | 0.0001 | 0.0027 | 0.0218 | 0.58 | 1.0 | F 48%, Hf 23%, Pr 21% |
| 88.1 | Ag | 0.0004 | 0.0033 | 0.0432 | 0.30 | 1.8 | F 43%, Hf 43% |
| 96.9 | Ag | 0.0025 | 0.0030 | 0.133 | 0.07 | 4.6 | F 59%, Hf 19%, Tb 16% |
| 109.3 | Ag | 0.0001 | 0.0175 | 0.125 | 0.72 | 3.5 | F 66%, Hf 20% |
| 111.3 | Ag | 0 | 0.0117 | 0.0820 | 0.75 | 2.2 | F 57%, Pr 19%, Hf 18% |
| 116.8 | Ag | 0.0035 | 0.0217 | 0.309 | 0.27 | 7.6 | F 55%, Pr 18%, Tb 15% |
| 124.5 | Ag | 0 | 0.0044 | 0.0330 | 0.67 | 0.7 | F 60%, Hf 28% |
| 129.0 | Ag | 0.0003 | 0.0184 | 0.140 | 0.65 | 2.9 | F 77% |
| 131.0 | Ag | 0.0044 | 0.0443 | 0.506 | 0.36 | 10.2 | F 77% |
| 133.7 | Ag | 0.0002 | 0.0431 | 0.310 | 0.72 | 6.0 | F 67% |
| 146.3 | Ag | 0.0001 | 0.0240 | 0.172 | 0.72 | 2.9 | F 61%, Hf 21% |
| 151.2 | Ag | 0.0060 | 0.0940 | 0.929 | 0.44 | 14.6 | F 59%, Hf 17% |
| 166.8 | Ag | 0.0010 | 0.106 | 0.789 | 0.68 | 10.5 | F 79% |
| 171.3 | Ag | 0.0002 | 0.0325 | 0.235 | 0.71 | 3.0 | F 73% |
| 174.8 | Ag | 0.0022 | 0.0137 | 0.195 | 0.27 | 2.4 | F 85% |
| 178.9 | Ag | 0.0001 | 0.0153 | 0.112 | 0.70 | 1.3 | F 87% |
| 181.1 | Ag | 0.0002 | 0.0237 | 0.175 | 0.69 | 2.0 | F 90% |
| 194.1 | Ag | 0.0101 | 0.0402 | 0.738 | 0.20 | 7.6 | F 87% |
| 205.8 | Ag | 0.0104 | 0.0559 | 0.860 | 0.24 | 8.1 | F 73%, Tb 16% |
| 211.3 | Ag | 0.0461 | 0.0479 | 2.41 | 0.06 | 21.6 | F 79% |
| 221.9 | Ag | 0.0239 | 0.0130 | 1.17 | 0.03 | 9.7 | F 75%, Hf 16% |
| 226.3 | Ag | 0.0068 | 0.0307 | 0.522 | 0.21 | 4.2 | F 73%, Hf 19% |
| 238.8 | Ag | 0.0002 | 0.255 | 1.79 | 0.74 | 13.2 | F 88% |
| 246.4 | Ag | 0.0001 | 0.354 | 2.48 | 0.75 | 17.4 | F 90% |
| 252.0 | Ag | 0.0238 | 0.292 | 3.11 | 0.39 | 21.1 | F 72% |
| 257.1 | Ag | 0 | 0.271 | 1.90 | 0.75 | 12.5 | F 88% |
| 260.6 | Ag | 0.0001 | 0.309 | 2.17 | 0.75 | 13.9 | F 83% |
| 263.3 | Ag | 0.0003 | 0.450 | 3.17 | 0.74 | 20.0 | F 86% |
| 267.9 | Ag | 0.0082 | 0.380 | 3.03 | 0.60 | 18.7 | F 95% |
| 279.1 | Ag | 0.0101 | 0.507 | 4.00 | 0.61 | 23.2 | F 92% |
| 281.6 | Ag | 0.0153 | 0.463 | 3.93 | 0.55 | 22.4 | F 92% |
| 288.7 | Ag | 0.0126 | 0.0821 | 1.14 | 0.27 | 6.3 | F 71% |
| 303.8 | Ag | 0.0015 | 0.0877 | 0.683 | 0.63 | 3.5 | F 87% |
| 398.2 | Ag | 0.0045 | 0.345 | 2.62 | 0.65 | 9.0 | F 96% |
| 425.6 | Ag | 0.0011 | 0.0186 | 0.178 | 0.45 | 0.6 | F 94% |
| 468.3 | Ag | 0.0001 | 0.0482 | 0.343 | 0.73 | 0.9 | F 88%; stretches Hf–F |
| 472.5 | Ag | 0.0157 | 0.0625 | 1.15 | 0.20 | 3.1 | F 89%; stretches Hf–F |
| 482.4 | Ag | 0.0019 | 0.570 | 4.08 | 0.72 | 10.7 | F 89%; stretches Hf–F |
| 485.4 | Ag | 0.0001 | 0.334 | 2.34 | 0.75 | 6.1 | F 89%; stretches Hf–F |
| 493.8 | Ag | 0.0001 | 0.0785 | 0.555 | 0.74 | 1.4 | F 89%; stretches Hf–F |
| 499.9 | Ag | 0 | 0.973 | 6.81 | 0.75 | 17.0 | F 96%; stretches Hf–F |
| 505.8 | Ag | 0.0003 | 1.18 | 8.24 | 0.75 | 20.3 | F 100%; stretches Hf–F |
| 510.3 | Ag | 0.0005 | 0.178 | 1.27 | 0.73 | 3.1 | F 99%; stretches Hf–F |
| 515.3 | Ag | 0.0004 | 0.457 | 3.22 | 0.74 | 7.7 | F 100%; stretches Hf–F |
| 606.7 | Ag | 0.0048 | 0.0086 | 0.276 | 0.10 | 0.5 | F 90%; stretches Hf–F |
| 638.9 | Ag | 0.0008 | 0.0163 | 0.151 | 0.48 | 0.3 | F 98%; stretches Hf–F |
| 648.6 | Ag | 1.25 | 0.0469 | 56.4 | 0.00 | 100.0 | F 100%; stretches Hf–F |

The Raman tensors are static ones, which hold for a laser well below the crystal's electronic transitions. The laser's 2.33 eV is 5.56 eV below the smallest calculated gap. The 4f levels of Pr and Tb are in the core, so the gaps and the tensors leave out their transitions. Any that lie near or below the laser's energy could add resonance, luminescence or electronic Raman lines to a measured spectrum.

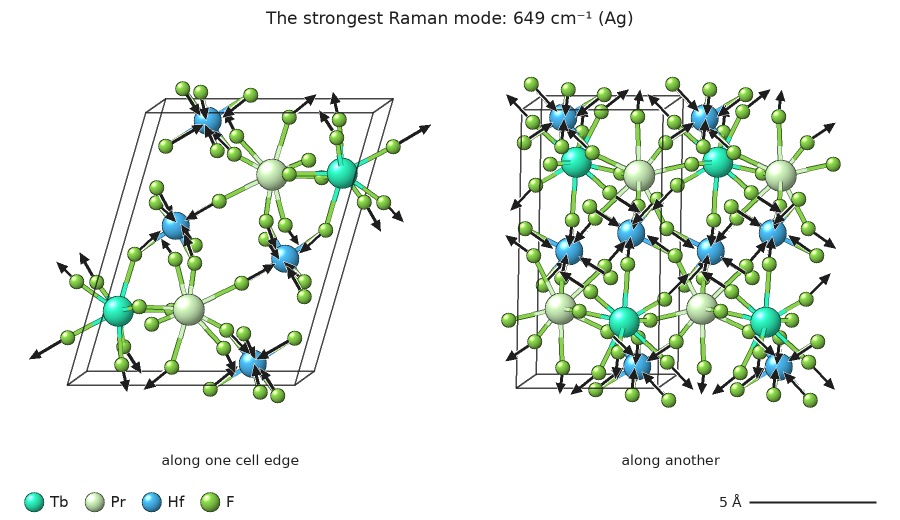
The strongest Raman mode of ordering F1-2 (P-1), at 649 cm⁻¹ (Ag). Its kinetic energy and motion: F 100%; stretches Hf–F. The arrows give the atoms' displacements, much enlarged and seen along two edges of the cell. Those under 15% of the largest are left out.

With each line a Lorentzian of 6 cm⁻¹, an assumed width, the spectrum's peaks are as follows, in % of the tallest.

| cm⁻¹ | Height |
| --- | --- |
| 53 | 8.3 |
| 60 | 4.4 |
| 65 | 3.9 |
| 82 | 5.6 |
| 97 | 5.8 |
| 110 | 7.5 |
| 117 | 10.0 |
| 131 | 16.9 |
| 151 | 16.7 |
| 167 | 13.1 |
| 179 | 5.7 |
| 194 | 9.8 |
| 211 | 25.6 |
| 222 | 14.5 |
| 239 | 19.1 |
| 247 | 27.5 |
| 252 | 33.3 |
| 263 | 39.9 |
| 267 | 32.5 |
| 280 | 42.0 |
| 304 | 5.1 |
| 398 | 9.2 |
| 426 | 0.9 |
| 473 | 5.2 |
| 483 | 15.5 |
| 500 | 22.8 |
| 506 | 25.9 |
| 515 | 11.5 |
| 607 | 1.1 |
| 648 | 100.0 |

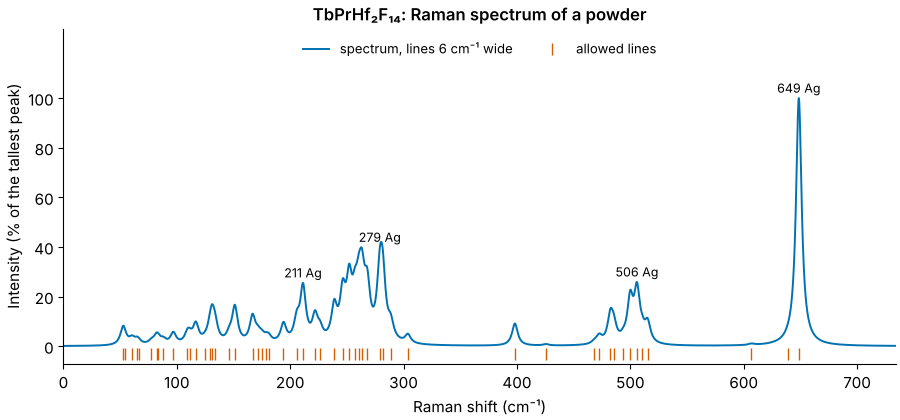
The Stokes Raman spectrum of a powder of ordering F1-2 (P-1), for a laser at 532 nm and 300 K, with resonance left out, with an assumed width of 6 cm⁻¹. The ticks mark every real line that symmetry allows.

#### Error bars

The program's bound of 0.0692 Å² is 3.3% of the largest slope, 2.07 Å². An area goes as a slope's square, so the strongest lines' areas are within about 7%, and weak lines' less well.

The error bars are numerical, and rounded up. They leave out the functional's own error, which is usually the larger, and all effects of temperature.

### Ordering F1-1 (P2_1)

#### The Raman tensors

A vibration scatters light if it changes the polarisability. The modes are from r²SCAN+rVV10. Third-order perturbation theory in r²SCAN, in our DFT code, gives how a shift of each atom changes the cell's polarisability. It bounds its own error by the change between its k-meshes and by a sum rule.

The log of the vibrations tells of the 4f electrons.

It returned these slopes of the polarisability in Å², for a shift of each atom along each axis, and 0.0717 Å² as the bound on any one's error. They were then made to sum to zero over the atoms, and averaged over the symmetry.

| Atom | Shift | xx | yy | zz | yz | xz | xy |
| --- | --- | --- | --- | --- | --- | --- | --- |
| F1 | x | 1.1808 | 0.4291 | 0.4573 | -0.0839 | 0.1700 | 0.1446 |
| F1 | y | 0.0244 | 1.3013 | 0.5052 | 0.7145 | -0.2435 | 0.0991 |
| F1 | z | 0.0479 | 0.7627 | 1.2616 | 0.5677 | 0.0180 | -0.2720 |
| F2 | x | -0.2902 | 0.8759 | 0.4097 | 0.0822 | -0.0860 | 0.2574 |
| F2 | y | 0.6182 | -0.2859 | 0.3448 | -0.0551 | 0.2066 | 0.4330 |
| F2 | z | 0.1962 | 0.0036 | 0.2629 | 0.1159 | 0.1908 | 0.0654 |
| F3 | x | -1.1762 | -0.7445 | -1.2440 | -0.0027 | -0.0959 | 0.0225 |
| F3 | y | 0.0000 | -0.0542 | -0.0112 | 0.1450 | 0.0035 | -0.5541 |
| F3 | z | -0.5090 | 0.0253 | 1.4199 | 0.1004 | -0.6515 | -0.1426 |
| F4 | x | -0.5482 | -0.0153 | -0.3863 | -0.0257 | -0.0516 | -0.3840 |
| F4 | y | -0.4214 | -0.9228 | -1.2273 | -0.2142 | -0.0092 | 0.0961 |
| F4 | z | 0.2193 | 0.3816 | -1.0073 | -0.7438 | -0.2448 | 0.1103 |
| F5 | x | -0.4989 | 1.3411 | 0.5500 | -0.1414 | -0.0889 | -0.3109 |
| F5 | y | -0.8692 | 0.2862 | -0.4664 | -0.1149 | -0.2797 | 0.6527 |
| F5 | z | 0.2632 | 0.0073 | 0.3470 | -0.1450 | 0.2230 | -0.0879 |
| F6 | x | -1.1808 | -0.4291 | -0.4573 | -0.0839 | -0.1700 | 0.1446 |
| F6 | y | 0.0244 | 1.3013 | 0.5052 | -0.7145 | -0.2435 | -0.0991 |
| F6 | z | -0.0479 | -0.7627 | -1.2616 | 0.5677 | -0.0180 | -0.2720 |
| F7 | x | 0.5482 | 0.0153 | 0.3863 | -0.0257 | 0.0516 | -0.3840 |
| F7 | y | -0.4214 | -0.9228 | -1.2273 | 0.2142 | -0.0092 | -0.0961 |
| F7 | z | -0.2193 | -0.3816 | 1.0073 | -0.7438 | 0.2448 | 0.1103 |
| F8 | x | -1.9726 | -0.3514 | -0.3492 | -0.1536 | 0.7683 | 0.0410 |
| F8 | y | -0.0106 | -0.2548 | -0.0609 | 0.2494 | 0.0177 | -0.3860 |
| F8 | z | 0.6590 | 0.2442 | 0.8154 | -0.0085 | -0.6418 | -0.0743 |
| F9 | x | 1.1532 | 0.6877 | 1.2091 | 0.0086 | 0.0439 | 0.0085 |
| F9 | y | -0.0014 | 0.0410 | 0.0038 | -0.1778 | 0.0115 | 0.5394 |
| F9 | z | 0.5071 | -0.0407 | -1.4605 | -0.1096 | 0.7060 | 0.1090 |
| F10 | x | -0.3663 | 0.0946 | -0.0220 | 0.1420 | -0.6914 | 0.7542 |
| F10 | y | 1.0379 | 1.2093 | 0.7112 | -0.2386 | 0.4093 | -0.3160 |
| F10 | z | -0.7055 | -0.0976 | -0.8639 | 0.5452 | -0.4642 | 0.2393 |
| F11 | x | 0.4813 | -0.0071 | -0.0127 | -0.0754 | 0.6133 | -0.6595 |
| F11 | y | -0.9226 | -1.1245 | -0.5289 | 0.1982 | -0.2303 | 0.2340 |
| F11 | z | 0.6264 | 0.1387 | 0.8322 | -0.4442 | 0.3095 | -0.0999 |
| F12 | x | -0.5833 | -0.5427 | 0.2068 | -0.1894 | -0.5042 | -0.5532 |
| F12 | y | -0.3472 | -1.0761 | 0.1633 | -0.6503 | -0.1348 | -0.6154 |
| F12 | z | -0.6945 | -0.8546 | -0.7874 | -0.3270 | -0.2309 | -0.2810 |
| F13 | x | 0.6364 | 0.4688 | -0.1883 | 0.0713 | 0.4553 | 0.4737 |
| F13 | y | 0.4034 | 0.9703 | -0.1258 | 0.4699 | 0.0525 | 0.4961 |
| F13 | z | 0.6294 | 0.6330 | 0.8239 | 0.2060 | 0.1630 | 0.1007 |
| F14 | x | 1.9726 | 0.3514 | 0.3492 | -0.1536 | -0.7683 | 0.0410 |
| F14 | y | -0.0106 | -0.2548 | -0.0609 | -0.2494 | 0.0177 | 0.3860 |
| F14 | z | -0.6590 | -0.2442 | -0.8154 | -0.0085 | 0.6418 | -0.0743 |
| F15 | x | 0.5730 | 0.0094 | 0.4002 | 0.0373 | 0.0982 | 0.4291 |
| F15 | y | 0.4865 | 1.0296 | 1.3276 | 0.3127 | 0.0606 | -0.0295 |
| F15 | z | -0.1723 | -0.3140 | 1.1937 | 0.8857 | 0.2915 | -0.0821 |
| F16 | x | 0.4989 | -1.3411 | -0.5500 | -0.1414 | 0.0889 | -0.3109 |
| F16 | y | -0.8692 | 0.2862 | -0.4664 | 0.1149 | -0.2797 | -0.6527 |
| F16 | z | -0.2632 | -0.0073 | -0.3470 | -0.1450 | -0.2230 | -0.0879 |
| F17 | x | -1.1532 | -0.6877 | -1.2091 | 0.0086 | -0.0439 | 0.0085 |
| F17 | y | -0.0014 | 0.0410 | 0.0038 | 0.1778 | 0.0115 | -0.5394 |
| F17 | z | -0.5071 | 0.0407 | 1.4605 | -0.1096 | -0.7060 | 0.1090 |
| F18 | x | -1.1096 | -0.4475 | -0.4061 | 0.0173 | -0.1825 | -0.1792 |
| F18 | y | -0.0416 | -1.3751 | -0.5186 | -0.8169 | 0.1951 | -0.1678 |
| F18 | z | -0.0709 | -0.8495 | -1.2433 | -0.7218 | -0.0391 | 0.2086 |
| F19 | x | 0.2902 | -0.8759 | -0.4097 | 0.0822 | 0.0860 | 0.2574 |
| F19 | y | 0.6182 | -0.2859 | 0.3448 | 0.0551 | 0.2066 | -0.4330 |
| F19 | z | -0.1962 | -0.0036 | -0.2629 | 0.1159 | -0.1908 | 0.0654 |
| F20 | x | -0.5730 | -0.0094 | -0.4002 | 0.0373 | -0.0982 | 0.4291 |
| F20 | y | 0.4865 | 1.0296 | 1.3276 | -0.3127 | 0.0606 | 0.0295 |
| F20 | z | 0.1723 | 0.3140 | -1.1937 | 0.8857 | -0.2915 | -0.0821 |
| F21 | x | 1.1096 | 0.4475 | 0.4061 | 0.0173 | 0.1825 | -0.1792 |
| F21 | y | -0.0416 | -1.3751 | -0.5186 | 0.8169 | 0.1951 | 0.1678 |
| F21 | z | 0.0709 | 0.8495 | 1.2433 | -0.7218 | 0.0391 | 0.2086 |
| F22 | x | -1.9547 | -0.4580 | -0.4119 | 0.0813 | 0.5348 | 0.0106 |
| F22 | y | -0.0239 | 0.1737 | 0.0384 | 0.2942 | -0.0174 | -0.4776 |
| F22 | z | 0.5006 | 0.2827 | 0.9506 | 0.0366 | -0.5229 | 0.0242 |
| F23 | x | 1.1762 | 0.7445 | 1.2440 | -0.0027 | 0.0959 | 0.0225 |
| F23 | y | 0.0000 | -0.0542 | -0.0112 | -0.1450 | 0.0035 | 0.5541 |
| F23 | z | 0.5090 | -0.0253 | -1.4199 | 0.1004 | 0.6515 | -0.1426 |
| F24 | x | -0.6364 | -0.4688 | 0.1883 | 0.0713 | -0.4553 | 0.4737 |
| F24 | y | 0.4034 | 0.9703 | -0.1258 | -0.4699 | 0.0525 | -0.4961 |
| F24 | z | -0.6294 | -0.6330 | -0.8239 | 0.2060 | -0.1630 | 0.1007 |
| F25 | x | 0.5833 | 0.5427 | -0.2068 | -0.1894 | 0.5042 | -0.5532 |
| F25 | y | -0.3472 | -1.0761 | 0.1633 | 0.6503 | -0.1348 | 0.6154 |
| F25 | z | 0.6945 | 0.8546 | 0.7874 | -0.3270 | 0.2309 | -0.2810 |
| F26 | x | -0.4813 | 0.0071 | 0.0127 | -0.0754 | -0.6133 | -0.6595 |
| F26 | y | -0.9226 | -1.1245 | -0.5289 | -0.1982 | -0.2303 | -0.2340 |
| F26 | z | -0.6264 | -0.1387 | -0.8322 | -0.4442 | -0.3095 | -0.0999 |
| F27 | x | 0.3663 | -0.0946 | 0.0220 | 0.1420 | 0.6914 | 0.7542 |
| F27 | y | 1.0379 | 1.2093 | 0.7112 | 0.2386 | 0.4093 | 0.3160 |
| F27 | z | 0.7055 | 0.0976 | 0.8639 | 0.5452 | 0.4642 | 0.2393 |
| F28 | x | 1.9547 | 0.4580 | 0.4119 | 0.0813 | -0.5348 | 0.0106 |
| F28 | y | -0.0239 | 0.1737 | 0.0384 | -0.2942 | -0.0174 | 0.4776 |
| F28 | z | -0.5006 | -0.2827 | -0.9506 | 0.0366 | 0.5229 | 0.0242 |
| Pr1 | x | 1.2387 | 0.3909 | 0.2153 | 0.1795 | -0.0401 | 0.1037 |
| Pr1 | y | 0.4344 | 0.2353 | -0.0908 | -0.0364 | 0.0368 | 0.1961 |
| Pr1 | z | -0.2042 | 0.1004 | -0.2464 | 0.0466 | 0.5982 | -0.0034 |
| Pr2 | x | -1.2387 | -0.3909 | -0.2153 | 0.1795 | 0.0401 | 0.1037 |
| Pr2 | y | 0.4344 | 0.2353 | -0.0908 | 0.0364 | 0.0368 | -0.1961 |
| Pr2 | z | 0.2042 | -0.1004 | 0.2464 | 0.0466 | -0.5982 | -0.0034 |
| Tb1 | x | -1.1752 | -0.2458 | -0.1658 | -0.1165 | -0.0307 | -0.1288 |
| Tb1 | y | -0.2292 | -0.1839 | 0.2164 | 0.0838 | 0.0896 | -0.2809 |
| Tb1 | z | 0.1384 | -0.0616 | 0.2538 | -0.0399 | -0.5271 | -0.0120 |
| Tb2 | x | 1.1752 | 0.2458 | 0.1658 | -0.1165 | 0.0307 | -0.1288 |
| Tb2 | y | -0.2292 | -0.1839 | 0.2164 | -0.0838 | 0.0896 | 0.2809 |
| Tb2 | z | -0.1384 | 0.0616 | -0.2538 | -0.0399 | 0.5271 | -0.0120 |
| Hf1 | x | -0.0161 | 0.0493 | 0.0516 | 0.0213 | 0.1870 | -0.1604 |
| Hf1 | y | 0.0912 | 0.2919 | -0.3825 | 0.3928 | 0.0350 | -0.1767 |
| Hf1 | z | -0.3224 | 0.0171 | 0.6389 | 0.2097 | -0.1078 | -0.2995 |
| Hf2 | x | -0.0923 | 0.0360 | -0.0934 | 0.1476 | 0.0352 | 0.1306 |
| Hf2 | y | -0.2289 | -0.2612 | 0.1015 | -0.1004 | -0.2030 | 0.3726 |
| Hf2 | z | 0.5013 | 0.2140 | -0.4052 | -0.1739 | 0.1660 | 0.4971 |
| Hf3 | x | 0.0923 | -0.0360 | 0.0934 | 0.1476 | -0.0352 | 0.1306 |
| Hf3 | y | -0.2289 | -0.2612 | 0.1015 | 0.1004 | -0.2030 | -0.3726 |
| Hf3 | z | -0.5013 | -0.2140 | 0.4052 | -0.1739 | -0.1660 | 0.4971 |
| Hf4 | x | 0.0161 | -0.0493 | -0.0516 | 0.0213 | -0.1870 | -0.1604 |
| Hf4 | y | 0.0912 | 0.2919 | -0.3825 | -0.3928 | 0.0350 | 0.1767 |
| Hf4 | z | 0.3224 | -0.0171 | -0.6389 | 0.2097 | 0.1078 | -0.2995 |

Summing over the atoms with a mode's eigenvector, over the roots of the masses, gives its Raman tensor, in Å²/√amu. A degenerate mode has one for each partner.

| cm⁻¹ | Symmetry | xx | yy | zz | yz | xz | xy |
| --- | --- | --- | --- | --- | --- | --- | --- |
| 52.8 | B | 0.000 | 0.000 | 0.000 | -0.004 | 0.000 | 0.003 |
| 53.0 | A | 0.018 | -0.066 | 0.001 | 0.000 | -0.031 | 0.000 |
| 60.7 | B | 0.000 | 0.000 | 0.000 | -0.011 | 0.000 | 0.025 |
| 63.7 | A | -0.031 | -0.026 | -0.002 | 0.000 | -0.023 | 0.000 |
| 64.0 | A | 0.001 | 0.028 | 0.009 | 0.000 | 0.000 | 0.000 |
| 66.7 | B | 0.000 | 0.000 | 0.000 | 0.008 | 0.000 | -0.006 |
| 77.4 | A | 0.033 | -0.001 | -0.008 | 0.000 | -0.011 | 0.000 |
| 77.5 | B | 0.000 | 0.000 | 0.000 | 0.002 | 0.000 | 0.000 |
| 81.0 | A | -0.069 | 0.014 | 0.040 | 0.000 | -0.021 | 0.000 |
| 82.0 | B | 0.000 | 0.000 | 0.000 | 0.019 | 0.000 | -0.021 |
| 85.1 | A | -0.005 | 0.020 | 0.018 | 0.000 | -0.011 | 0.000 |
| 87.1 | B | 0.000 | 0.000 | 0.000 | 0.024 | 0.000 | -0.005 |
| 94.2 | A | -0.046 | -0.070 | -0.034 | 0.000 | 0.013 | 0.000 |
| 94.6 | B | 0.000 | 0.000 | 0.000 | -0.005 | 0.000 | -0.008 |
| 104.7 | B | 0.000 | 0.000 | 0.000 | 0.003 | 0.000 | 0.027 |
| 105.9 | A | -0.041 | 0.009 | 0.036 | 0.000 | 0.020 | 0.000 |
| 109.5 | A | -0.009 | -0.007 | 0.034 | 0.000 | 0.024 | 0.000 |
| 110.2 | B | 0.000 | 0.000 | 0.000 | -0.009 | 0.000 | 0.072 |
| 114.5 | A | -0.009 | -0.047 | -0.082 | 0.000 | -0.036 | 0.000 |
| 117.2 | A | -0.034 | 0.071 | 0.081 | 0.000 | 0.064 | 0.000 |
| 123.4 | B | 0.000 | 0.000 | 0.000 | 0.003 | 0.000 | -0.040 |
| 125.8 | B | 0.000 | 0.000 | 0.000 | 0.023 | 0.000 | -0.051 |
| 126.9 | A | -0.045 | 0.004 | 0.008 | 0.000 | 0.012 | 0.000 |
| 127.8 | B | 0.000 | 0.000 | 0.000 | 0.002 | 0.000 | 0.032 |
| 128.6 | A | 0.003 | -0.098 | -0.070 | 0.000 | -0.008 | 0.000 |
| 131.2 | B | 0.000 | 0.000 | 0.000 | -0.008 | 0.000 | -0.025 |
| 132.5 | A | 0.040 | 0.080 | -0.127 | 0.000 | 0.018 | 0.000 |
| 134.8 | A | -0.058 | 0.008 | 0.102 | 0.000 | -0.001 | 0.000 |
| 140.6 | A | -0.069 | 0.031 | 0.034 | 0.000 | 0.032 | 0.000 |
| 142.6 | B | 0.000 | 0.000 | 0.000 | -0.016 | 0.000 | -0.069 |
| 146.7 | A | -0.022 | -0.074 | -0.023 | 0.000 | 0.017 | 0.000 |
| 147.7 | B | 0.000 | 0.000 | 0.000 | -0.011 | 0.000 | 0.033 |
| 150.0 | B | 0.000 | 0.000 | 0.000 | -0.014 | 0.000 | -0.013 |
| 151.0 | A | 0.178 | 0.006 | 0.008 | 0.000 | -0.151 | 0.000 |
| 156.8 | A | -0.072 | 0.031 | 0.015 | 0.000 | 0.025 | 0.000 |
| 159.6 | A | -0.019 | 0.005 | -0.093 | 0.000 | -0.052 | 0.000 |
| 161.4 | B | 0.000 | 0.000 | 0.000 | -0.015 | 0.000 | -0.003 |
| 164.9 | A | 0.050 | -0.117 | -0.012 | 0.000 | 0.095 | 0.000 |
| 168.6 | B | 0.000 | 0.000 | 0.000 | 0.013 | 0.000 | -0.041 |
| 172.9 | A | 0.099 | -0.114 | 0.033 | 0.000 | 0.082 | 0.000 |
| 174.0 | B | 0.000 | 0.000 | 0.000 | -0.043 | 0.000 | 0.021 |
| 177.1 | B | 0.000 | 0.000 | 0.000 | 0.065 | 0.000 | -0.026 |
| 178.5 | B | 0.000 | 0.000 | 0.000 | 0.016 | 0.000 | -0.033 |
| 180.2 | A | -0.026 | -0.018 | 0.028 | 0.000 | -0.039 | 0.000 |
| 182.2 | B | 0.000 | 0.000 | 0.000 | 0.010 | 0.000 | 0.072 |
| 187.0 | A | -0.026 | -0.154 | -0.080 | 0.000 | 0.050 | 0.000 |
| 191.7 | B | 0.000 | 0.000 | 0.000 | 0.047 | 0.000 | -0.041 |
| 194.0 | A | -0.047 | -0.114 | -0.107 | 0.000 | 0.055 | 0.000 |
| 197.5 | B | 0.000 | 0.000 | 0.000 | 0.007 | 0.000 | 0.003 |
| 203.0 | B | 0.000 | 0.000 | 0.000 | 0.086 | 0.000 | -0.084 |
| 204.9 | A | 0.165 | 0.098 | 0.214 | 0.000 | -0.017 | 0.000 |
| 208.6 | A | 0.124 | 0.027 | 0.197 | 0.000 | -0.006 | 0.000 |
| 212.2 | B | 0.000 | 0.000 | 0.000 | -0.031 | 0.000 | 0.004 |
| 221.9 | A | 0.081 | 0.132 | 0.200 | 0.000 | 0.020 | 0.000 |
| 224.0 | B | 0.000 | 0.000 | 0.000 | 0.033 | 0.000 | 0.050 |
| 225.9 | A | -0.080 | -0.014 | -0.086 | 0.000 | 0.023 | 0.000 |
| 229.7 | A | -0.020 | -0.171 | -0.188 | 0.000 | 0.077 | 0.000 |
| 232.8 | B | 0.000 | 0.000 | 0.000 | -0.083 | 0.000 | 0.071 |
| 236.7 | A | -0.118 | -0.065 | -0.156 | 0.000 | -0.015 | 0.000 |
| 238.6 | B | 0.000 | 0.000 | 0.000 | -0.040 | 0.000 | 0.161 |
| 242.9 | B | 0.000 | 0.000 | 0.000 | -0.156 | 0.000 | 0.100 |
| 247.6 | B | 0.000 | 0.000 | 0.000 | 0.057 | 0.000 | 0.345 |
| 250.6 | A | 0.379 | -0.175 | 0.200 | 0.000 | 0.207 | 0.000 |
| 254.5 | B | 0.000 | 0.000 | 0.000 | -0.051 | 0.000 | -0.145 |
| 255.1 | A | 0.043 | -0.058 | 0.008 | 0.000 | 0.042 | 0.000 |
| 260.3 | A | -0.173 | 0.342 | -0.002 | 0.000 | -0.199 | 0.000 |
| 260.5 | B | 0.000 | 0.000 | 0.000 | -0.117 | 0.000 | 0.247 |
| 263.5 | B | 0.000 | 0.000 | 0.000 | -0.150 | 0.000 | 0.209 |
| 267.6 | A | 0.341 | -0.050 | -0.177 | 0.000 | 0.123 | 0.000 |
| 272.6 | B | 0.000 | 0.000 | 0.000 | 0.067 | 0.000 | -0.137 |
| 274.6 | A | -0.520 | -0.302 | 0.380 | 0.000 | -0.146 | 0.000 |
| 280.6 | B | 0.000 | 0.000 | 0.000 | -0.247 | 0.000 | 0.032 |
| 283.6 | A | 0.092 | 0.149 | 0.041 | 0.000 | -0.034 | 0.000 |
| 286.5 | A | 0.310 | 0.128 | -0.200 | 0.000 | 0.171 | 0.000 |
| 287.4 | B | 0.000 | 0.000 | 0.000 | -0.016 | 0.000 | -0.023 |
| 296.1 | A | -0.149 | -0.260 | 0.093 | 0.000 | 0.023 | 0.000 |
| 309.1 | B | 0.000 | 0.000 | 0.000 | 0.072 | 0.000 | 0.018 |
| 388.4 | A | 0.229 | -0.340 | -0.053 | 0.000 | 0.065 | 0.000 |
| 400.6 | A | -0.124 | 0.228 | 0.041 | 0.000 | -0.046 | 0.000 |
| 419.5 | B | 0.000 | 0.000 | 0.000 | 0.047 | 0.000 | -0.041 |
| 436.3 | B | 0.000 | 0.000 | 0.000 | 0.002 | 0.000 | -0.010 |
| 464.1 | A | -0.120 | -0.010 | 0.017 | 0.000 | -0.016 | 0.000 |
| 468.0 | B | 0.000 | 0.000 | 0.000 | 0.029 | 0.000 | -0.109 |
| 472.9 | B | 0.000 | 0.000 | 0.000 | 0.048 | 0.000 | 0.038 |
| 473.1 | A | 0.013 | 0.143 | 0.221 | 0.000 | -0.041 | 0.000 |
| 481.3 | B | 0.000 | 0.000 | 0.000 | 0.051 | 0.000 | -0.025 |
| 482.6 | A | 0.236 | -0.063 | -0.321 | 0.000 | 0.018 | 0.000 |
| 484.1 | B | 0.000 | 0.000 | 0.000 | 0.198 | 0.000 | -0.177 |
| 484.9 | A | 0.286 | 0.064 | -0.419 | 0.000 | 0.023 | 0.000 |
| 493.2 | B | 0.000 | 0.000 | 0.000 | 0.069 | 0.000 | -0.097 |
| 494.0 | A | 0.088 | -0.013 | -0.119 | 0.000 | 0.085 | 0.000 |
| 500.0 | A | 0.260 | -0.194 | -0.042 | 0.000 | -0.519 | 0.000 |
| 506.4 | B | 0.000 | 0.000 | 0.000 | -0.546 | 0.000 | -0.307 |
| 508.2 | A | -0.073 | 0.103 | -0.074 | 0.000 | 0.046 | 0.000 |
| 508.9 | B | 0.000 | 0.000 | 0.000 | 0.083 | 0.000 | 0.072 |
| 512.5 | B | 0.000 | 0.000 | 0.000 | -0.179 | 0.000 | -0.118 |
| 513.7 | A | 0.208 | -0.291 | 0.194 | 0.000 | -0.033 | 0.000 |
| 519.8 | A | -0.133 | 0.245 | -0.061 | 0.000 | 0.166 | 0.000 |
| 591.3 | B | 0.000 | 0.000 | 0.000 | 0.018 | 0.000 | 0.013 |
| 607.9 | B | 0.000 | 0.000 | 0.000 | 0.023 | 0.000 | -0.035 |
| 614.6 | A | -0.018 | -0.024 | -0.023 | 0.000 | -0.004 | 0.000 |
| 630.9 | B | 0.000 | 0.000 | 0.000 | 0.004 | 0.000 | 0.004 |
| 635.2 | A | 0.043 | 0.007 | -0.013 | 0.000 | -0.007 | 0.000 |
| 639.9 | B | 0.000 | 0.000 | 0.000 | 0.066 | 0.000 | 0.027 |
| 649.3 | A | -1.082 | -1.011 | -1.255 | 0.000 | 0.004 | 0.000 |

#### The lines of a powder

A powder sees only a tensor's mean a and its anisotropy γ, summed in squares over any partners. The activity, here for each primitive cell, is 45a² + 7γ², and the depolarisation ratio is 3γ²/(45a² + 4γ²), which is 0.75 unless the mode keeps the whole symmetry. For the strongest line, at 649 cm⁻¹ (A), a² = 1.2448 and γ² = 0.0473 Å⁴/amu, so 45a² + 7γ² = 56.35. A line's area is the activity times (ν₀ − ν)⁴ (n + 1)/ν, where ν₀ is the laser's 18,797 cm⁻¹ and n is the mode's occupation, here 0.046 at 300 K. These modes include polar ones. Light that is sent straight back makes a wave along its own path, whose field mixes those modes and moves some of their scattering to other frequencies. So the waves were found for 300 directions, and each one's scattering was shared among the modes that it is made of, with a weight of 1/(1 + (Δ/15 cm⁻¹)⁴) for its distance Δ from each. That usually lowers a polar line's activity, and mixing can raise it. The depolarisation ratios are those of the plain tensors. For this line the activity that is seen becomes 56.34. As the share of the light that is sent straight back, this line's is 10.4 × 10⁻⁹ per cm and steradian.

| cm⁻¹ | Symmetry | a² | γ² | Activity (Å⁴/amu) | Activity seen | Depolarisation | Area (strongest = 100) | Kinetic energy and motion |
| --- | --- | --- | --- | --- | --- | --- | --- | --- |
| 52.8 | B | 0 | 0.0001 | 0.0005 | 0.0008 | 0.75 | 0.1 | F 58%, Hf 24% |
| 53.0 | A | 0.0002 | 0.0089 | 0.0735 | 0.0732 | 0.57 | 7.7 | F 42%, Hf 38% |
| 60.7 | B | 0 | 0.0022 | 0.0154 | 0.0153 | 0.75 | 1.3 | F 93% |
| 63.7 | A | 0.0004 | 0.0023 | 0.0339 | 0.0344 | 0.26 | 2.6 | F 67%, Hf 24% |
| 64.0 | A | 0.0002 | 0.0006 | 0.0109 | 0.0103 | 0.18 | 0.8 | F 72%, Hf 21% |
| 66.7 | B | 0 | 0.0003 | 0.0023 | 0.0023 | 0.75 | 0.2 | F 47%, Hf 24%, Pr 16% |
| 77.4 | A | 0.0001 | 0.0017 | 0.0152 | 0.0149 | 0.52 | 0.8 | F 60%, Hf 16% |
| 77.5 | B | 0 | 0 | 0.0001 | 0.0005 | 0.75 | 0.0 | F 54%, Hf 45% |
| 81.0 | A | 0 | 0.0110 | 0.0783 | 0.0782 | 0.73 | 3.7 | F 52%, Hf 34% |
| 82.0 | B | 0 | 0.0024 | 0.0167 | 0.0170 | 0.75 | 0.8 | F 62%, Tb 17% |
| 85.1 | A | 0.0001 | 0.0010 | 0.0125 | 0.0125 | 0.31 | 0.5 | F 49%, Hf 26%, Tb 16% |
| 87.1 | B | 0 | 0.0018 | 0.0127 | 0.0121 | 0.75 | 0.5 | Hf 46%, F 37% |
| 94.2 | A | 0.0025 | 0.0015 | 0.124 | 0.124 | 0.04 | 4.5 | F 58%, Hf 23% |
| 94.6 | B | 0 | 0.0002 | 0.0017 | 0.0022 | 0.75 | 0.1 | F 86% |
| 104.7 | B | 0 | 0.0022 | 0.0157 | 0.0233 | 0.75 | 0.7 | F 86% |
| 105.9 | A | 0 | 0.0058 | 0.0406 | 0.0475 | 0.75 | 1.4 | F 49%, Hf 35% |
| 109.5 | A | 0 | 0.0036 | 0.0264 | 0.0183 | 0.68 | 0.5 | F 60%, Hf 26% |
| 110.2 | B | 0 | 0.0157 | 0.110 | 0.105 | 0.75 | 2.9 | F 48%, Hf 29% |
| 114.5 | A | 0.0021 | 0.0080 | 0.151 | 0.147 | 0.19 | 3.8 | F 69% |
| 117.2 | A | 0.0015 | 0.0244 | 0.240 | 0.244 | 0.44 | 6.0 | F 75% |
| 123.4 | B | 0 | 0.0048 | 0.0334 | 0.0288 | 0.75 | 0.6 | F 69%, Hf 15% |
| 125.8 | B | 0 | 0.0095 | 0.0665 | 0.0683 | 0.75 | 1.5 | F 73%, Hf 19% |
| 126.9 | A | 0.0001 | 0.0031 | 0.0269 | 0.0258 | 0.52 | 0.5 | F 79% |
| 127.8 | B | 0 | 0.0030 | 0.0212 | 0.0216 | 0.75 | 0.5 | F 68% |
| 128.6 | A | 0.0031 | 0.0083 | 0.196 | 0.194 | 0.15 | 4.0 | F 86% |
| 131.2 | B | 0 | 0.0020 | 0.0142 | 0.0359 | 0.75 | 0.7 | F 61%, Hf 21% |
| 132.5 | A | 0 | 0.0371 | 0.260 | 0.233 | 0.75 | 4.6 | F 73%, Tb 18% |
| 134.8 | A | 0.0003 | 0.0193 | 0.148 | 0.190 | 0.64 | 3.6 | F 61%, Hf 15% |
| 140.6 | A | 0 | 0.0133 | 0.0931 | 0.0971 | 0.75 | 1.7 | F 48%, Hf 23%, Pr 17% |
| 142.6 | B | 0 | 0.0152 | 0.106 | 0.103 | 0.75 | 1.8 | F 58%, Tb 24% |
| 146.7 | A | 0.0016 | 0.0036 | 0.0960 | 0.0914 | 0.13 | 1.5 | F 89% |
| 147.7 | B | 0 | 0.0036 | 0.0250 | 0.0288 | 0.75 | 0.5 | F 60% |
| 150.0 | B | 0 | 0.0011 | 0.0076 | 0.170 | 0.75 | 2.7 | F 66%, Hf 17% |
| 151.0 | A | 0.0041 | 0.0971 | 0.864 | 0.671 | 0.51 | 10.6 | F 59%, Tb 21% |
| 156.8 | A | 0.0001 | 0.0111 | 0.0813 | 0.0879 | 0.70 | 1.3 | F 58% |
| 159.6 | A | 0.0013 | 0.0160 | 0.169 | 0.121 | 0.40 | 1.7 | F 71% |
| 161.4 | B | 0 | 0.0007 | 0.0051 | 0.0220 | 0.75 | 0.3 | F 82% |
| 164.9 | A | 0.0007 | 0.0483 | 0.370 | 0.342 | 0.64 | 4.6 | F 85% |
| 168.6 | B | 0 | 0.0055 | 0.0384 | 0.0563 | 0.75 | 0.7 | F 74%, Pr 16% |
| 172.9 | A | 0 | 0.0558 | 0.392 | 0.328 | 0.74 | 4.1 | F 83% |
| 174.0 | B | 0 | 0.0070 | 0.0490 | 0.0951 | 0.75 | 1.2 | F 75% |
| 177.1 | B | 0 | 0.0148 | 0.104 | 0.0881 | 0.75 | 1.1 | F 81% |
| 178.5 | B | 0 | 0.0041 | 0.0284 | 0.0811 | 0.75 | 1.0 | F 70% |
| 180.2 | A | 0 | 0.0070 | 0.0505 | 0.0537 | 0.72 | 0.6 | F 89% |
| 182.2 | B | 0 | 0.0159 | 0.111 | 0.119 | 0.75 | 1.4 | F 89% |
| 187.0 | A | 0.0075 | 0.0199 | 0.479 | 0.422 | 0.14 | 4.6 | F 85% |
| 191.7 | B | 0 | 0.0117 | 0.0818 | 0.184 | 0.75 | 1.9 | F 80% |
| 194.0 | A | 0.0079 | 0.0132 | 0.449 | 0.389 | 0.10 | 4.0 | F 81% |
| 197.5 | B | 0 | 0.0002 | 0.0012 | 0.0203 | 0.75 | 0.2 | F 81% |
| 203.0 | B | 0 | 0.0432 | 0.302 | 0.259 | 0.75 | 2.5 | F 72% |
| 204.9 | A | 0.0252 | 0.0110 | 1.21 | 1.16 | 0.03 | 11.0 | F 67%, Tb 19% |
| 208.6 | A | 0.0134 | 0.0220 | 0.758 | 0.548 | 0.10 | 5.0 | F 83% |
| 212.2 | B | 0 | 0.0030 | 0.0210 | 0.201 | 0.75 | 1.8 | F 77% |
| 221.9 | A | 0.0190 | 0.0119 | 0.938 | 0.769 | 0.04 | 6.4 | F 83% |
| 224.0 | B | 0 | 0.0107 | 0.0752 | 0.264 | 0.75 | 2.2 | F 67%, Hf 19% |
| 225.9 | A | 0.0036 | 0.0063 | 0.205 | 0.243 | 0.10 | 2.0 | F 74%, Hf 15% |
| 229.7 | A | 0.0160 | 0.0432 | 1.02 | 0.778 | 0.14 | 6.1 | F 81% |
| 232.8 | B | 0 | 0.0359 | 0.251 | 0.341 | 0.75 | 2.6 | F 55%, Hf 20% |
| 236.7 | A | 0.0128 | 0.0069 | 0.623 | 0.461 | 0.03 | 3.5 | F 87% |
| 238.6 | B | 0 | 0.0828 | 0.579 | 0.647 | 0.75 | 4.8 | F 84% |
| 242.9 | B | 0 | 0.103 | 0.722 | 0.859 | 0.75 | 6.2 | F 83% |
| 247.6 | B | 0 | 0.367 | 2.57 | 2.26 | 0.75 | 15.8 | F 87% |
| 250.6 | A | 0.0181 | 0.368 | 3.39 | 3.06 | 0.48 | 21.0 | F 76% |
| 254.5 | B | 0 | 0.0707 | 0.495 | 0.404 | 0.75 | 2.7 | F 91% |
| 255.1 | A | 0 | 0.0131 | 0.0920 | 0.376 | 0.75 | 2.5 | F 84% |
| 260.3 | A | 0.0031 | 0.325 | 2.42 | 2.32 | 0.68 | 15.0 | F 81% |
| 260.5 | B | 0 | 0.224 | 1.57 | 1.29 | 0.75 | 8.3 | F 89% |
| 263.5 | B | 0 | 0.199 | 1.39 | 1.47 | 0.75 | 9.3 | F 89% |
| 267.6 | A | 0.0014 | 0.264 | 1.91 | 1.88 | 0.71 | 11.6 | F 97% |
| 272.6 | B | 0 | 0.0694 | 0.486 | 0.466 | 0.75 | 2.8 | F 95% |
| 274.6 | A | 0.0218 | 0.725 | 6.06 | 6.08 | 0.56 | 36.1 | F 98% |
| 280.6 | B | 0 | 0.186 | 1.30 | 1.31 | 0.75 | 7.5 | F 91% |
| 283.6 | A | 0.0088 | 0.0123 | 0.485 | 0.481 | 0.08 | 2.7 | F 77% |
| 286.5 | A | 0.0063 | 0.288 | 2.30 | 1.92 | 0.60 | 10.7 | F 75%, Pr 16% |
| 287.4 | B | 0 | 0.0024 | 0.0165 | 0.331 | 0.75 | 1.8 | F 89% |
| 296.1 | A | 0.0111 | 0.0990 | 1.19 | 1.18 | 0.33 | 6.3 | F 89% |
| 309.1 | B | 0 | 0.0166 | 0.116 | 0.109 | 0.75 | 0.5 | F 94% |
| 388.4 | A | 0.0030 | 0.256 | 1.93 | 2.07 | 0.66 | 7.4 | F 95% |
| 400.6 | A | 0.0023 | 0.0997 | 0.803 | 0.638 | 0.59 | 2.2 | F 96% |
| 419.5 | B | 0 | 0.0116 | 0.0814 | 0.0758 | 0.75 | 0.2 | F 94% |
| 436.3 | B | 0 | 0.0003 | 0.0021 | 0.0037 | 0.75 | 0.0 | F 96% |
| 464.1 | A | 0.0014 | 0.0166 | 0.181 | 0.161 | 0.38 | 0.4 | F 89%; stretches Hf–F |
| 468.0 | B | 0 | 0.0379 | 0.265 | 0.246 | 0.75 | 0.7 | F 88%; stretches Hf–F |
| 472.9 | B | 0 | 0.0114 | 0.0795 | 0.164 | 0.75 | 0.4 | F 89%; stretches Hf–F |
| 473.1 | A | 0.0158 | 0.0381 | 0.977 | 0.898 | 0.13 | 2.4 | F 89%; stretches Hf–F |
| 481.3 | B | 0 | 0.0097 | 0.0680 | 0.381 | 0.75 | 1.0 | F 90%; stretches Hf–F |
| 482.6 | A | 0.0025 | 0.234 | 1.75 | 1.79 | 0.67 | 4.7 | F 90%; stretches Hf–F |
| 484.1 | B | 0 | 0.212 | 1.48 | 1.73 | 0.75 | 4.5 | F 89%; stretches Hf–F |
| 484.9 | A | 0.0005 | 0.392 | 2.77 | 2.02 | 0.74 | 5.3 | F 89%; stretches Hf–F |
| 493.2 | B | 0 | 0.0422 | 0.295 | 0.421 | 0.75 | 1.1 | F 89%; stretches Hf–F |
| 494.0 | A | 0.0002 | 0.0536 | 0.385 | 0.358 | 0.72 | 0.9 | F 91%; stretches Hf–F |
| 500.0 | A | 0.0001 | 0.969 | 6.78 | 6.77 | 0.75 | 16.9 | F 95%; stretches Hf–F |
| 506.4 | B | 0 | 1.18 | 8.25 | 8.27 | 0.75 | 20.4 | F 100%; stretches Hf–F |
| 508.2 | A | 0.0002 | 0.0375 | 0.272 | 0.247 | 0.71 | 0.6 | F 100%; stretches Hf–F |
| 508.9 | B | 0 | 0.0364 | 0.255 | 0.201 | 0.75 | 0.5 | F 99%; stretches Hf–F |
| 512.5 | B | 0 | 0.137 | 0.962 | 1.02 | 0.75 | 2.5 | F 99%; stretches Hf–F |
| 513.7 | A | 0.0014 | 0.246 | 1.78 | 1.80 | 0.71 | 4.3 | F 100%; stretches Hf–F |
| 519.8 | A | 0.0003 | 0.203 | 1.44 | 1.40 | 0.74 | 3.3 | F 99%; stretches Hf–F |
| 591.3 | B | 0 | 0.0016 | 0.0109 | 0.0125 | 0.75 | 0.0 | F 99%; stretches Hf–F |
| 607.9 | B | 0 | 0.0052 | 0.0367 | 0.0372 | 0.75 | 0.1 | F 92%; stretches Hf–F |
| 614.6 | A | 0.0005 | 0.0001 | 0.0219 | 0.0220 | 0.01 | 0.0 | F 89%; stretches Hf–F |
| 630.9 | B | 0 | 0.0001 | 0.0006 | 0.0021 | 0.75 | 0.0 | F 100%; stretches Hf–F |
| 635.2 | A | 0.0002 | 0.0026 | 0.0251 | 0.0261 | 0.45 | 0.0 | F 98%; stretches Hf–F |
| 639.9 | B | 0 | 0.0153 | 0.107 | 0.104 | 0.75 | 0.2 | F 98%; stretches Hf–F |
| 649.3 | A | 1.24 | 0.0473 | 56.3 | 56.3 | 0.00 | 100.0 | F 100%; stretches Hf–F |

The Raman tensors are static ones, which hold for a laser well below the crystal's electronic transitions. The laser's 2.33 eV is 5.53 eV below the smallest calculated gap. The 4f levels of Pr and Tb are in the core, so the gaps and the tensors leave out their transitions. Any that lie near or below the laser's energy could add resonance, luminescence or electronic Raman lines to a measured spectrum.

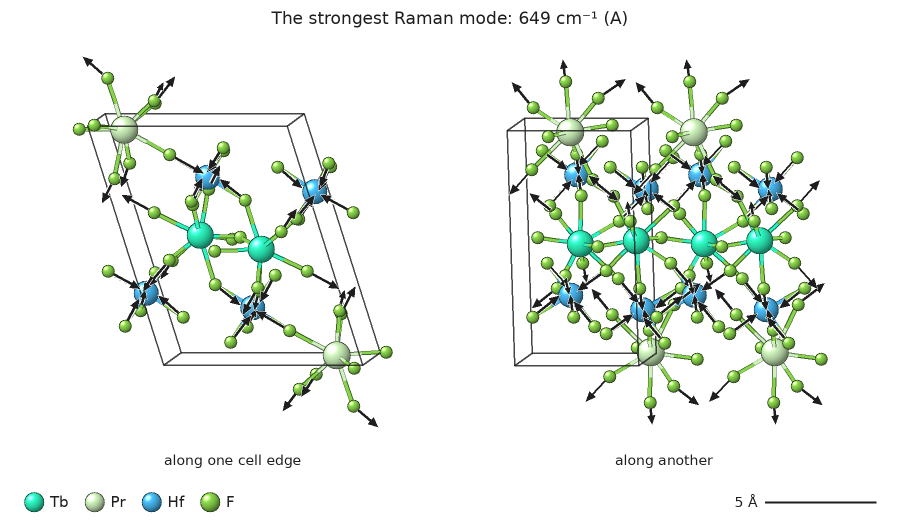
The strongest Raman mode of ordering F1-1 (P2_1), at 649 cm⁻¹ (A). Its kinetic energy and motion: F 100%; stretches Hf–F. The arrows give the atoms' displacements, much enlarged and seen along two edges of the cell. Those under 15% of the largest are left out.

With each line a Lorentzian of 6 cm⁻¹, an assumed width, the spectrum's peaks are as follows, in % of the tallest.

| cm⁻¹ | Height |
| --- | --- |
| 53 | 8.5 |
| 63 | 5.1 |
| 81 | 5.9 |
| 94 | 5.8 |
| 116 | 10.4 |
| 132 | 11.1 |
| 142 | 7.1 |
| 151 | 15.8 |
| 165 | 7.8 |
| 173 | 8.1 |
| 187 | 8.0 |
| 194 | 8.5 |
| 205 | 16.8 |
| 223 | 12.2 |
| 230 | 12.9 |
| 239 | 15.3 |
| 250 | 36.4 |
| 261 | 36.2 |
| 267 | 27.2 |
| 274 | 45.0 |
| 286 | 19.5 |
| 296 | 9.4 |
| 388 | 7.7 |
| 400 | 2.8 |
| 420 | 0.6 |
| 474 | 4.9 |
| 484 | 15.3 |
| 500 | 22.2 |
| 506 | 25.9 |
| 649 | 100.0 |

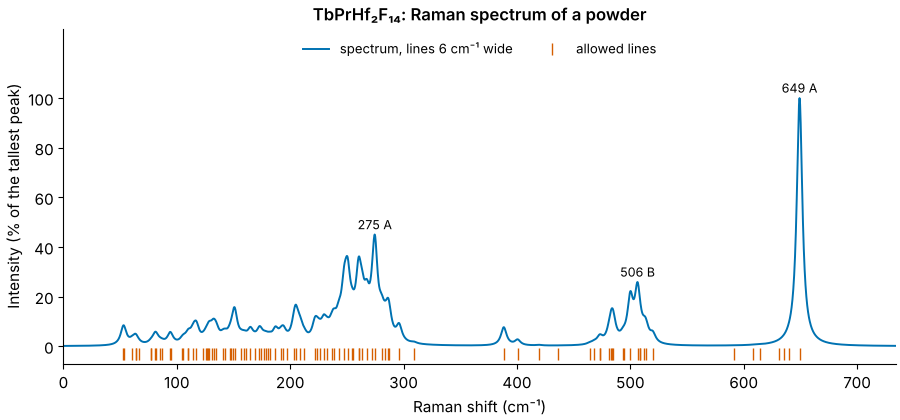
The Stokes Raman spectrum of a powder of ordering F1-1 (P2_1), for a laser at 532 nm and 300 K, with resonance left out, with an assumed width of 6 cm⁻¹. The ticks mark every real line that symmetry allows.

#### Error bars

The program's bound of 0.0717 Å² is 3.6% of the largest slope, 1.97 Å². An area goes as a slope's square, so the strongest lines' areas are within about 8%, and weak lines' less well.

The error bars are numerical, and rounded up. They leave out the functional's own error, which is usually the larger, and all effects of temperature.

### The polymorph's average

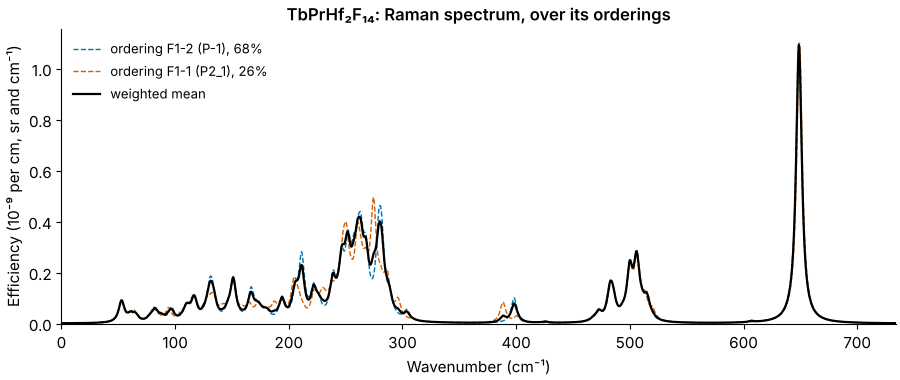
The Raman spectrum of each ordering that was calculated, with the share of the polymorph that it stands for at 300 K, and their mean, weighted by those shares alone. Real disorder would also widen the lines.


```
Our DFT code, r²SCAN, the Raman tensors by third-order perturbation theory: 36 atoms (P-1 at rest), 3×2×2 k-points, 500 eV, 3.7 min on one NVIDIA H100 GPU
Our DFT code, r²SCAN, the Raman tensors by third-order perturbation theory: 36 atoms (P2_1 at rest), 3×2×2 k-points, 500 eV, 159 s on one NVIDIA H100 GPU
```

### Limits

The polarisability is the static one. Widths are assumed, and overtones and longitudinal lines are left out.

Further known sources of error: the mesh of k-points or wave vectors.

## Raman spectra of a single crystal: polymorph F1 of TbPrHf2F14

### Ordering F1-2 (P-1)

It stands for 68% of the polymorph at 300 K. Its modes are its own, so what follows isn't averaged with other orderings.

The modes are from r²SCAN+rVV10, and the response to a field from r²SCAN, in our DFT code. The log of the vibrations tells of the 4f electrons.

A single crystal shows a mode's Raman tensor entry by entry. With the laser polarised along i and the analyser along j, a line's area goes as the square of the entry ij, summed over a degenerate mode's partners, times (ν₀ − ν)⁴ (n + 1)/ν, as in a powder. The tensors are those calculated for the Raman spectrum, in the Cartesian axes of the relaxed cell, and are printed in its log.

The largest area is that of the mode at 649 cm⁻¹ (Ag) in the geometry zz, where the squared entry is 1.5746 Å⁴/amu. With that as 100, at 532 nm and 300 K, the areas are:

| cm⁻¹ | Symmetry | xx | yy | zz | yz | xz | xy |
| --- | --- | --- | --- | --- | --- | --- | --- |
| 52.7 | Ag | 14.8 | 1.4 | 0.1 | 3.7 | 0.0 | 0.0 |
| 53.9 | Ag | 0.1 | 0.0 | 0.1 | 0.3 | 0.0 | 0.2 |
| 60.4 | Ag | 1.0 | 1.3 | 0.0 | 0.1 | 0.5 | 2.1 |
| 65.1 | Ag | 2.7 | 0.6 | 0.0 | 0.8 | 0.1 | 0.0 |
| 66.3 | Ag | 0.3 | 1.1 | 0.0 | 0.0 | 0.1 | 0.0 |
| 77.6 | Ag | 0.3 | 2.0 | 0.6 | 0.1 | 0.0 | 0.7 |
| 82.2 | Ag | 0.9 | 5.0 | 3.2 | 0.9 | 0.0 | 0.2 |
| 83.6 | Ag | 0.6 | 0.1 | 0.3 | 0.2 | 0.9 | 0.1 |
| 88.1 | Ag | 0.6 | 3.0 | 0.0 | 0.2 | 0.6 | 0.0 |
| 96.9 | Ag | 6.5 | 3.0 | 0.9 | 0.0 | 0.1 | 0.5 |
| 109.3 | Ag | 0.1 | 1.7 | 0.9 | 1.0 | 0.0 | 3.4 |
| 111.3 | Ag | 0.0 | 0.6 | 0.6 | 0.3 | 0.0 | 2.8 |
| 116.8 | Ag | 6.5 | 0.0 | 7.4 | 3.6 | 0.0 | 0.5 |
| 124.5 | Ag | 0.2 | 0.3 | 0.1 | 0.0 | 0.0 | 0.9 |
| 129.0 | Ag | 0.0 | 0.3 | 3.6 | 1.1 | 0.0 | 1.7 |
| 131.0 | Ag | 11.4 | 2.6 | 12.6 | 1.6 | 0.0 | 0.5 |
| 133.7 | Ag | 1.5 | 2.3 | 14.3 | 0.6 | 0.3 | 0.2 |
| 146.3 | Ag | 0.0 | 0.6 | 1.8 | 0.2 | 0.1 | 3.4 |
| 151.2 | Ag | 0.0 | 22.8 | 0.5 | 10.8 | 0.1 | 0.2 |
| 166.8 | Ag | 14.7 | 2.0 | 0.1 | 9.1 | 0.0 | 0.0 |
| 171.3 | Ag | 2.1 | 0.1 | 0.1 | 0.3 | 2.1 | 1.5 |
| 174.8 | Ag | 0.0 | 2.0 | 2.7 | 0.5 | 0.6 | 0.1 |
| 178.9 | Ag | 0.0 | 0.3 | 1.6 | 0.7 | 0.6 | 0.0 |
| 181.1 | Ag | 0.1 | 0.2 | 0.9 | 0.0 | 0.1 | 2.8 |
| 194.1 | Ag | 13.9 | 0.2 | 2.5 | 2.2 | 0.0 | 0.0 |
| 205.8 | Ag | 0.9 | 1.0 | 13.5 | 0.1 | 3.1 | 0.6 |
| 211.3 | Ag | 4.9 | 18.0 | 25.8 | 0.5 | 0.6 | 1.8 |
| 221.9 | Ag | 7.0 | 3.2 | 12.7 | 0.0 | 0.0 | 0.5 |
| 226.3 | Ag | 1.3 | 0.2 | 6.7 | 0.2 | 0.2 | 1.4 |
| 238.8 | Ag | 2.3 | 4.2 | 0.0 | 1.7 | 4.7 | 12.8 |
| 246.4 | Ag | 1.7 | 0.1 | 0.4 | 0.5 | 1.9 | 26.2 |
| 252.0 | Ag | 1.9 | 28.2 | 10.6 | 6.2 | 2.8 | 2.9 |
| 257.1 | Ag | 15.1 | 8.4 | 0.8 | 6.1 | 2.4 | 0.6 |
| 260.6 | Ag | 1.5 | 0.8 | 0.0 | 0.7 | 1.5 | 20.4 |
| 263.3 | Ag | 10.9 | 21.1 | 4.6 | 9.3 | 2.6 | 3.9 |
| 267.9 | Ag | 3.9 | 28.1 | 10.5 | 1.1 | 3.6 | 4.7 |
| 279.1 | Ag | 13.8 | 22.0 | 16.4 | 1.9 | 9.5 | 0.7 |
| 281.6 | Ag | 11.4 | 32.6 | 14.4 | 4.6 | 2.5 | 0.0 |
| 288.7 | Ag | 13.4 | 1.2 | 0.0 | 1.7 | 0.1 | 0.0 |
| 303.8 | Ag | 1.0 | 3.2 | 1.5 | 1.4 | 1.3 | 0.3 |
| 398.2 | Ag | 19.0 | 7.6 | 0.4 | 0.8 | 0.0 | 0.5 |
| 425.6 | Ag | 0.2 | 0.8 | 0.1 | 0.0 | 0.2 | 0.1 |
| 468.3 | Ag | 0.0 | 0.1 | 0.0 | 0.2 | 0.1 | 1.2 |
| 472.5 | Ag | 1.9 | 0.0 | 5.2 | 0.2 | 0.4 | 0.1 |
| 482.4 | Ag | 0.0 | 13.3 | 22.5 | 0.0 | 0.1 | 0.1 |
| 485.4 | Ag | 1.2 | 0.4 | 2.5 | 0.5 | 4.6 | 3.3 |
| 493.8 | Ag | 0.0 | 1.9 | 2.2 | 0.2 | 0.0 | 0.1 |
| 499.9 | Ag | 2.9 | 5.4 | 0.2 | 24.7 | 0.1 | 0.0 |
| 505.8 | Ag | 0.2 | 0.2 | 0.1 | 0.0 | 25.8 | 8.5 |
| 510.3 | Ag | 0.5 | 1.3 | 0.0 | 0.0 | 2.6 | 1.7 |
| 515.3 | Ag | 13.3 | 5.3 | 3.6 | 1.4 | 0.6 | 0.0 |
| 606.7 | Ag | 0.2 | 0.2 | 0.8 | 0.0 | 0.0 | 0.1 |
| 638.9 | Ag | 0.0 | 0.0 | 0.1 | 0.0 | 0.3 | 0.0 |
| 648.6 | Ag | 65.1 | 74.2 | 100.0 | 0.0 | 0.0 | 0.0 |

The Raman tensors are static ones, which hold for a laser well below the crystal's electronic transitions. The laser's 2.33 eV is 5.56 eV below the smallest calculated gap. The 4f levels of Pr and Tb are in the core, so the gaps and the tensors leave out their transitions. Any that lie near or below the laser's energy could add resonance, luminescence or electronic Raman lines to a measured spectrum.

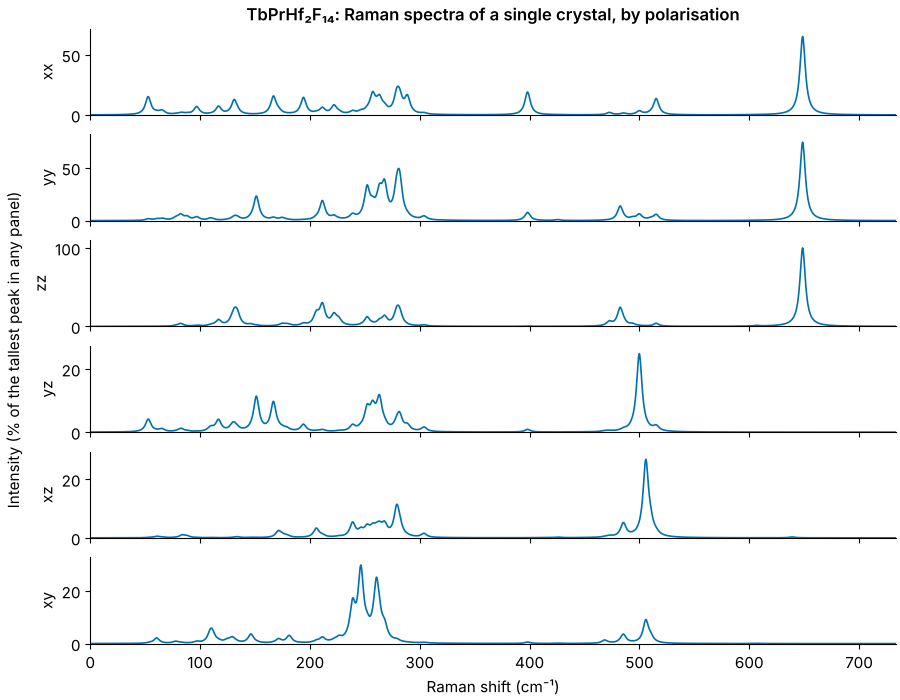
The Raman spectra of a single crystal of ordering F1-2 (P-1) at 532 nm and 300 K, with resonance left out. Each panel's two letters are the Cartesian axes along which the incoming and the scattered light are polarised, and each has its own scale. Lines are drawn 6 cm⁻¹ wide.

### Ordering F1-1 (P2_1)

It stands for 26% of the polymorph at 300 K. Its modes are its own, so what follows isn't averaged with other orderings.

The modes are from r²SCAN+rVV10, and the response to a field from r²SCAN, in our DFT code. The log of the vibrations tells of the 4f electrons.

A single crystal shows a mode's Raman tensor entry by entry. With the laser polarised along i and the analyser along j, a line's area goes as the square of the entry ij, summed over a degenerate mode's partners, times (ν₀ − ν)⁴ (n + 1)/ν, as in a powder. So turning the crystal sorts the lines by symmetry. The tensors are those calculated for the Raman spectrum, in the Cartesian axes of the relaxed cell, and are printed in its log.

The largest area is that of the mode at 649 cm⁻¹ (A) in the geometry zz, where the squared entry is 1.5741 Å⁴/amu. With that as 100, at 532 nm and 300 K, the areas are:

| cm⁻¹ | Symmetry | xx | yy | zz | yz | xz | xy |
| --- | --- | --- | --- | --- | --- | --- | --- |
| 52.8 | B | 0.0 | 0.0 | 0.0 | 0.0 | 0.0 | 0.0 |
| 53.0 | A | 1.3 | 16.5 | 0.0 | 0.0 | 3.7 | 0.0 |
| 60.7 | B | 0.0 | 0.0 | 0.0 | 0.4 | 0.0 | 1.8 |
| 63.7 | A | 2.6 | 1.9 | 0.0 | 0.0 | 1.4 | 0.0 |
| 64.0 | A | 0.0 | 2.0 | 0.2 | 0.0 | 0.0 | 0.0 |
| 66.7 | B | 0.0 | 0.0 | 0.0 | 0.2 | 0.0 | 0.1 |
| 77.4 | A | 2.0 | 0.0 | 0.1 | 0.0 | 0.2 | 0.0 |
| 77.5 | B | 0.0 | 0.0 | 0.0 | 0.0 | 0.0 | 0.0 |
| 81.0 | A | 8.1 | 0.3 | 2.8 | 0.0 | 0.8 | 0.0 |
| 82.0 | B | 0.0 | 0.0 | 0.0 | 0.6 | 0.0 | 0.8 |
| 85.1 | A | 0.0 | 0.6 | 0.5 | 0.0 | 0.2 | 0.0 |
| 87.1 | B | 0.0 | 0.0 | 0.0 | 0.9 | 0.0 | 0.0 |
| 94.2 | A | 2.7 | 6.4 | 1.5 | 0.0 | 0.2 | 0.0 |
| 94.6 | B | 0.0 | 0.0 | 0.0 | 0.0 | 0.0 | 0.1 |
| 104.7 | B | 0.0 | 0.0 | 0.0 | 0.0 | 0.0 | 0.8 |
| 105.9 | A | 1.8 | 0.1 | 1.3 | 0.0 | 0.4 | 0.0 |
| 109.5 | A | 0.1 | 0.1 | 1.1 | 0.0 | 0.6 | 0.0 |
| 110.2 | B | 0.0 | 0.0 | 0.0 | 0.1 | 0.0 | 5.0 |
| 114.5 | A | 0.1 | 2.0 | 6.2 | 0.0 | 1.2 | 0.0 |
| 117.2 | A | 1.0 | 4.5 | 5.7 | 0.0 | 3.6 | 0.0 |
| 123.4 | B | 0.0 | 0.0 | 0.0 | 0.0 | 0.0 | 1.3 |
| 125.8 | B | 0.0 | 0.0 | 0.0 | 0.4 | 0.0 | 2.1 |
| 126.9 | A | 1.5 | 0.0 | 0.0 | 0.0 | 0.1 | 0.0 |
| 127.8 | B | 0.0 | 0.0 | 0.0 | 0.0 | 0.0 | 0.8 |
| 128.6 | A | 0.0 | 7.2 | 3.7 | 0.0 | 0.0 | 0.0 |
| 131.2 | B | 0.0 | 0.0 | 0.0 | 0.0 | 0.0 | 0.4 |
| 132.5 | A | 1.1 | 4.5 | 11.5 | 0.0 | 0.2 | 0.0 |
| 134.8 | A | 2.3 | 0.0 | 7.1 | 0.0 | 0.0 | 0.0 |
| 140.6 | A | 3.0 | 0.6 | 0.7 | 0.0 | 0.7 | 0.0 |
| 142.6 | B | 0.0 | 0.0 | 0.0 | 0.2 | 0.0 | 3.0 |
| 146.7 | A | 0.3 | 3.3 | 0.3 | 0.0 | 0.2 | 0.0 |
| 147.7 | B | 0.0 | 0.0 | 0.0 | 0.1 | 0.0 | 0.6 |
| 150.0 | B | 0.0 | 0.0 | 0.0 | 0.1 | 0.0 | 0.1 |
| 151.0 | A | 17.8 | 0.0 | 0.0 | 0.0 | 12.8 | 0.0 |
| 156.8 | A | 2.8 | 0.5 | 0.1 | 0.0 | 0.3 | 0.0 |
| 159.6 | A | 0.2 | 0.0 | 4.5 | 0.0 | 1.4 | 0.0 |
| 161.4 | B | 0.0 | 0.0 | 0.0 | 0.1 | 0.0 | 0.0 |
| 164.9 | A | 1.2 | 6.7 | 0.1 | 0.0 | 4.4 | 0.0 |
| 168.6 | B | 0.0 | 0.0 | 0.0 | 0.1 | 0.0 | 0.8 |
| 172.9 | A | 4.4 | 5.8 | 0.5 | 0.0 | 3.0 | 0.0 |
| 174.0 | B | 0.0 | 0.0 | 0.0 | 0.8 | 0.0 | 0.2 |
| 177.1 | B | 0.0 | 0.0 | 0.0 | 1.8 | 0.0 | 0.3 |
| 178.5 | B | 0.0 | 0.0 | 0.0 | 0.1 | 0.0 | 0.5 |
| 180.2 | A | 0.3 | 0.1 | 0.3 | 0.0 | 0.6 | 0.0 |
| 182.2 | B | 0.0 | 0.0 | 0.0 | 0.0 | 0.0 | 2.1 |
| 187.0 | A | 0.3 | 9.4 | 2.5 | 0.0 | 1.0 | 0.0 |
| 191.7 | B | 0.0 | 0.0 | 0.0 | 0.8 | 0.0 | 0.6 |
| 194.0 | A | 0.8 | 4.8 | 4.2 | 0.0 | 1.1 | 0.0 |
| 197.5 | B | 0.0 | 0.0 | 0.0 | 0.0 | 0.0 | 0.0 |
| 203.0 | B | 0.0 | 0.0 | 0.0 | 2.5 | 0.0 | 2.4 |
| 204.9 | A | 9.2 | 3.2 | 15.5 | 0.0 | 0.1 | 0.0 |
| 208.6 | A | 5.0 | 0.2 | 12.8 | 0.0 | 0.0 | 0.0 |
| 212.2 | B | 0.0 | 0.0 | 0.0 | 0.3 | 0.0 | 0.0 |
| 221.9 | A | 2.0 | 5.2 | 11.9 | 0.0 | 0.1 | 0.0 |
| 224.0 | B | 0.0 | 0.0 | 0.0 | 0.3 | 0.0 | 0.7 |
| 225.9 | A | 1.8 | 0.1 | 2.1 | 0.0 | 0.1 | 0.0 |
| 229.7 | A | 0.1 | 8.2 | 10.0 | 0.0 | 1.6 | 0.0 |
| 232.8 | B | 0.0 | 0.0 | 0.0 | 1.9 | 0.0 | 1.4 |
| 236.7 | A | 3.7 | 1.1 | 6.5 | 0.0 | 0.1 | 0.0 |
| 238.6 | B | 0.0 | 0.0 | 0.0 | 0.4 | 0.0 | 6.9 |
| 242.9 | B | 0.0 | 0.0 | 0.0 | 6.3 | 0.0 | 2.6 |
| 247.6 | B | 0.0 | 0.0 | 0.0 | 0.8 | 0.0 | 29.8 |
| 250.6 | A | 35.1 | 7.5 | 9.8 | 0.0 | 10.5 | 0.0 |
| 254.5 | B | 0.0 | 0.0 | 0.0 | 0.6 | 0.0 | 5.0 |
| 255.1 | A | 0.4 | 0.8 | 0.0 | 0.0 | 0.4 | 0.0 |
| 260.3 | A | 6.9 | 27.0 | 0.0 | 0.0 | 9.2 | 0.0 |
| 260.5 | B | 0.0 | 0.0 | 0.0 | 3.1 | 0.0 | 14.1 |
| 263.5 | B | 0.0 | 0.0 | 0.0 | 5.1 | 0.0 | 9.9 |
| 267.6 | A | 25.7 | 0.6 | 6.9 | 0.0 | 3.4 | 0.0 |
| 272.6 | B | 0.0 | 0.0 | 0.0 | 1.0 | 0.0 | 4.0 |
| 274.6 | A | 57.6 | 19.4 | 30.7 | 0.0 | 4.6 | 0.0 |
| 280.6 | B | 0.0 | 0.0 | 0.0 | 12.5 | 0.0 | 0.2 |
| 283.6 | A | 1.7 | 4.5 | 0.3 | 0.0 | 0.2 | 0.0 |
| 286.5 | A | 19.2 | 3.3 | 8.0 | 0.0 | 5.8 | 0.0 |
| 287.4 | B | 0.0 | 0.0 | 0.0 | 0.1 | 0.0 | 0.1 |
| 296.1 | A | 4.2 | 12.8 | 1.6 | 0.0 | 0.1 | 0.0 |
| 309.1 | B | 0.0 | 0.0 | 0.0 | 0.9 | 0.0 | 0.1 |
| 388.4 | A | 6.7 | 14.7 | 0.4 | 0.0 | 0.5 | 0.0 |
| 400.6 | A | 1.9 | 6.3 | 0.2 | 0.0 | 0.3 | 0.0 |
| 419.5 | B | 0.0 | 0.0 | 0.0 | 0.3 | 0.0 | 0.2 |
| 436.3 | B | 0.0 | 0.0 | 0.0 | 0.0 | 0.0 | 0.0 |
| 464.1 | A | 1.4 | 0.0 | 0.0 | 0.0 | 0.0 | 0.0 |
| 468.0 | B | 0.0 | 0.0 | 0.0 | 0.1 | 0.0 | 1.2 |
| 472.9 | B | 0.0 | 0.0 | 0.0 | 0.2 | 0.0 | 0.1 |
| 473.1 | A | 0.0 | 2.0 | 4.7 | 0.0 | 0.2 | 0.0 |
| 481.3 | B | 0.0 | 0.0 | 0.0 | 0.2 | 0.0 | 0.1 |
| 482.6 | A | 5.2 | 0.4 | 9.7 | 0.0 | 0.0 | 0.0 |
| 484.1 | B | 0.0 | 0.0 | 0.0 | 3.7 | 0.0 | 2.9 |
| 484.9 | A | 7.7 | 0.4 | 16.4 | 0.0 | 0.0 | 0.0 |
| 493.2 | B | 0.0 | 0.0 | 0.0 | 0.4 | 0.0 | 0.9 |
| 494.0 | A | 0.7 | 0.0 | 1.3 | 0.0 | 0.7 | 0.0 |
| 500.0 | A | 6.1 | 3.4 | 0.2 | 0.0 | 24.1 | 0.0 |
| 506.4 | B | 0.0 | 0.0 | 0.0 | 26.3 | 0.0 | 8.3 |
| 508.2 | A | 0.5 | 0.9 | 0.5 | 0.0 | 0.2 | 0.0 |
| 508.9 | B | 0.0 | 0.0 | 0.0 | 0.6 | 0.0 | 0.5 |
| 512.5 | B | 0.0 | 0.0 | 0.0 | 2.8 | 0.0 | 1.2 |
| 513.7 | A | 3.7 | 7.3 | 3.3 | 0.0 | 0.1 | 0.0 |
| 519.8 | A | 1.5 | 5.1 | 0.3 | 0.0 | 2.4 | 0.0 |
| 591.3 | B | 0.0 | 0.0 | 0.0 | 0.0 | 0.0 | 0.0 |
| 607.9 | B | 0.0 | 0.0 | 0.0 | 0.0 | 0.0 | 0.1 |
| 614.6 | A | 0.0 | 0.0 | 0.0 | 0.0 | 0.0 | 0.0 |
| 630.9 | B | 0.0 | 0.0 | 0.0 | 0.0 | 0.0 | 0.0 |
| 635.2 | A | 0.1 | 0.0 | 0.0 | 0.0 | 0.0 | 0.0 |
| 639.9 | B | 0.0 | 0.0 | 0.0 | 0.3 | 0.0 | 0.0 |
| 649.3 | A | 74.4 | 64.9 | 100.0 | 0.0 | 0.0 | 0.0 |

The polar modes' values are for transverse waves, and a geometry that makes a longitudinal or an oblique wave would shift them.

The Raman tensors are static ones, which hold for a laser well below the crystal's electronic transitions. The laser's 2.33 eV is 5.53 eV below the smallest calculated gap. The 4f levels of Pr and Tb are in the core, so the gaps and the tensors leave out their transitions. Any that lie near or below the laser's energy could add resonance, luminescence or electronic Raman lines to a measured spectrum.

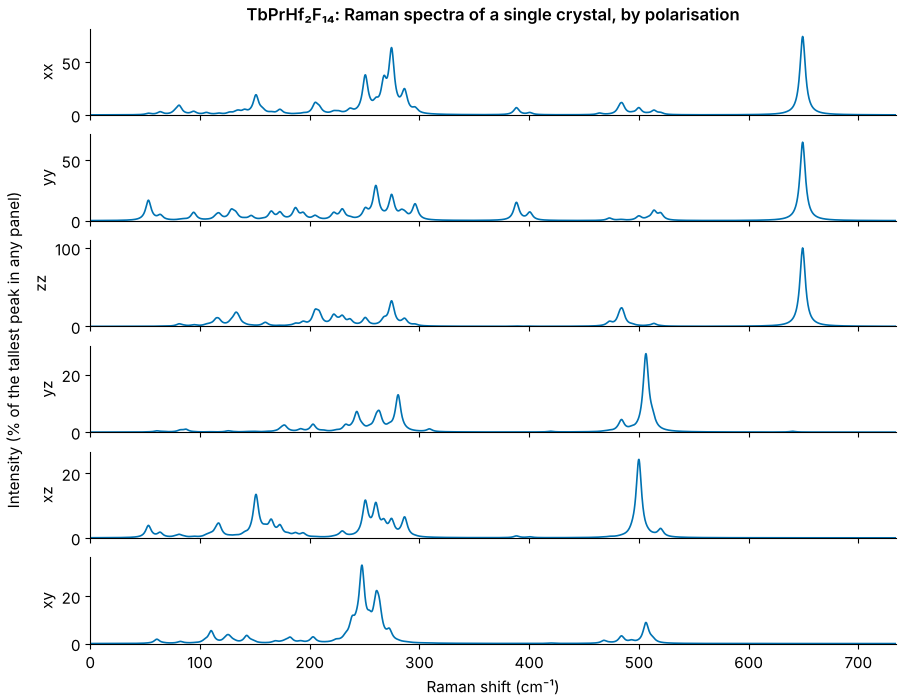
The Raman spectra of a single crystal of ordering F1-1 (P2_1) at 532 nm and 300 K, with resonance left out. Each panel's two letters are the Cartesian axes along which the incoming and the scattered light are polarised, and each has its own scale. Lines are drawn 6 cm⁻¹ wide.

## The vibrations under pressure: polymorph F1 of TbPrHf2F14

### Ordering F1-2 (P-1)

It stands for 68% of the polymorph at 300 K. Its modes are its own, so what follows isn't averaged with other orderings.

The modes are from r²SCAN+rVV10, in our DFT code. The log of the vibrations tells of the 4f electrons.

Pressure shortens bonds and usually raises their frequencies, and a mode that falls instead may point to a coming distortion. The elastic constants and the atoms' shifts under strain, from strained cells, gave the cell and the atoms for a small pressure of each sign. Each of those cells then had its force constants calculated as the relaxed one had, by displacements of 0.015 Å in r²SCAN+rVV10, in our DFT code.

### The squeezed cell

Its vectors, as rows in Å, are:

```
 5.5823   0.0009  -0.0002
 0.0157   9.0701  -0.0088
 0.0206   3.2909  10.8179
```

It returned this stress in GPa, positive in tension:

```
-0.4691   0.0006   0.0003
 0.0006  -0.4860  -0.0057
 0.0003  -0.0057  -0.4872
```

So its pressure is +0.4824 GPa from the relaxed cell's -0.0017, at a volume -1.20% from it. The largest force left on an atom is 7.2 meV/Å. Its displaced cells returned these forces in eV/Å, with the shifts in Å:

```
at rest
F1 -0.00184 0.00122 -0.00411
F2 -0.00200 0.00247 -0.00109
F3 0.00058 -0.00215 -0.00079
F4 0.00517 -0.00172 0.00038
F5 0.00152 0.00310 -0.00133
F6 -0.00159 -0.00155 0.00406
F7 0.00541 0.00172 0.00040
F8 -0.00149 -0.00237 -0.00203
F9 -0.00058 0.00215 0.00079
F10 -0.00486 -0.00143 0.00114
F11 0.00486 0.00143 -0.00114
F12 0.00288 -0.00423 0.00500
F13 -0.00288 0.00423 -0.00500
F14 -0.00180 0.00161 0.00204
F15 -0.00517 0.00172 -0.00038
F16 0.00200 -0.00247 0.00109
F17 -0.00079 -0.00171 -0.00068
F18 0.00184 -0.00122 0.00411
F19 -0.00152 -0.00310 0.00133
F20 -0.00541 -0.00172 -0.00040
F21 0.00159 0.00155 -0.00406
F22 0.00180 -0.00161 -0.00204
F23 0.00079 0.00171 0.00068
F24 -0.00159 -0.00376 0.00258
F25 0.00159 0.00376 -0.00258
F26 0.00267 -0.00060 0.00046
F27 -0.00267 0.00060 -0.00046
F28 0.00149 0.00237 0.00203
Pr1 -0.00047 0.00100 0.00063
Pr2 0.00047 -0.00100 -0.00063
Tb1 0.00140 0.00153 -0.00143
Tb2 -0.00140 -0.00153 0.00143
Hf1 0.00093 -0.00067 0.00310
Hf2 -0.00093 0.00067 -0.00310
Hf3 -0.00258 0.00315 0.00003
Hf4 0.00258 -0.00315 -0.00003

F1 moved by 0.01500 0.00000 0.00000
F1 -0.12744 0.05166 -0.10787
F2 0.00653 0.00609 -0.00489
F3 0.00139 -0.01362 -0.00676
F4 0.00531 -0.00135 0.00160
F5 0.00169 0.00197 -0.00108
F6 -0.00171 -0.00145 0.00523
F7 0.04008 0.00375 -0.00938
F8 -0.00131 -0.00043 0.00005
F9 -0.00004 -0.00053 -0.00149
F10 -0.01209 -0.00112 -0.00009
F11 0.00446 0.00091 -0.00203
F12 0.02091 -0.01725 0.02407
F13 -0.00255 0.00362 -0.00593
F14 -0.00048 0.01043 0.01064
F15 -0.00370 0.00092 0.00221
F16 0.00192 -0.00326 0.00145
F17 -0.00082 -0.00104 0.00134
F18 0.00051 -0.00124 0.00233
F19 -0.00364 0.00692 0.00593
F20 -0.00384 -0.00133 -0.00202
F21 0.00018 0.00021 -0.00099
F22 0.00835 -0.01513 -0.00375
F23 0.00038 0.00510 0.00631
F24 -0.00567 -0.00642 0.00633
F25 0.00073 0.00372 -0.00112
F26 0.00678 -0.00509 0.00454
F27 -0.00153 0.00071 0.00141
F28 0.00153 0.00180 0.00243
Pr1 -0.00371 0.00594 -0.00438
Pr2 0.00327 -0.00206 0.00329
Tb1 0.01045 -0.00032 0.01299
Tb2 -0.00077 -0.00454 -0.00121
Hf1 -0.00007 0.00757 0.01116
Hf2 0.05622 -0.03470 0.06529
Hf3 -0.00327 -0.00077 -0.00739
Hf4 0.00195 0.00031 -0.00822

F1 moved by -0.01500 0.00000 0.00000
F1 0.12400 -0.05188 0.10254
F2 -0.01042 -0.00107 0.00273
F3 -0.00014 0.00934 0.00520
F4 0.00503 -0.00209 -0.00084
F5 0.00136 0.00424 -0.00158
F6 -0.00147 -0.00163 0.00289
F7 -0.02905 -0.00016 0.00996
F8 -0.00167 -0.00429 -0.00410
F9 -0.00113 0.00483 0.00307
F10 0.00242 -0.00182 0.00248
F11 0.00525 0.00195 -0.00025
F12 -0.01536 0.00883 -0.01414
F13 -0.00321 0.00484 -0.00408
F14 -0.00304 -0.00726 -0.00658
F15 -0.00664 0.00252 -0.00297
F16 0.00207 -0.00168 0.00073
F17 -0.00077 -0.00239 -0.00269
F18 0.00316 -0.00117 0.00590
F19 0.00047 -0.01307 -0.00330
F20 -0.00698 -0.00211 0.00122
F21 0.00300 0.00288 -0.00713
F22 -0.00466 0.01162 -0.00032
F23 0.00118 -0.00160 -0.00484
F24 0.00243 -0.00109 -0.00124
F25 0.00244 0.00379 -0.00402
F26 -0.00134 0.00380 -0.00355
F27 -0.00381 0.00048 -0.00232
F28 0.00145 0.00293 0.00163
Pr1 0.00279 -0.00394 0.00562
Pr2 -0.00236 0.00009 -0.00451
Tb1 -0.00601 0.00341 -0.01418
Tb2 -0.00204 0.00146 0.00403
Hf1 0.00197 -0.00889 -0.00491
Hf2 -0.06021 0.03870 -0.07601
Hf3 -0.00188 0.00702 0.00739
Hf4 0.00315 -0.00659 0.00816

F1 moved by 0.00003 0.01500 -0.00001
F1 0.05048 -0.07579 0.05764
F2 -0.00563 -0.00053 0.00072
F3 -0.00637 0.00986 -0.00050
F4 0.00535 -0.00192 0.00099
F5 0.00106 0.00503 -0.00147
F6 -0.00171 -0.00159 0.00443
F7 0.00153 -0.00432 0.00511
F8 -0.00143 -0.00341 -0.00312
F9 -0.00087 0.00611 0.00249
F10 -0.00176 0.00091 -0.00730
F11 0.00591 0.00418 -0.00176
F12 -0.00473 0.00522 -0.00510
F13 -0.00421 0.00696 -0.00592
F14 0.00134 -0.00538 0.00538
F15 -0.00619 0.00243 -0.00227
F16 0.00253 -0.00109 0.00125
F17 -0.00071 -0.00208 -0.00155
F18 0.00181 0.00078 0.00563
F19 0.00286 0.00254 0.01000
F20 -0.00562 -0.00056 0.00088
F21 0.00279 0.00262 -0.00630
F22 -0.00665 0.00924 -0.00275
F23 0.00084 0.00025 -0.00043
F24 -0.00069 -0.00192 -0.00588
F25 0.00130 0.00325 -0.00210
F26 0.00264 -0.00088 -0.00055
F27 -0.00241 0.00016 -0.00018
F28 0.00160 0.00395 0.00187
Pr1 0.00045 -0.00415 0.00508
Pr2 0.00241 -0.00639 -0.00581
Tb1 0.01067 0.01763 0.00477
Tb2 -0.00211 -0.00295 -0.00109
Hf1 0.00258 -0.01599 -0.00062
Hf2 -0.04520 0.04843 -0.05887
Hf3 -0.00274 0.00583 0.00008
Hf4 0.00087 -0.00645 0.00724

F1 moved by -0.00003 -0.01500 0.00001
F1 -0.05283 0.07849 -0.06431
F2 0.00162 0.00541 -0.00291
F3 0.00729 -0.01384 -0.00116
F4 0.00499 -0.00153 -0.00023
F5 0.00200 0.00116 -0.00120
F6 -0.00148 -0.00151 0.00370
F7 0.00928 0.00774 -0.00428
F8 -0.00155 -0.00133 -0.00094
F9 -0.00030 -0.00184 -0.00093
F10 -0.00796 -0.00380 0.00950
F11 0.00380 -0.00135 -0.00050
F12 0.01058 -0.01368 0.01523
F13 -0.00153 0.00148 -0.00407
F14 -0.00492 0.00863 -0.00131
F15 -0.00416 0.00102 0.00151
F16 0.00146 -0.00386 0.00091
F17 -0.00088 -0.00135 0.00018
F18 0.00189 -0.00324 0.00256
F19 -0.00578 -0.00860 -0.00713
F20 -0.00520 -0.00289 -0.00170
F21 0.00039 0.00047 -0.00182
F22 0.01053 -0.01266 -0.00125
F23 0.00075 0.00316 0.00177
F24 -0.00247 -0.00555 0.01110
F25 0.00189 0.00427 -0.00306
F26 0.00269 -0.00028 0.00146
F27 -0.00295 0.00104 -0.00075
F28 0.00137 0.00079 0.00220
Pr1 -0.00141 0.00619 -0.00381
Pr2 -0.00147 0.00448 0.00448
Tb1 -0.00809 -0.01475 -0.00780
Tb2 -0.00068 -0.00013 0.00401
Hf1 -0.00076 0.01477 0.00684
Hf2 0.04201 -0.04752 0.05102
Hf3 -0.00241 0.00048 -0.00001
Hf4 0.00429 0.00013 -0.00730

F1 moved by 0.00003 0.00437 0.01435
F1 -0.08670 0.03575 -0.13953
F2 -0.00084 0.01088 0.00084
F3 -0.00122 -0.00806 -0.01320
F4 0.00619 -0.00135 0.00318
F5 0.00181 0.00189 -0.00058
F6 -0.00257 -0.00134 0.00697
F7 0.01605 0.00351 -0.01431
F8 -0.00156 0.00049 0.00165
F9 -0.00040 -0.00044 -0.00191
F10 -0.01043 -0.01119 0.01184
F11 0.00600 0.00241 -0.00380
F12 0.01649 -0.01585 0.02507
F13 -0.00406 0.00553 -0.00780
F14 0.00477 0.01067 0.01427
F15 -0.00274 0.00030 0.00405
F16 0.00186 -0.00335 0.00192
F17 -0.00091 -0.00033 0.00325
F18 0.00013 0.00084 0.00205
F19 0.00142 0.01267 0.00849
F20 -0.00379 -0.00065 -0.00244
F21 -0.00105 -0.00056 0.00111
F22 0.00234 -0.00723 -0.00793
F23 0.00056 0.00535 0.00698
F24 -0.00496 -0.01232 0.01691
F25 0.00010 0.00350 0.00060
F26 0.00604 -0.00552 0.00509
F27 -0.00081 0.00053 0.00299
F28 0.00145 0.00195 0.00287
Pr1 -0.00179 0.00881 -0.00863
Pr2 0.00382 -0.01065 0.00174
Tb1 0.00761 0.00483 0.02046
Tb2 -0.00145 -0.00710 -0.00488
Hf1 0.00094 0.00050 0.01510
Hf2 0.04686 -0.02655 0.07700
Hf3 -0.00328 -0.00156 -0.01401
Hf4 0.00410 0.00361 -0.01541

F1 moved by -0.00003 -0.00437 -0.01435
F1 0.08494 -0.03629 0.13247
F2 -0.00314 -0.00581 -0.00299
F3 0.00247 0.00365 0.01164
F4 0.00415 -0.00209 -0.00242
F5 0.00124 0.00431 -0.00207
F6 -0.00060 -0.00175 0.00116
F7 -0.00523 -0.00012 0.01515
F8 -0.00142 -0.00522 -0.00569
F9 -0.00076 0.00475 0.00351
F10 0.00075 0.00847 -0.00965
F11 0.00372 0.00047 0.00150
F12 -0.01072 0.00733 -0.01519
F13 -0.00171 0.00295 -0.00223
F14 -0.00857 -0.00755 -0.01045
F15 -0.00759 0.00313 -0.00479
F16 0.00213 -0.00159 0.00027
F17 -0.00068 -0.00310 -0.00459
F18 0.00357 -0.00327 0.00620
F19 -0.00432 -0.01849 -0.00570
F20 -0.00704 -0.00279 0.00166
F21 0.00422 0.00364 -0.00921
F22 0.00119 0.00406 0.00379
F23 0.00102 -0.00190 -0.00559
F24 0.00175 0.00460 -0.01146
F25 0.00308 0.00401 -0.00574
F26 -0.00066 0.00425 -0.00412
F27 -0.00454 0.00066 -0.00392
F28 0.00153 0.00277 0.00118
Pr1 0.00085 -0.00682 0.00984
Pr2 -0.00286 0.00861 -0.00291
Tb1 -0.00344 -0.00183 -0.02206
Tb2 -0.00135 0.00407 0.00769
Hf1 0.00093 -0.00192 -0.00890
Hf2 -0.05208 0.03079 -0.08567
Hf3 -0.00187 0.00783 0.01400
Hf4 0.00107 -0.00985 0.01530

F2 moved by 0.01500 0.00000 0.00000
F1 0.00657 -0.00241 -0.00193
F2 -0.11083 -0.06248 -0.00924
F3 0.00035 -0.00304 -0.00809
F4 0.00998 -0.00192 0.00489
F5 0.00162 0.00307 -0.00147
F6 -0.00420 -0.00440 0.00416
F7 0.00076 0.00221 0.01066
F8 -0.00113 -0.00285 -0.00195
F9 -0.00058 0.00237 0.00062
F10 -0.00517 -0.00197 0.00152
F11 0.00913 0.00469 -0.00536
F12 0.00288 -0.00484 0.00539
F13 -0.00611 0.00631 -0.00722
F14 -0.00213 0.00158 0.00232
F15 -0.00531 0.00228 -0.00059
F16 0.00188 -0.00248 0.00092
F17 -0.00077 -0.00210 -0.00016
F18 0.00177 -0.00068 0.00381
F19 0.02276 -0.01251 0.00010
F20 -0.00520 -0.00112 -0.00068
F21 0.00170 0.00209 -0.00445
F22 0.00116 0.00618 0.00208
F23 0.00794 -0.00151 -0.01135
F24 0.00939 -0.00217 -0.00387
F25 0.00186 0.00339 -0.00257
F26 -0.00165 0.00458 -0.00374
F27 -0.00271 0.00029 -0.00014
F28 0.00125 0.01071 0.00701
Pr1 -0.00062 0.00115 0.00080
Pr2 0.01091 0.01748 -0.00108
Tb1 0.05447 0.03630 0.01225
Tb2 -0.00131 -0.00182 0.00119
Hf1 -0.00060 -0.00705 0.00445
Hf2 0.00328 0.00709 -0.00075
Hf3 -0.00607 0.01049 0.00134
Hf4 0.00475 -0.00687 0.00112

F2 moved by -0.01500 0.00000 0.00000
F1 -0.01038 0.00487 -0.00651
F2 0.11203 0.07010 0.00825
F3 0.00074 -0.00125 0.00658
F4 0.00036 -0.00150 -0.00411
F5 0.00143 0.00313 -0.00119
F6 0.00110 0.00126 0.00389
F7 0.01021 0.00128 -0.00986
F8 -0.00184 -0.00189 -0.00211
F9 -0.00059 0.00191 0.00095
F10 -0.00455 -0.00088 0.00075
F11 0.00056 -0.00189 0.00314
F12 0.00287 -0.00361 0.00461
F13 0.00036 0.00211 -0.00278
F14 -0.00146 0.00164 0.00176
F15 -0.00503 0.00116 -0.00016
F16 0.00212 -0.00245 0.00125
F17 -0.00083 -0.00131 -0.00120
F18 0.00191 -0.00176 0.00441
F19 -0.02592 0.00665 0.00249
F20 -0.00562 -0.00232 -0.00013
F21 0.00147 0.00099 -0.00366
F22 0.00247 -0.00957 -0.00626
F23 -0.00644 0.00497 0.01301
F24 -0.01275 -0.00552 0.00923
F25 0.00133 0.00414 -0.00260
F26 0.00709 -0.00574 0.00470
F27 -0.00264 0.00091 -0.00081
F28 0.00175 -0.00599 -0.00294
Pr1 -0.00032 0.00086 0.00046
Pr2 -0.00977 -0.01856 -0.00029
Tb1 -0.05693 -0.03674 -0.01636
Tb2 -0.00148 -0.00125 0.00170
Hf1 0.00246 0.00583 0.00178
Hf2 -0.00501 -0.00587 -0.00550
Hf3 0.00080 -0.00428 -0.00122
Hf4 0.00050 0.00058 -0.00124

F2 moved by 0.00003 0.01500 -0.00001
F1 0.00173 -0.00174 0.00550
F2 -0.06912 -0.12787 -0.00727
F3 0.00229 -0.00792 -0.01277
F4 0.01042 -0.00401 0.00725
F5 0.00157 0.00296 -0.00210
F6 -0.00963 0.00135 0.01594
F7 0.00444 -0.00094 0.01281
F8 -0.00151 -0.00142 -0.00048
F9 -0.00058 0.00207 -0.00071
F10 -0.00567 -0.00276 0.00225
F11 0.01228 0.00903 -0.01040
F12 0.00342 -0.00558 0.00616
F13 -0.00815 0.00993 -0.00997
F14 -0.00199 0.00199 0.00306
F15 -0.00659 0.00358 -0.00223
F16 0.00198 -0.00271 0.00039
F17 -0.00106 -0.00187 -0.00296
F18 0.00104 0.00018 0.00276
F19 0.00427 -0.01760 -0.00064
F20 -0.00429 -0.00033 -0.00168
F21 0.00267 0.00370 -0.00612
F22 0.00212 0.00703 0.00223
F23 0.00361 -0.00585 -0.00684
F24 0.00122 0.00516 -0.00559
F25 0.00051 0.00220 -0.00108
F26 0.00155 0.01391 -0.00863
F27 -0.00154 -0.00078 0.00102
F28 0.00031 0.01883 0.01065
Pr1 -0.00071 0.00062 0.00238
Pr2 0.02997 0.07321 0.00000
Tb1 0.02111 0.03176 0.00252
Tb2 -0.00116 -0.00093 0.00285
Hf1 -0.00143 -0.01324 0.00910
Hf2 0.00135 0.01491 -0.01010
Hf3 -0.00191 0.01555 -0.00827
Hf4 0.00744 -0.02239 0.01098

F2 moved by -0.00003 -0.01500 0.00001
F1 -0.00547 0.00421 -0.01374
F2 0.06378 0.12752 0.00531
F3 -0.00113 0.00348 0.01109
F4 -0.00001 0.00048 -0.00638
F5 0.00147 0.00325 -0.00056
F6 0.00630 -0.00441 -0.00760
F7 0.00639 0.00450 -0.01192
F8 -0.00147 -0.00334 -0.00358
F9 -0.00058 0.00220 0.00226
F10 -0.00407 -0.00011 0.00005
F11 -0.00242 -0.00604 0.00791
F12 0.00235 -0.00290 0.00387
F13 0.00231 -0.00142 -0.00010
F14 -0.00161 0.00125 0.00103
F15 -0.00373 -0.00012 0.00149
F16 0.00201 -0.00222 0.00177
F17 -0.00053 -0.00149 0.00160
F18 0.00263 -0.00259 0.00543
F19 -0.00713 0.01118 0.00330
F20 -0.00651 -0.00309 0.00085
F21 0.00050 -0.00061 -0.00198
F22 0.00146 -0.01016 -0.00629
F23 -0.00192 0.00927 0.00806
F24 -0.00429 -0.01267 0.01073
F25 0.00267 0.00531 -0.00409
F26 0.00370 -0.01542 0.00975
F27 -0.00381 0.00197 -0.00196
F28 0.00264 -0.01386 -0.00643
Pr1 -0.00023 0.00140 -0.00114
Pr2 -0.02604 -0.06907 -0.00132
Tb1 -0.02007 -0.02946 -0.00568
Tb2 -0.00163 -0.00217 0.00007
Hf1 0.00322 0.01183 -0.00275
Hf2 -0.00311 -0.01354 0.00368
Hf3 -0.00330 -0.00902 0.00839
Hf4 -0.00236 0.01586 -0.01115

F2 moved by 0.00003 0.00437 0.01435
F1 -0.00436 0.00206 0.00009
F2 -0.02948 -0.04073 -0.04545
F3 -0.00248 -0.00880 0.00218
F4 0.00792 -0.00040 0.00230
F5 0.00169 0.00234 -0.00065
F6 -0.00679 0.00532 0.01070
F7 0.00917 0.00646 0.01981
F8 -0.00172 0.00045 0.00075
F9 -0.00044 0.00140 0.00099
F10 -0.00701 -0.00293 0.00413
F11 0.00874 0.00494 -0.00603
F12 0.00436 -0.00592 0.00821
F13 -0.00494 0.00572 -0.00763
F14 -0.00208 0.00473 0.00510
F15 -0.00513 0.00188 -0.00016
F16 0.00183 -0.00320 0.00180
F17 -0.00053 -0.00375 0.00033
F18 0.00197 -0.00065 0.00451
F19 0.00274 -0.00939 -0.00330
F20 -0.00524 -0.00118 -0.00006
F21 0.00160 0.00192 -0.00382
F22 0.00210 0.00229 -0.00108
F23 -0.00683 -0.00106 0.00362
F24 0.00412 -0.00018 -0.00431
F25 0.00001 0.00264 0.00034
F26 0.00082 -0.00021 -0.00344
F27 -0.00133 -0.00022 0.00247
F28 0.00145 0.00510 0.00307
Pr1 -0.00070 0.00231 -0.00394
Pr2 0.00475 0.01683 0.01459
Tb1 0.01927 0.01599 0.02304
Tb2 -0.00131 -0.00127 -0.00396
Hf1 -0.00053 -0.00470 0.00526
Hf2 0.00612 0.00292 -0.02061
Hf3 0.00058 0.00215 -0.01289
Hf4 0.00166 -0.00287 0.00401

F2 moved by -0.00003 -0.00437 -0.01435
F1 0.00082 0.00031 -0.00830
F2 0.02617 0.04583 0.04383
F3 0.00371 0.00464 -0.00383
F4 0.00245 -0.00301 -0.00155
F5 0.00136 0.00386 -0.00201
F6 0.00350 -0.00818 -0.00247
F7 0.00136 -0.00324 -0.01971
F8 -0.00126 -0.00518 -0.00480
F9 -0.00073 0.00292 0.00061
F10 -0.00270 0.00009 -0.00187
F11 0.00099 -0.00208 0.00377
F12 0.00140 -0.00253 0.00179
F13 -0.00080 0.00271 -0.00235
F14 -0.00150 -0.00153 -0.00103
F15 -0.00522 0.00157 -0.00063
F16 0.00216 -0.00174 0.00038
F17 -0.00105 0.00028 -0.00170
F18 0.00173 -0.00179 0.00373
F19 -0.00574 0.00316 0.00597
F20 -0.00559 -0.00227 -0.00073
F21 0.00159 0.00118 -0.00433
F22 0.00147 -0.00548 -0.00297
F23 0.00825 0.00442 -0.00221
F24 -0.00732 -0.00733 0.00944
F25 0.00317 0.00487 -0.00549
F26 0.00453 -0.00092 0.00432
F27 -0.00402 0.00142 -0.00340
F28 0.00153 -0.00044 0.00093
Pr1 -0.00024 -0.00034 0.00522
Pr2 -0.00390 -0.01893 -0.01600
Tb1 -0.01672 -0.01301 -0.02572
Tb2 -0.00149 -0.00178 0.00681
Hf1 0.00238 0.00338 0.00087
Hf2 -0.00810 -0.00164 0.01447
Hf3 -0.00569 0.00417 0.01292
Hf4 0.00351 -0.00339 -0.00396

F3 moved by 0.01500 0.00000 0.00000
F1 -0.00111 -0.00565 -0.00398
F2 -0.00217 0.00417 -0.00484
F3 -0.03163 -0.00143 -0.00385
F4 0.00478 -0.00142 -0.00026
F5 0.00151 0.00334 -0.00163
F6 -0.00224 -0.00169 0.00450
F7 0.00948 0.01319 0.00082
F8 -0.00124 -0.00236 -0.00222
F9 0.00401 0.00092 0.00165
F10 -0.00268 -0.00589 -0.00547
F11 0.00777 0.00688 0.00027
F12 0.00269 -0.00135 0.01051
F13 -0.00012 -0.00009 -0.00684
F14 0.00073 -0.00064 0.00078
F15 -0.00517 0.00172 -0.00036
F16 0.00201 -0.00246 0.00124
F17 -0.00084 -0.00172 -0.00077
F18 0.00237 -0.00148 0.00437
F19 0.00386 -0.00537 0.00721
F20 -0.00530 -0.00197 -0.00018
F21 0.00159 0.00146 -0.00397
F22 0.00250 -0.00165 -0.00226
F23 0.00100 0.00146 0.00076
F24 -0.00156 -0.00374 0.00272
F25 0.00158 0.00367 -0.00262
F26 0.00268 -0.00055 0.00040
F27 -0.00265 0.00059 -0.00044
F28 0.00155 0.00252 0.00207
Pr1 -0.00349 0.00035 0.00056
Pr2 0.00786 -0.00036 0.00284
Tb1 -0.00406 0.00246 0.00005
Tb2 -0.00090 -0.00119 0.00130
Hf1 -0.00547 0.00091 0.00273
Hf2 0.01234 -0.00267 -0.00489
Hf3 -0.00262 0.00329 -0.00018
Hf4 0.00294 -0.00326 0.00000

F3 moved by -0.01500 0.00000 0.00000
F1 -0.00265 0.00801 -0.00428
F2 -0.00177 0.00076 0.00267
F3 0.03300 -0.00412 0.00182
F4 0.00554 -0.00202 0.00101
F5 0.00153 0.00288 -0.00104
F6 -0.00094 -0.00140 0.00364
F7 0.00133 -0.01000 -0.00005
F8 -0.00174 -0.00238 -0.00184
F9 -0.00523 0.00348 -0.00014
F10 -0.00706 0.00293 0.00762
F11 0.00195 -0.00393 -0.00251
F12 0.00315 -0.00716 -0.00051
F13 -0.00567 0.00865 -0.00311
F14 -0.00427 0.00419 0.00349
F15 -0.00518 0.00172 -0.00040
F16 0.00199 -0.00246 0.00093
F17 -0.00075 -0.00171 -0.00058
F18 0.00129 -0.00092 0.00383
F19 -0.00681 -0.00089 -0.00437
F20 -0.00550 -0.00144 -0.00065
F21 0.00159 0.00163 -0.00415
F22 0.00109 -0.00154 -0.00181
F23 0.00059 0.00197 0.00061
F24 -0.00162 -0.00377 0.00243
F25 0.00159 0.00384 -0.00252
F26 0.00267 -0.00065 0.00054
F27 -0.00269 0.00060 -0.00048
F28 0.00142 0.00219 0.00199
Pr1 0.00254 0.00167 0.00076
Pr2 -0.00696 -0.00175 -0.00462
Tb1 0.00685 0.00066 -0.00294
Tb2 -0.00189 -0.00197 0.00156
Hf1 0.00732 -0.00239 0.00349
Hf2 -0.01440 0.00534 -0.00053
Hf3 -0.00253 0.00301 0.00020
Hf4 0.00221 -0.00304 -0.00006

F3 moved by 0.00003 0.01500 -0.00001
F1 -0.01318 0.01293 -0.01370
F2 -0.00286 -0.00317 -0.00642
F3 0.00169 -0.19824 -0.09757
F4 0.01011 -0.00399 0.00716
F5 0.00189 0.00354 -0.00356
F6 -0.00533 -0.00316 0.00856
F7 0.02001 0.01208 -0.00685
F8 -0.00151 -0.00121 0.00053
F9 -0.00186 0.00168 -0.00392
F10 -0.01523 -0.00798 0.00987
F11 0.01527 0.01400 0.00056
F12 0.01049 -0.01262 0.01499
F13 -0.00966 0.01182 -0.00379
F14 0.00141 0.03708 0.02053
F15 -0.00461 0.00182 0.00067
F16 0.00222 -0.00255 0.00031
F17 -0.00082 -0.00086 0.00039
F18 -0.00082 0.00274 0.00021
F19 0.00185 -0.01055 0.00053
F20 -0.00322 0.00286 -0.00439
F21 0.00095 0.00126 -0.00258
F22 0.00200 0.00521 -0.00136
F23 0.00105 0.00088 0.00046
F24 -0.00075 -0.00236 0.00122
F25 0.00045 0.00371 -0.00035
F26 0.00222 0.00047 0.00007
F27 -0.00095 0.00053 0.00237
F28 0.00143 0.00749 0.00497
Pr1 -0.00149 0.00996 -0.00031
Pr2 -0.00084 0.01064 -0.01024
Tb1 0.00237 0.00323 0.01073
Tb2 -0.00086 -0.01322 0.00076
Hf1 -0.00094 -0.01974 0.01468
Hf2 -0.00876 0.13803 0.06820
Hf3 -0.00431 0.00543 -0.00979
Hf4 0.00259 -0.00778 -0.00293

F3 moved by -0.00003 -0.01500 0.00001
F1 0.00977 -0.01077 0.00568
F2 -0.00108 0.00821 0.00418
F3 -0.00095 0.20480 0.10364
F4 0.00023 0.00055 -0.00643
F5 0.00117 0.00263 0.00091
F6 0.00217 0.00007 -0.00048
F7 -0.00954 -0.00881 0.00777
F8 -0.00147 -0.00354 -0.00461
F9 0.00069 0.00254 0.00551
F10 0.00563 0.00530 -0.00762
F11 -0.00532 -0.01090 -0.00267
F12 -0.00480 0.00436 -0.00498
F13 0.00381 -0.00333 -0.00609
F14 -0.00508 -0.03462 -0.01677
F15 -0.00574 0.00162 -0.00145
F16 0.00176 -0.00241 0.00186
F17 -0.00077 -0.00259 -0.00179
F18 0.00454 -0.00520 0.00803
F19 -0.00499 0.00441 0.00202
F20 -0.00764 -0.00631 0.00361
F21 0.00224 0.00183 -0.00556
F22 0.00159 -0.00842 -0.00270
F23 0.00054 0.00255 0.00087
F24 -0.00242 -0.00514 0.00394
F25 0.00276 0.00381 -0.00485
F26 0.00313 -0.00166 0.00085
F27 -0.00443 0.00068 -0.00334
F28 0.00155 -0.00283 -0.00094
Pr1 0.00055 -0.00798 0.00156
Pr2 0.00176 -0.01232 0.00931
Tb1 0.00036 -0.00039 -0.01370
Tb2 -0.00194 0.01030 0.00222
Hf1 0.00278 0.01855 -0.00850
Hf2 0.00742 -0.14735 -0.08239
Hf3 -0.00083 0.00085 0.01000
Hf4 0.00256 0.00149 0.00293

F3 moved by 0.00003 0.00437 0.01435
F1 -0.01092 0.00507 -0.01941
F2 -0.00932 -0.01071 0.00384
F3 -0.00209 -0.15341 -0.15874
F4 0.01367 -0.00549 0.01219
F5 0.00133 0.00094 -0.00042
F6 -0.00826 -0.00355 0.01205
F7 0.01738 0.00673 -0.01311
F8 -0.00140 0.00172 0.00338
F9 -0.00008 -0.00255 -0.00461
F10 -0.01753 -0.00117 0.01242
F11 0.01445 0.01251 -0.00603
F12 0.01458 -0.00420 0.02323
F13 -0.01184 0.01402 -0.00951
F14 0.00132 0.03476 0.02270
F15 -0.00313 0.00142 0.00351
F16 0.00190 -0.00392 0.00150
F17 -0.00074 -0.00050 0.00284
F18 -0.00111 0.00157 -0.00023
F19 0.00811 -0.01217 0.00338
F20 -0.00234 0.00088 -0.00471
F21 -0.00053 0.00058 0.00053
F22 0.00197 0.00093 -0.00384
F23 0.00073 0.00122 0.00287
F24 -0.00158 -0.00386 0.00279
F25 -0.00080 0.00254 0.00195
F26 0.00291 -0.00093 0.00141
F27 0.00044 -0.00034 0.00464
F28 0.00163 0.01366 0.00722
Pr1 -0.00183 0.01053 -0.01048
Pr2 0.00104 0.01165 0.03756
Tb1 0.00493 0.01154 0.01099
Tb2 -0.00079 -0.00765 -0.00377
Hf1 -0.00106 -0.01009 0.02454
Hf2 -0.00804 0.09091 0.07017
Hf3 -0.00529 0.00484 -0.02010
Hf4 0.00232 -0.00751 -0.01076

F3 moved by -0.00003 -0.00437 -0.01435
F1 0.00720 -0.00244 0.01125
F2 0.00522 0.01540 -0.00603
F3 0.00263 0.15662 0.15624
F4 -0.00315 0.00195 -0.01121
F5 0.00172 0.00523 -0.00218
F6 0.00496 0.00042 -0.00384
F7 -0.00652 -0.00308 0.01398
F8 -0.00158 -0.00641 -0.00740
F9 -0.00106 0.00674 0.00623
F10 0.00800 -0.00174 -0.01022
F11 -0.00459 -0.00951 0.00360
F12 -0.00906 -0.00435 -0.01359
F13 0.00590 -0.00541 -0.00062
F14 -0.00495 -0.03179 -0.01891
F15 -0.00719 0.00203 -0.00424
F16 0.00208 -0.00104 0.00070
F17 -0.00085 -0.00292 -0.00418
F18 0.00481 -0.00402 0.00846
F19 -0.01097 0.00582 -0.00081
F20 -0.00848 -0.00436 0.00392
F21 0.00370 0.00252 -0.00862
F22 0.00162 -0.00415 -0.00028
F23 0.00086 0.00217 -0.00153
F24 -0.00158 -0.00363 0.00234
F25 0.00396 0.00494 -0.00706
F26 0.00242 -0.00025 -0.00050
F27 -0.00576 0.00151 -0.00552
F28 0.00135 -0.00869 -0.00311
Pr1 0.00093 -0.00863 0.01153
Pr2 0.00013 -0.01205 -0.03389
Tb1 -0.00211 -0.00848 -0.01361
Tb2 -0.00200 0.00473 0.00652
Hf1 0.00290 0.00895 -0.01813
Hf2 0.00654 -0.09870 -0.07994
Hf3 0.00009 0.00156 0.01998
Hf4 0.00283 0.00109 0.01065

F4 moved by 0.01500 0.00000 0.00000
F1 -0.00170 0.00140 -0.00309
F2 0.00281 0.00767 0.00016
F3 0.00020 0.00279 0.00648
F4 -0.18630 0.05184 -0.09858
F5 0.00175 0.00182 -0.00114
F6 0.03152 0.00360 -0.00834
F7 0.00533 0.00217 0.00146
F8 0.00188 0.01090 0.00909
F9 -0.00058 0.00272 0.00275
F10 -0.00598 -0.00137 0.00286
F11 0.00155 -0.00134 0.00196
F12 0.00389 -0.00419 0.00663
F13 0.00177 0.00080 -0.00244
F14 -0.00144 0.00390 0.00477
F15 -0.00657 0.00172 -0.00195
F16 0.00185 -0.00391 0.00157
F17 -0.00058 -0.00351 -0.00341
F18 0.00332 -0.00224 0.00697
F19 -0.00554 -0.00143 -0.00162
F20 -0.00683 -0.00244 0.00206
F21 0.00296 0.00159 -0.00567
F22 0.00175 -0.00215 -0.00168
F23 0.00574 -0.01318 -0.00827
F24 -0.00207 -0.00413 0.00176
F25 -0.00512 -0.00095 0.00373
F26 0.00336 -0.00126 -0.00039
F27 0.02979 -0.00962 0.01835
F28 0.00240 -0.00692 0.00093
Pr1 -0.00079 -0.00200 -0.00177
Pr2 0.00419 -0.00360 0.00656
Tb1 -0.00029 0.00037 0.00297
Tb2 -0.00266 0.00474 -0.00395
Hf1 0.00153 0.00267 -0.00476
Hf2 -0.00057 -0.00422 -0.01054
Hf3 0.11699 -0.03552 0.07017
Hf4 0.00241 0.00328 0.00636

F4 moved by -0.01500 0.00000 0.00000
F1 -0.00198 0.00104 -0.00512
F2 -0.00680 -0.00275 -0.00237
F3 0.00096 -0.00711 -0.00808
F4 0.18689 -0.05181 0.09332
F5 0.00130 0.00436 -0.00153
F6 -0.03473 -0.00652 0.01621
F7 0.00549 0.00127 -0.00065
F8 -0.00495 -0.01541 -0.01299
F9 -0.00059 0.00159 -0.00115
F10 -0.00375 -0.00149 -0.00058
F11 0.00819 0.00421 -0.00422
F12 0.00187 -0.00427 0.00339
F13 -0.00750 0.00762 -0.00753
F14 -0.00214 -0.00066 -0.00066
F15 -0.00378 0.00171 0.00116
F16 0.00213 -0.00105 0.00061
F17 -0.00099 0.00005 0.00201
F18 0.00038 -0.00020 0.00128
F19 0.00243 -0.00471 0.00441
F20 -0.00402 -0.00101 -0.00283
F21 0.00024 0.00150 -0.00247
F22 0.00184 -0.00106 -0.00239
F23 -0.00420 0.01634 0.00947
F24 -0.00111 -0.00338 0.00339
F25 0.00809 0.00847 -0.00891
F26 0.00199 0.00005 0.00131
F27 -0.03443 0.01060 -0.01884
F28 0.00066 0.01161 0.00313
Pr1 -0.00014 0.00399 0.00305
Pr2 -0.00369 0.00182 -0.00857
Tb1 0.00314 0.00261 -0.00582
Tb2 -0.00021 -0.00770 0.00675
Hf1 0.00033 -0.00398 0.01087
Hf2 -0.00129 0.00553 0.00428
Hf3 -0.11232 0.03823 -0.06358
Hf4 0.00270 -0.00949 -0.00635

F4 moved by 0.00003 0.01500 -0.00001
F1 -0.00148 0.00102 -0.00367
F2 -0.00220 0.00024 0.00095
F3 0.00088 -0.00442 -0.00398
F4 0.05666 -0.04783 0.02815
F5 0.00088 0.00467 -0.00138
F6 -0.00340 -0.00800 0.00829
F7 0.00498 0.00145 0.00096
F8 0.00600 -0.00541 0.00437
F9 -0.00058 0.00225 0.00045
F10 -0.00501 -0.00172 0.00143
F11 0.00578 0.00212 -0.00275
F12 0.00306 -0.00450 0.00539
F13 -0.00385 0.00534 -0.00640
F14 -0.00185 0.00022 0.00088
F15 -0.00517 0.00357 0.00022
F16 0.00256 -0.00061 0.00069
F17 -0.00046 0.00295 0.00063
F18 0.00104 -0.00051 0.00242
F19 -0.00120 -0.00579 0.00511
F20 -0.00465 -0.00129 -0.00174
F21 0.00137 0.00299 -0.00356
F22 0.00181 -0.00065 -0.00200
F23 -0.01091 0.01153 0.00341
F24 -0.00055 -0.00152 0.00226
F25 0.00036 0.00644 -0.01127
F26 0.00142 0.00150 0.00027
F27 -0.00913 0.00583 -0.00672
F28 -0.00271 0.01471 0.00000
Pr1 -0.00066 -0.00238 -0.00136
Pr2 -0.00203 0.00926 -0.00280
Tb1 0.00213 -0.00142 -0.00689
Tb2 -0.00242 -0.00554 0.00656
Hf1 0.00062 -0.00297 0.00726
Hf2 -0.00080 0.00394 -0.00273
Hf3 -0.03419 0.03302 -0.01890
Hf4 0.00370 -0.01851 -0.00356

F4 moved by -0.00003 -0.01500 0.00001
F1 -0.00222 0.00142 -0.00456
F2 -0.00179 0.00472 -0.00315
F3 0.00028 0.00012 0.00241
F4 -0.04645 0.04377 -0.02768
F5 0.00216 0.00154 -0.00127
F6 0.00018 0.00485 -0.00014
F7 0.00585 0.00199 -0.00017
F8 -0.00891 0.00060 -0.00835
F9 -0.00058 0.00206 0.00114
F10 -0.00471 -0.00114 0.00085
F11 0.00394 0.00073 0.00046
F12 0.00270 -0.00397 0.00462
F13 -0.00188 0.00309 -0.00360
F14 -0.00174 0.00299 0.00318
F15 -0.00517 -0.00012 -0.00096
F16 0.00144 -0.00431 0.00149
F17 -0.00114 -0.00637 -0.00196
F18 0.00264 -0.00192 0.00580
F19 -0.00185 -0.00036 -0.00243
F20 -0.00618 -0.00215 0.00094
F21 0.00179 0.00010 -0.00454
F22 0.00178 -0.00258 -0.00210
F23 0.01287 -0.00833 -0.00207
F24 -0.00262 -0.00597 0.00288
F25 0.00287 0.00110 0.00622
F26 0.00392 -0.00269 0.00064
F27 0.00355 -0.00459 0.00562
F28 0.00555 -0.00967 0.00393
Pr1 -0.00029 0.00438 0.00259
Pr2 0.00313 -0.01137 0.00193
Tb1 0.00067 0.00445 0.00409
Tb2 -0.00035 0.00240 -0.00368
Hf1 0.00123 0.00165 -0.00106
Hf2 -0.00105 -0.00260 -0.00345
Hf3 0.02891 -0.02595 0.01893
Hf4 0.00148 0.01212 0.00345

F4 moved by 0.00003 0.00437 0.01435
F1 -0.00057 0.00174 -0.00136
F2 0.00222 0.00828 -0.00055
F3 0.00007 0.00367 0.00797
F4 -0.07179 0.01171 -0.11165
F5 0.00158 0.00216 -0.00060
F6 0.00611 0.00171 -0.01085
F7 0.00427 0.00221 0.00298
F8 0.01047 0.00958 0.01013
F9 -0.00057 0.00319 0.00424
F10 -0.00659 -0.00150 0.00447
F11 0.00133 -0.00222 0.00278
F12 0.00439 -0.00440 0.00843
F13 0.00432 -0.00226 -0.00031
F14 -0.00165 0.00446 0.00606
F15 -0.00666 0.00282 -0.00253
F16 0.00196 -0.00370 0.00174
F17 -0.00094 -0.00428 -0.00380
F18 0.00408 -0.00281 0.00856
F19 -0.00918 0.00538 0.01247
F20 -0.00749 -0.00276 0.00324
F21 0.00291 0.00303 -0.00635
F22 0.00179 -0.00152 -0.00110
F23 -0.00369 -0.00125 -0.01023
F24 -0.00049 -0.00241 0.00022
F25 0.00216 -0.00663 0.00854
F26 0.00155 0.00042 -0.00184
F27 0.00855 -0.00526 0.01222
F28 0.00191 -0.00423 -0.00289
Pr1 -0.00108 -0.00473 -0.00493
Pr2 0.01449 -0.00371 0.04627
Tb1 0.00184 -0.00759 0.00021
Tb2 -0.00012 0.00642 -0.00720
Hf1 0.00109 0.00435 -0.00933
Hf2 -0.00049 -0.00512 -0.01732
Hf3 0.03118 -0.00270 0.04111
Hf4 0.00304 -0.00206 0.01120

F4 moved by -0.00003 -0.00437 -0.01435
F1 -0.00312 0.00068 -0.00686
F2 -0.00629 -0.00345 -0.00161
F3 0.00111 -0.00805 -0.00964
F4 0.08222 -0.01531 0.11569
F5 0.00145 0.00407 -0.00208
F6 -0.00944 -0.00482 0.01911
F7 0.00655 0.00122 -0.00218
F8 -0.01311 -0.01416 -0.01399
F9 -0.00060 0.00110 -0.00269
F10 -0.00312 -0.00136 -0.00222
F11 0.00844 0.00513 -0.00509
F12 0.00136 -0.00406 0.00155
F13 -0.01025 0.01086 -0.00976
F14 -0.00195 -0.00129 -0.00203
F15 -0.00368 0.00062 0.00176
F16 0.00205 -0.00121 0.00042
F17 -0.00064 0.00090 0.00245
F18 -0.00042 0.00040 -0.00039
F19 0.00638 -0.01179 -0.01017
F20 -0.00331 -0.00067 -0.00409
F21 0.00028 0.00006 -0.00178
F22 0.00180 -0.00166 -0.00297
F23 0.00518 0.00479 0.01168
F24 -0.00269 -0.00510 0.00496
F25 0.00110 0.01397 -0.01359
F26 0.00380 -0.00162 0.00280
F27 -0.01415 0.00658 -0.01323
F28 0.00111 0.00898 0.00704
Pr1 0.00014 0.00669 0.00628
Pr2 -0.01524 0.00254 -0.05084
Tb1 0.00095 0.01074 -0.00322
Tb2 -0.00264 -0.00955 0.01021
Hf1 0.00077 -0.00577 0.01565
Hf2 -0.00136 0.00654 0.01123
Hf3 -0.03480 0.00826 -0.04107
Hf4 0.00211 -0.00426 -0.01132

F5 moved by 0.01500 0.00000 0.00000
F1 -0.00167 0.00074 -0.00367
F2 -0.00190 0.00252 -0.00093
F3 0.00058 -0.00178 -0.00110
F4 0.00539 -0.00237 0.00064
F5 -0.09840 0.06840 0.00302
F6 -0.00165 -0.00213 0.00433
F7 0.00525 0.00122 0.00067
F8 -0.00227 -0.00959 -0.00555
F9 0.00478 0.00559 0.00982
F10 -0.00842 -0.00539 0.00461
F11 0.00486 0.00179 -0.00147
F12 0.01175 -0.00668 0.01097
F13 -0.00263 0.00462 -0.00504
F14 -0.00229 -0.00673 -0.00322
F15 -0.00922 0.00207 -0.00862
F16 0.02627 0.00336 0.00371
F17 -0.00127 -0.00125 0.00741
F18 -0.00027 0.00308 0.00576
F19 -0.00162 -0.00309 0.00151
F20 -0.00024 -0.00217 -0.00533
F21 0.00861 0.00521 -0.00598
F22 0.00215 -0.00131 -0.00210
F23 0.00084 0.00156 0.00084
F24 -0.00158 -0.00319 0.00224
F25 -0.00179 0.00204 -0.00040
F26 0.00238 -0.00014 0.00010
F27 0.00191 -0.00275 0.00383
F28 0.00113 0.00247 0.00173
Pr1 0.04436 -0.03440 -0.01211
Pr2 0.00056 -0.00078 -0.00042
Tb1 0.00121 0.00141 -0.00165
Tb2 0.01332 -0.02019 0.00209
Hf1 -0.00347 -0.00717 0.00218
Hf2 0.00083 0.00512 -0.00465
Hf3 -0.00427 0.00937 -0.00137
Hf4 0.00675 -0.00945 -0.00183

F5 moved by -0.01500 0.00000 0.00000
F1 -0.00200 0.00168 -0.00454
F2 -0.00209 0.00242 -0.00124
F3 0.00060 -0.00250 -0.00048
F4 0.00494 -0.00109 0.00012
F5 0.09767 -0.06037 -0.00471
F6 -0.00152 -0.00097 0.00378
F7 0.00558 0.00221 0.00014
F8 -0.00075 0.00468 0.00140
F9 -0.00589 -0.00124 -0.00801
F10 -0.00137 0.00252 -0.00228
F11 0.00485 0.00108 -0.00082
F12 -0.00582 -0.00193 -0.00078
F13 -0.00314 0.00385 -0.00498
F14 -0.00131 0.00991 0.00731
F15 -0.00125 0.00142 0.00782
F16 -0.02240 -0.00795 -0.00162
F17 -0.00023 -0.00217 -0.00867
F18 0.00384 -0.00557 0.00238
F19 -0.00143 -0.00311 0.00115
F20 -0.01058 -0.00124 0.00455
F21 -0.00532 -0.00208 -0.00232
F22 0.00144 -0.00191 -0.00199
F23 0.00074 0.00186 0.00052
F24 -0.00159 -0.00431 0.00292
F25 0.00495 0.00542 -0.00474
F26 0.00297 -0.00105 0.00083
F27 -0.00721 0.00389 -0.00470
F28 0.00185 0.00228 0.00232
Pr1 -0.04128 0.03361 0.01244
Pr2 0.00038 -0.00122 -0.00083
Tb1 0.00158 0.00167 -0.00122
Tb2 -0.01632 0.01815 0.00065
Hf1 0.00544 0.00573 0.00408
Hf2 -0.00275 -0.00376 -0.00162
Hf3 -0.00089 -0.00296 0.00144
Hf4 -0.00168 0.00303 0.00172

F5 moved by 0.00003 0.01500 -0.00001
F1 -0.00298 0.00315 -0.00595
F2 -0.00203 0.00232 -0.00184
F3 0.00081 -0.00166 -0.00317
F4 0.00389 -0.00015 -0.00111
F5 0.06683 -0.13536 -0.00659
F6 -0.00068 0.00010 0.00255
F7 0.00665 0.00343 -0.00120
F8 -0.00167 0.00634 0.00177
F9 -0.00286 -0.00532 -0.00636
F10 -0.00281 0.00785 -0.00498
F11 0.00367 -0.00020 0.00038
F12 -0.00018 0.00549 -0.00320
F13 -0.00181 0.00258 -0.00334
F14 -0.00051 0.01827 0.01147
F15 -0.00354 -0.00095 0.00942
F16 -0.00761 -0.01695 -0.00107
F17 -0.00300 -0.00709 -0.01419
F18 0.01193 0.00439 0.01883
F19 -0.00151 -0.00327 0.00061
F20 -0.01108 -0.00369 0.00675
F21 -0.00160 -0.00162 0.00630
F22 0.00183 -0.00055 -0.00049
F23 0.00078 0.00135 -0.00086
F24 -0.00229 -0.00512 0.00378
F25 0.00765 0.00993 -0.00826
F26 0.00354 -0.00182 0.00166
F27 -0.01133 0.00854 -0.01058
F28 0.00163 0.00265 0.00319
Pr1 -0.01828 0.02618 0.00366
Pr2 0.00026 -0.00050 0.00106
Tb1 0.00161 0.00122 -0.00004
Tb2 -0.03185 0.08505 0.00154
Hf1 -0.00014 0.01245 -0.00597
Hf2 -0.00365 -0.01900 0.00618
Hf3 -0.00055 -0.00945 0.00723
Hf4 0.00088 0.01140 -0.00718

F5 moved by -0.00003 -0.01500 0.00001
F1 -0.00070 -0.00072 -0.00224
F2 -0.00197 0.00261 -0.00034
F3 0.00036 -0.00257 0.00160
F4 0.00642 -0.00328 0.00184
F5 -0.06167 0.13463 0.00419
F6 -0.00248 -0.00317 0.00553
F7 0.00416 0.00002 0.00203
F8 -0.00130 -0.01100 -0.00581
F9 0.00161 0.00963 0.00785
F10 -0.00686 -0.01082 0.00733
F11 0.00604 0.00305 -0.00267
F12 0.00584 -0.01395 0.01320
F13 -0.00395 0.00587 -0.00667
F14 -0.00304 -0.01481 -0.00722
F15 -0.00681 0.00447 -0.01011
F16 0.01146 0.01178 0.00324
F17 0.00142 0.00353 0.01275
F18 -0.00805 -0.00673 -0.01033
F19 -0.00153 -0.00294 0.00204
F20 0.00019 0.00016 -0.00745
F21 0.00482 0.00475 -0.01445
F22 0.00176 -0.00268 -0.00358
F23 0.00081 0.00204 0.00219
F24 -0.00090 -0.00240 0.00139
F25 -0.00438 -0.00238 0.00303
F26 0.00183 0.00061 -0.00071
F27 0.00579 -0.00720 0.00941
F28 0.00136 0.00211 0.00089
Pr1 0.01878 -0.02492 -0.00263
Pr2 0.00068 -0.00153 -0.00228
Tb1 0.00118 0.00187 -0.00285
Tb2 0.02555 -0.08060 0.00120
Hf1 0.00205 -0.01358 0.01224
Hf2 0.00184 0.02013 -0.01251
Hf3 -0.00453 0.01569 -0.00701
Hf4 0.00420 -0.01769 0.00691

F5 moved by 0.00003 0.00437 0.01435
F1 -0.00194 0.00166 -0.00388
F2 -0.00214 0.00169 -0.00040
F3 0.00037 -0.00417 0.00004
F4 0.00499 -0.00132 0.00072
F5 0.02354 -0.04133 -0.04236
F6 -0.00174 -0.00105 0.00446
F7 0.00542 0.00199 0.00062
F8 -0.00171 0.00109 -0.00118
F9 0.00437 -0.00076 0.00105
F10 -0.00320 -0.00048 -0.00188
F11 0.00361 0.00048 0.00185
F12 -0.00193 -0.00027 -0.00117
F13 -0.00133 0.00299 -0.00199
F14 -0.00182 0.00447 0.00302
F15 -0.00749 0.00450 0.01246
F16 -0.00188 -0.00854 -0.00359
F17 0.00297 -0.00892 0.00502
F18 0.00925 0.00877 0.01302
F19 -0.00135 -0.00384 0.00198
F20 -0.00884 0.00006 0.00175
F21 0.00417 0.00241 0.00062
F22 0.00202 0.00117 0.00081
F23 0.00068 0.00084 0.00089
F24 -0.00319 -0.00533 0.00566
F25 0.00372 0.00487 -0.00540
F26 0.00476 -0.00188 0.00345
F27 -0.00697 0.00409 -0.00561
F28 0.00168 0.00550 0.00499
Pr1 -0.01588 0.01311 0.02176
Pr2 0.00040 -0.00039 -0.00604
Tb1 0.00159 0.00256 -0.00591
Tb2 -0.00552 0.01871 0.01907
Hf1 -0.00263 -0.00049 -0.00979
Hf2 -0.00004 -0.00041 0.00088
Hf3 -0.00117 0.00008 0.00241
Hf4 -0.00275 -0.00185 -0.01733

F5 moved by -0.00003 -0.00437 -0.01435
F1 -0.00176 0.00078 -0.00437
F2 -0.00185 0.00325 -0.00177
F3 0.00080 -0.00016 -0.00163
F4 0.00536 -0.00213 0.00006
F5 -0.02095 0.04744 0.04008
F6 -0.00145 -0.00205 0.00368
F7 0.00542 0.00146 0.00017
F8 -0.00125 -0.00581 -0.00286
F9 -0.00543 0.00502 0.00055
F10 -0.00651 -0.00235 0.00413
F11 0.00611 0.00238 -0.00412
F12 0.00771 -0.00819 0.01116
F13 -0.00442 0.00546 -0.00801
F14 -0.00178 -0.00135 0.00099
F15 -0.00266 -0.00118 -0.01365
F16 0.00589 0.00358 0.00578
F17 -0.00464 0.00567 -0.00650
F18 -0.00539 -0.01087 -0.00466
F19 -0.00170 -0.00237 0.00068
F20 -0.00203 -0.00345 -0.00255
F21 -0.00113 0.00062 -0.00876
F22 0.00157 -0.00438 -0.00489
F23 0.00091 0.00260 0.00049
F24 0.00002 -0.00217 -0.00051
F25 -0.00056 0.00261 0.00028
F26 0.00059 0.00069 -0.00253
F27 0.00162 -0.00289 0.00470
F28 0.00129 -0.00077 -0.00094
Pr1 0.01506 -0.01116 -0.02034
Pr2 0.00054 -0.00158 0.00476
Tb1 0.00120 0.00049 0.00306
Tb2 0.00279 -0.02187 -0.01638
Hf1 0.00444 -0.00083 0.01598
Hf2 -0.00182 0.00177 -0.00699
Hf3 -0.00398 0.00624 -0.00243
Hf4 0.00800 -0.00450 0.01735

F6 moved by 0.01500 0.00000 0.00000
F1 -0.00197 0.00110 -0.00511
F2 -0.00470 -0.00552 -0.00402
F3 -0.00008 -0.00595 -0.00661
F4 0.03833 -0.00365 0.00911
F5 0.00146 0.00400 -0.00176
F6 -0.12090 -0.05393 0.10767
F7 0.00554 0.00134 -0.00076
F8 0.00050 -0.01137 -0.01231
F9 -0.00058 0.00150 -0.00123
F10 -0.00374 -0.00152 -0.00072
F11 0.00874 0.00622 -0.00530
F12 0.00203 -0.00418 0.00349
F13 -0.00641 0.00679 -0.00820
F14 -0.00161 -0.00030 -0.00018
F15 -0.00381 0.00151 0.00106
F16 0.00211 -0.00138 0.00076
F17 -0.00026 0.00081 0.00163
F18 0.00043 -0.00001 0.00099
F19 0.00549 -0.00635 0.00506
F20 -0.00396 -0.00101 -0.00295
F21 0.00057 0.00186 -0.00248
F22 0.00185 -0.00104 -0.00235
F23 0.00127 0.01306 0.00683
F24 -0.00125 -0.00325 0.00354
F25 0.01988 0.01548 -0.01965
F26 0.00234 -0.00019 0.00144
F27 -0.00972 0.00034 0.00004
F28 0.00527 0.01183 0.00410
Pr1 0.00038 0.00381 0.00337
Pr2 0.01547 0.00058 -0.02113
Tb1 0.00420 0.00272 -0.00541
Tb2 -0.00472 -0.00619 0.00665
Hf1 -0.00008 -0.00408 0.01115
Hf2 -0.00171 0.00488 0.00417
Hf3 0.04827 0.04261 -0.06381
Hf4 0.00136 -0.01051 -0.00707

F6 moved by -0.01500 0.00000 0.00000
F1 -0.00172 0.00133 -0.00312
F2 0.00061 0.01040 0.00187
F3 0.00122 0.00157 0.00492
F4 -0.02792 0.00003 -0.00814
F5 0.00159 0.00220 -0.00091
F6 0.11777 0.05358 -0.10196
F7 0.00529 0.00210 0.00157
F8 -0.00339 0.00667 0.00829
F9 -0.00058 0.00280 0.00280
F10 -0.00598 -0.00134 0.00298
F11 0.00106 -0.00327 0.00296
F12 0.00372 -0.00428 0.00650
F13 0.00060 0.00168 -0.00177
F14 -0.00199 0.00350 0.00424
F15 -0.00652 0.00193 -0.00182
F16 0.00188 -0.00355 0.00141
F17 -0.00133 -0.00424 -0.00299
F18 0.00326 -0.00242 0.00722
F19 -0.00844 0.00008 -0.00240
F20 -0.00686 -0.00242 0.00214
F21 0.00260 0.00121 -0.00565
F22 0.00174 -0.00217 -0.00172
F23 0.00041 -0.00963 -0.00547
F24 -0.00193 -0.00426 0.00163
F25 -0.01685 -0.00796 0.01450
F26 0.00301 -0.00102 -0.00050
F27 0.00443 0.00093 -0.00105
F28 -0.00224 -0.00691 -0.00002
Pr1 -0.00133 -0.00179 -0.00205
Pr2 -0.01301 -0.00259 0.01820
Tb1 -0.00142 0.00032 0.00248
Tb2 0.00195 0.00311 -0.00375
Hf1 0.00188 0.00273 -0.00493
Hf2 -0.00014 -0.00349 -0.01030
Hf3 -0.05515 -0.03903 0.06789
Hf4 0.00382 0.00419 0.00696

F6 moved by 0.00003 0.01500 -0.00001
F1 -0.00176 0.00118 -0.00389
F2 -0.00479 0.00530 0.00503
F3 0.00044 -0.00377 -0.00237
F4 0.01030 -0.00814 0.00574
F5 0.00094 0.00474 -0.00130
F6 -0.05455 -0.08272 0.06686
F7 0.00527 0.00157 0.00094
F8 -0.00511 -0.01018 0.00244
F9 -0.00066 0.00187 -0.00014
F10 -0.00506 -0.00187 0.00132
F11 0.00498 0.00147 -0.00223
F12 0.00309 -0.00473 0.00537
F13 -0.00382 0.00627 -0.01208
F14 -0.00184 0.00033 0.00063
F15 -0.00512 0.00317 0.00074
F16 0.00255 -0.00031 0.00083
F17 -0.00056 0.00228 0.00126
F18 0.00051 -0.00013 0.00158
F19 0.00213 -0.00627 0.00324
F20 -0.00432 -0.00104 -0.00243
F21 0.00191 0.00400 -0.00271
F22 0.00170 -0.00012 -0.00218
F23 0.00791 0.01534 0.00212
F24 -0.00021 -0.00120 0.00196
F25 0.01194 0.01440 -0.01457
F26 0.00164 0.00202 0.00000
F27 -0.00618 0.00283 -0.00796
F28 0.00627 0.01005 0.00189
Pr1 0.00033 -0.00101 -0.00200
Pr2 -0.00924 0.01306 0.00630
Tb1 -0.00023 -0.00296 -0.00698
Tb2 -0.00284 -0.00701 0.00651
Hf1 0.00254 -0.00426 0.01075
Hf2 -0.00077 0.00367 -0.00242
Hf3 0.04159 0.06049 -0.05908
Hf4 0.00103 -0.01831 -0.00315

F6 moved by -0.00003 -0.01500 0.00001
F1 -0.00193 0.00126 -0.00433
F2 0.00087 -0.00043 -0.00733
F3 0.00073 -0.00052 0.00082
F4 0.00003 0.00473 -0.00503
F5 0.00210 0.00147 -0.00135
F6 0.05353 0.07987 -0.06117
F7 0.00556 0.00188 -0.00014
F8 0.00214 0.00540 -0.00651
F9 -0.00050 0.00244 0.00172
F10 -0.00467 -0.00099 0.00097
F11 0.00471 0.00135 -0.00002
F12 0.00267 -0.00374 0.00465
F13 -0.00192 0.00217 0.00202
F14 -0.00175 0.00288 0.00345
F15 -0.00522 0.00028 -0.00149
F16 0.00145 -0.00462 0.00136
F17 -0.00103 -0.00568 -0.00260
F18 0.00318 -0.00230 0.00664
F19 -0.00519 0.00013 -0.00057
F20 -0.00651 -0.00240 0.00162
F21 0.00127 -0.00087 -0.00538
F22 0.00189 -0.00309 -0.00191
F23 -0.00659 -0.01231 -0.00070
F24 -0.00296 -0.00628 0.00317
F25 -0.00871 -0.00695 0.00935
F26 0.00370 -0.00320 0.00091
F27 0.00084 -0.00161 0.00709
F28 -0.00315 -0.00521 0.00212
Pr1 -0.00126 0.00301 0.00321
Pr2 0.00992 -0.01484 -0.00738
Tb1 0.00302 0.00594 0.00418
Tb2 0.00004 0.00390 -0.00365
Hf1 -0.00067 0.00294 -0.00455
Hf2 -0.00108 -0.00235 -0.00380
Hf3 -0.04863 -0.05417 0.06154
Hf4 0.00409 0.01191 0.00308

F6 moved by 0.00003 0.00437 0.01435
F1 -0.00070 0.00155 -0.00125
F2 -0.00266 0.01442 0.00382
F3 0.00095 0.00169 0.00535
F4 -0.00503 0.00046 -0.01424
F5 0.00162 0.00215 -0.00050
F6 0.08356 0.03704 -0.12605
F7 0.00433 0.00211 0.00323
F8 -0.01045 0.00729 0.01313
F9 -0.00052 0.00349 0.00464
F10 -0.00668 -0.00155 0.00456
F11 0.00155 -0.00369 0.00374
F12 0.00435 -0.00450 0.00831
F13 0.00018 -0.00230 0.00492
F14 -0.00174 0.00431 0.00582
F15 -0.00669 0.00261 -0.00249
F16 0.00178 -0.00382 0.00186
F17 -0.00097 -0.00445 -0.00366
F18 0.00439 -0.00304 0.00917
F19 -0.00221 0.00583 0.00355
F20 -0.00774 -0.00290 0.00378
F21 0.00320 0.00353 -0.00628
F22 0.00182 -0.00186 -0.00117
F23 0.00301 -0.00268 -0.01195
F24 -0.00045 -0.00255 -0.00005
F25 -0.01262 -0.00689 0.01613
F26 0.00154 0.00039 -0.00218
F27 0.00264 -0.00795 0.00902
F28 0.00101 -0.00330 -0.00295
Pr1 -0.00060 -0.00477 -0.00557
Pr2 -0.01258 0.00155 0.02334
Tb1 -0.00158 -0.00792 0.00068
Tb2 -0.00005 0.00594 -0.00754
Hf1 0.00035 0.00529 -0.01159
Hf2 -0.00020 -0.00400 -0.01693
Hf3 -0.04552 -0.02993 0.07752
Hf4 0.00270 -0.00153 0.01183

F6 moved by -0.00003 -0.00437 -0.01435
F1 -0.00299 0.00087 -0.00698
F2 -0.00126 -0.00976 -0.00609
F3 0.00022 -0.00601 -0.00696
F4 0.01539 -0.00386 0.01498
F5 0.00143 0.00405 -0.00217
F6 -0.08524 -0.03741 0.13321
F7 0.00650 0.00133 -0.00244
F8 0.00718 -0.01190 -0.01684
F9 -0.00064 0.00081 -0.00308
F10 -0.00304 -0.00130 -0.00229
F11 0.00820 0.00661 -0.00606
F12 0.00141 -0.00395 0.00168
F13 -0.00597 0.01089 -0.01508
F14 -0.00186 -0.00111 -0.00176
F15 -0.00366 0.00083 0.00171
F16 0.00221 -0.00112 0.00030
F17 -0.00062 0.00103 0.00229
F18 -0.00071 0.00062 -0.00097
F19 -0.00085 -0.01218 -0.00092
F20 -0.00308 -0.00053 -0.00461
F21 -0.00002 -0.00044 -0.00186
F22 0.00177 -0.00134 -0.00290
F23 -0.00135 0.00622 0.01331
F24 -0.00274 -0.00498 0.00523
F25 0.01585 0.01449 -0.02121
F26 0.00382 -0.00160 0.00313
F27 -0.00796 0.00904 -0.00988
F28 0.00195 0.00803 0.00707
Pr1 -0.00035 0.00673 0.00690
Pr2 0.01491 -0.00345 -0.02582
Tb1 0.00440 0.01105 -0.00364
Tb2 -0.00275 -0.00902 0.01048
Hf1 0.00150 -0.00668 0.01785
Hf2 -0.00165 0.00537 0.01080
Hf3 0.03755 0.03337 -0.07547
Hf4 0.00246 -0.00472 -0.01191

F7 moved by 0.01500 0.00000 0.00000
F1 0.03265 -0.00278 0.00827
F2 -0.00676 0.00146 0.00320
F3 0.00462 0.01275 0.00727
F4 0.00509 -0.00216 -0.00069
F5 0.00135 0.00436 -0.00171
F6 -0.00146 -0.00170 0.00296
F7 -0.18211 -0.05181 0.09788
F8 -0.00120 -0.00461 -0.00450
F9 -0.00048 0.00438 0.00334
F10 0.02797 0.01001 -0.01564
F11 0.00555 0.00220 -0.00036
F12 -0.00349 0.00031 -0.00117
F13 -0.00328 0.00471 -0.00421
F14 0.00070 -0.01036 -0.00797
F15 -0.00658 0.00249 -0.00281
F16 0.00221 -0.00134 0.00094
F17 -0.00078 -0.00230 -0.00258
F18 0.00342 -0.00143 0.00588
F19 0.00365 -0.00874 -0.00050
F20 -0.00700 -0.00186 0.00134
F21 0.00305 0.00265 -0.00685
F22 0.00396 0.01144 -0.00189
F23 0.00041 -0.00275 -0.00654
F24 0.00362 -0.00024 -0.00019
F25 0.00258 0.00370 -0.00414
F26 -0.00063 0.00194 -0.00263
F27 -0.00378 0.00053 -0.00218
F28 0.00145 0.00292 0.00162
Pr1 -0.00149 -0.00510 0.00598
Pr2 -0.00109 0.00010 -0.00472
Tb1 0.00527 0.00282 -0.00526
Tb2 -0.00158 0.00175 0.00379
Hf1 0.00069 -0.00844 -0.00417
Hf2 0.11275 0.03383 -0.07689
Hf3 -0.00233 0.00770 0.00745
Hf4 0.00306 -0.00644 0.00771

F7 moved by -0.01500 0.00000 0.00000
F1 -0.03648 0.00506 -0.01624
F2 0.00269 0.00339 -0.00556
F3 -0.00353 -0.01680 -0.00871
F4 0.00524 -0.00129 0.00143
F5 0.00168 0.00187 -0.00095
F6 -0.00171 -0.00140 0.00513
F7 0.18390 0.05208 -0.09120
F8 -0.00177 -0.00015 0.00041
F9 -0.00067 -0.00005 -0.00172
F10 -0.03700 -0.01262 0.01755
F11 0.00417 0.00067 -0.00190
F12 0.00904 -0.00876 0.01117
F13 -0.00247 0.00375 -0.00578
F14 -0.00437 0.01336 0.01192
F15 -0.00378 0.00096 0.00202
F16 0.00179 -0.00357 0.00125
F17 -0.00080 -0.00113 0.00121
F18 0.00028 -0.00101 0.00237
F19 -0.00670 0.00256 0.00320
F20 -0.00383 -0.00156 -0.00211
F21 0.00014 0.00046 -0.00130
F22 -0.00026 -0.01464 -0.00216
F23 0.00118 0.00619 0.00793
F24 -0.00677 -0.00723 0.00532
F25 0.00060 0.00380 -0.00102
F26 0.00599 -0.00314 0.00353
F27 -0.00157 0.00067 0.00125
F28 0.00153 0.00181 0.00243
Pr1 0.00049 0.00699 -0.00464
Pr2 0.00209 -0.00201 0.00344
Tb1 -0.00307 0.00004 0.00330
Tb2 -0.00120 -0.00480 -0.00094
Hf1 0.00112 0.00700 0.01029
Hf2 -0.10524 -0.02925 0.06412
Hf3 -0.00283 -0.00139 -0.00734
Hf4 0.00211 0.00012 -0.00768

F7 moved by 0.00003 0.01500 -0.00001
F1 0.00017 -0.00480 -0.00036
F2 -0.00155 -0.00030 0.00478
F3 0.01237 0.00844 0.00116
F4 0.00562 -0.00200 0.00099
F5 0.00103 0.00480 -0.00157
F6 -0.00197 -0.00170 0.00451
F7 -0.04685 -0.04790 0.02634
F8 -0.00145 -0.00351 -0.00289
F9 -0.00085 0.00673 0.00212
F10 0.00053 0.00373 -0.00389
F11 0.00630 0.00383 -0.00158
F12 0.00398 -0.00236 -0.00226
F13 -0.00405 0.00670 -0.00563
F14 -0.00786 -0.00186 0.00684
F15 -0.00589 0.00216 -0.00161
F16 0.00259 -0.00109 0.00123
F17 -0.00080 -0.00171 -0.00096
F18 0.00223 -0.00005 0.00487
F19 -0.00198 -0.00505 0.00376
F20 -0.00556 0.00004 0.00050
F21 0.00230 0.00223 -0.00552
F22 0.00922 0.01576 -0.00596
F23 0.00055 -0.00006 -0.00180
F24 -0.00072 -0.00303 0.00132
F25 0.00131 0.00347 -0.00208
F26 0.00176 -0.00022 -0.00128
F27 -0.00244 0.00031 -0.00007
F28 0.00149 0.00342 0.00200
Pr1 0.00032 -0.00290 0.00514
Pr2 -0.00019 -0.00496 -0.00582
Tb1 0.00255 0.01419 -0.00143
Tb2 -0.00120 -0.00423 -0.00093
Hf1 -0.00062 -0.01664 -0.00089
Hf2 0.02938 0.02771 -0.02288
Hf3 -0.00275 0.00588 -0.00007
Hf4 0.00304 -0.00503 0.00391

F7 moved by -0.00003 -0.01500 0.00001
F1 -0.00387 0.00728 -0.00788
F2 -0.00245 0.00515 -0.00698
F3 -0.01083 -0.01248 -0.00275
F4 0.00473 -0.00145 -0.00021
F5 0.00202 0.00139 -0.00109
F6 -0.00121 -0.00140 0.00362
F7 0.05774 0.05220 -0.02542
F8 -0.00153 -0.00122 -0.00116
F9 -0.00032 -0.00245 -0.00058
F10 -0.01049 -0.00664 0.00632
F11 0.00340 -0.00099 -0.00069
F12 0.00182 -0.00613 0.01220
F13 -0.00170 0.00174 -0.00436
F14 0.00432 0.00512 -0.00283
F15 -0.00445 0.00129 0.00085
F16 0.00139 -0.00386 0.00093
F17 -0.00078 -0.00172 -0.00041
F18 0.00144 -0.00237 0.00333
F19 -0.00107 -0.00118 -0.00108
F20 -0.00525 -0.00349 -0.00133
F21 0.00088 0.00087 -0.00260
F22 -0.00591 -0.01949 0.00213
F23 0.00104 0.00347 0.00314
F24 -0.00241 -0.00444 0.00382
F25 0.00187 0.00404 -0.00308
F26 0.00359 -0.00096 0.00221
F27 -0.00291 0.00089 -0.00086
F28 0.00149 0.00133 0.00207
Pr1 -0.00124 0.00496 -0.00388
Pr2 0.00114 0.00302 0.00449
Tb1 0.00041 -0.01106 -0.00184
Tb2 -0.00159 0.00116 0.00385
Hf1 0.00249 0.01541 0.00715
Hf2 -0.03143 -0.02711 0.01677
Hf3 -0.00240 0.00042 0.00012
Hf4 0.00210 -0.00129 -0.00397

F7 moved by 0.00003 0.00437 0.01435
F1 -0.01053 0.00395 -0.01915
F2 0.00813 0.01366 0.01708
F3 0.00432 -0.00616 -0.01167
F4 0.00631 -0.00126 0.00297
F5 0.00164 0.00205 -0.00070
F6 -0.00282 -0.00106 0.00687
F7 0.08035 0.01150 -0.11750
F8 -0.00164 0.00061 0.00182
F9 -0.00043 -0.00036 -0.00196
F10 -0.01795 -0.00874 0.01404
F11 0.00604 0.00244 -0.00357
F12 0.00248 -0.01328 0.01510
F13 -0.00404 0.00553 -0.00751
F14 -0.01129 0.01186 0.01278
F15 -0.00303 0.00056 0.00332
F16 0.00191 -0.00328 0.00184
F17 -0.00079 -0.00068 0.00282
F18 0.00041 0.00036 0.00191
F19 -0.00642 0.00319 0.00211
F20 -0.00381 -0.00033 -0.00250
F21 -0.00065 -0.00020 0.00032
F22 0.00073 -0.00929 -0.00782
F23 0.00109 0.00708 0.00961
F24 -0.00948 -0.01041 0.00748
F25 0.00001 0.00357 0.00075
F26 0.00617 -0.00430 0.00446
F27 -0.00088 0.00055 0.00299
F28 0.00152 0.00246 0.00297
Pr1 -0.00143 0.00898 -0.00817
Pr2 -0.00033 -0.01079 0.00166
Tb1 -0.01055 0.00205 0.04453
Tb2 -0.00089 -0.00729 -0.00445
Hf1 0.00015 0.00036 0.01466
Hf2 -0.03369 -0.00310 0.03985
Hf3 -0.00290 -0.00252 -0.01447
Hf4 0.00228 0.00230 -0.01251

F7 moved by -0.00003 -0.00437 -0.01435
F1 0.00671 -0.00151 0.01080
F2 -0.01176 -0.00842 -0.01864
F3 -0.00326 0.00172 0.01000
F4 0.00403 -0.00218 -0.00220
F5 0.00142 0.00414 -0.00194
F6 -0.00037 -0.00202 0.00126
F7 -0.06952 -0.00825 0.11459
F8 -0.00134 -0.00531 -0.00585
F9 -0.00073 0.00463 0.00355
F10 0.00801 0.00575 -0.01172
F11 0.00369 0.00043 0.00126
F12 0.00337 0.00495 -0.00517
F13 -0.00174 0.00294 -0.00253
F14 0.00798 -0.00876 -0.00887
F15 -0.00729 0.00287 -0.00405
F16 0.00208 -0.00167 0.00035
F17 -0.00079 -0.00274 -0.00415
F18 0.00329 -0.00279 0.00632
F19 0.00328 -0.00927 0.00053
F20 -0.00702 -0.00310 0.00171
F21 0.00380 0.00327 -0.00840
F22 0.00292 0.00613 0.00363
F23 0.00051 -0.00358 -0.00815
F24 0.00611 0.00276 -0.00225
F25 0.00316 0.00393 -0.00588
F26 -0.00077 0.00306 -0.00350
F27 -0.00445 0.00065 -0.00389
F28 0.00146 0.00226 0.00108
Pr1 0.00051 -0.00694 0.00930
Pr2 0.00127 0.00871 -0.00277
Tb1 0.01149 0.00035 -0.04388
Tb2 -0.00190 0.00425 0.00724
Hf1 0.00168 -0.00171 -0.00842
Hf2 0.03354 0.00522 -0.04610
Hf3 -0.00225 0.00874 0.01441
Hf4 0.00289 -0.00850 0.01234

F8 moved by 0.01500 0.00000 0.00000
F1 -0.00166 0.00127 -0.00419
F2 -0.00164 0.00245 -0.00132
F3 0.00084 -0.00217 -0.00068
F4 0.00859 0.00567 0.01034
F5 0.00076 0.00293 -0.00151
F6 0.00032 -0.00522 -0.00408
F7 0.00569 0.00176 0.00024
F8 -0.03022 0.00647 0.00465
F9 -0.00052 0.00209 0.00095
F10 -0.00309 -0.00266 -0.00514
F11 0.00480 0.00143 -0.00110
F12 0.00632 -0.00310 0.00960
F13 -0.00275 0.00423 -0.00514
F14 -0.00110 0.00184 0.00215
F15 -0.00429 -0.00239 0.00128
F16 0.00173 -0.00365 0.00141
F17 -0.00016 -0.00193 -0.00086
F18 0.00189 -0.00110 0.00404
F19 -0.00188 -0.00297 0.00150
F20 -0.00545 -0.00172 -0.00036
F21 0.00538 0.00632 -0.00602
F22 0.00177 -0.00166 -0.00208
F23 0.00341 -0.00125 -0.00197
F24 -0.00137 -0.00371 0.00248
F25 0.00094 0.00971 -0.00209
F26 0.00295 -0.00078 0.00044
F27 0.00090 -0.00853 -0.00056
F28 0.00217 0.00196 0.00213
Pr1 0.00557 0.00722 0.00290
Pr2 -0.00232 -0.00083 -0.00164
Tb1 0.00177 0.00167 -0.00055
Tb2 -0.00397 -0.00119 0.00065
Hf1 0.00117 -0.00071 0.00315
Hf2 -0.00573 0.00094 -0.00284
Hf3 0.01102 -0.00997 -0.00625
Hf4 -0.00183 -0.00240 0.00050

F8 moved by -0.01500 0.00000 0.00000
F1 -0.00202 0.00115 -0.00401
F2 -0.00236 0.00248 -0.00084
F3 0.00033 -0.00213 -0.00088
F4 0.00176 -0.00926 -0.00976
F5 0.00229 0.00329 -0.00115
F6 -0.00357 0.00206 0.01213
F7 0.00512 0.00167 0.00058
F8 0.02761 -0.01203 -0.00911
F9 -0.00065 0.00221 0.00061
F10 -0.00660 -0.00019 0.00749
F11 0.00492 0.00142 -0.00117
F12 -0.00051 -0.00531 0.00052
F13 -0.00301 0.00424 -0.00486
F14 -0.00249 0.00136 0.00194
F15 -0.00603 0.00587 -0.00206
F16 0.00223 -0.00133 0.00078
F17 -0.00143 -0.00149 -0.00051
F18 0.00181 -0.00133 0.00419
F19 -0.00116 -0.00324 0.00117
F20 -0.00538 -0.00172 -0.00044
F21 -0.00214 -0.00309 -0.00216
F22 0.00182 -0.00155 -0.00199
F23 -0.00179 0.00495 0.00359
F24 -0.00179 -0.00378 0.00266
F25 0.00231 -0.00222 -0.00310
F26 0.00238 -0.00040 0.00048
F27 -0.00625 0.00954 -0.00039
F28 0.00080 0.00278 0.00192
Pr1 -0.00659 -0.00576 -0.00190
Pr2 0.00327 -0.00115 0.00037
Tb1 0.00103 0.00138 -0.00240
Tb2 0.00117 -0.00186 0.00222
Hf1 0.00068 -0.00062 0.00305
Hf2 0.00388 0.00041 -0.00344
Hf3 -0.01663 0.01758 0.00695
Hf4 0.00697 -0.00398 -0.00048

F8 moved by 0.00003 0.01500 -0.00001
F1 0.00007 0.00018 -0.00084
F2 -0.00246 0.00344 0.00155
F3 0.00060 -0.00100 0.00309
F4 0.01827 -0.00461 0.01370
F5 -0.00566 0.01180 -0.00035
F6 -0.01060 -0.00918 0.01649
F7 0.00320 0.00059 0.00382
F8 0.00694 -0.23266 -0.11041
F9 -0.00041 0.00734 0.01100
F10 -0.01104 -0.00643 0.01032
F11 0.00365 0.00044 0.00065
F12 0.00952 -0.00887 0.01250
F13 -0.00137 0.00278 -0.00248
F14 -0.00202 -0.00175 -0.00055
F15 -0.01452 0.01402 -0.01108
F16 0.01040 0.01395 -0.00102
F17 -0.00067 0.00492 -0.00005
F18 0.00128 0.00038 0.00321
F19 -0.00144 -0.00281 0.00452
F20 -0.00486 -0.00067 -0.00061
F21 0.01104 0.00917 -0.01235
F22 0.00188 0.00044 -0.00072
F23 0.00232 0.03545 0.02854
F24 0.00125 0.00021 0.00008
F25 0.01443 0.02205 -0.01364
F26 -0.00061 0.00309 -0.00206
F27 -0.01816 0.01311 -0.00951
F28 0.00108 -0.00127 -0.00052
Pr1 -0.00019 0.02868 0.01574
Pr2 0.00085 0.00490 -0.01287
Tb1 0.00119 -0.00573 -0.01358
Tb2 -0.00549 -0.02064 0.01137
Hf1 0.00119 -0.00694 -0.00346
Hf2 0.00120 0.01015 -0.01450
Hf3 -0.01726 0.13283 0.05775
Hf4 0.00643 -0.01736 0.01624

F8 moved by -0.00003 -0.01500 0.00001
F1 -0.00378 0.00226 -0.00743
F2 -0.00151 0.00153 -0.00374
F3 0.00057 -0.00333 -0.00469
F4 -0.00802 0.00141 -0.01290
F5 0.00860 -0.00555 -0.00231
F6 0.00741 0.00636 -0.00826
F7 0.00766 0.00286 -0.00306
F8 -0.01154 0.23639 0.11228
F9 -0.00075 -0.00299 -0.00921
F10 0.00134 0.00342 -0.00812
F11 0.00605 0.00240 -0.00290
F12 -0.00372 0.00027 -0.00253
F13 -0.00437 0.00566 -0.00749
F14 -0.00157 0.00502 0.00462
F15 0.00401 -0.01036 0.01010
F16 -0.00629 -0.01869 0.00315
F17 -0.00092 -0.00836 -0.00133
F18 0.00241 -0.00279 0.00503
F19 -0.00163 -0.00336 -0.00186
F20 -0.00597 -0.00276 -0.00017
F21 -0.00771 -0.00607 0.00415
F22 0.00171 -0.00364 -0.00335
F23 -0.00079 -0.03270 -0.02763
F24 -0.00444 -0.00773 0.00506
F25 -0.01145 -0.01480 0.00863
F26 0.00597 -0.00431 0.00297
F27 0.01305 -0.01195 0.00867
F28 0.00190 0.00593 0.00457
Pr1 -0.00050 -0.02287 -0.01237
Pr2 0.00010 -0.00691 0.01149
Tb1 0.00159 0.00879 0.01088
Tb2 0.00268 0.01738 -0.00857
Hf1 0.00067 0.00552 0.00954
Hf2 -0.00308 -0.00879 0.00850
Hf3 0.01352 -0.13848 -0.06549
Hf4 -0.00122 0.01122 -0.01622

F8 moved by 0.00003 0.00437 0.01435
F1 0.00070 -0.00013 0.00084
F2 -0.00206 0.00423 0.00200
F3 0.00040 0.00065 0.00499
F4 0.01941 0.00343 0.01437
F5 -0.00392 0.00928 -0.00131
F6 -0.01392 0.00046 0.02117
F7 0.00241 0.00056 0.00550
F8 0.00735 -0.17405 -0.12505
F9 -0.00050 0.00650 0.00805
F10 -0.01550 -0.00134 0.01828
F11 0.00318 0.00007 0.00170
F12 0.01038 -0.00517 0.01339
F13 -0.00095 0.00238 -0.00122
F14 -0.00203 -0.00163 0.00072
F15 -0.00891 0.00333 -0.00786
F16 0.00925 0.01053 -0.00096
F17 -0.00056 0.00086 -0.00248
F18 0.00206 -0.00091 0.00474
F19 -0.00178 -0.00192 0.00489
F20 -0.00564 -0.00144 0.00049
F21 0.00628 0.00360 -0.01145
F22 0.00188 0.00004 -0.00003
F23 0.00196 0.02561 0.02396
F24 -0.00013 -0.00175 0.00190
F25 0.00933 0.00934 -0.01506
F26 0.00098 0.00118 -0.00044
F27 -0.01269 0.00552 -0.01216
F28 0.00148 -0.00111 0.00080
Pr1 -0.00105 0.01741 0.02258
Pr2 0.00141 0.00218 -0.01721
Tb1 0.00103 -0.00416 -0.01489
Tb2 -0.00382 -0.01162 0.00943
Hf1 0.00112 -0.00401 -0.00675
Hf2 0.00340 0.00783 -0.02109
Hf3 -0.01398 0.10176 0.06753
Hf4 0.00340 -0.00750 0.01065

F8 moved by -0.00003 -0.00437 -0.01435
F1 -0.00439 0.00255 -0.00905
F2 -0.00193 0.00070 -0.00418
F3 0.00076 -0.00496 -0.00656
F4 -0.00938 -0.00700 -0.01379
F5 0.00690 -0.00304 -0.00136
F6 0.01103 -0.00363 -0.01340
F7 0.00840 0.00287 -0.00469
F8 -0.01116 0.17561 0.12297
F9 -0.00067 -0.00217 -0.00644
F10 0.00550 -0.00146 -0.01553
F11 0.00654 0.00279 -0.00397
F12 -0.00448 -0.00329 -0.00330
F13 -0.00481 0.00608 -0.00878
F14 -0.00156 0.00482 0.00333
F15 -0.00141 0.00001 0.00708
F16 -0.00513 -0.01529 0.00310
F17 -0.00102 -0.00431 0.00111
F18 0.00163 -0.00151 0.00348
F19 -0.00127 -0.00429 -0.00223
F20 -0.00518 -0.00199 -0.00129
F21 -0.00312 -0.00061 0.00331
F22 0.00171 -0.00325 -0.00404
F23 -0.00040 -0.02235 -0.02291
F24 -0.00308 -0.00579 0.00329
F25 -0.00615 -0.00165 0.00998
F26 0.00439 -0.00240 0.00140
F27 0.00734 -0.00415 0.01132
F28 0.00151 0.00586 0.00330
Pr1 0.00020 -0.01321 -0.02032
Pr2 -0.00049 -0.00424 0.01592
Tb1 0.00176 0.00727 0.01202
Tb2 0.00099 0.00844 -0.00649
Hf1 0.00074 0.00263 0.01291
Hf2 -0.00520 -0.00641 0.01490
Hf3 0.00969 -0.10399 -0.07029
Hf4 0.00173 0.00134 -0.01080

F10 moved by 0.01500 0.00000 0.00000
F1 -0.00900 0.00433 -0.01091
F2 -0.00230 0.00168 -0.00308
F3 0.00281 -0.01252 -0.01091
F4 0.00406 -0.00187 -0.00138
F5 -0.00200 0.00509 -0.00019
F6 -0.00047 -0.00175 0.00223
F7 0.03762 0.00712 -0.01477
F8 0.00023 -0.00858 -0.01113
F9 0.00230 0.01248 0.00761
F10 -0.18583 -0.06303 0.10030
F11 0.00387 0.00094 -0.00057
F12 0.03925 -0.01358 0.01728
F13 -0.00207 0.00370 -0.00443
F14 0.00148 0.01671 0.00842
F15 -0.00851 0.00264 -0.00439
F16 0.00629 0.00489 0.00290
F17 -0.00076 -0.00130 -0.00117
F18 0.00145 -0.00016 0.00498
F19 -0.00152 -0.00428 0.00039
F20 -0.00472 -0.00027 0.00039
F21 0.00543 0.00167 -0.00757
F22 0.00209 0.00179 -0.00123
F23 0.00084 0.00029 -0.00194
F24 -0.00009 -0.00207 -0.00004
F25 0.00086 0.00346 -0.00238
F26 0.00134 0.00070 -0.00164
F27 -0.00172 0.00056 0.00011
F28 0.00143 0.00117 0.00064
Pr1 0.00064 0.00620 -0.00860
Pr2 0.00068 0.00304 0.00557
Tb1 0.00039 -0.00011 0.00810
Tb2 -0.00246 -0.00908 -0.00304
Hf1 0.00064 -0.00768 -0.00289
Hf2 0.10759 0.04461 -0.08018
Hf3 -0.00322 0.00923 0.00598
Hf4 0.00339 -0.00599 0.00752

F10 moved by -0.01500 0.00000 0.00000
F1 0.00551 -0.00188 0.00265
F2 -0.00168 0.00328 0.00093
F3 -0.00157 0.00838 0.00942
F4 0.00629 -0.00157 0.00216
F5 0.00505 0.00102 -0.00243
F6 -0.00272 -0.00135 0.00592
F7 -0.02736 -0.00377 0.01581
F8 -0.00329 0.00383 0.00705
F9 -0.00351 -0.00811 -0.00600
F10 0.18517 0.06347 -0.10460
F11 0.00585 0.00192 -0.00172
F12 -0.03386 0.00530 -0.00752
F13 -0.00369 0.00476 -0.00558
F14 -0.00502 -0.01369 -0.00446
F15 -0.00187 0.00080 0.00360
F16 -0.00227 -0.00980 -0.00071
F17 -0.00082 -0.00212 -0.00018
F18 0.00224 -0.00227 0.00323
F19 -0.00153 -0.00190 0.00228
F20 -0.00611 -0.00318 -0.00119
F21 -0.00225 0.00142 -0.00053
F22 0.00149 -0.00504 -0.00286
F23 0.00074 0.00316 0.00333
F24 -0.00311 -0.00545 0.00522
F25 0.00231 0.00407 -0.00277
F26 0.00402 -0.00191 0.00258
F27 -0.00363 0.00065 -0.00104
F28 0.00155 0.00357 0.00343
Pr1 -0.00111 -0.00360 0.00928
Pr2 0.00025 -0.00506 -0.00688
Tb1 0.00246 0.00319 -0.01107
Tb2 -0.00038 0.00605 0.00593
Hf1 0.00124 0.00639 0.00913
Hf2 -0.11827 -0.04728 0.08122
Hf3 -0.00191 -0.00298 -0.00601
Hf4 0.00177 -0.00029 -0.00762

F10 moved by 0.00003 0.01500 -0.00001
F1 -0.00153 0.00360 -0.01509
F2 -0.00254 0.00114 -0.00228
F3 -0.00381 -0.00884 0.00149
F4 0.00523 -0.00201 0.00038
F5 -0.00248 0.01254 -0.00321
F6 -0.00167 -0.00199 0.00405
F7 0.01691 0.00688 -0.00889
F8 -0.00273 -0.00731 -0.00048
F9 0.00493 0.01476 0.00862
F10 -0.06890 -0.07349 0.05036
F11 0.00436 0.00165 -0.00043
F12 0.00708 -0.01435 0.01200
F13 -0.00245 0.00429 -0.00427
F14 0.00710 0.01409 0.00416
F15 -0.00797 0.00242 -0.00446
F16 0.00530 0.00510 0.00247
F17 -0.00078 -0.00058 -0.00126
F18 0.00133 0.00156 0.00430
F19 -0.00116 -0.00474 0.00082
F20 -0.00465 0.00069 -0.00007
F21 0.00640 0.00159 -0.00953
F22 0.00196 0.00228 -0.00133
F23 0.00080 0.00160 -0.00040
F24 -0.00002 -0.00193 -0.00024
F25 0.00155 0.00509 -0.00167
F26 0.00129 0.00075 -0.00161
F27 -0.00247 0.00154 0.00019
F28 0.00150 0.00137 0.00089
Pr1 0.01098 0.02863 -0.01833
Pr2 0.00032 0.00212 -0.00034
Tb1 0.00215 0.00047 0.00768
Tb2 -0.00236 -0.01617 -0.00220
Hf1 0.00079 -0.01225 -0.00222
Hf2 0.02488 0.03202 -0.02591
Hf3 -0.00212 0.00412 -0.00163
Hf4 0.00281 -0.00664 0.00843

F10 moved by -0.00003 -0.01500 0.00001
F1 -0.00221 -0.00111 0.00693
F2 -0.00146 0.00380 0.00008
F3 0.00499 0.00447 -0.00310
F4 0.00511 -0.00143 0.00037
F5 0.00546 -0.00616 0.00050
F6 -0.00150 -0.00110 0.00406
F7 -0.00585 -0.00346 0.00952
F8 -0.00028 0.00257 -0.00355
F9 -0.00589 -0.01016 -0.00685
F10 0.05832 0.06872 -0.04713
F11 0.00535 0.00120 -0.00183
F12 -0.00112 0.00577 -0.00190
F13 -0.00330 0.00416 -0.00573
F14 -0.01095 -0.01099 -0.00002
F15 -0.00240 0.00103 0.00365
F16 -0.00130 -0.01000 -0.00029
F17 -0.00081 -0.00285 -0.00012
F18 0.00237 -0.00398 0.00395
F19 -0.00188 -0.00148 0.00182
F20 -0.00618 -0.00413 -0.00071
F21 -0.00312 0.00149 0.00131
F22 0.00164 -0.00545 -0.00274
F23 0.00079 0.00183 0.00174
F24 -0.00314 -0.00556 0.00536
F25 0.00164 0.00243 -0.00350
F26 0.00404 -0.00193 0.00251
F27 -0.00289 -0.00033 -0.00114
F28 0.00148 0.00334 0.00315
Pr1 -0.01095 -0.02550 0.01829
Pr2 0.00062 -0.00405 -0.00087
Tb1 0.00063 0.00254 -0.01043
Tb2 -0.00043 0.01303 0.00506
Hf1 0.00107 0.01086 0.00832
Hf2 -0.02715 -0.03003 0.01991
Hf3 -0.00303 0.00214 0.00171
Hf4 0.00234 0.00031 -0.00837

F10 moved by 0.00003 0.00437 0.01435
F1 -0.00302 -0.00620 0.00593
F2 -0.00179 0.00313 0.00124
F3 -0.00707 0.00432 0.00873
F4 0.00683 -0.00153 0.00364
F5 0.00366 -0.00009 -0.00308
F6 -0.00338 -0.00150 0.00742
F7 -0.00705 -0.00158 0.01209
F8 -0.00777 0.00496 0.01239
F9 0.00235 0.00736 -0.00224
F10 0.07503 0.02454 -0.08542
F11 0.00527 0.00216 -0.00102
F12 -0.00003 -0.00097 -0.00685
F13 -0.00315 0.00493 -0.00471
F14 0.00133 -0.00251 -0.00647
F15 -0.00303 0.00039 0.00283
F16 -0.00110 -0.00899 -0.00073
F17 -0.00079 -0.00164 0.00035
F18 0.00084 -0.00101 0.00170
F19 -0.00173 -0.00212 0.00372
F20 -0.00445 -0.00144 -0.00260
F21 -0.00098 0.00052 -0.00040
F22 0.00189 -0.00331 -0.00212
F23 0.00075 0.00401 0.00455
F24 -0.00334 -0.00568 0.00592
F25 0.00205 0.00484 -0.00244
F26 0.00424 -0.00204 0.00304
F27 -0.00317 0.00129 -0.00047
F28 0.00152 0.00378 0.00402
Pr1 -0.00423 -0.00064 0.01820
Pr2 0.00091 -0.00519 -0.01046
Tb1 0.00049 0.00442 -0.01304
Tb2 -0.00076 0.00056 0.00632
Hf1 0.00057 -0.00216 0.00682
Hf2 -0.05149 -0.01672 0.05342
Hf3 -0.00150 -0.00598 -0.01063
Hf4 0.00208 0.00008 -0.00964

F10 moved by -0.00003 -0.00437 -0.01435
F1 -0.00074 0.00846 -0.01402
F2 -0.00221 0.00180 -0.00343
F3 0.00801 -0.00855 -0.01016
F4 0.00350 -0.00192 -0.00289
F5 -0.00061 0.00626 0.00044
F6 0.00021 -0.00159 0.00068
F7 0.01800 0.00508 -0.01129
F8 0.00504 -0.00985 -0.01694
F9 -0.00346 -0.00299 0.00381
F10 -0.08337 -0.02666 0.08790
F11 0.00446 0.00070 -0.00127
F12 0.00592 -0.00750 0.01693
F13 -0.00262 0.00355 -0.00531
F14 -0.00488 0.00577 0.01057
F15 -0.00731 0.00306 -0.00359
F16 0.00511 0.00410 0.00292
F17 -0.00080 -0.00179 -0.00171
F18 0.00285 -0.00142 0.00653
F19 -0.00131 -0.00409 -0.00107
F20 -0.00637 -0.00199 0.00180
F21 0.00414 0.00258 -0.00770
F22 0.00170 0.00010 -0.00197
F23 0.00084 -0.00060 -0.00321
F24 0.00016 -0.00183 -0.00077
F25 0.00111 0.00265 -0.00270
F26 0.00111 0.00084 -0.00212
F27 -0.00216 -0.00011 -0.00044
F28 0.00145 0.00096 0.00004
Pr1 0.00346 0.00286 -0.01706
Pr2 0.00002 0.00319 0.00920
Tb1 0.00228 -0.00134 0.01023
Tb2 -0.00204 -0.00362 -0.00350
Hf1 0.00128 0.00083 -0.00059
Hf2 0.04782 0.01706 -0.05968
Hf3 -0.00367 0.01241 0.01073
Hf4 0.00308 -0.00639 0.00960

F12 moved by 0.01500 0.00000 0.00000
F1 0.01633 -0.00644 0.01236
F2 -0.00199 0.00301 0.00029
F3 0.00031 0.00551 0.00920
F4 0.00618 -0.00154 0.00191
F5 0.01024 0.00010 -0.00543
F6 -0.00243 -0.00133 0.00553
F7 -0.00086 0.00284 -0.00044
F8 0.00191 0.00419 0.00365
F9 0.00219 -0.00455 -0.00638
F10 0.03189 0.00252 -0.00314
F11 0.00567 0.00185 -0.00155
F12 -0.11904 0.06877 -0.09213
F13 -0.00350 0.00467 -0.00541
F14 -0.00252 -0.01164 -0.00180
F15 -0.00058 0.00074 0.00744
F16 -0.00120 -0.00764 0.00053
F17 -0.00077 -0.00245 -0.00034
F18 0.00217 -0.00255 0.00330
F19 -0.00127 -0.00203 0.00261
F20 -0.00582 -0.00289 -0.00124
F21 -0.00189 0.00059 -0.00055
F22 0.00212 -0.00424 -0.00263
F23 0.00078 0.00263 0.00275
F24 -0.00299 -0.00555 0.00558
F25 0.00216 0.00357 -0.00309
F26 0.00412 -0.00198 0.00270
F27 -0.00339 0.00058 -0.00093
F28 0.00161 0.00386 0.00359
Pr1 0.02319 -0.02346 0.02212
Pr2 0.00079 -0.00479 -0.00632
Tb1 -0.00140 0.00308 -0.00922
Tb2 -0.00015 0.00665 0.00575
Hf1 0.00056 0.00530 0.00803
Hf2 0.03959 -0.03549 0.05578
Hf3 -0.00290 -0.00186 -0.00423
Hf4 0.00088 -0.00001 -0.00831

F12 moved by -0.01500 0.00000 0.00000
F1 -0.01994 0.00891 -0.02067
F2 -0.00200 0.00193 -0.00248
F3 0.00077 -0.00980 -0.01084
F4 0.00416 -0.00190 -0.00115
F5 -0.00733 0.00617 0.00283
F6 -0.00074 -0.00176 0.00258
F7 0.01167 0.00066 0.00114
F8 -0.00492 -0.00905 -0.00784
F9 -0.00335 0.00894 0.00807
F10 -0.04121 -0.00554 0.00567
F11 0.00405 0.00100 -0.00073
F12 0.12546 -0.07703 0.10007
F13 -0.00225 0.00378 -0.00460
F14 -0.00116 0.01490 0.00586
F15 -0.00986 0.00271 -0.00837
F16 0.00527 0.00280 0.00167
F17 -0.00082 -0.00097 -0.00103
F18 0.00152 0.00013 0.00494
F19 -0.00178 -0.00418 0.00004
F20 -0.00501 -0.00054 0.00045
F21 0.00512 0.00247 -0.00756
F22 0.00147 0.00104 -0.00145
F23 0.00081 0.00080 -0.00140
F24 -0.00018 -0.00195 -0.00045
F25 0.00102 0.00395 -0.00206
F26 0.00122 0.00080 -0.00179
F27 -0.00195 0.00063 0.00002
F28 0.00136 0.00086 0.00046
Pr1 -0.02613 0.02731 -0.02225
Pr2 0.00015 0.00282 0.00510
Tb1 0.00418 -0.00004 0.00641
Tb2 -0.00265 -0.00980 -0.00293
Hf1 0.00128 -0.00666 -0.00187
Hf2 -0.04027 0.03472 -0.05846
Hf3 -0.00228 0.00819 0.00430
Hf4 0.00434 -0.00630 0.00832

F12 moved by 0.00003 0.01500 -0.00001
F1 -0.01491 0.01063 -0.01913
F2 -0.00261 0.00113 -0.00246
F3 0.00346 -0.01066 0.00183
F4 0.00521 -0.00199 0.00028
F5 -0.00081 0.01287 -0.00015
F6 -0.00154 -0.00204 0.00392
F7 0.00994 0.00362 -0.00970
F8 -0.00038 -0.00694 -0.00161
F9 -0.00500 0.00977 0.00870
F10 -0.01429 -0.01145 0.00762
F11 0.00432 0.00149 -0.00043
F12 0.07547 -0.08871 0.08199
F13 -0.00243 0.00412 -0.00428
F14 -0.00844 0.02162 0.00189
F15 -0.00859 0.00285 -0.00760
F16 0.00409 0.00322 0.00093
F17 -0.00086 -0.00024 -0.00122
F18 0.00125 0.00152 0.00464
F19 -0.00114 -0.00475 0.00053
F20 -0.00494 0.00075 0.00021
F21 0.00415 0.00358 -0.01161
F22 0.00169 0.00225 -0.00127
F23 0.00086 0.00171 -0.00054
F24 0.00030 -0.00151 -0.00090
F25 0.00165 0.00509 -0.00213
F26 0.00096 0.00111 -0.00215
F27 -0.00217 0.00205 0.00054
F28 0.00148 0.00092 0.00053
Pr1 -0.02077 0.02371 -0.01272
Pr2 0.00020 0.00274 0.00054
Tb1 0.00264 -0.00007 0.00827
Tb2 -0.00171 -0.01916 -0.00257
Hf1 0.00132 -0.01098 -0.00274
Hf2 -0.02780 0.04554 -0.04867
Hf3 -0.00360 0.00377 -0.00129
Hf4 0.00302 -0.00758 0.01076

F12 moved by -0.00003 -0.01500 0.00001
F1 0.01114 -0.00827 0.01080
F2 -0.00138 0.00381 0.00027
F3 -0.00233 0.00632 -0.00348
F4 0.00513 -0.00145 0.00048
F5 0.00392 -0.00658 -0.00251
F6 -0.00163 -0.00105 0.00420
F7 0.00088 -0.00013 0.01054
F8 -0.00259 0.00219 -0.00243
F9 0.00373 -0.00539 -0.00699
F10 0.00448 0.00862 -0.00537
F11 0.00538 0.00136 -0.00183
F12 -0.07010 0.08013 -0.07347
F13 -0.00332 0.00433 -0.00571
F14 0.00510 -0.01885 0.00233
F15 -0.00178 0.00061 0.00676
F16 -0.00010 -0.00811 0.00124
F17 -0.00073 -0.00319 -0.00016
F18 0.00246 -0.00396 0.00361
F19 -0.00191 -0.00146 0.00212
F20 -0.00590 -0.00420 -0.00099
F21 -0.00095 -0.00050 0.00343
F22 0.00190 -0.00544 -0.00280
F23 0.00072 0.00173 0.00190
F24 -0.00347 -0.00599 0.00603
F25 0.00154 0.00244 -0.00304
F26 0.00438 -0.00230 0.00306
F27 -0.00320 -0.00083 -0.00149
F28 0.00149 0.00380 0.00352
Pr1 0.01875 -0.02129 0.01337
Pr2 0.00074 -0.00470 -0.00177
Tb1 0.00016 0.00311 -0.01108
Tb2 -0.00110 0.01605 0.00547
Hf1 0.00054 0.00962 0.00885
Hf2 0.02743 -0.04417 0.04456
Hf3 -0.00155 0.00247 0.00135
Hf4 0.00216 0.00128 -0.01075

F12 moved by 0.00003 0.00437 0.01435
F1 0.01270 -0.00577 0.01470
F2 -0.00180 0.00318 0.00139
F3 0.00681 0.00502 0.01572
F4 0.00674 -0.00143 0.00368
F5 0.00645 -0.00195 -0.00477
F6 -0.00302 -0.00134 0.00723
F7 0.00079 -0.00469 0.00975
F8 0.00311 0.00348 0.00420
F9 -0.00365 0.00545 -0.00172
F10 0.00432 0.00230 -0.01096
F11 0.00527 0.00215 -0.00086
F12 -0.06960 0.04718 -0.11907
F13 -0.00314 0.00489 -0.00450
F14 -0.00406 -0.00345 -0.00798
F15 -0.00370 0.00070 0.00271
F16 0.00048 -0.00556 -0.00015
F17 -0.00093 -0.00229 0.00005
F18 0.00078 -0.00131 0.00174
F19 -0.00144 -0.00199 0.00363
F20 -0.00452 -0.00162 -0.00254
F21 -0.00075 -0.00452 0.00574
F22 0.00192 -0.00346 -0.00192
F23 0.00081 0.00369 0.00430
F24 -0.00396 -0.00631 0.00687
F25 0.00209 0.00445 -0.00304
F26 0.00464 -0.00254 0.00377
F27 -0.00265 0.00194 -0.00029
F28 0.00135 0.00436 0.00465
Pr1 -0.00108 0.00257 0.01510
Pr2 0.00075 -0.00583 -0.01175
Tb1 0.00012 0.00410 -0.01365
Tb2 -0.00080 0.00213 0.00743
Hf1 0.00090 -0.00163 0.00632
Hf2 0.04463 -0.03923 0.08659
Hf3 -0.00407 -0.00517 -0.00912
Hf4 0.00452 0.00252 -0.01325

F12 moved by -0.00003 -0.00437 -0.01435
F1 -0.01633 0.00822 -0.02275
F2 -0.00219 0.00175 -0.00357
F3 -0.00542 -0.00917 -0.01686
F4 0.00360 -0.00202 -0.00292
F5 -0.00344 0.00812 0.00213
F6 -0.00017 -0.00176 0.00089
F7 0.00997 0.00800 -0.00884
F8 -0.00623 -0.00826 -0.00836
F9 0.00245 -0.00114 0.00328
F10 -0.01405 -0.00510 0.01313
F11 0.00447 0.00072 -0.00144
F12 0.07231 -0.05270 0.12618
F13 -0.00263 0.00358 -0.00553
F14 0.00042 0.00671 0.01201
F15 -0.00660 0.00274 -0.00339
F16 0.00351 0.00060 0.00234
F17 -0.00065 -0.00113 -0.00139
F18 0.00290 -0.00112 0.00647
F19 -0.00160 -0.00422 -0.00097
F20 -0.00630 -0.00183 0.00172
F21 0.00392 0.00774 -0.01400
F22 0.00167 0.00023 -0.00218
F23 0.00078 -0.00027 -0.00294
F24 0.00079 -0.00120 -0.00172
F25 0.00107 0.00304 -0.00209
F26 0.00071 0.00134 -0.00284
F27 -0.00269 -0.00077 -0.00062
F28 0.00163 0.00039 -0.00058
Pr1 0.00027 -0.00063 -0.01387
Pr2 0.00019 0.00381 0.01046
Tb1 0.00268 -0.00102 0.01078
Tb2 -0.00200 -0.00514 -0.00460
Hf1 0.00095 0.00034 -0.00004
Hf2 -0.04349 0.03744 -0.09025
Hf3 -0.00107 0.01154 0.00917
Hf4 0.00058 -0.00884 0.01319

F14 moved by 0.01500 0.00000 0.00000
F1 -0.00059 0.00438 0.00193
F2 -0.00232 0.00229 -0.00133
F3 0.00310 0.00095 0.00139
F4 0.00552 -0.00177 0.00055
F5 0.00101 0.00439 -0.00174
F6 -0.00139 -0.00159 0.00413
F7 0.00795 -0.00433 -0.00774
F8 -0.00079 -0.00259 -0.00221
F9 0.00012 0.00235 0.00091
F10 -0.00161 0.00769 0.00165
F11 0.00515 0.00158 -0.00108
F12 0.00224 -0.01098 0.00474
F13 -0.00254 0.00412 -0.00483
F14 -0.03363 -0.00511 -0.00514
F15 -0.00522 0.00174 -0.00039
F16 0.00135 -0.00214 0.00132
F17 -0.00085 -0.00159 -0.00064
F18 0.00841 -0.00994 0.00735
F19 -0.00117 -0.00306 0.00155
F20 -0.00328 0.00580 -0.00383
F21 0.00165 0.00146 -0.00400
F22 0.00253 -0.00126 -0.00207
F23 0.00105 0.00175 0.00062
F24 -0.00150 -0.00378 0.00276
F25 0.00541 0.00207 -0.00822
F26 0.00264 -0.00060 0.00044
F27 0.00024 0.00216 0.00812
F28 0.00146 0.00245 0.00209
Pr1 -0.00284 0.00058 0.00146
Pr2 0.00081 -0.00111 -0.00149
Tb1 -0.00124 0.00139 -0.00058
Tb2 0.00700 -0.00553 0.00025
Hf1 -0.00519 -0.00110 0.00224
Hf2 0.01170 0.00967 0.00209
Hf3 -0.00801 0.00287 -0.00006
Hf4 0.00283 -0.00321 -0.00020

F14 moved by -0.01500 0.00000 0.00000
F1 -0.00316 -0.00189 -0.01011
F2 -0.00166 0.00266 -0.00085
F3 -0.00190 -0.00554 -0.00319
F4 0.00481 -0.00167 0.00020
F5 0.00199 0.00185 -0.00093
F6 -0.00178 -0.00150 0.00397
F7 0.00289 0.00788 0.00868
F8 -0.00218 -0.00213 -0.00185
F9 -0.00128 0.00194 0.00067
F10 -0.00811 -0.01036 0.00066
F11 0.00456 0.00126 -0.00119
F12 0.00360 0.00255 0.00530
F13 -0.00320 0.00433 -0.00516
F14 0.03016 0.00938 0.00977
F15 -0.00512 0.00171 -0.00037
F16 0.00266 -0.00281 0.00086
F17 -0.00074 -0.00184 -0.00070
F18 -0.00460 0.00726 0.00095
F19 -0.00188 -0.00314 0.00110
F20 -0.00750 -0.00932 0.00307
F21 0.00154 0.00164 -0.00412
F22 0.00105 -0.00195 -0.00200
F23 0.00054 0.00167 0.00073
F24 -0.00169 -0.00373 0.00239
F25 -0.00218 0.00538 0.00293
F26 0.00271 -0.00060 0.00049
F27 -0.00556 -0.00099 -0.00917
F28 0.00152 0.00228 0.00197
Pr1 0.00189 0.00139 -0.00020
Pr2 0.00013 -0.00087 0.00031
Tb1 0.00404 0.00165 -0.00229
Tb2 -0.00982 0.00300 0.00290
Hf1 0.00704 -0.00015 0.00389
Hf2 -0.01393 -0.00967 -0.00907
Hf3 0.00286 0.00341 0.00019
Hf4 0.00232 -0.00309 0.00015

F14 moved by 0.00003 0.01500 -0.00001
F1 0.00701 -0.00591 0.00749
F2 -0.00203 0.00282 0.00207
F3 -0.00186 0.03404 0.02323
F4 0.00746 -0.00311 0.00382
F5 -0.00673 0.01954 -0.00328
F6 -0.00350 -0.00283 0.00730
F7 -0.00646 -0.00186 0.01221
F8 -0.00125 -0.00578 -0.00437
F9 -0.00065 0.00898 0.00139
F10 0.01046 0.01111 -0.00705
F11 0.00827 0.00530 -0.00409
F12 -0.01051 0.01617 -0.00652
F13 -0.00552 0.00808 -0.00809
F14 -0.00965 -0.24136 -0.11302
F15 -0.00572 0.00268 -0.00062
F16 0.00980 0.00609 0.00252
F17 -0.00098 0.00306 0.00881
F18 -0.01138 0.00969 -0.00503
F19 -0.00122 -0.00205 0.00391
F20 0.00747 0.01569 -0.01367
F21 0.00216 0.00302 -0.00479
F22 0.00214 -0.00618 -0.00475
F23 0.00077 0.00285 0.00449
F24 -0.00304 -0.00523 0.00514
F25 -0.00583 -0.00024 0.00574
F26 0.00377 -0.00163 0.00218
F27 0.00422 -0.00407 0.00968
F28 0.00143 0.00440 0.00313
Pr1 0.00320 -0.01807 0.01000
Pr2 0.00063 -0.00852 -0.01230
Tb1 0.00100 0.00704 -0.01343
Tb2 -0.00064 0.01992 0.01322
Hf1 -0.00333 -0.01376 0.02128
Hf2 0.01253 0.13588 0.07181
Hf3 -0.00458 0.01284 -0.01175
Hf4 0.00256 -0.00859 -0.00665

F14 moved by -0.00003 -0.01500 0.00001
F1 -0.01067 0.00810 -0.01578
F2 -0.00198 0.00209 -0.00424
F3 0.00296 -0.03768 -0.02450
F4 0.00291 -0.00034 -0.00301
F5 0.00990 -0.01354 0.00067
F6 0.00030 -0.00028 0.00086
F7 0.01722 0.00509 -0.01146
F8 -0.00173 0.00099 0.00032
F9 -0.00053 -0.00466 0.00021
F10 -0.01994 -0.01392 0.00924
F11 0.00145 -0.00242 0.00183
F12 0.01603 -0.02430 0.01636
F13 -0.00024 0.00039 -0.00190
F14 0.00490 0.23735 0.11104
F15 -0.00463 0.00075 -0.00017
F16 -0.00594 -0.01107 -0.00035
F17 -0.00060 -0.00653 -0.01037
F18 0.01534 -0.01222 0.01337
F19 -0.00182 -0.00419 -0.00124
F20 -0.01861 -0.01954 0.01321
F21 0.00103 0.00005 -0.00335
F22 0.00145 0.00303 0.00067
F23 0.00082 0.00061 -0.00310
F24 -0.00012 -0.00226 -0.00002
F25 0.00905 0.00790 -0.01087
F26 0.00157 0.00044 -0.00127
F27 -0.00954 0.00543 -0.01051
F28 0.00155 0.00032 0.00093
Pr1 -0.00414 0.02024 -0.00867
Pr2 0.00030 0.00653 0.01089
Tb1 0.00180 -0.00396 0.01066
Tb2 -0.00203 -0.02705 -0.01273
Hf1 0.00524 0.01225 -0.01515
Hf2 -0.01329 -0.12338 -0.06988
Hf3 -0.00061 -0.00657 0.01161
Hf4 0.00259 0.00236 0.00672

F14 moved by 0.00003 0.00437 0.01435
F1 0.00908 0.00241 0.01078
F2 -0.00174 0.00355 0.00260
F3 -0.00144 0.02632 0.02172
F4 0.00843 -0.00322 0.00575
F5 -0.00587 0.01676 -0.00358
F6 -0.00425 -0.00326 0.00920
F7 -0.00767 0.00539 0.01334
F8 -0.00132 -0.00582 -0.00324
F9 -0.00082 0.00479 -0.00101
F10 0.00575 0.00412 -0.01043
F11 0.00665 0.00325 -0.00230
F12 -0.00464 0.00133 -0.00830
F13 -0.00423 0.00611 -0.00602
F14 -0.01138 -0.17856 -0.13060
F15 -0.00499 0.00205 0.00048
F16 0.00823 0.00408 0.00121
F17 -0.00091 0.00278 0.00674
F18 -0.00371 0.00132 -0.00419
F19 -0.00148 -0.00130 0.00448
F20 -0.00146 -0.00037 -0.00887
F21 0.00145 0.00185 -0.00336
F22 0.00186 -0.00555 -0.00333
F23 0.00089 0.00441 0.00652
F24 -0.00353 -0.00556 0.00646
F25 -0.00735 0.00372 0.00739
F26 0.00430 -0.00189 0.00335
F27 0.01018 0.00131 0.01913
F28 0.00143 0.00422 0.00396
Pr1 0.00160 -0.00942 0.00878
Pr2 0.00073 -0.00679 -0.01461
Tb1 0.00053 0.00457 -0.01786
Tb2 -0.00019 0.00894 0.02319
Hf1 -0.00003 -0.00432 0.01499
Hf2 0.00999 0.10841 0.07676
Hf3 -0.00663 0.01094 -0.01885
Hf4 0.00254 -0.00658 -0.01026

F14 moved by -0.00003 -0.00437 -0.01435
F1 -0.01255 0.00007 -0.01875
F2 -0.00226 0.00138 -0.00478
F3 0.00256 -0.03030 -0.02294
F4 0.00190 -0.00021 -0.00499
F5 0.00905 -0.01076 0.00096
F6 0.00108 0.00018 -0.00108
F7 0.01825 -0.00187 -0.01239
F8 -0.00166 0.00111 -0.00078
F9 -0.00034 -0.00046 0.00260
F10 -0.01544 -0.00714 0.01259
F11 0.00310 -0.00035 -0.00001
F12 0.01042 -0.01001 0.01822
F13 -0.00156 0.00239 -0.00403
F14 0.00720 0.17526 0.13253
F15 -0.00535 0.00139 -0.00124
F16 -0.00433 -0.00906 0.00098
F17 -0.00068 -0.00624 -0.00814
F18 0.00733 -0.00359 0.01243
F19 -0.00156 -0.00489 -0.00182
F20 -0.00931 -0.00289 0.00806
F21 0.00172 0.00123 -0.00476
F22 0.00173 0.00231 -0.00079
F23 0.00070 -0.00098 -0.00517
F24 0.00035 -0.00196 -0.00131
F25 0.01073 0.00377 -0.01268
F26 0.00105 0.00068 -0.00243
F27 -0.01590 -0.00019 -0.02062
F28 0.00155 0.00051 0.00009
Pr1 -0.00258 0.01153 -0.00758
Pr2 0.00021 0.00474 0.01333
Tb1 0.00225 -0.00144 0.01501
Tb2 -0.00257 -0.01455 -0.02158
Hf1 0.00185 0.00282 -0.00865
Hf2 -0.01108 -0.09806 -0.07944
Hf3 0.00152 -0.00474 0.01891
Hf4 0.00261 0.00034 0.01025

F17 moved by 0.01500 0.00000 0.00000
F1 -0.00187 0.00130 -0.00426
F2 -0.00196 0.00221 -0.00074
F3 0.00054 -0.00217 -0.00072
F4 0.00537 -0.00137 0.00011
F5 0.00098 0.00089 0.00332
F6 -0.00104 -0.00130 0.00379
F7 0.00543 0.00171 0.00040
F8 -0.00085 -0.00223 -0.00183
F9 -0.00038 0.00241 0.00065
F10 -0.00483 -0.00141 0.00114
F11 0.00490 0.00144 -0.00118
F12 0.00291 -0.00429 0.00488
F13 -0.00289 0.00430 -0.00501
F14 -0.00185 0.00140 0.00198
F15 -0.00019 -0.01031 -0.00144
F16 0.00911 0.00024 -0.00751
F17 -0.03866 0.00063 0.00430
F18 0.00144 -0.00117 0.00387
F19 -0.00148 -0.00311 0.00121
F20 -0.00579 -0.00196 -0.00003
F21 0.00207 0.00876 -0.00400
F22 0.00205 -0.00164 -0.00193
F23 0.00521 0.00231 0.00017
F24 -0.00155 -0.00608 -0.00195
F25 0.00688 0.01148 0.00114
F26 0.00344 0.00273 0.00524
F27 0.00138 -0.00670 -0.00273
F28 0.00407 0.00410 0.00286
Pr1 -0.00594 -0.00014 -0.00085
Pr2 0.00095 -0.00115 -0.00043
Tb1 -0.00134 0.00192 -0.00139
Tb2 0.00889 -0.00176 -0.00095
Hf1 0.00066 -0.00070 0.00354
Hf2 -0.00057 0.00077 -0.00307
Hf3 -0.01053 0.00164 0.00085
Hf4 0.01545 -0.00277 0.00057

F17 moved by -0.01500 0.00000 0.00000
F1 -0.00182 0.00113 -0.00397
F2 -0.00202 0.00274 -0.00144
F3 0.00063 -0.00213 -0.00085
F4 0.00495 -0.00205 0.00063
F5 0.00201 0.00530 -0.00598
F6 -0.00212 -0.00177 0.00431
F7 0.00541 0.00173 0.00040
F8 -0.00212 -0.00249 -0.00223
F9 -0.00079 0.00190 0.00095
F10 -0.00489 -0.00145 0.00114
F11 0.00481 0.00142 -0.00108
F12 0.00285 -0.00417 0.00513
F13 -0.00286 0.00416 -0.00499
F14 -0.00174 0.00179 0.00210
F15 -0.01012 0.01349 0.00062
F16 -0.00526 -0.00525 0.00995
F17 0.03704 -0.00537 -0.00653
F18 0.00224 -0.00126 0.00437
F19 -0.00158 -0.00308 0.00144
F20 -0.00502 -0.00147 -0.00078
F21 0.00120 -0.00573 -0.00415
F22 0.00154 -0.00158 -0.00215
F23 -0.00360 0.00120 0.00112
F24 -0.00170 -0.00149 0.00709
F25 -0.00364 -0.00378 -0.00618
F26 0.00195 -0.00401 -0.00439
F27 -0.00673 0.00803 0.00187
F28 -0.00113 0.00098 0.00136
Pr1 0.00500 0.00218 0.00210
Pr2 -0.00002 -0.00093 -0.00084
Tb1 0.00414 0.00117 -0.00143
Tb2 -0.01166 -0.00139 0.00342
Hf1 0.00119 -0.00064 0.00262
Hf2 -0.00128 0.00056 -0.00314
Hf3 0.00538 0.00451 -0.00077
Hf4 -0.01024 -0.00227 0.00031

F17 moved by 0.00003 0.01500 -0.00001
F1 -0.00117 0.00086 -0.00257
F2 -0.00240 0.00227 -0.00313
F3 0.00058 -0.00130 0.00020
F4 0.00341 0.00294 -0.00373
F5 0.00195 -0.00215 -0.00737
F6 0.00092 0.00242 -0.00001
F7 0.00483 0.00173 0.00147
F8 -0.00171 0.00427 -0.00134
F9 -0.00083 0.00132 0.00053
F10 -0.00445 -0.00029 0.00087
F11 0.00344 0.00132 0.00128
F12 0.00214 -0.00275 0.00395
F13 -0.00197 0.00423 -0.00296
F14 -0.00167 0.00636 0.00528
F15 -0.01974 0.01157 -0.00647
F16 -0.00116 -0.00999 0.00044
F17 0.00217 -0.18961 -0.10145
F18 0.00518 -0.00267 0.00831
F19 -0.00167 -0.00345 0.00051
F20 -0.00987 -0.00347 0.00569
F21 0.01278 0.01517 -0.01283
F22 0.00183 -0.00050 0.00042
F23 0.00136 0.00010 -0.00431
F24 -0.00901 -0.01226 0.01090
F25 0.01162 0.01351 0.00112
F26 0.01220 -0.00701 0.00840
F27 -0.01513 0.01513 0.00321
F28 -0.00158 0.03612 0.01662
Pr1 -0.00146 0.00208 0.01227
Pr2 -0.00019 -0.01173 -0.00020
Tb1 0.00239 0.01021 -0.00280
Tb2 0.00043 0.01048 -0.01360
Hf1 0.00237 0.00138 -0.00612
Hf2 -0.00097 -0.00379 -0.00646
Hf3 -0.00119 -0.01466 0.01258
Hf4 0.00660 0.12214 0.08130

F17 moved by -0.00003 -0.01500 0.00001
F1 -0.00252 0.00158 -0.00567
F2 -0.00160 0.00264 0.00096
F3 0.00059 -0.00302 -0.00181
F4 0.00696 -0.00638 0.00450
F5 0.00105 0.00846 0.00465
F6 -0.00412 -0.00553 0.00814
F7 0.00600 0.00171 -0.00068
F8 -0.00127 -0.00900 -0.00270
F9 -0.00033 0.00299 0.00102
F10 -0.00527 -0.00256 0.00140
F11 0.00631 0.00154 -0.00360
F12 0.00362 -0.00570 0.00606
F13 -0.00381 0.00424 -0.00709
F14 -0.00192 -0.00322 -0.00123
F15 0.00975 -0.00828 0.00581
F16 0.00528 0.00510 0.00159
F17 -0.00374 0.19511 0.10769
F18 -0.00151 0.00024 -0.00014
F19 -0.00137 -0.00277 0.00214
F20 -0.00094 0.00003 -0.00653
F21 -0.00990 -0.01244 0.00489
F22 0.00176 -0.00272 -0.00452
F23 0.00023 0.00326 0.00567
F24 0.00590 0.00493 -0.00575
F25 -0.00827 -0.00594 -0.00608
F26 -0.00697 0.00597 -0.00750
F27 0.00948 -0.01360 -0.00391
F28 0.00462 -0.03202 -0.01275
Pr1 0.00058 -0.00031 -0.01110
Pr2 0.00114 0.00985 -0.00096
Tb1 0.00040 -0.00717 -0.00007
Tb2 -0.00320 -0.01317 0.01683
Hf1 -0.00052 -0.00272 0.01246
Hf2 -0.00089 0.00514 0.00031
Hf3 -0.00395 0.02110 -0.01253
Hf4 -0.00155 -0.13734 -0.08952

F17 moved by 0.00003 0.00437 0.01435
F1 0.00028 0.00029 0.00052
F2 -0.00161 0.00022 0.00003
F3 0.00049 -0.00085 0.00271
F4 0.00205 0.00085 -0.00431
F5 0.00941 -0.01149 0.00661
F6 0.00135 0.00144 -0.00066
F7 0.00342 0.00147 0.00429
F8 -0.00172 0.00017 -0.00383
F9 -0.00058 0.00170 0.00296
F10 -0.00521 -0.00163 0.00225
F11 0.00190 0.00037 0.00378
F12 0.00298 -0.00430 0.00556
F13 -0.00062 0.00304 -0.00041
F14 -0.00174 0.01229 0.00767
F15 -0.01795 0.00732 -0.01385
F16 -0.01071 -0.01184 0.00598
F17 0.00535 -0.15364 -0.16290
F18 0.00822 -0.00271 0.01198
F19 -0.00141 -0.00467 0.00176
F20 -0.01373 -0.00461 0.01109
F21 0.01078 0.00700 -0.01963
F22 0.00176 0.00237 0.00344
F23 0.00050 -0.00358 -0.00522
F24 -0.01288 -0.00566 0.01807
F25 0.01405 0.01674 -0.00533
F26 0.01412 -0.00170 0.01125
F27 -0.01431 0.01394 -0.00423
F28 -0.00204 0.03896 0.02139
Pr1 -0.00375 0.01128 0.01315
Pr2 -0.00037 -0.00700 -0.00550
Tb1 0.00254 0.01063 -0.01233
Tb2 -0.00009 0.00445 0.02133
Hf1 0.00339 0.00060 -0.01714
Hf2 -0.00068 -0.00375 -0.01433
Hf3 -0.00089 -0.00636 0.02394
Hf4 0.00770 0.08867 0.08992

F17 moved by -0.00003 -0.00437 -0.01435
F1 -0.00396 0.00215 -0.00872
F2 -0.00238 0.00470 -0.00214
F3 0.00068 -0.00345 -0.00426
F4 0.00828 -0.00435 0.00509
F5 -0.00624 0.01740 -0.00924
F6 -0.00454 -0.00456 0.00880
F7 0.00739 0.00198 -0.00346
F8 -0.00126 -0.00492 -0.00027
F9 -0.00058 0.00257 -0.00141
F10 -0.00449 -0.00121 0.00001
F11 0.00779 0.00246 -0.00603
F12 0.00276 -0.00414 0.00442
F13 -0.00512 0.00538 -0.00955
F14 -0.00186 -0.00886 -0.00353
F15 0.00759 -0.00367 0.01321
F16 0.01445 0.00675 -0.00386
F17 -0.00667 0.15873 0.16229
F18 -0.00441 0.00025 -0.00367
F19 -0.00163 -0.00155 0.00094
F20 0.00272 0.00109 -0.01169
F21 -0.00759 -0.00370 0.01161
F22 0.00184 -0.00555 -0.00749
F23 0.00107 0.00690 0.00663
F24 0.00991 -0.00188 -0.01318
F25 -0.01061 -0.00902 0.00007
F26 -0.00893 0.00049 -0.01041
F27 0.00878 -0.01255 0.00316
F28 0.00509 -0.03467 -0.01769
Pr1 0.00279 -0.00930 -0.01165
Pr2 0.00132 0.00518 0.00412
Tb1 0.00022 -0.00767 0.00928
Tb2 -0.00283 -0.00611 -0.01394
Hf1 -0.00150 -0.00185 0.02320
Hf2 -0.00117 0.00497 0.00809
Hf3 -0.00424 0.01289 -0.02366
Hf4 -0.00267 -0.10489 -0.09506

F24 moved by 0.01500 0.00000 0.00000
F1 -0.00592 0.00208 -0.00785
F2 0.00915 0.00526 0.00407
F3 0.00062 -0.00131 -0.00105
F4 0.00469 -0.00068 0.00122
F5 0.00153 0.00241 -0.00280
F6 -0.00125 -0.00017 0.00484
F7 0.01066 0.00255 -0.00810
F8 -0.00128 0.00049 -0.00136
F9 -0.00059 0.00099 -0.00135
F10 -0.00334 0.00013 -0.00117
F11 0.00413 0.00139 -0.00063
F12 0.00147 -0.00234 0.00194
F13 -0.00231 0.00429 -0.00449
F14 -0.00170 0.00013 0.00045
F15 -0.01177 0.00052 0.00049
F16 0.00226 -0.00355 -0.00024
F17 -0.00068 -0.00916 -0.01033
F18 0.00099 -0.00151 0.00264
F19 -0.00494 0.00296 0.00176
F20 -0.00442 -0.00200 -0.00197
F21 0.01988 0.01182 -0.02211
F22 0.00561 -0.00912 -0.00930
F23 0.00606 0.01173 0.01061
F24 -0.13648 -0.07998 0.09804
F25 0.00073 0.00305 -0.00214
F26 0.03910 -0.00501 0.00690
F27 -0.00172 0.00000 -0.00001
F28 0.00085 0.01533 0.00617
Pr1 -0.00316 -0.00075 0.00884
Pr2 0.00155 -0.00914 -0.00492
Tb1 0.03010 0.02682 -0.02704
Tb2 -0.00106 0.00254 0.00737
Hf1 0.00082 0.00513 0.00754
Hf2 -0.00265 -0.00254 0.00540
Hf3 -0.00269 -0.00320 -0.00578
Hf4 0.04574 0.03085 -0.05565

F24 moved by -0.01500 0.00000 0.00000
F1 0.00218 0.00030 -0.00031
F2 -0.01299 -0.00023 -0.00618
F3 0.00056 -0.00298 -0.00053
F4 0.00565 -0.00276 -0.00045
F5 0.00152 0.00380 0.00013
F6 -0.00193 -0.00292 0.00329
F7 0.00028 0.00089 0.00872
F8 -0.00170 -0.00521 -0.00270
F9 -0.00058 0.00331 0.00292
F10 -0.00636 -0.00298 0.00343
F11 0.00558 0.00148 -0.00164
F12 0.00428 -0.00611 0.00805
F13 -0.00345 0.00418 -0.00552
F14 -0.00189 0.00307 0.00362
F15 0.00145 0.00300 -0.00138
F16 0.00173 -0.00139 0.00241
F17 -0.00083 0.00576 0.00894
F18 0.00269 -0.00092 0.00558
F19 0.00180 -0.00907 0.00093
F20 -0.00640 -0.00144 0.00116
F21 -0.01685 -0.00873 0.01397
F22 -0.00199 0.00578 0.00508
F23 -0.00446 -0.00814 -0.00909
F24 0.13237 0.07265 -0.09484
F25 0.00244 0.00445 -0.00301
F26 -0.03407 0.00363 -0.00578
F27 -0.00362 0.00119 -0.00092
F28 0.00222 -0.01056 -0.00214
Pr1 0.00224 0.00272 -0.00752
Pr2 -0.00062 0.00708 0.00362
Tb1 -0.02471 -0.02166 0.02235
Tb2 -0.00174 -0.00559 -0.00446
Hf1 0.00106 -0.00643 -0.00133
Hf2 0.00070 0.00388 -0.01155
Hf3 -0.00244 0.00949 0.00581
Hf4 -0.04212 -0.03952 0.05937

F24 moved by 0.00003 0.01500 -0.00001
F1 -0.00453 0.00301 -0.01355
F2 -0.00034 0.01143 -0.00006
F3 0.00060 -0.00076 -0.00135
F4 0.00480 0.00051 0.00113
F5 0.00208 0.00174 -0.00258
F6 -0.00109 0.00100 0.00457
F7 0.00893 0.00242 -0.00676
F8 -0.00146 0.00162 -0.00112
F9 -0.00066 0.00210 -0.00046
F10 -0.00316 0.00039 -0.00144
F11 0.00456 0.00277 -0.00040
F12 0.00107 -0.00198 0.00164
F13 -0.00308 0.00556 -0.00468
F14 -0.00182 0.00011 0.00061
F15 -0.00989 0.00442 -0.01192
F16 0.00162 -0.00403 0.00039
F17 -0.00306 -0.01033 -0.00010
F18 0.00181 -0.00172 0.00400
F19 -0.00321 0.00310 0.00063
F20 -0.00546 -0.00201 -0.00051
F21 0.01339 0.01219 -0.01860
F22 0.00015 -0.00569 -0.00084
F23 0.00853 0.01151 0.01128
F24 -0.07797 -0.08990 0.08064
F25 0.00088 0.00329 -0.00167
F26 0.01228 -0.00984 0.00693
F27 -0.00191 0.00035 0.00043
F28 0.00735 0.02063 0.00224
Pr1 -0.00153 -0.00100 0.01035
Pr2 0.00104 -0.01833 -0.00397
Tb1 0.01940 0.02471 -0.01462
Tb2 -0.00111 0.00243 0.00277
Hf1 0.00176 -0.00018 0.00179
Hf2 -0.00099 -0.00323 0.00767
Hf3 -0.00304 -0.00691 -0.00721
Hf4 0.03404 0.04063 -0.04520

F24 moved by -0.00003 -0.01500 0.00001
F1 0.00083 -0.00062 0.00527
F2 -0.00374 -0.00642 -0.00213
F3 0.00057 -0.00355 -0.00025
F4 0.00555 -0.00395 -0.00035
F5 0.00096 0.00447 -0.00009
F6 -0.00210 -0.00409 0.00357
F7 0.00192 0.00103 0.00749
F8 -0.00152 -0.00633 -0.00293
F9 -0.00050 0.00221 0.00203
F10 -0.00655 -0.00324 0.00371
F11 0.00517 0.00011 -0.00189
F12 0.00468 -0.00647 0.00836
F13 -0.00269 0.00292 -0.00534
F14 -0.00177 0.00309 0.00346
F15 -0.00043 -0.00093 0.01123
F16 0.00237 -0.00091 0.00178
F17 0.00151 0.00689 -0.00132
F18 0.00188 -0.00071 0.00422
F19 0.00019 -0.00925 0.00200
F20 -0.00537 -0.00143 -0.00030
F21 -0.01013 -0.00916 0.01038
F22 0.00344 0.00249 -0.00322
F23 -0.00674 -0.00797 -0.00974
F24 0.07525 0.08229 -0.07706
F25 0.00228 0.00420 -0.00347
F26 -0.00688 0.00868 -0.00602
F27 -0.00343 0.00083 -0.00134
F28 -0.00458 -0.01627 0.00194
Pr1 0.00058 0.00297 -0.00903
Pr2 -0.00007 0.01630 0.00273
Tb1 -0.01556 -0.02132 0.01115
Tb2 -0.00168 -0.00546 0.00012
Hf1 0.00009 -0.00121 0.00441
Hf2 -0.00089 0.00458 -0.01382
Hf3 -0.00212 0.01319 0.00719
Hf4 -0.03051 -0.04696 0.04724

F24 moved by 0.00003 0.00437 0.01435
F1 0.00099 -0.00627 0.00966
F2 -0.00772 -0.00275 -0.00526
F3 0.00073 -0.00304 -0.00032
F4 0.00428 -0.00137 -0.00169
F5 0.00136 0.00384 0.00105
F6 -0.00053 -0.00140 0.00174
F7 0.00379 0.00074 0.00359
F8 -0.00156 -0.00360 -0.00174
F9 -0.00065 0.00429 0.00427
F10 -0.00688 -0.00357 0.00455
F11 0.00495 0.00268 -0.00105
F12 0.00524 -0.00689 0.00932
F13 -0.00342 0.00504 -0.00550
F14 -0.00163 0.00365 0.00475
F15 -0.00047 -0.00595 0.00991
F16 0.00190 -0.00148 0.00336
F17 -0.00588 0.00380 0.01286
F18 0.00322 -0.00091 0.00711
F19 0.00006 -0.00672 -0.00006
F20 -0.00692 -0.00132 0.00273
F21 -0.01132 -0.00672 0.01395
F22 -0.00392 0.00512 0.00585
F23 0.00657 0.00803 0.00000
F24 0.06945 0.04749 -0.12057
F25 0.00181 0.00449 -0.00179
F26 -0.00590 0.00300 -0.01162
F27 -0.00294 0.00133 0.00010
F28 0.00373 -0.00289 -0.00723
Pr1 0.00053 0.00375 -0.01149
Pr2 -0.00002 0.00277 0.00565
Tb1 0.00075 0.00248 0.01610
Tb2 -0.00172 -0.00612 -0.00919
Hf1 0.00224 -0.00940 -0.00584
Hf2 -0.00341 0.00659 -0.01690
Hf3 -0.00269 0.00065 0.00207
Hf4 -0.04400 -0.03933 0.08162

F24 moved by -0.00003 -0.00437 -0.01435
F1 -0.00468 0.00890 -0.01816
F2 0.00379 0.00765 0.00311
F3 0.00043 -0.00125 -0.00124
F4 0.00606 -0.00208 0.00244
F5 0.00169 0.00236 -0.00371
F6 -0.00265 -0.00170 0.00638
F7 0.00700 0.00270 -0.00271
F8 -0.00141 -0.00116 -0.00233
F9 -0.00051 0.00001 -0.00269
F10 -0.00284 0.00071 -0.00227
F11 0.00476 0.00016 -0.00121
F12 0.00052 -0.00157 0.00069
F13 -0.00232 0.00340 -0.00449
F14 -0.00197 -0.00043 -0.00067
F15 -0.00980 0.00923 -0.01055
F16 0.00208 -0.00346 -0.00118
F17 0.00411 -0.00714 -0.01388
F18 0.00047 -0.00153 0.00112
F19 -0.00310 0.00049 0.00274
F20 -0.00391 -0.00213 -0.00353
F21 0.01447 0.00983 -0.02192
F22 0.00770 -0.00841 -0.01008
F23 -0.00488 -0.00454 0.00135
F24 -0.07012 -0.05252 0.12363
F25 0.00139 0.00303 -0.00338
F26 0.01125 -0.00414 0.01246
F27 -0.00242 -0.00012 -0.00105
F28 -0.00070 0.00767 0.01124
Pr1 -0.00147 -0.00174 0.01276
Pr2 0.00096 -0.00471 -0.00695
Tb1 0.00203 0.00063 -0.01902
Tb2 -0.00108 0.00302 0.01204
Hf1 -0.00040 0.00814 0.01203
Hf2 0.00161 -0.00529 0.01070
Hf3 -0.00246 0.00570 -0.00193
Hf4 0.04641 0.03028 -0.07971

F26 moved by 0.01500 0.00000 0.00000
F1 0.00221 0.00119 -0.00061
F2 -0.00636 0.00133 -0.00266
F3 0.00059 -0.00261 -0.00039
F4 0.00585 -0.00297 -0.00042
F5 0.00123 0.00397 0.00060
F6 -0.00192 -0.00258 0.00318
F7 0.00212 0.00080 0.00431
F8 -0.00120 -0.00567 -0.00281
F9 -0.00056 0.00391 0.00351
F10 -0.00620 -0.00281 0.00320
F11 0.00581 0.00164 -0.00173
F12 0.00433 -0.00595 0.00758
F13 -0.00360 0.00476 -0.00513
F14 -0.00183 0.00271 0.00341
F15 0.02720 -0.00471 0.01346
F16 0.00196 -0.00133 0.00215
F17 -0.00009 0.00795 0.00847
F18 0.00299 -0.00094 0.00599
F19 0.00302 -0.01164 -0.00055
F20 -0.00653 -0.00148 0.00140
F21 -0.00558 -0.00194 0.00255
F22 0.00474 0.00527 0.00945
F23 0.00487 -0.01055 -0.00762
F24 0.03514 0.00585 -0.00944
F25 0.00254 0.00452 -0.00308
F26 -0.18243 0.05979 -0.10813
F27 -0.00373 0.00127 -0.00098
F28 0.00504 -0.01335 -0.00375
Pr1 -0.00130 0.00293 -0.00905
Pr2 -0.00026 0.00635 0.00382
Tb1 0.00350 -0.00138 0.00760
Tb2 -0.00131 -0.00560 -0.00482
Hf1 0.00015 -0.00765 -0.00332
Hf2 -0.00011 0.00345 -0.01051
Hf3 -0.00302 0.00983 0.00638
Hf4 0.11273 -0.04433 0.08799

F26 moved by -0.01500 0.00000 0.00000
F1 -0.00591 0.00124 -0.00761
F2 0.00237 0.00346 0.00055
F3 0.00057 -0.00170 -0.00118
F4 0.00448 -0.00048 0.00118
F5 0.00181 0.00226 -0.00324
F6 -0.00125 -0.00052 0.00493
F7 0.00874 0.00262 -0.00352
F8 -0.00177 0.00091 -0.00125
F9 -0.00060 0.00042 -0.00190
F10 -0.00353 -0.00006 -0.00091
F11 0.00390 0.00122 -0.00054
F12 0.00144 -0.00252 0.00244
F13 -0.00215 0.00372 -0.00486
F14 -0.00176 0.00050 0.00068
F15 -0.03701 0.00805 -0.01403
F16 0.00203 -0.00359 0.00003
F17 -0.00158 -0.01123 -0.00977
F18 0.00071 -0.00149 0.00225
F19 -0.00611 0.00548 0.00324
F20 -0.00430 -0.00196 -0.00219
F21 0.00857 0.00503 -0.01068
F22 -0.00107 -0.00850 -0.01360
F23 -0.00323 0.01408 0.00903
F24 -0.03803 -0.01316 0.01440
F25 0.00064 0.00299 -0.00207
F26 0.17967 -0.05845 0.10260
F27 -0.00162 -0.00007 0.00005
F28 -0.00211 0.01788 0.00770
Pr1 0.00032 -0.00093 0.01022
Pr2 0.00125 -0.00829 -0.00506
Tb1 -0.00140 0.00524 -0.01125
Tb2 -0.00148 0.00251 0.00765
Hf1 0.00167 0.00628 0.00943
Hf2 -0.00174 -0.00210 0.00427
Hf3 -0.00216 -0.00349 -0.00627
Hf4 -0.09937 0.03466 -0.08072

F26 moved by 0.00003 0.01500 -0.00001
F1 -0.00633 0.00091 -0.00916
F2 0.00323 0.01732 -0.00526
F3 0.00063 -0.00109 -0.00148
F4 0.00452 0.00038 0.00082
F5 0.00198 0.00188 -0.00231
F6 -0.00118 0.00106 0.00432
F7 0.00796 0.00209 -0.00358
F8 -0.00169 0.00135 -0.00128
F9 -0.00059 0.00207 -0.00016
F10 -0.00355 -0.00009 -0.00078
F11 0.00482 0.00237 -0.00070
F12 0.00148 -0.00252 0.00245
F13 -0.00291 0.00568 -0.00404
F14 -0.00179 0.00057 0.00100
F15 -0.01538 0.00694 -0.00821
F16 0.00168 -0.00385 0.00064
F17 0.00257 -0.00823 0.00013
F18 0.00196 -0.00166 0.00417
F19 -0.00484 0.00479 0.00259
F20 -0.00548 -0.00201 -0.00036
F21 0.00131 0.00378 -0.01358
F22 0.00338 -0.00635 0.00021
F23 -0.00670 0.01625 0.01028
F24 -0.00594 -0.01305 0.00916
F25 0.00099 0.00351 -0.00174
F26 0.06223 -0.07666 0.04647
F27 -0.00200 0.00048 0.00035
F28 -0.00742 0.01484 0.00332
Pr1 -0.00117 -0.00041 0.00908
Pr2 0.00088 -0.01625 -0.00379
Tb1 -0.00967 0.02958 -0.01927
Tb2 -0.00119 0.00157 0.00190
Hf1 0.00030 0.00025 0.00118
Hf2 -0.00134 -0.00206 0.00505
Hf3 -0.00227 -0.00718 -0.00614
Hf4 -0.01849 0.02376 -0.02127

F26 moved by -0.00003 -0.01500 0.00001
F1 0.00254 0.00151 0.00085
F2 -0.00708 -0.01201 0.00294
F3 0.00054 -0.00321 -0.00012
F4 0.00583 -0.00382 -0.00004
F5 0.00107 0.00431 -0.00037
F6 -0.00201 -0.00415 0.00383
F7 0.00290 0.00135 0.00434
F8 -0.00130 -0.00604 -0.00277
F9 -0.00058 0.00223 0.00172
F10 -0.00615 -0.00275 0.00304
F11 0.00491 0.00050 -0.00159
F12 0.00426 -0.00592 0.00753
F13 -0.00286 0.00280 -0.00599
F14 -0.00180 0.00263 0.00306
F15 0.00477 -0.00349 0.00728
F16 0.00230 -0.00110 0.00152
F17 -0.00417 0.00474 -0.00152
F18 0.00173 -0.00078 0.00404
F19 0.00179 -0.01095 0.00008
F20 -0.00534 -0.00143 -0.00044
F21 0.00192 -0.00064 0.00552
F22 0.00024 0.00315 -0.00425
F23 0.00802 -0.01247 -0.00867
F24 0.00259 0.00542 -0.00392
F25 0.00218 0.00399 -0.00340
F26 -0.05554 0.07318 -0.04427
F27 -0.00333 0.00070 -0.00126
F28 0.01066 -0.01022 0.00082
Pr1 0.00024 0.00236 -0.00769
Pr2 0.00005 0.01420 0.00253
Tb1 0.01133 -0.02529 0.01503
Tb2 -0.00160 -0.00459 0.00101
Hf1 0.00155 -0.00162 0.00505
Hf2 -0.00051 0.00338 -0.01114
Hf3 -0.00289 0.01344 0.00609
Hf4 0.02375 -0.02941 0.02119

F26 moved by 0.00003 0.00437 0.01435
F1 0.00075 0.00017 -0.00066
F2 -0.00454 -0.00209 -0.00345
F3 0.00053 -0.00222 0.00008
F4 0.00416 -0.00129 -0.00176
F5 0.00131 0.00388 0.00103
F6 -0.00054 -0.00123 0.00161
F7 0.00320 0.00017 0.00375
F8 -0.00156 -0.00371 -0.00201
F9 -0.00057 0.00486 0.00476
F10 -0.00650 -0.00301 0.00376
F11 0.00539 0.00233 -0.00120
F12 0.00463 -0.00623 0.00832
F13 -0.00334 0.00561 -0.00484
F14 -0.00182 0.00297 0.00413
F15 0.00972 -0.00267 0.01191
F16 0.00222 -0.00145 0.00346
F17 0.00489 0.00405 0.00815
F18 0.00366 -0.00107 0.00750
F19 0.00159 -0.01037 -0.00056
F20 -0.00708 -0.00143 0.00293
F21 0.00204 -0.00507 0.00486
F22 0.01035 0.00660 0.01526
F23 -0.00358 0.00933 -0.00131
F24 0.00323 -0.00026 -0.00945
F25 0.00186 0.00454 -0.00203
F26 -0.08209 0.02162 -0.09309
F27 -0.00298 0.00134 -0.00009
F28 -0.00124 -0.00269 -0.00671
Pr1 0.00014 0.00393 -0.01149
Pr2 0.00018 0.00122 0.00479
Tb1 0.00317 0.00356 0.01610
Tb2 -0.00181 -0.00562 -0.00842
Hf1 -0.00028 -0.01073 -0.00809
Hf2 -0.00014 0.00415 -0.01298
Hf3 -0.00228 0.00064 0.00290
Hf4 0.05730 -0.01984 0.06284

F26 moved by -0.00003 -0.00437 -0.01435
F1 -0.00442 0.00227 -0.00754
F2 0.00054 0.00696 0.00133
F3 0.00063 -0.00209 -0.00165
F4 0.00618 -0.00215 0.00252
F5 0.00174 0.00232 -0.00370
F6 -0.00264 -0.00186 0.00651
F7 0.00763 0.00328 -0.00294
F8 -0.00142 -0.00104 -0.00207
F9 -0.00060 -0.00058 -0.00320
F10 -0.00322 0.00015 -0.00149
F11 0.00431 0.00051 -0.00105
F12 0.00113 -0.00223 0.00168
F13 -0.00241 0.00283 -0.00515
F14 -0.00177 0.00026 -0.00005
F15 -0.02009 0.00615 -0.01261
F16 0.00176 -0.00350 -0.00129
F17 -0.00629 -0.00742 -0.00937
F18 0.00002 -0.00136 0.00071
F19 -0.00466 0.00421 0.00323
F20 -0.00375 -0.00202 -0.00374
F21 0.00119 0.00803 -0.01288
F22 -0.00712 -0.00998 -0.01992
F23 0.00509 -0.00581 0.00266
F24 -0.00651 -0.00726 0.01464
F25 0.00133 0.00298 -0.00314
F26 0.08566 -0.02190 0.09400
F27 -0.00238 -0.00014 -0.00085
F28 0.00416 0.00747 0.01077
Pr1 -0.00107 -0.00192 0.01281
Pr2 0.00076 -0.00319 -0.00611
Tb1 -0.00059 -0.00027 -0.01914
Tb2 -0.00098 0.00254 0.01130
Hf1 0.00215 0.00953 0.01433
Hf2 -0.00172 -0.00284 0.00678
Hf3 -0.00287 0.00567 -0.00279
Hf4 -0.04979 0.01239 -0.06259

Pr1 moved by 0.01500 0.00000 0.00000
F1 -0.00511 0.00215 -0.00578
F2 -0.00215 0.00223 -0.00126
F3 -0.00244 -0.00317 -0.00196
F4 0.00483 -0.00191 -0.00021
F5 0.04216 -0.01424 -0.01148
F6 -0.00072 -0.00075 0.00367
F7 0.00443 0.00251 -0.00086
F8 0.00458 -0.00223 -0.00275
F9 0.00683 0.00092 0.00163
F10 -0.00420 0.00913 -0.00587
F11 0.00506 0.00128 -0.00062
F12 0.02870 -0.02502 0.01098
F13 -0.00255 0.00397 -0.00462
F14 -0.00417 0.00529 0.00310
F15 -0.00141 -0.00073 0.01541
F16 0.01236 0.02597 -0.00293
F17 -0.00626 -0.00275 -0.00374
F18 0.00462 0.00072 0.00697
F19 -0.00143 -0.00332 0.00132
F20 -0.00697 -0.00238 -0.00105
F21 0.01673 -0.00812 -0.01645
F22 0.00214 -0.00141 -0.00180
F23 0.00128 0.00102 -0.00003
F24 -0.00430 -0.00481 0.00396
F25 0.00265 0.00428 -0.00324
F26 0.00187 -0.00131 0.00132
F27 -0.00339 0.00100 -0.00087
F28 -0.00132 0.00276 0.00293
Pr1 -0.19614 0.01800 0.00544
Pr2 0.00129 -0.00096 -0.00066
Tb1 0.00057 0.00185 -0.00093
Tb2 0.02564 -0.01655 0.00374
Hf1 -0.00526 0.00142 0.00191
Hf2 0.04364 -0.00607 0.00799
Hf3 -0.00733 0.00534 0.00228
Hf4 0.04577 0.00588 -0.00553

Pr1 moved by -0.01500 0.00000 0.00000
F1 0.00139 0.00029 -0.00247
F2 -0.00184 0.00270 -0.00092
F3 0.00360 -0.00114 0.00029
F4 0.00547 -0.00154 0.00094
F5 -0.04348 0.02304 0.00973
F6 -0.00243 -0.00234 0.00442
F7 0.00641 0.00094 0.00163
F8 -0.00759 -0.00252 -0.00134
F9 -0.00799 0.00353 -0.00008
F10 -0.00595 -0.01278 0.00885
F11 0.00463 0.00158 -0.00164
F12 -0.02061 0.01460 0.00041
F13 -0.00319 0.00450 -0.00536
F14 0.00056 -0.00206 0.00096
F15 -0.00929 0.00441 -0.01718
F16 -0.00832 -0.02995 0.00507
F17 0.00468 -0.00073 0.00246
F18 -0.00101 -0.00316 0.00118
F19 -0.00162 -0.00290 0.00134
F20 -0.00379 -0.00105 0.00021
F21 -0.01175 0.01111 0.00650
F22 0.00145 -0.00174 -0.00225
F23 0.00030 0.00236 0.00134
F24 0.00110 -0.00271 0.00121
F25 0.00048 0.00318 -0.00188
F26 0.00349 0.00010 -0.00038
F27 -0.00188 0.00017 -0.00002
F28 0.00427 0.00200 0.00116
Pr1 0.19596 -0.01735 -0.00415
Pr2 -0.00035 -0.00102 -0.00057
Tb1 0.00222 0.00122 -0.00191
Tb2 -0.02870 0.01403 -0.00088
Hf1 0.00713 -0.00307 0.00416
Hf2 -0.04524 0.00709 -0.01379
Hf3 0.00215 0.00127 -0.00207
Hf4 -0.04028 -0.01207 0.00500

Pr1 moved by 0.00003 0.01500 -0.00001
F1 0.00310 -0.00396 0.00562
F2 -0.00185 0.00208 0.00042
F3 -0.00008 0.00680 0.00650
F4 0.00221 -0.00510 -0.00449
F5 -0.03325 0.02901 0.00374
F6 0.00118 -0.00358 -0.00127
F7 -0.00064 -0.00221 0.00992
F8 0.00482 0.02142 0.00501
F9 0.00013 0.01373 0.00992
F10 -0.00058 0.02491 -0.00818
F11 0.00890 0.00451 -0.00645
F12 -0.02179 0.01804 0.00021
F13 -0.00667 0.00796 -0.01115
F14 -0.00221 -0.01759 -0.00312
F15 -0.00796 0.01199 -0.00682
F16 0.02158 0.07192 -0.00196
F17 -0.00198 -0.00043 0.00976
F18 0.00076 -0.00663 -0.00437
F19 -0.00131 -0.00259 0.00181
F20 -0.00435 -0.00570 -0.00944
F21 0.00325 0.01549 -0.00579
F22 0.00168 -0.00911 -0.00577
F23 0.00069 -0.00905 -0.00234
F24 -0.00330 -0.00570 0.00602
F25 -0.00649 -0.01354 0.00663
F26 0.00457 -0.00196 0.00391
F27 0.00463 -0.01461 0.00648
F28 0.00164 0.00824 0.00356
Pr1 0.01623 -0.27709 0.00349
Pr2 0.00051 -0.00893 0.00480
Tb1 0.00117 0.00968 -0.01171
Tb2 0.01502 0.05882 0.00447
Hf1 -0.00051 0.00981 0.03934
Hf2 0.00916 0.02218 -0.04849
Hf3 -0.00541 0.07016 0.01925
Hf4 -0.00284 -0.01897 -0.01950

Pr1 moved by -0.00003 -0.01500 0.00001
F1 -0.00678 0.00638 -0.01385
F2 -0.00214 0.00287 -0.00259
F3 0.00125 -0.01115 -0.00808
F4 0.00819 0.00165 0.00536
F5 0.03455 -0.02214 -0.00610
F6 -0.00442 0.00046 0.00951
F7 0.01145 0.00562 -0.00914
F8 -0.00818 -0.03011 -0.01129
F9 -0.00128 -0.00926 -0.00775
F10 -0.01041 -0.02926 0.01204
F11 0.00081 -0.00164 0.00417
F12 0.02892 -0.02700 0.01051
F13 0.00092 0.00052 0.00115
F14 -0.00139 0.02072 0.00711
F15 -0.00254 -0.00863 0.00599
F16 -0.01455 -0.07039 0.00400
F17 0.00036 -0.00281 -0.01098
F18 0.00291 0.00424 0.01244
F19 -0.00174 -0.00362 0.00087
F20 -0.00645 0.00229 0.00851
F21 -0.00001 -0.01234 -0.00244
F22 0.00191 0.00593 0.00168
F23 0.00090 0.01254 0.00380
F24 0.00019 -0.00171 -0.00097
F25 0.00970 0.02104 -0.01172
F26 0.00069 0.00084 -0.00307
F27 -0.01000 0.01584 -0.00736
F28 0.00133 -0.00360 0.00042
Pr1 -0.01835 0.27851 -0.00308
Pr2 0.00044 0.00702 -0.00617
Tb1 0.00161 -0.00672 0.00886
Tb2 -0.01762 -0.06188 -0.00149
Hf1 0.00236 -0.01153 -0.03295
Hf2 -0.01103 -0.02061 0.04248
Hf3 0.00028 -0.06424 -0.01976
Hf4 0.00811 0.01220 0.01986

Pr1 moved by 0.00003 0.00437 0.01435
F1 -0.00516 0.00394 -0.01173
F2 -0.00179 0.00404 -0.00574
F3 0.00029 -0.00037 -0.00935
F4 0.00198 -0.00457 -0.00610
F5 -0.02029 0.01373 0.02013
F6 0.00182 -0.00459 -0.00301
F7 0.00868 0.00487 -0.00682
F8 0.00260 0.01728 0.01721
F9 0.00337 -0.00309 0.04456
F10 -0.01224 -0.01135 0.02134
F11 0.01201 0.00255 -0.01261
F12 0.01695 -0.01041 0.02181
F13 -0.00946 0.00641 -0.01823
F14 -0.00112 0.00495 0.00603
F15 0.00037 0.00293 0.04515
F16 0.00703 0.01915 0.01521
F17 -0.00254 0.00978 0.01126
F18 0.00532 -0.00777 0.00555
F19 -0.00127 -0.00134 -0.00442
F20 -0.00907 -0.00786 0.00077
F21 -0.01584 0.01222 0.01736
F22 0.00090 -0.01495 -0.01372
F23 0.00095 -0.00108 -0.00516
F24 0.00573 0.00489 -0.01136
F25 -0.00483 -0.00443 0.00733
F26 -0.00599 0.00700 -0.01309
F27 0.00368 -0.00682 0.00787
F28 0.00058 -0.00759 -0.01053
Pr1 0.00916 -0.07680 -0.25797
Pr2 0.00044 0.00191 0.03159
Tb1 0.00093 -0.00563 0.02605
Tb2 0.00097 0.01857 -0.02954
Hf1 0.00074 0.05026 0.05454
Hf2 -0.00680 -0.02259 0.00919
Hf3 -0.00479 0.04488 0.00758
Hf4 0.01667 -0.03813 0.04884

Pr1 moved by -0.00003 -0.00437 -0.01435
F1 0.00155 -0.00156 0.00365
F2 -0.00219 0.00092 0.00357
F3 0.00087 -0.00378 0.00788
F4 0.00834 0.00118 0.00683
F5 0.02280 -0.00721 -0.02299
F6 -0.00499 0.00158 0.01109
F7 0.00204 -0.00144 0.00774
F8 -0.00579 -0.02461 -0.02223
F9 -0.00422 0.00882 -0.03772
F10 0.00200 0.00782 -0.01869
F11 -0.00226 0.00030 0.01031
F12 -0.01080 0.00153 -0.01170
F13 0.00368 0.00204 0.00821
F14 -0.00247 -0.00178 -0.00191
F15 -0.01259 0.00141 -0.04963
F16 -0.00274 -0.02360 -0.01325
F17 0.00098 -0.01330 -0.01276
F18 -0.00152 0.00524 0.00281
F19 -0.00178 -0.00482 0.00707
F20 -0.00187 0.00432 -0.00144
F21 0.02082 -0.00906 -0.02686
F22 0.00269 0.01163 0.00963
F23 0.00063 0.00449 0.00647
F24 -0.00890 -0.01244 0.01652
F25 0.00806 0.01202 -0.01257
F26 0.01133 -0.00824 0.01403
F27 -0.00908 0.00810 -0.00889
F28 0.00242 0.01230 0.01460
Pr1 -0.00951 0.07904 0.26021
Pr2 0.00050 -0.00401 -0.03286
Tb1 0.00185 0.00873 -0.02900
Tb2 -0.00391 -0.02194 0.03223
Hf1 0.00114 -0.05086 -0.04804
Hf2 0.00494 0.02398 -0.01607
Hf3 -0.00033 -0.03898 -0.00733
Hf4 -0.01168 0.03220 -0.04889

Tb1 moved by 0.01500 0.00000 0.00000
F1 0.00542 0.01052 -0.00207
F2 0.05652 0.02466 0.01200
F3 -0.00487 -0.00116 0.00263
F4 0.00342 -0.00098 0.00061
F5 0.00134 0.00331 -0.00120
F6 0.00125 -0.00318 0.00139
F7 0.00986 0.00289 -0.01201
F8 -0.00112 -0.00254 -0.00234
F9 -0.00009 0.00266 0.00123
F10 -0.00590 -0.00067 -0.00001
F11 0.00378 0.00044 -0.00015
F12 0.00010 -0.00299 0.00330
F13 -0.00160 0.00389 -0.00427
F14 -0.00442 0.00123 0.00128
F15 -0.00641 0.00070 0.00123
F16 0.00208 -0.00224 0.00110
F17 -0.00353 -0.00071 0.00019
F18 0.00246 -0.00193 0.00426
F19 0.01327 -0.03124 0.00566
F20 -0.00558 -0.00153 0.00005
F21 -0.00173 0.00012 -0.00222
F22 0.01024 -0.00095 -0.00105
F23 0.01106 0.00359 0.00157
F24 0.02435 0.01261 -0.00256
F25 0.00192 0.00404 -0.00299
F26 0.00544 -0.01157 0.00606
F27 -0.00258 0.00080 -0.00095
F28 -0.00107 -0.00170 0.00076
Pr1 -0.00129 0.00078 0.00024
Pr2 0.02775 0.01555 -0.00309
Tb1 -0.22650 -0.01911 -0.00493
Tb2 -0.00065 -0.00166 0.00158
Hf1 -0.00340 -0.00108 0.00166
Hf2 0.04618 -0.00822 0.00231
Hf3 -0.00826 0.00070 0.00123
Hf4 0.05255 0.00497 -0.01048

Tb1 moved by -0.01500 0.00000 0.00000
F1 -0.01104 -0.00822 -0.00791
F2 -0.05489 -0.01644 -0.01297
F3 0.00604 -0.00319 -0.00413
F4 0.00685 -0.00245 0.00012
F5 0.00171 0.00288 -0.00148
F6 -0.00437 0.00009 0.00667
F7 0.00151 0.00078 0.01165
F8 -0.00186 -0.00214 -0.00170
F9 -0.00107 0.00158 0.00030
F10 -0.00382 -0.00219 0.00231
F11 0.00586 0.00238 -0.00209
F12 0.00568 -0.00547 0.00672
F13 -0.00410 0.00452 -0.00571
F14 0.00086 0.00202 0.00283
F15 -0.00395 0.00276 -0.00204
F16 0.00191 -0.00271 0.00106
F17 0.00195 -0.00272 -0.00163
F18 0.00119 -0.00050 0.00393
F19 -0.01637 0.02609 -0.00303
F20 -0.00520 -0.00192 -0.00088
F21 0.00494 0.00299 -0.00593
F22 -0.00658 -0.00231 -0.00309
F23 -0.00949 -0.00001 -0.00016
F24 -0.03048 -0.02230 0.00953
F25 0.00124 0.00347 -0.00215
F26 0.00054 0.00942 -0.00426
F27 -0.00275 0.00040 0.00004
F28 0.00406 0.00647 0.00329
Pr1 0.00036 0.00122 0.00107
Pr2 -0.02657 -0.01700 0.00181
Tb1 0.22762 0.02051 0.00119
Tb2 -0.00215 -0.00140 0.00134
Hf1 0.00528 0.00007 0.00471
Hf2 -0.04837 0.00965 -0.00900
Hf3 0.00310 0.00532 -0.00130
Hf4 -0.04764 -0.01162 0.01088

Tb1 moved by 0.00003 0.01500 -0.00001
F1 -0.00375 0.01743 -0.00563
F2 0.03554 0.03339 0.00488
F3 0.00148 -0.00025 0.00918
F4 0.00403 -0.00464 -0.00836
F5 0.00139 0.00278 -0.00014
F6 -0.00037 -0.00598 -0.00458
F7 0.00687 0.01431 -0.00261
F8 -0.00135 -0.00960 -0.00579
F9 -0.00019 -0.00959 -0.00204
F10 -0.00648 -0.00242 0.00443
F11 -0.00269 -0.01314 0.00552
F12 0.00441 -0.00578 0.00812
F13 0.00533 -0.01338 0.00416
F14 -0.00193 0.00708 0.00349
F15 0.00106 -0.00227 0.00917
F16 0.00171 -0.00185 0.00119
F17 -0.00042 0.00697 0.00625
F18 -0.00112 -0.00264 -0.00123
F19 -0.02248 0.08362 -0.00272
F20 -0.00217 -0.00443 -0.00556
F21 -0.00307 -0.00391 0.00543
F22 -0.00235 0.01978 0.00189
F23 0.00062 0.01366 0.00282
F24 0.02205 0.01907 -0.00318
F25 0.00564 0.00769 -0.00855
F26 0.00006 0.02603 -0.00510
F27 -0.00672 0.00369 -0.00565
F28 0.00183 -0.01671 -0.00272
Pr1 -0.00015 0.00915 -0.00939
Pr2 -0.01486 0.05943 0.00228
Tb1 -0.01793 -0.29318 0.00244
Tb2 -0.00153 -0.00925 0.00696
Hf1 0.00359 0.06508 0.02545
Hf2 0.00389 -0.01679 -0.02094
Hf3 -0.00149 0.01120 0.03562
Hf4 -0.00845 0.01545 -0.04507

Tb1 moved by -0.00003 -0.01500 0.00001
F1 -0.00002 -0.01497 -0.00272
F2 -0.03758 -0.02778 -0.00671
F3 -0.00030 -0.00387 -0.01063
F4 0.00628 0.00123 0.00901
F5 0.00166 0.00344 -0.00251
F6 -0.00279 0.00293 0.01256
F7 0.00407 -0.01092 0.00341
F8 -0.00164 0.00490 0.00172
F9 -0.00098 0.01394 0.00373
F10 -0.00316 -0.00035 -0.00224
F11 0.01243 0.01602 -0.00775
F12 0.00129 -0.00259 0.00179
F13 -0.01112 0.02184 -0.01411
F14 -0.00166 -0.00395 0.00052
F15 -0.01138 0.00569 -0.00994
F16 0.00228 -0.00308 0.00102
F17 -0.00117 -0.01043 -0.00761
F18 0.00487 0.00018 0.00956
F19 0.01594 -0.08199 0.00516
F20 -0.00872 0.00098 0.00486
F21 0.00624 0.00698 -0.01356
F22 0.00616 -0.02720 -0.00839
F23 0.00095 -0.01002 -0.00094
F24 -0.02653 -0.02694 0.00902
F25 -0.00247 -0.00017 0.00340
F26 0.00672 -0.02884 0.00763
F27 0.00138 -0.00248 0.00472
F28 0.00116 0.02136 0.00669
Pr1 -0.00078 -0.00725 0.01067
Pr2 0.01564 -0.06138 -0.00344
Tb1 0.02215 0.29432 -0.00583
Tb2 -0.00127 0.00626 -0.00419
Hf1 -0.00176 -0.06678 -0.01983
Hf2 -0.00586 0.01769 0.01515
Hf3 -0.00365 -0.00526 -0.03541
Hf4 0.01361 -0.02148 0.04515

Tb1 moved by 0.00003 0.00437 0.01435
F1 0.00976 0.01195 0.01420
F2 0.02273 0.01549 0.02366
F3 0.00225 0.01002 0.01077
F4 0.00910 -0.00788 0.00122
F5 0.00128 0.00436 -0.00587
F6 -0.00506 -0.00823 0.00541
F7 0.00272 0.00598 0.04170
F8 -0.00056 -0.01624 -0.01302
F9 -0.00059 -0.00197 -0.00500
F10 0.00383 0.00688 -0.01217
F11 -0.00160 -0.00624 0.00672
F12 -0.00415 0.00455 -0.00910
F13 0.00364 -0.00470 0.00479
F14 -0.00103 -0.00834 -0.01046
F15 -0.00843 0.00545 -0.00772
F16 0.00167 -0.00095 -0.00468
F17 -0.00067 -0.00043 -0.00901
F18 -0.00154 -0.00404 -0.00301
F19 -0.00653 0.02136 0.01773
F20 -0.00219 -0.00478 -0.00708
F21 0.00516 0.00477 -0.01172
F22 -0.00065 0.01623 0.01747
F23 -0.00144 -0.00874 0.02567
F24 -0.01837 -0.00956 0.02221
F25 0.00844 0.00615 -0.01533
F26 0.01100 -0.00935 0.02138
F27 -0.00984 0.00192 -0.01196
F28 0.00083 0.00636 0.00574
Pr1 0.00010 -0.00641 0.02819
Pr2 -0.00166 0.01927 -0.03164
Tb1 -0.00807 -0.07968 -0.24668
Tb2 -0.00132 0.00152 0.03230
Hf1 0.00311 0.04391 0.01340
Hf2 -0.01574 -0.03357 0.04560
Hf3 -0.00318 0.05258 0.05266
Hf4 0.00699 -0.02763 0.01363

Tb1 moved by -0.00003 -0.00437 -0.01435
F1 -0.01517 -0.00952 -0.02378
F2 -0.02604 -0.01021 -0.02607
F3 -0.00111 -0.01442 -0.01249
F4 0.00135 0.00434 -0.00034
F5 0.00176 0.00187 0.00322
F6 0.00178 0.00503 0.00283
F7 0.01013 -0.00184 -0.04482
F8 -0.00241 0.01141 0.00896
F9 -0.00057 0.00627 0.00654
F10 -0.01354 -0.00979 0.01446
F11 0.01138 0.00917 -0.00908
F12 0.00991 -0.01304 0.01911
F13 -0.00946 0.01325 -0.01489
F14 -0.00258 0.01153 0.01455
F15 -0.00180 -0.00203 0.00708
F16 0.00232 -0.00396 0.00685
F17 -0.00091 -0.00286 0.00776
F18 0.00522 0.00167 0.01121
F19 0.00320 -0.02708 -0.01532
F20 -0.00862 0.00139 0.00625
F21 -0.00207 -0.00174 0.00374
F22 0.00435 -0.02229 -0.02274
F23 0.00281 0.01340 -0.01956
F24 0.01464 0.00153 -0.01690
F25 -0.00524 0.00137 0.01016
F26 -0.00511 0.00750 -0.02012
F27 0.00446 -0.00073 0.01102
F28 0.00215 -0.00165 -0.00164
Pr1 -0.00103 0.00844 -0.02701
Pr2 0.00273 -0.02157 0.03021
Tb1 0.01006 0.08386 0.24578
Tb2 -0.00147 -0.00469 -0.02945
Hf1 -0.00130 -0.04568 -0.00706
Hf2 0.01405 0.03526 -0.05183
Hf3 -0.00201 -0.04560 -0.05229
Hf4 -0.00184 0.02139 -0.01435

Hf1 moved by 0.01500 0.00000 0.00000
F1 -0.00290 0.00289 -0.00463
F2 -0.00351 0.00015 -0.00190
F3 -0.00580 -0.00393 -0.00229
F4 0.00577 -0.00203 0.00064
F5 -0.00297 0.00203 -0.00465
F6 -0.00257 0.00005 0.00298
F7 0.00523 0.00018 0.00005
F8 -0.00125 -0.00212 -0.00191
F9 0.01265 -0.00506 -0.00390
F10 -0.00518 -0.00158 0.00082
F11 0.11305 0.02535 -0.05770
F12 0.00254 -0.00385 0.00487
F13 0.03764 -0.02432 0.05090
F14 -0.00792 -0.00270 0.00239
F15 -0.00482 0.00185 0.00003
F16 0.00618 -0.00021 0.00786
F17 -0.00105 -0.00027 0.00144
F18 0.05905 -0.04363 0.06687
F19 0.00026 -0.00584 0.00309
F20 0.10856 0.03013 -0.04821
F21 0.00081 0.00170 -0.00335
F22 0.01439 0.01044 0.00453
F23 0.00114 0.00167 0.00096
F24 -0.00173 -0.00292 0.00371
F25 -0.00010 0.00370 -0.00518
F26 0.00194 -0.00123 -0.00060
F27 -0.00185 0.00018 0.00050
F28 -0.00331 0.00452 0.00585
Pr1 -0.00665 -0.00040 0.00097
Pr2 0.04484 0.00891 -0.00977
Tb1 -0.00294 0.00412 0.00002
Tb2 0.04596 0.00330 -0.01593
Hf1 -0.41278 -0.00100 0.00455
Hf2 0.00626 0.00341 -0.00041
Hf3 -0.00578 0.00260 0.00054
Hf4 0.00686 -0.00611 -0.00315

Hf1 moved by -0.01500 0.00000 0.00000
F1 -0.00086 -0.00045 -0.00363
F2 -0.00045 0.00480 -0.00028
F3 0.00698 -0.00023 0.00070
F4 0.00457 -0.00141 0.00013
F5 0.00594 0.00421 0.00205
F6 -0.00061 -0.00315 0.00516
F7 0.00566 0.00329 0.00071
F8 -0.00173 -0.00263 -0.00215
F9 -0.01409 0.01111 0.00644
F10 -0.00458 -0.00130 0.00147
F11 -0.11283 -0.02629 0.06239
F12 0.00325 -0.00463 0.00515
F13 -0.04223 0.03094 -0.05784
F14 0.00431 0.00585 0.00172
F15 -0.00554 0.00160 -0.00080
F16 -0.00211 -0.00467 -0.00564
F17 -0.00053 -0.00316 -0.00279
F18 -0.05740 0.04367 -0.06288
F19 -0.00333 -0.00035 -0.00044
F20 -0.10946 -0.03034 0.04103
F21 0.00239 0.00139 -0.00478
F22 -0.01124 -0.01534 -0.00959
F23 0.00044 0.00176 0.00042
F24 -0.00149 -0.00460 0.00146
F25 0.00326 0.00380 0.00003
F26 0.00345 0.00002 0.00156
F27 -0.00348 0.00101 -0.00141
F28 0.00630 0.00021 -0.00184
Pr1 0.00574 0.00245 0.00049
Pr2 -0.04403 -0.01111 0.00878
Tb1 0.00574 -0.00126 -0.00298
Tb2 -0.04859 -0.00625 0.01831
Hf1 0.41579 -0.00045 0.00227
Hf2 -0.00812 -0.00207 -0.00580
Hf3 0.00063 0.00371 -0.00052
Hf4 -0.00173 -0.00014 0.00311

Hf1 moved by 0.00003 0.01500 -0.00001
F1 0.00641 -0.01420 0.00180
F2 -0.00845 -0.01009 -0.00151
F3 0.00221 -0.02132 -0.00497
F4 0.00851 -0.00404 0.00638
F5 -0.00492 0.01608 -0.00510
F6 -0.00501 -0.00515 0.01143
F7 -0.00234 -0.01432 0.00634
F8 -0.00153 -0.00860 -0.00358
F9 -0.00440 0.13914 0.05249
F10 -0.01189 -0.01298 0.00314
F11 0.05107 0.03287 -0.02846
F12 0.00887 -0.01455 0.00713
F13 -0.03732 0.04917 -0.05776
F14 -0.00228 -0.01135 0.00231
F15 -0.01004 0.00500 -0.00745
F16 0.00847 0.01171 -0.00086
F17 -0.00082 0.00034 -0.00003
F18 -0.03538 0.04668 -0.04107
F19 0.00296 -0.02268 0.00607
F20 0.02600 0.02535 -0.01310
F21 0.00577 0.00454 -0.00986
F22 0.01196 0.13376 0.07046
F23 0.00090 -0.00276 -0.00253
F24 0.00421 -0.00324 -0.00678
F25 -0.00161 -0.00012 0.00482
F26 -0.00430 0.00035 -0.01041
F27 0.00010 -0.00211 0.00401
F28 0.00174 0.01187 0.00664
Pr1 0.00177 0.01175 0.05005
Pr2 -0.00607 0.02066 -0.03148
Tb1 0.00082 0.06751 0.02550
Tb2 -0.01025 -0.01886 -0.02920
Hf1 -0.00043 -0.46968 0.00415
Hf2 0.00182 0.06142 -0.01279
Hf3 -0.00216 0.01735 -0.01272
Hf4 0.00564 -0.01948 0.01694

Hf1 moved by -0.00003 -0.01500 0.00001
F1 -0.01004 0.01655 -0.01004
F2 0.00443 0.01498 -0.00071
F3 -0.00108 0.01700 0.00333
F4 0.00184 0.00059 -0.00562
F5 0.00800 -0.00998 0.00243
F6 0.00182 0.00204 -0.00331
F7 0.01309 0.01769 -0.00556
F8 -0.00145 0.00386 -0.00045
F9 0.00362 -0.14621 -0.05885
F10 0.00216 0.01010 -0.00078
F11 -0.04124 -0.02911 0.02615
F12 -0.00308 0.00606 0.00296
F13 0.03288 -0.04056 0.04953
F14 -0.00132 0.01471 0.00186
F15 -0.00031 -0.00155 0.00668
F16 -0.00450 -0.01673 0.00299
F17 -0.00076 -0.00378 -0.00138
F18 0.03794 -0.04928 0.04786
F19 -0.00593 0.01649 -0.00354
F20 -0.03750 -0.02949 0.01260
F21 -0.00259 -0.00145 0.00174
F22 -0.00741 -0.12553 -0.06642
F23 0.00069 0.00617 0.00384
F24 -0.00734 -0.00423 0.01186
F25 0.00483 0.00769 -0.01001
F26 0.00962 -0.00152 0.01129
F27 -0.00547 0.00335 -0.00496
F28 0.00123 -0.00710 -0.00252
Pr1 -0.00271 -0.00961 -0.04904
Pr2 0.00697 -0.02221 0.03025
Tb1 0.00200 -0.06436 -0.02801
Tb2 0.00747 0.01560 0.03237
Hf1 0.00126 0.46792 0.00123
Hf2 -0.00365 -0.06011 0.00635
Hf3 -0.00299 -0.01106 0.01281
Hf4 -0.00048 0.01308 -0.01695

Hf1 moved by 0.00003 0.00437 0.01435
F1 0.00824 -0.00683 0.01070
F2 -0.00260 0.00446 -0.00072
F3 0.00069 0.00336 0.01595
F4 -0.00133 0.00159 -0.01154
F5 -0.00123 -0.00184 -0.01265
F6 0.00509 0.00471 -0.01074
F7 -0.00375 -0.00676 0.01486
F8 -0.00145 -0.01038 -0.01042
F9 -0.00370 0.11128 0.06833
F10 -0.01264 -0.00979 0.00692
F11 -0.05948 -0.01169 0.05411
F12 0.00933 -0.01275 0.01043
F13 0.04313 -0.02883 0.08274
F14 -0.00274 0.01527 0.00860
F15 -0.01367 0.00302 -0.01681
F16 0.00606 -0.00495 -0.01490
F17 -0.00037 -0.01003 -0.01795
F18 0.05724 -0.03854 0.08725
F19 -0.00167 0.00012 0.00397
F20 -0.06283 -0.01218 0.04481
F21 0.00972 0.00306 -0.01982
F22 0.01029 0.10844 0.07726
F23 0.00086 -0.00284 -0.01046
F24 0.00433 -0.00492 -0.00869
F25 0.00877 0.01286 -0.01737
F26 -0.00546 -0.00222 -0.01334
F27 -0.00894 0.00754 -0.01139
F28 0.00185 -0.00585 -0.01127
Pr1 -0.00092 0.03852 0.05576
Pr2 0.00908 -0.03826 0.01606
Tb1 -0.00024 0.04252 0.00992
Tb2 0.00157 -0.02362 0.04658
Hf1 0.00091 -0.13590 -0.47734
Hf2 0.00245 0.00911 -0.04666
Hf3 -0.00302 -0.00553 0.04291
Hf4 0.00643 0.00788 0.05490

Hf1 moved by -0.00003 -0.00437 -0.01435
F1 -0.01192 0.00926 -0.01889
F2 -0.00140 0.00043 -0.00143
F3 0.00048 -0.00771 -0.01756
F4 0.01169 -0.00503 0.01234
F5 0.00435 0.00801 0.01001
F6 -0.00830 -0.00778 0.01888
F7 0.01458 0.01021 -0.01404
F8 -0.00153 0.00570 0.00637
F9 0.00279 -0.11589 -0.07036
F10 0.00296 0.00698 -0.00471
F11 0.06764 0.01368 -0.05649
F12 -0.00362 0.00435 -0.00050
F13 -0.04591 0.03438 -0.09002
F14 -0.00086 -0.01202 -0.00457
F15 0.00335 0.00042 0.01605
F16 -0.00227 -0.00001 0.01728
F17 -0.00123 0.00658 0.01658
F18 -0.05681 0.03890 -0.08152
F19 -0.00136 -0.00636 -0.00128
F20 0.05319 0.00942 -0.04529
F21 -0.00655 0.00005 0.01171
F22 -0.00605 -0.10265 -0.07756
F23 0.00073 0.00625 0.01185
F24 -0.00752 -0.00267 0.01386
F25 -0.00557 -0.00537 0.01220
F26 0.01079 0.00094 0.01425
F27 0.00359 -0.00637 0.01046
F28 0.00114 0.01066 0.01535
Pr1 -0.00004 -0.03694 -0.05461
Pr2 -0.00810 0.03628 -0.01766
Tb1 0.00304 -0.03921 -0.01294
Tb2 -0.00423 0.02084 -0.04336
Hf1 0.00069 0.13484 0.48283
Hf2 -0.00431 -0.00787 0.04058
Hf3 -0.00215 0.01183 -0.04289
Hf4 -0.00126 -0.01415 -0.05495

Hf3 moved by 0.01500 0.00000 0.00000
F1 -0.00255 0.00105 -0.00480
F2 -0.00538 0.00320 0.00200
F3 0.00054 -0.00389 -0.00307
F4 0.11468 -0.03173 0.04119
F5 -0.00017 0.00510 -0.00047
F6 0.05099 0.04468 -0.05501
F7 0.00567 0.00155 0.00011
F8 0.01258 -0.01860 -0.01016
F9 -0.00022 0.00217 0.00053
F10 -0.00553 -0.00097 0.00215
F11 0.00566 0.00166 -0.00172
F12 0.00259 -0.00526 0.00375
F13 -0.00460 0.00466 -0.00307
F14 -0.00723 -0.00038 -0.00163
F15 -0.00535 0.00284 -0.00025
F16 0.00414 0.00244 -0.00138
F17 -0.00876 -0.00023 0.00067
F18 0.00125 -0.00293 0.00623
F19 0.00265 -0.00475 -0.00378
F20 -0.00494 -0.00125 -0.00086
F21 0.00038 0.00002 -0.00348
F22 0.00205 -0.00163 -0.00207
F23 0.01370 0.00659 0.00541
F24 -0.00174 -0.00423 0.00261
F25 0.04482 0.03487 -0.05802
F26 0.00227 -0.00031 0.00069
F27 0.10785 -0.02233 0.06538
F28 -0.00291 0.00617 0.00176
Pr1 -0.00522 -0.00192 -0.00086
Pr2 0.04340 -0.00647 0.01554
Tb1 -0.00429 0.00266 -0.00225
Tb2 0.04875 -0.01274 0.00948
Hf1 -0.00228 -0.00024 0.00251
Hf2 0.00338 0.00375 0.00000
Hf3 -0.41555 0.00154 -0.00487
Hf4 0.00936 -0.00508 -0.00224

Hf3 moved by -0.01500 0.00000 0.00000
F1 -0.00115 0.00138 -0.00343
F2 0.00148 0.00178 -0.00413
F3 0.00063 -0.00041 0.00150
F4 -0.11465 0.03178 -0.04680
F5 0.00320 0.00112 -0.00221
F6 -0.05244 -0.04530 0.05941
F7 0.00516 0.00190 0.00069
F8 -0.01507 0.01217 0.00522
F9 -0.00095 0.00214 0.00106
F10 -0.00422 -0.00189 0.00015
F11 0.00404 0.00120 -0.00054
F12 0.00320 -0.00321 0.00626
F13 -0.00114 0.00380 -0.00693
F14 0.00363 0.00357 0.00566
F15 -0.00505 0.00062 -0.00054
F16 -0.00011 -0.00734 0.00354
F17 0.00716 -0.00301 -0.00202
F18 0.00244 0.00049 0.00201
F19 -0.00577 -0.00141 0.00646
F20 -0.00588 -0.00219 0.00006
F21 0.00285 0.00308 -0.00467
F22 0.00154 -0.00159 -0.00201
F23 -0.01199 -0.00155 -0.00292
F24 -0.00148 -0.00330 0.00256
F25 -0.04306 -0.02946 0.05625
F26 0.00312 -0.00092 0.00025
F27 -0.10426 0.02023 -0.05923
F28 0.00590 -0.00148 0.00233
Pr1 0.00426 0.00373 0.00205
Pr2 -0.04264 0.00460 -0.01728
Tb1 0.00706 0.00048 -0.00040
Tb2 -0.05144 0.00947 -0.00631
Hf1 0.00413 -0.00109 0.00367
Hf2 -0.00521 -0.00236 -0.00616
Hf3 0.41090 0.00425 0.00435
Hf4 -0.00419 -0.00126 0.00211

Hf3 moved by 0.00003 0.01500 -0.00001
F1 -0.00574 0.00389 -0.00982
F2 0.00537 0.01471 -0.00588
F3 0.00072 0.00014 0.00022
F4 -0.03120 0.02740 -0.01411
F5 0.00770 -0.00951 -0.00075
F6 0.04019 0.05591 -0.04776
F7 0.00996 0.00445 -0.00632
F8 -0.01591 0.13933 0.06819
F9 -0.00069 -0.00250 -0.00231
F10 0.00126 -0.00044 -0.00880
F11 0.00202 -0.00203 0.00330
F12 -0.00217 -0.00356 -0.00395
F13 0.00026 -0.00019 0.00228
F14 -0.00207 0.01135 0.00732
F15 0.00125 -0.01363 0.00541
F16 -0.00178 -0.02159 0.00710
F17 -0.00223 -0.01963 -0.00535
F18 0.00531 -0.00453 0.01217
F19 -0.00775 0.01142 -0.00172
F20 -0.00870 -0.00359 0.00582
F21 -0.00578 -0.01359 0.00220
F22 0.00174 -0.00708 -0.00397
F23 0.00054 0.12659 0.05827
F24 -0.00795 -0.01381 0.00304
F25 0.03615 0.04754 -0.05157
F26 0.00934 -0.01093 0.00100
F27 -0.04221 0.02766 -0.02542
F28 0.00228 -0.01188 0.00180
Pr1 0.00153 0.06826 0.02419
Pr2 0.00953 -0.01673 -0.03255
Tb1 -0.00092 0.00986 0.04723
Tb2 0.00702 0.01716 -0.02983
Hf1 0.00036 0.01355 -0.01033
Hf2 -0.00390 -0.01566 0.01335
Hf3 -0.00417 -0.46509 0.00371
Hf4 0.00065 0.05675 -0.00617

Hf3 moved by -0.00003 -0.01500 0.00001
F1 0.00204 -0.00146 0.00159
F2 -0.00938 -0.00985 0.00370
F3 0.00044 -0.00446 -0.00184
F4 0.04218 -0.03160 0.01510
F5 -0.00462 0.01565 -0.00196
F6 -0.04172 -0.05880 0.05374
F7 0.00088 -0.00100 0.00710
F8 0.01166 -0.13199 -0.06433
F9 -0.00047 0.00678 0.00384
F10 -0.01094 -0.00238 0.01101
F11 0.00772 0.00492 -0.00559
F12 0.00788 -0.00486 0.01388
F13 -0.00605 0.00869 -0.01231
F14 -0.00151 -0.00809 -0.00317
F15 -0.01151 0.01701 -0.00617
F16 0.00565 0.01664 -0.00508
F17 0.00066 0.01615 0.00391
F18 -0.00161 0.00207 -0.00393
F19 0.00472 -0.01769 0.00434
F20 -0.00213 0.00013 -0.00663
F21 0.00891 0.01660 -0.01032
F22 0.00185 0.00386 -0.00009
F23 0.00104 -0.13287 -0.06499
F24 0.00473 0.00626 0.00220
F25 -0.03446 -0.04005 0.04827
F26 -0.00397 0.00970 0.00002
F27 0.03650 -0.02557 0.02423
F28 0.00071 0.01672 0.00235
Pr1 -0.00250 -0.06612 -0.02256
Pr2 -0.00858 0.01451 0.03153
Tb1 0.00372 -0.00664 -0.05026
Tb2 -0.00976 -0.01973 0.03267
Hf1 0.00148 -0.01487 0.01655
Hf2 0.00204 0.01688 -0.01949
Hf3 -0.00008 0.46849 -0.00319
Hf4 0.00446 -0.06302 0.00588

Hf3 moved by 0.00003 0.00437 0.01435
F1 -0.01004 0.00205 -0.01976
F2 0.00133 -0.00196 -0.01294
F3 0.00044 -0.01099 -0.01765
F4 0.05808 -0.01107 0.04283
F5 0.00197 0.00625 -0.00079
F6 -0.05126 -0.04099 0.08238
F7 0.01379 0.00239 -0.01596
F8 -0.01220 0.10033 0.06986
F9 -0.00059 -0.00202 -0.00994
F10 0.00266 -0.00281 -0.01195
F11 0.01127 0.00843 -0.01192
F12 -0.00266 -0.00534 -0.00634
F13 -0.00993 0.01322 -0.01921
F14 -0.00200 -0.00673 -0.01191
F15 0.00276 -0.00608 0.01357
F16 0.00204 0.00255 0.00364
F17 -0.00045 0.00509 0.01809
F18 -0.00498 0.00479 -0.01100
F19 -0.00495 -0.00563 -0.01475
F20 0.00099 0.00149 -0.01215
F21 -0.00726 -0.00580 0.01055
F22 0.00161 -0.00957 -0.01090
F23 0.00084 0.11631 0.08376
F24 -0.00895 -0.01351 0.00676
F25 -0.04446 -0.02884 0.07809
F26 0.01064 -0.00943 0.00519
F27 0.06778 -0.01263 0.06129
F28 0.00218 0.01376 0.00792
Pr1 0.00218 0.03929 0.00912
Pr2 -0.00193 -0.02418 0.04482
Tb1 0.00193 0.03776 0.05480
Tb2 -0.00911 -0.03931 0.01932
Hf1 0.00128 -0.00872 0.04578
Hf2 -0.00479 0.01222 0.05167
Hf3 -0.00820 -0.12879 -0.48052
Hf4 -0.00005 0.00843 -0.04176

Hf3 moved by -0.00003 -0.00437 -0.01435
F1 0.00637 0.00040 0.01157
F2 -0.00541 0.00686 0.01080
F3 0.00073 0.00665 0.01607
F4 -0.04871 0.00819 -0.04181
F5 0.00108 -0.00007 -0.00184
F6 0.05077 0.04056 -0.07621
F7 -0.00299 0.00105 0.01678
F8 0.00845 -0.09654 -0.07066
F9 -0.00058 0.00631 0.01156
F10 -0.01237 -0.00013 0.01422
F11 -0.00156 -0.00558 0.00964
F12 0.00843 -0.00319 0.01636
F13 0.00415 -0.00478 0.00920
F14 -0.00159 0.01001 0.01601
F15 -0.01311 0.00954 -0.01434
F16 0.00195 -0.00751 -0.00143
F17 -0.00114 -0.00857 -0.01950
F18 0.00869 -0.00719 0.01924
F19 0.00206 -0.00059 0.01762
F20 -0.01184 -0.00492 0.01139
F21 0.01044 0.00891 -0.01867
F22 0.00198 0.00642 0.00684
F23 0.00073 -0.12279 -0.08739
F24 0.00583 0.00608 -0.00168
F25 0.04493 0.03371 -0.08110
F26 -0.00534 0.00829 -0.00432
F27 -0.07091 0.01274 -0.06201
F28 0.00080 -0.00900 -0.00391
Pr1 -0.00313 -0.03713 -0.00803
Pr2 0.00276 0.02247 -0.04576
Tb1 0.00089 -0.03510 -0.05785
Tb2 0.00630 0.03623 -0.01678
Hf1 0.00059 0.00736 -0.03962
Hf2 0.00292 -0.01085 -0.05789
Hf3 0.00263 0.13701 0.48161
Hf4 0.00520 -0.01483 0.04188
```

### The stretched cell

Its vectors, as rows in Å, are:

```
 5.6689   0.0005  -0.0004
 0.0153   9.1277   0.0039
 0.0204   3.3270  10.8472
```

It returned this stress in GPa, positive in tension:

```
 0.5421   0.0007   0.0004
 0.0007   0.5256  -0.0045
 0.0004  -0.0045   0.5238
```

So its pressure is -0.5288 GPa from the relaxed cell's -0.0017, at a volume +1.20% from it. The largest force left on an atom is 6.9 meV/Å. Its displaced cells returned these forces in eV/Å, with the shifts in Å:

```
at rest
F1 -0.00191 0.00110 -0.00347
F2 -0.00203 0.00178 -0.00121
F3 0.00054 -0.00197 -0.00086
F4 0.00469 -0.00214 0.00060
F5 0.00104 0.00323 -0.00131
F6 -0.00183 -0.00140 0.00372
F7 0.00478 0.00218 0.00031
F8 -0.00164 -0.00235 -0.00234
F9 -0.00054 0.00197 0.00086
F10 -0.00423 -0.00176 0.00141
F11 0.00423 0.00176 -0.00141
F12 0.00322 -0.00404 0.00451
F13 -0.00322 0.00404 -0.00451
F14 -0.00194 0.00127 0.00220
F15 -0.00469 0.00214 -0.00060
F16 0.00203 -0.00178 0.00121
F17 -0.00078 -0.00154 -0.00061
F18 0.00191 -0.00110 0.00347
F19 -0.00104 -0.00323 0.00131
F20 -0.00478 -0.00218 -0.00031
F21 0.00183 0.00140 -0.00372
F22 0.00194 -0.00127 -0.00220
F23 0.00078 0.00154 0.00061
F24 -0.00154 -0.00339 0.00209
F25 0.00154 0.00339 -0.00209
F26 0.00219 -0.00058 0.00039
F27 -0.00219 0.00058 -0.00039
F28 0.00164 0.00235 0.00234
Pr1 -0.00055 0.00101 0.00102
Pr2 0.00055 -0.00101 -0.00102
Tb1 0.00138 0.00171 -0.00114
Tb2 -0.00138 -0.00171 0.00114
Hf1 0.00089 -0.00099 0.00299
Hf2 -0.00089 0.00099 -0.00299
Hf3 -0.00237 0.00297 -0.00006
Hf4 0.00237 -0.00297 0.00006

F1 moved by 0.01500 0.00000 0.00000
F1 -0.12593 0.05067 -0.10475
F2 0.00577 0.00570 -0.00422
F3 0.00161 -0.01404 -0.00704
F4 0.00483 -0.00177 0.00186
F5 0.00123 0.00211 -0.00106
F6 -0.00197 -0.00129 0.00487
F7 0.03840 0.00424 -0.00937
F8 -0.00142 -0.00035 -0.00019
F9 0.00001 -0.00076 -0.00147
F10 -0.01191 -0.00192 0.00076
F11 0.00384 0.00127 -0.00232
F12 0.02208 -0.01750 0.02315
F13 -0.00285 0.00340 -0.00544
F14 -0.00088 0.01022 0.01077
F15 -0.00316 0.00131 0.00201
F16 0.00194 -0.00262 0.00156
F17 -0.00080 -0.00086 0.00140
F18 0.00054 -0.00116 0.00169
F19 -0.00372 0.00697 0.00634
F20 -0.00316 -0.00174 -0.00193
F21 0.00039 0.00011 -0.00072
F22 0.00797 -0.01457 -0.00380
F23 0.00040 0.00497 0.00623
F24 -0.00548 -0.00599 0.00576
F25 0.00066 0.00336 -0.00063
F26 0.00658 -0.00511 0.00449
F27 -0.00104 0.00068 0.00144
F28 0.00168 0.00180 0.00273
Pr1 -0.00377 0.00601 -0.00412
Pr2 0.00341 -0.00214 0.00306
Tb1 0.00778 0.00002 0.01029
Tb2 -0.00081 -0.00470 -0.00143
Hf1 -0.00030 0.00726 0.01110
Hf2 0.05940 -0.03315 0.06449
Hf3 -0.00308 -0.00096 -0.00751
Hf4 0.00178 0.00055 -0.00800

F1 moved by -0.01500 0.00000 0.00000
F1 0.12303 -0.05119 0.10107
F2 -0.00973 -0.00207 0.00181
F3 -0.00044 0.01014 0.00535
F4 0.00454 -0.00251 -0.00067
F5 0.00084 0.00436 -0.00154
F6 -0.00169 -0.00150 0.00257
F7 -0.02870 0.00022 0.00981
F8 -0.00187 -0.00434 -0.00448
F9 -0.00109 0.00470 0.00319
F10 0.00351 -0.00168 0.00217
F11 0.00462 0.00225 -0.00049
F12 -0.01587 0.00948 -0.01423
F13 -0.00359 0.00468 -0.00358
F14 -0.00293 -0.00773 -0.00639
F15 -0.00621 0.00296 -0.00320
F16 0.00213 -0.00094 0.00086
F17 -0.00075 -0.00221 -0.00261
F18 0.00326 -0.00103 0.00525
F19 0.00151 -0.01339 -0.00376
F20 -0.00639 -0.00261 0.00131
F21 0.00328 0.00268 -0.00672
F22 -0.00401 0.01176 -0.00059
F23 0.00113 -0.00183 -0.00491
F24 0.00234 -0.00078 -0.00164
F25 0.00242 0.00342 -0.00354
F26 -0.00211 0.00386 -0.00365
F27 -0.00333 0.00049 -0.00221
F28 0.00160 0.00290 0.00194
Pr1 0.00270 -0.00398 0.00614
Pr2 -0.00234 0.00014 -0.00504
Tb1 -0.00350 0.00341 -0.01103
Tb2 -0.00196 0.00127 0.00367
Hf1 0.00212 -0.00922 -0.00506
Hf2 -0.06376 0.03791 -0.07526
Hf3 -0.00165 0.00686 0.00734
Hf4 0.00289 -0.00648 0.00813

F1 moved by 0.00003 0.01500 0.00001
F1 0.04938 -0.07419 0.05200
F2 -0.00522 -0.00122 0.00021
F3 -0.00684 0.01006 -0.00042
F4 0.00489 -0.00230 0.00125
F5 0.00056 0.00510 -0.00142
F6 -0.00197 -0.00146 0.00407
F7 0.00086 -0.00388 0.00503
F8 -0.00159 -0.00339 -0.00339
F9 -0.00082 0.00587 0.00256
F10 -0.00145 0.00084 -0.00720
F11 0.00534 0.00445 -0.00205
F12 -0.00424 0.00499 -0.00468
F13 -0.00460 0.00674 -0.00538
F14 0.00127 -0.00557 0.00530
F15 -0.00568 0.00283 -0.00240
F16 0.00258 -0.00041 0.00136
F17 -0.00069 -0.00187 -0.00144
F18 0.00184 0.00090 0.00493
F19 0.00330 0.00281 0.01065
F20 -0.00498 -0.00107 0.00092
F21 0.00300 0.00238 -0.00581
F22 -0.00622 0.00960 -0.00300
F23 0.00085 0.00009 -0.00046
F24 -0.00061 -0.00180 -0.00520
F25 0.00126 0.00291 -0.00163
F26 0.00215 -0.00082 -0.00061
F27 -0.00190 0.00017 -0.00010
F28 0.00175 0.00387 0.00215
Pr1 0.00016 -0.00394 0.00541
Pr2 0.00254 -0.00626 -0.00610
Tb1 0.01007 0.01765 0.00492
Tb2 -0.00208 -0.00313 -0.00134
Hf1 0.00267 -0.01596 -0.00065
Hf2 -0.04373 0.04655 -0.05432
Hf3 -0.00255 0.00558 -0.00008
Hf4 0.00073 -0.00612 0.00692

F1 moved by -0.00003 -0.01500 -0.00001
F1 -0.05195 0.07667 -0.05761
F2 0.00114 0.00472 -0.00264
F3 0.00767 -0.01368 -0.00138
F4 0.00449 -0.00198 -0.00005
F5 0.00152 0.00135 -0.00121
F6 -0.00170 -0.00134 0.00338
F7 0.00869 0.00822 -0.00437
F8 -0.00169 -0.00131 -0.00129
F9 -0.00026 -0.00196 -0.00087
F10 -0.00701 -0.00438 0.00993
F11 0.00312 -0.00095 -0.00075
F12 0.01078 -0.01308 0.01381
F13 -0.00182 0.00132 -0.00361
F14 -0.00516 0.00813 -0.00092
F15 -0.00369 0.00145 0.00121
F16 0.00147 -0.00316 0.00105
F17 -0.00086 -0.00120 0.00022
F18 0.00197 -0.00313 0.00197
F19 -0.00525 -0.00911 -0.00781
F20 -0.00458 -0.00328 -0.00156
F21 0.00066 0.00041 -0.00163
F22 0.01038 -0.01235 -0.00130
F23 0.00071 0.00296 0.00165
F24 -0.00245 -0.00494 0.00943
F25 0.00183 0.00388 -0.00256
F26 0.00220 -0.00031 0.00137
F27 -0.00247 0.00100 -0.00068
F28 0.00153 0.00084 0.00254
Pr1 -0.00128 0.00601 -0.00337
Pr2 -0.00144 0.00431 0.00400
Tb1 -0.00750 -0.01441 -0.00736
Tb2 -0.00067 -0.00029 0.00368
Hf1 -0.00092 0.01410 0.00667
Hf2 0.04072 -0.04503 0.04689
Hf3 -0.00219 0.00037 -0.00003
Hf4 0.00401 0.00016 -0.00681

F1 moved by 0.00003 0.00440 0.01434
F1 -0.08467 0.03029 -0.13135
F2 -0.00003 0.00939 -0.00017
F3 -0.00142 -0.00754 -0.01317
F4 0.00567 -0.00180 0.00342
F5 0.00133 0.00205 -0.00057
F6 -0.00281 -0.00122 0.00655
F7 0.01533 0.00416 -0.01404
F8 -0.00166 0.00048 0.00131
F9 -0.00038 -0.00058 -0.00182
F10 -0.00940 -0.01157 0.01189
F11 0.00538 0.00281 -0.00403
F12 0.01715 -0.01572 0.02353
F13 -0.00439 0.00528 -0.00720
F14 0.00450 0.01001 0.01415
F15 -0.00227 0.00072 0.00369
F16 0.00188 -0.00265 0.00199
F17 -0.00089 -0.00018 0.00320
F18 0.00018 0.00090 0.00141
F19 0.00184 0.01349 0.00964
F20 -0.00315 -0.00105 -0.00233
F21 -0.00077 -0.00057 0.00119
F22 0.00265 -0.00694 -0.00787
F23 0.00061 0.00515 0.00682
F24 -0.00490 -0.01108 0.01477
F25 0.00004 0.00314 0.00100
F26 0.00581 -0.00551 0.00504
F27 -0.00034 0.00050 0.00294
F28 0.00160 0.00196 0.00314
Pr1 -0.00165 0.00860 -0.00804
Pr2 0.00409 -0.01028 0.00116
Tb1 0.00527 0.00528 0.01910
Tb2 -0.00154 -0.00718 -0.00489
Hf1 0.00089 0.00009 0.01478
Hf2 0.04526 -0.02247 0.07326
Hf3 -0.00308 -0.00160 -0.01382
Hf4 0.00386 0.00364 -0.01468

F1 moved by -0.00003 -0.00440 -0.01434
F1 0.08269 -0.03087 0.12534
F2 -0.00400 -0.00571 -0.00224
F3 0.00258 0.00349 0.01147
F4 0.00370 -0.00247 -0.00222
F5 0.00075 0.00440 -0.00203
F6 -0.00085 -0.00157 0.00091
F7 -0.00576 0.00015 0.01469
F8 -0.00162 -0.00517 -0.00597
F9 -0.00071 0.00452 0.00355
F10 0.00096 0.00820 -0.00916
F11 0.00310 0.00072 0.00119
F12 -0.01069 0.00757 -0.01463
F13 -0.00206 0.00282 -0.00184
F14 -0.00860 -0.00755 -0.01000
F15 -0.00709 0.00355 -0.00486
F16 0.00218 -0.00091 0.00043
F17 -0.00066 -0.00289 -0.00440
F18 0.00364 -0.00310 0.00554
F19 -0.00377 -0.01951 -0.00687
F20 -0.00641 -0.00330 0.00173
F21 0.00442 0.00335 -0.00861
F22 0.00119 0.00444 0.00342
F23 0.00094 -0.00206 -0.00557
F24 0.00179 0.00412 -0.01034
F25 0.00303 0.00363 -0.00518
F26 -0.00140 0.00428 -0.00421
F27 -0.00403 0.00067 -0.00372
F28 0.00168 0.00273 0.00153
Pr1 0.00055 -0.00657 0.01001
Pr2 -0.00296 0.00820 -0.00310
Tb1 -0.00120 -0.00192 -0.02014
Tb2 -0.00123 0.00380 0.00712
Hf1 0.00090 -0.00214 -0.00879
Hf2 -0.05029 0.02710 -0.08145
Hf3 -0.00165 0.00751 0.01364
Hf4 0.00089 -0.00953 0.01474

F2 moved by 0.01500 0.00000 0.00000
F1 0.00579 -0.00208 -0.00051
F2 -0.10678 -0.06533 -0.00760
F3 0.00048 -0.00278 -0.00907
F4 0.00938 -0.00267 0.00487
F5 0.00114 0.00321 -0.00145
F6 -0.00491 -0.00433 0.00384
F7 -0.00047 0.00291 0.01029
F8 -0.00133 -0.00290 -0.00231
F9 -0.00053 0.00219 0.00068
F10 -0.00453 -0.00234 0.00178
F11 0.00882 0.00512 -0.00583
F12 0.00322 -0.00470 0.00487
F13 -0.00656 0.00615 -0.00677
F14 -0.00224 0.00119 0.00245
F15 -0.00484 0.00273 -0.00082
F16 0.00191 -0.00179 0.00104
F17 -0.00074 -0.00190 -0.00014
F18 0.00181 -0.00055 0.00314
F19 0.02345 -0.01305 -0.00006
F20 -0.00453 -0.00155 -0.00061
F21 0.00196 0.00195 -0.00413
F22 0.00127 0.00673 0.00198
F23 0.00780 -0.00170 -0.01168
F24 0.00874 -0.00105 -0.00448
F25 0.00183 0.00300 -0.00213
F26 -0.00247 0.00448 -0.00377
F27 -0.00226 0.00028 -0.00010
F28 0.00120 0.01104 0.00733
Pr1 -0.00070 0.00116 0.00123
Pr2 0.01276 0.01906 -0.00100
Tb1 0.05161 0.03548 0.01155
Tb2 -0.00130 -0.00202 0.00094
Hf1 -0.00059 -0.00755 0.00436
Hf2 0.00288 0.00805 -0.00062
Hf3 -0.00542 0.01062 0.00145
Hf4 0.00413 -0.00708 0.00128

F2 moved by -0.01500 0.00000 0.00000
F1 -0.00972 0.00432 -0.00661
F2 0.10750 0.07130 0.00624
F3 0.00051 -0.00115 0.00741
F4 0.00000 -0.00159 -0.00366
F5 0.00094 0.00325 -0.00116
F6 0.00133 0.00147 0.00352
F7 0.01018 0.00150 -0.00965
F8 -0.00195 -0.00182 -0.00238
F9 -0.00055 0.00173 0.00103
F10 -0.00394 -0.00117 0.00103
F11 -0.00038 -0.00165 0.00307
F12 0.00321 -0.00338 0.00414
F13 0.00012 0.00190 -0.00223
F14 -0.00165 0.00136 0.00194
F15 -0.00453 0.00155 -0.00036
F16 0.00215 -0.00177 0.00137
F17 -0.00083 -0.00115 -0.00108
F18 0.00200 -0.00167 0.00379
F19 -0.02566 0.00690 0.00261
F20 -0.00502 -0.00281 -0.00002
F21 0.00168 0.00083 -0.00330
F22 0.00266 -0.00946 -0.00648
F23 -0.00634 0.00481 0.01319
F24 -0.01200 -0.00588 0.00886
F25 0.00126 0.00379 -0.00207
F26 0.00693 -0.00560 0.00457
F27 -0.00212 0.00090 -0.00071
F28 0.00209 -0.00633 -0.00263
Pr1 -0.00040 0.00088 0.00081
Pr2 -0.01136 -0.02000 -0.00115
Tb1 -0.05378 -0.03553 -0.01497
Tb2 -0.00145 -0.00141 0.00136
Hf1 0.00237 0.00569 0.00167
Hf2 -0.00453 -0.00618 -0.00543
Hf3 0.00056 -0.00475 -0.00150
Hf4 0.00070 0.00112 -0.00123

F2 moved by 0.00003 0.01500 0.00001
F1 0.00196 -0.00187 0.00533
F2 -0.07116 -0.12603 -0.00890
F3 0.00260 -0.00791 -0.01327
F4 0.00975 -0.00449 0.00717
F5 0.00108 0.00308 -0.00206
F6 -0.01009 0.00191 0.01650
F7 0.00368 0.00025 0.01414
F8 -0.00170 -0.00146 -0.00080
F9 -0.00054 0.00189 -0.00065
F10 -0.00508 -0.00313 0.00249
F11 0.01179 0.00911 -0.01055
F12 0.00377 -0.00546 0.00564
F13 -0.00843 0.00986 -0.00953
F14 -0.00215 0.00165 0.00321
F15 -0.00615 0.00402 -0.00237
F16 0.00202 -0.00201 0.00052
F17 -0.00104 -0.00170 -0.00279
F18 0.00106 0.00028 0.00212
F19 0.00536 -0.01813 -0.00061
F20 -0.00362 -0.00074 -0.00157
F21 0.00292 0.00350 -0.00576
F22 0.00214 0.00743 0.00208
F23 0.00365 -0.00603 -0.00706
F24 0.00215 0.00449 -0.00575
F25 0.00043 0.00180 -0.00064
F26 0.00066 0.01462 -0.00910
F27 -0.00106 -0.00082 0.00106
F28 0.00032 0.01822 0.01035
Pr1 -0.00077 0.00067 0.00272
Pr2 0.03056 0.07000 0.00108
Tb1 0.02027 0.03256 0.00326
Tb2 -0.00116 -0.00113 0.00251
Hf1 -0.00113 -0.01366 0.00894
Hf2 0.00179 0.01535 -0.00998
Hf3 -0.00118 0.01560 -0.00822
Hf4 0.00732 -0.02170 0.01051

F2 moved by -0.00003 -0.01500 -0.00001
F1 -0.00583 0.00411 -0.01229
F2 0.06582 0.12478 0.00665
F3 -0.00153 0.00384 0.01146
F4 -0.00031 0.00013 -0.00588
F5 0.00100 0.00338 -0.00056
F6 0.00628 -0.00466 -0.00881
F7 0.00588 0.00423 -0.01347
F8 -0.00158 -0.00327 -0.00387
F9 -0.00053 0.00202 0.00234
F10 -0.00340 -0.00040 0.00035
F11 -0.00317 -0.00548 0.00754
F12 0.00268 -0.00264 0.00340
F13 0.00192 -0.00173 0.00045
F14 -0.00174 0.00092 0.00119
F15 -0.00321 0.00026 0.00120
F16 0.00204 -0.00154 0.00189
F17 -0.00051 -0.00131 0.00158
F18 0.00274 -0.00247 0.00478
F19 -0.00724 0.01147 0.00322
F20 -0.00592 -0.00359 0.00092
F21 0.00073 -0.00071 -0.00166
F22 0.00173 -0.00989 -0.00645
F23 -0.00199 0.00911 0.00814
F24 -0.00515 -0.01125 0.00993
F25 0.00266 0.00497 -0.00355
F26 0.00362 -0.01613 0.01009
F27 -0.00332 0.00198 -0.00186
F28 0.00293 -0.01330 -0.00554
Pr1 -0.00033 0.00138 -0.00071
Pr2 -0.02637 -0.06623 -0.00308
Tb1 -0.01938 -0.03003 -0.00587
Tb2 -0.00159 -0.00232 -0.00018
Hf1 0.00284 0.01161 -0.00280
Hf2 -0.00348 -0.01336 0.00378
Hf3 -0.00362 -0.00943 0.00818
Hf4 -0.00266 0.01553 -0.01050

F2 moved by 0.00003 0.00440 0.01434
F1 -0.00358 0.00157 -0.00024
F2 -0.02849 -0.04240 -0.04755
F3 -0.00308 -0.00887 0.00288
F4 0.00693 -0.00117 0.00217
F5 0.00121 0.00248 -0.00065
F6 -0.00749 0.00622 0.01155
F7 0.00800 0.00805 0.02067
F8 -0.00190 0.00042 0.00046
F9 -0.00039 0.00123 0.00102
F10 -0.00645 -0.00325 0.00437
F11 0.00825 0.00519 -0.00632
F12 0.00471 -0.00573 0.00764
F13 -0.00528 0.00551 -0.00715
F14 -0.00230 0.00434 0.00525
F15 -0.00465 0.00236 -0.00037
F16 0.00187 -0.00250 0.00189
F17 -0.00053 -0.00345 0.00022
F18 0.00200 -0.00056 0.00382
F19 0.00346 -0.00961 -0.00327
F20 -0.00459 -0.00156 0.00001
F21 0.00186 0.00179 -0.00351
F22 0.00220 0.00258 -0.00122
F23 -0.00683 -0.00133 0.00370
F24 0.00404 0.00006 -0.00449
F25 -0.00011 0.00224 0.00079
F26 0.00030 -0.00012 -0.00360
F27 -0.00085 -0.00029 0.00252
F28 0.00159 0.00530 0.00345
Pr1 -0.00074 0.00226 -0.00346
Pr2 0.00530 0.01699 0.01455
Tb1 0.01787 0.01651 0.02283
Tb2 -0.00132 -0.00142 -0.00408
Hf1 -0.00053 -0.00503 0.00519
Hf2 0.00657 0.00304 -0.02005
Hf3 0.00147 0.00233 -0.01299
Hf4 0.00148 -0.00316 0.00395

F2 moved by -0.00003 -0.00440 -0.01434
F1 -0.00012 0.00060 -0.00666
F2 0.02513 0.04610 0.04573
F3 0.00423 0.00509 -0.00469
F4 0.00246 -0.00308 -0.00100
F5 0.00087 0.00398 -0.00196
F6 0.00370 -0.00874 -0.00397
F7 0.00129 -0.00398 -0.02080
F8 -0.00138 -0.00512 -0.00513
F9 -0.00069 0.00272 0.00071
F10 -0.00201 -0.00025 -0.00157
F11 0.00022 -0.00166 0.00351
F12 0.00173 -0.00234 0.00136
F13 -0.00115 0.00255 -0.00184
F14 -0.00158 -0.00181 -0.00086
F15 -0.00474 0.00192 -0.00084
F16 0.00219 -0.00106 0.00052
F17 -0.00102 0.00034 -0.00145
F18 0.00182 -0.00166 0.00313
F19 -0.00549 0.00313 0.00589
F20 -0.00499 -0.00280 -0.00061
F21 0.00181 0.00101 -0.00396
F22 0.00168 -0.00509 -0.00314
F23 0.00821 0.00434 -0.00243
F24 -0.00714 -0.00684 0.00866
F25 0.00319 0.00453 -0.00498
F26 0.00407 -0.00098 0.00434
F27 -0.00353 0.00145 -0.00330
F28 0.00170 -0.00067 0.00117
Pr1 -0.00036 -0.00025 0.00551
Pr2 -0.00426 -0.01908 -0.01674
Tb1 -0.01537 -0.01321 -0.02494
Tb2 -0.00144 -0.00198 0.00635
Hf1 0.00231 0.00307 0.00074
Hf2 -0.00848 -0.00112 0.01411
Hf3 -0.00615 0.00364 0.01286
Hf4 0.00327 -0.00276 -0.00373

F3 moved by 0.01500 0.00000 0.00000
F1 -0.00092 -0.00619 -0.00335
F2 -0.00202 0.00384 -0.00566
F3 -0.03196 0.00020 -0.00301
F4 0.00428 -0.00185 0.00001
F5 0.00104 0.00346 -0.00158
F6 -0.00246 -0.00158 0.00412
F7 0.00808 0.01275 0.00081
F8 -0.00135 -0.00234 -0.00250
F9 0.00327 0.00083 0.00161
F10 -0.00193 -0.00609 -0.00566
F11 0.00724 0.00691 -0.00015
F12 0.00321 -0.00101 0.01056
F13 -0.00039 -0.00055 -0.00630
F14 0.00061 -0.00060 0.00109
F15 -0.00468 0.00215 -0.00057
F16 0.00205 -0.00178 0.00137
F17 -0.00082 -0.00153 -0.00069
F18 0.00245 -0.00137 0.00371
F19 0.00438 -0.00557 0.00729
F20 -0.00467 -0.00237 -0.00011
F21 0.00183 0.00132 -0.00363
F22 0.00266 -0.00140 -0.00241
F23 0.00103 0.00130 0.00072
F24 -0.00153 -0.00340 0.00225
F25 0.00154 0.00331 -0.00214
F26 0.00221 -0.00051 0.00032
F27 -0.00216 0.00058 -0.00036
F28 0.00167 0.00257 0.00239
Pr1 -0.00372 0.00038 0.00091
Pr2 0.00849 -0.00026 0.00245
Tb1 -0.00442 0.00262 0.00009
Tb2 -0.00084 -0.00138 0.00101
Hf1 -0.00547 0.00057 0.00270
Hf2 0.01301 -0.00300 -0.00508
Hf3 -0.00249 0.00309 -0.00028
Hf4 0.00277 -0.00310 0.00006

F3 moved by -0.01500 0.00000 0.00000
F1 -0.00297 0.00832 -0.00361
F2 -0.00199 -0.00030 0.00326
F3 0.03322 -0.00534 0.00080
F4 0.00507 -0.00242 0.00117
F5 0.00103 0.00301 -0.00104
F6 -0.00120 -0.00122 0.00333
F7 0.00148 -0.00861 -0.00023
F8 -0.00193 -0.00237 -0.00217
F9 -0.00440 0.00319 0.00005
F10 -0.00656 0.00248 0.00834
F11 0.00123 -0.00331 -0.00262
F12 0.00330 -0.00713 -0.00158
F13 -0.00608 0.00874 -0.00266
F14 -0.00447 0.00348 0.00350
F15 -0.00470 0.00213 -0.00062
F16 0.00202 -0.00177 0.00104
F17 -0.00073 -0.00154 -0.00052
F18 0.00134 -0.00082 0.00320
F19 -0.00637 -0.00095 -0.00450
F20 -0.00488 -0.00196 -0.00054
F21 0.00183 0.00147 -0.00381
F22 0.00122 -0.00112 -0.00198
F23 0.00053 0.00178 0.00051
F24 -0.00156 -0.00338 0.00194
F25 0.00154 0.00347 -0.00204
F26 0.00217 -0.00066 0.00047
F27 -0.00221 0.00059 -0.00042
F28 0.00161 0.00211 0.00229
Pr1 0.00261 0.00166 0.00118
Pr2 -0.00744 -0.00189 -0.00498
Tb1 0.00718 0.00085 -0.00239
Tb2 -0.00191 -0.00213 0.00126
Hf1 0.00725 -0.00268 0.00332
Hf2 -0.01499 0.00628 -0.00013
Hf3 -0.00224 0.00285 0.00012
Hf4 0.00196 -0.00284 0.00005

F3 moved by 0.00003 0.01500 0.00001
F1 -0.01386 0.01285 -0.01277
F2 -0.00282 -0.00404 -0.00675
F3 0.00304 -0.19251 -0.09707
F4 0.00976 -0.00428 0.00726
F5 0.00136 0.00362 -0.00333
F6 -0.00567 -0.00304 0.00826
F7 0.01883 0.01239 -0.00692
F8 -0.00163 -0.00114 0.00026
F9 -0.00171 0.00141 -0.00366
F10 -0.01453 -0.00868 0.01012
F11 0.01422 0.01326 -0.00025
F12 0.01110 -0.01248 0.01438
F13 -0.01057 0.01228 -0.00342
F14 0.00020 0.03619 0.02114
F15 -0.00411 0.00222 0.00050
F16 0.00225 -0.00186 0.00044
F17 -0.00080 -0.00067 0.00048
F18 -0.00081 0.00280 -0.00039
F19 0.00244 -0.01075 0.00046
F20 -0.00241 0.00221 -0.00416
F21 0.00118 0.00114 -0.00226
F22 0.00206 0.00538 -0.00155
F23 0.00101 0.00071 0.00046
F24 -0.00074 -0.00207 0.00080
F25 0.00031 0.00330 0.00016
F26 0.00171 0.00045 -0.00003
F27 -0.00042 0.00048 0.00240
F28 0.00159 0.00753 0.00527
Pr1 -0.00139 0.00972 -0.00011
Pr2 -0.00081 0.01039 -0.01064
Tb1 0.00222 0.00377 0.01091
Tb2 -0.00098 -0.01326 0.00045
Hf1 -0.00051 -0.01982 0.01478
Hf2 -0.00790 0.13471 0.06764
Hf3 -0.00395 0.00537 -0.00995
Hf4 0.00234 -0.00757 -0.00291

F3 moved by -0.00003 -0.01500 -0.00001
F1 0.01034 -0.01091 0.00603
F2 -0.00118 0.00770 0.00426
F3 -0.00241 0.19908 0.10293
F4 -0.00038 0.00001 -0.00609
F5 0.00073 0.00280 0.00073
F6 0.00203 0.00025 -0.00086
F7 -0.00961 -0.00821 0.00766
F8 -0.00164 -0.00357 -0.00496
F9 0.00063 0.00246 0.00538
F10 0.00618 0.00535 -0.00733
F11 -0.00556 -0.00954 -0.00243
F12 -0.00472 0.00459 -0.00535
F13 0.00403 -0.00414 -0.00547
F14 -0.00414 -0.03438 -0.01707
F15 -0.00528 0.00206 -0.00170
F16 0.00179 -0.00172 0.00197
F17 -0.00076 -0.00242 -0.00173
F18 0.00465 -0.00504 0.00734
F19 -0.00461 0.00435 0.00203
F20 -0.00718 -0.00658 0.00355
F21 0.00249 0.00165 -0.00520
F22 0.00184 -0.00791 -0.00282
F23 0.00054 0.00236 0.00073
F24 -0.00234 -0.00470 0.00339
F25 0.00280 0.00349 -0.00438
F26 0.00267 -0.00160 0.00081
F27 -0.00398 0.00069 -0.00323
F28 0.00168 -0.00290 -0.00061
Pr1 0.00028 -0.00770 0.00213
Pr2 0.00190 -0.01207 0.00897
Tb1 0.00048 -0.00057 -0.01329
Tb2 -0.00179 0.00998 0.00194
Hf1 0.00228 0.01798 -0.00880
Hf2 0.00665 -0.14304 -0.08158
Hf3 -0.00078 0.00057 0.00997
Hf4 0.00240 0.00163 0.00308

F3 moved by 0.00003 0.00440 0.01434
F1 -0.01139 0.00515 -0.01864
F2 -0.01021 -0.01189 0.00460
F3 -0.00083 -0.15105 -0.15850
F4 0.01325 -0.00562 0.01204
F5 0.00088 0.00120 -0.00055
F6 -0.00852 -0.00341 0.01167
F7 0.01672 0.00735 -0.01308
F8 -0.00151 0.00176 0.00312
F9 -0.00012 -0.00256 -0.00452
F10 -0.01738 -0.00177 0.01340
F11 0.01364 0.01218 -0.00643
F12 0.01553 -0.00414 0.02291
F13 -0.01241 0.01412 -0.00905
F14 0.00015 0.03424 0.02346
F15 -0.00262 0.00182 0.00325
F16 0.00193 -0.00324 0.00159
F17 -0.00072 -0.00032 0.00284
F18 -0.00112 0.00168 -0.00084
F19 0.00888 -0.01240 0.00348
F20 -0.00165 0.00053 -0.00454
F21 -0.00030 0.00047 0.00074
F22 0.00207 0.00126 -0.00395
F23 0.00067 0.00110 0.00293
F24 -0.00159 -0.00356 0.00235
F25 -0.00093 0.00218 0.00238
F26 0.00245 -0.00101 0.00135
F27 0.00095 -0.00037 0.00461
F28 0.00172 0.01327 0.00731
Pr1 -0.00176 0.01061 -0.00993
Pr2 0.00078 0.01094 0.03413
Tb1 0.00486 0.01207 0.01131
Tb2 -0.00095 -0.00803 -0.00390
Hf1 -0.00066 -0.01069 0.02403
Hf2 -0.00705 0.09056 0.07104
Hf3 -0.00478 0.00469 -0.02009
Hf4 0.00204 -0.00711 -0.01053

F3 moved by -0.00003 -0.00440 -0.01434
F1 0.00755 -0.00274 0.01178
F2 0.00602 0.01518 -0.00701
F3 0.00129 0.15478 0.15631
F4 -0.00370 0.00125 -0.01064
F5 0.00119 0.00523 -0.00201
F6 0.00474 0.00057 -0.00414
F7 -0.00713 -0.00280 0.01377
F8 -0.00177 -0.00642 -0.00776
F9 -0.00093 0.00639 0.00627
F10 0.00912 -0.00178 -0.01069
F11 -0.00504 -0.00854 0.00347
F12 -0.00935 -0.00402 -0.01426
F13 0.00580 -0.00589 -0.00009
F14 -0.00407 -0.03195 -0.01938
F15 -0.00673 0.00247 -0.00441
F16 0.00212 -0.00034 0.00085
F17 -0.00083 -0.00275 -0.00403
F18 0.00494 -0.00391 0.00779
F19 -0.01077 0.00580 -0.00095
F20 -0.00790 -0.00491 0.00393
F21 0.00395 0.00233 -0.00815
F22 0.00182 -0.00381 -0.00049
F23 0.00089 0.00194 -0.00174
F24 -0.00147 -0.00320 0.00181
F25 0.00399 0.00457 -0.00652
F26 0.00191 -0.00015 -0.00058
F27 -0.00530 0.00151 -0.00536
F28 0.00156 -0.00833 -0.00258
Pr1 0.00069 -0.00867 0.01176
Pr2 0.00055 -0.01136 -0.03142
Tb1 -0.00208 -0.00866 -0.01336
Tb2 -0.00181 0.00476 0.00607
Hf1 0.00242 0.00890 -0.01784
Hf2 0.00565 -0.09786 -0.08083
Hf3 0.00001 0.00136 0.01980
Hf4 0.00269 0.00105 0.01060

F4 moved by 0.01500 0.00000 0.00000
F1 -0.00175 0.00130 -0.00248
F2 0.00265 0.00679 -0.00043
F3 0.00014 0.00308 0.00643
F4 -0.17679 0.05453 -0.09648
F5 0.00130 0.00192 -0.00113
F6 0.03059 0.00377 -0.00869
F7 0.00469 0.00261 0.00134
F8 0.00186 0.01047 0.00896
F9 -0.00053 0.00256 0.00284
F10 -0.00536 -0.00171 0.00310
F11 0.00096 -0.00089 0.00165
F12 0.00428 -0.00399 0.00616
F13 0.00167 0.00035 -0.00171
F14 -0.00160 0.00359 0.00491
F15 -0.00612 0.00209 -0.00218
F16 0.00187 -0.00327 0.00171
F17 -0.00056 -0.00353 -0.00332
F18 0.00344 -0.00210 0.00630
F19 -0.00549 -0.00145 -0.00137
F20 -0.00623 -0.00293 0.00217
F21 0.00323 0.00144 -0.00533
F22 0.00191 -0.00183 -0.00184
F23 0.00482 -0.01282 -0.00831
F24 -0.00203 -0.00380 0.00129
F25 -0.00559 -0.00110 0.00369
F26 0.00288 -0.00125 -0.00046
F27 0.02891 -0.01016 0.01842
F28 0.00283 -0.00699 0.00125
Pr1 -0.00072 -0.00199 -0.00133
Pr2 0.00456 -0.00369 0.00628
Tb1 -0.00009 0.00055 0.00326
Tb2 -0.00298 0.00445 -0.00432
Hf1 0.00132 0.00249 -0.00488
Hf2 -0.00058 -0.00390 -0.01039
Hf3 0.11036 -0.03840 0.06835
Hf4 0.00216 0.00381 0.00655

F4 moved by -0.01500 0.00000 0.00000
F1 -0.00205 0.00091 -0.00443
F2 -0.00672 -0.00325 -0.00201
F3 0.00094 -0.00705 -0.00819
F4 0.17722 -0.05510 0.09196
F5 0.00078 0.00452 -0.00149
F6 -0.03422 -0.00643 0.01592
F7 0.00487 0.00175 -0.00071
F8 -0.00521 -0.01496 -0.01349
F9 -0.00055 0.00139 -0.00110
F10 -0.00311 -0.00180 -0.00029
F11 0.00752 0.00442 -0.00445
F12 0.00216 -0.00409 0.00286
F13 -0.00809 0.00771 -0.00727
F14 -0.00227 -0.00103 -0.00049
F15 -0.00327 0.00216 0.00096
F16 0.00218 -0.00032 0.00071
F17 -0.00098 0.00042 0.00206
F18 0.00039 -0.00011 0.00065
F19 0.00336 -0.00493 0.00413
F20 -0.00335 -0.00143 -0.00276
F21 0.00044 0.00136 -0.00213
F22 0.00198 -0.00071 -0.00254
F23 -0.00333 0.01566 0.00937
F24 -0.00105 -0.00298 0.00289
F25 0.00848 0.00789 -0.00792
F26 0.00150 0.00008 0.00124
F27 -0.03262 0.01112 -0.01882
F28 0.00052 0.01168 0.00342
Pr1 -0.00036 0.00401 0.00339
Pr2 -0.00396 0.00187 -0.00916
Tb1 0.00291 0.00279 -0.00554
Tb2 0.00015 -0.00777 0.00654
Hf1 0.00047 -0.00445 0.01080
Hf2 -0.00122 0.00586 0.00436
Hf3 -0.10603 0.04050 -0.06214
Hf4 0.00253 -0.00968 -0.00637

F4 moved by 0.00003 0.01500 0.00001
F1 -0.00154 0.00095 -0.00307
F2 -0.00256 -0.00051 0.00050
F3 0.00082 -0.00410 -0.00378
F4 0.05888 -0.05048 0.02772
F5 0.00036 0.00486 -0.00130
F6 -0.00381 -0.00794 0.00818
F7 0.00437 0.00194 0.00079
F8 0.00528 -0.00630 0.00343
F9 -0.00053 0.00206 0.00050
F10 -0.00439 -0.00205 0.00170
F11 0.00517 0.00243 -0.00312
F12 0.00341 -0.00433 0.00490
F13 -0.00403 0.00501 -0.00586
F14 -0.00198 -0.00013 0.00101
F15 -0.00472 0.00415 0.00010
F16 0.00262 0.00010 0.00086
F17 -0.00051 0.00290 0.00088
F18 0.00109 -0.00042 0.00178
F19 -0.00090 -0.00550 0.00571
F20 -0.00398 -0.00174 -0.00166
F21 0.00158 0.00278 -0.00316
F22 0.00196 -0.00035 -0.00222
F23 -0.01011 0.01139 0.00343
F24 -0.00047 -0.00116 0.00175
F25 0.00068 0.00652 -0.01091
F26 0.00086 0.00153 0.00016
F27 -0.00968 0.00627 -0.00712
F28 -0.00256 0.01368 0.00055
Pr1 -0.00083 -0.00221 -0.00117
Pr2 -0.00051 0.00911 -0.00018
Tb1 0.00226 -0.00144 -0.00636
Tb2 -0.00229 -0.00592 0.00619
Hf1 0.00054 -0.00325 0.00724
Hf2 -0.00083 0.00415 -0.00259
Hf3 -0.03727 0.03611 -0.02155
Hf4 0.00362 -0.01810 -0.00333

F4 moved by -0.00003 -0.01500 -0.00001
F1 -0.00228 0.00126 -0.00387
F2 -0.00150 0.00409 -0.00292
F3 0.00026 0.00017 0.00207
F4 -0.04998 0.04559 -0.02702
F5 0.00171 0.00161 -0.00130
F6 0.00010 0.00510 -0.00072
F7 0.00521 0.00242 -0.00018
F8 -0.00852 0.00152 -0.00805
F9 -0.00055 0.00189 0.00122
F10 -0.00408 -0.00147 0.00112
F11 0.00329 0.00108 0.00030
F12 0.00303 -0.00376 0.00412
F13 -0.00237 0.00304 -0.00314
F14 -0.00191 0.00267 0.00337
F15 -0.00465 0.00014 -0.00127
F16 0.00144 -0.00365 0.00156
F17 -0.00104 -0.00595 -0.00207
F18 0.00273 -0.00179 0.00515
F19 -0.00118 -0.00089 -0.00309
F20 -0.00558 -0.00261 0.00104
F21 0.00207 0.00001 -0.00426
F22 0.00193 -0.00220 -0.00219
F23 0.01200 -0.00855 -0.00223
F24 -0.00261 -0.00561 0.00243
F25 0.00246 0.00028 0.00683
F26 0.00350 -0.00269 0.00062
F27 0.00510 -0.00507 0.00618
F28 0.00570 -0.00872 0.00401
Pr1 -0.00028 0.00425 0.00317
Pr2 0.00179 -0.01118 -0.00146
Tb1 0.00050 0.00481 0.00413
Tb2 -0.00044 0.00244 -0.00389
Hf1 0.00123 0.00129 -0.00124
Hf2 -0.00095 -0.00217 -0.00339
Hf3 0.03274 -0.02939 0.02157
Hf4 0.00114 0.01205 0.00341

F4 moved by 0.00003 0.00440 0.01434
F1 -0.00059 0.00167 -0.00073
F2 0.00186 0.00729 -0.00103
F3 0.00007 0.00375 0.00763
F4 -0.06952 0.01027 -0.10770
F5 0.00110 0.00231 -0.00060
F6 0.00580 0.00186 -0.01082
F7 0.00367 0.00261 0.00279
F8 0.01015 0.00865 0.00981
F9 -0.00052 0.00304 0.00425
F10 -0.00594 -0.00186 0.00470
F11 0.00083 -0.00176 0.00247
F12 0.00478 -0.00422 0.00786
F13 0.00380 -0.00242 0.00032
F14 -0.00186 0.00405 0.00617
F15 -0.00620 0.00338 -0.00273
F16 0.00198 -0.00293 0.00186
F17 -0.00092 -0.00400 -0.00363
F18 0.00414 -0.00263 0.00775
F19 -0.00865 0.00630 0.01325
F20 -0.00686 -0.00322 0.00324
F21 0.00314 0.00282 -0.00596
F22 0.00195 -0.00122 -0.00131
F23 -0.00350 -0.00144 -0.01014
F24 -0.00045 -0.00208 -0.00020
F25 0.00165 -0.00692 0.00831
F26 0.00103 0.00044 -0.00190
F27 0.00938 -0.00526 0.01188
F28 0.00211 -0.00412 -0.00237
Pr1 -0.00112 -0.00471 -0.00444
Pr2 0.01410 -0.00199 0.04182
Tb1 0.00219 -0.00738 0.00057
Tb2 -0.00023 0.00585 -0.00716
Hf1 0.00092 0.00404 -0.00912
Hf2 -0.00055 -0.00459 -0.01697
Hf3 0.02932 -0.00360 0.04101
Hf4 0.00293 -0.00196 0.01110

F4 moved by -0.00003 -0.00440 -0.01434
F1 -0.00323 0.00053 -0.00621
F2 -0.00599 -0.00384 -0.00136
F3 0.00102 -0.00777 -0.00944
F4 0.07905 -0.01446 0.11197
F5 0.00097 0.00416 -0.00203
F6 -0.00963 -0.00467 0.01840
F7 0.00590 0.00174 -0.00217
F8 -0.01309 -0.01321 -0.01428
F9 -0.00057 0.00089 -0.00256
F10 -0.00251 -0.00165 -0.00191
F11 0.00769 0.00532 -0.00532
F12 0.00165 -0.00386 0.00113
F13 -0.01041 0.01065 -0.00941
F14 -0.00203 -0.00155 -0.00182
F15 -0.00318 0.00089 0.00152
F16 0.00209 -0.00061 0.00054
F17 -0.00063 0.00097 0.00242
F18 -0.00036 0.00044 -0.00087
F19 0.00683 -0.01300 -0.01103
F20 -0.00268 -0.00112 -0.00390
F21 0.00052 -0.00003 -0.00149
F22 0.00194 -0.00130 -0.00308
F23 0.00496 0.00463 0.01145
F24 -0.00264 -0.00470 0.00442
F25 0.00151 0.01355 -0.01243
F26 0.00336 -0.00161 0.00271
F27 -0.01400 0.00657 -0.01276
F28 0.00120 0.00883 0.00713
Pr1 0.00002 0.00671 0.00655
Pr2 -0.01470 0.00061 -0.04692
Tb1 0.00056 0.01088 -0.00299
Tb2 -0.00249 -0.00933 0.00958
Hf1 0.00087 -0.00610 0.01523
Hf2 -0.00123 0.00664 0.01109
Hf3 -0.03257 0.00878 -0.04111
Hf4 0.00179 -0.00400 -0.01104

F5 moved by 0.01500 0.00000 0.00000
F1 -0.00170 0.00061 -0.00301
F2 -0.00193 0.00182 -0.00105
F3 0.00055 -0.00164 -0.00112
F4 0.00495 -0.00282 0.00087
F5 -0.09635 0.07005 0.00167
F6 -0.00191 -0.00200 0.00402
F7 0.00459 0.00165 0.00059
F8 -0.00244 -0.00979 -0.00590
F9 0.00486 0.00550 0.01017
F10 -0.00804 -0.00573 0.00488
F11 0.00420 0.00212 -0.00171
F12 0.01152 -0.00709 0.01059
F13 -0.00295 0.00445 -0.00452
F14 -0.00259 -0.00738 -0.00311
F15 -0.00917 0.00232 -0.00874
F16 0.02652 0.00464 0.00389
F17 -0.00102 -0.00112 0.00830
F18 -0.00077 0.00314 0.00504
F19 -0.00113 -0.00322 0.00148
F20 0.00020 -0.00222 -0.00493
F21 0.00838 0.00472 -0.00632
F22 0.00225 -0.00091 -0.00220
F23 0.00083 0.00138 0.00076
F24 -0.00153 -0.00279 0.00178
F25 -0.00195 0.00177 0.00009
F26 0.00190 -0.00009 0.00004
F27 0.00278 -0.00289 0.00416
F28 0.00132 0.00251 0.00206
Pr1 0.04241 -0.03329 -0.01093
Pr2 0.00064 -0.00077 -0.00085
Tb1 0.00120 0.00157 -0.00139
Tb2 0.01490 -0.02195 0.00134
Hf1 -0.00306 -0.00782 0.00192
Hf2 0.00048 0.00577 -0.00456
Hf3 -0.00411 0.00933 -0.00147
Hf4 0.00619 -0.00984 -0.00183

F5 moved by -0.01500 0.00000 0.00000
F1 -0.00209 0.00158 -0.00391
F2 -0.00213 0.00174 -0.00137
F3 0.00054 -0.00227 -0.00060
F4 0.00442 -0.00147 0.00032
F5 0.09498 -0.06201 -0.00339
F6 -0.00175 -0.00080 0.00342
F7 0.00496 0.00269 0.00004
F8 -0.00088 0.00492 0.00113
F9 -0.00589 -0.00151 -0.00822
F10 -0.00050 0.00221 -0.00202
F11 0.00426 0.00140 -0.00112
F12 -0.00492 -0.00111 -0.00141
F13 -0.00350 0.00365 -0.00450
F14 -0.00131 0.00991 0.00751
F15 -0.00032 0.00201 0.00752
F16 -0.02258 -0.00787 -0.00154
F17 -0.00043 -0.00194 -0.00942
F18 0.00446 -0.00542 0.00179
F19 -0.00095 -0.00324 0.00113
F20 -0.00975 -0.00211 0.00432
F21 -0.00460 -0.00189 -0.00129
F22 0.00164 -0.00163 -0.00220
F23 0.00071 0.00168 0.00044
F24 -0.00154 -0.00398 0.00240
F25 0.00501 0.00496 -0.00425
F26 0.00248 -0.00107 0.00074
F27 -0.00711 0.00400 -0.00488
F28 0.00197 0.00221 0.00262
Pr1 -0.03972 0.03257 0.01210
Pr2 0.00046 -0.00127 -0.00117
Tb1 0.00156 0.00186 -0.00090
Tb2 -0.01796 0.01975 0.00083
Hf1 0.00496 0.00575 0.00413
Hf2 -0.00233 -0.00378 -0.00151
Hf3 -0.00061 -0.00326 0.00137
Hf4 -0.00155 0.00377 0.00189

F5 moved by 0.00003 0.01500 0.00001
F1 -0.00303 0.00298 -0.00526
F2 -0.00205 0.00163 -0.00194
F3 0.00077 -0.00153 -0.00309
F4 0.00337 -0.00051 -0.00088
F5 0.06800 -0.13233 -0.00790
F6 -0.00087 0.00024 0.00219
F7 0.00605 0.00390 -0.00123
F8 -0.00171 0.00641 0.00145
F9 -0.00288 -0.00557 -0.00637
F10 -0.00194 0.00829 -0.00519
F11 0.00306 0.00011 0.00007
F12 -0.00048 0.00454 -0.00329
F13 -0.00210 0.00236 -0.00290
F14 -0.00059 0.01737 0.01109
F15 -0.00296 -0.00013 0.01021
F16 -0.00797 -0.01666 -0.00090
F17 -0.00328 -0.00709 -0.01430
F18 0.01218 0.00489 0.01904
F19 -0.00103 -0.00340 0.00060
F20 -0.01022 -0.00425 0.00652
F21 -0.00166 -0.00186 0.00575
F22 0.00202 -0.00026 -0.00067
F23 0.00077 0.00117 -0.00095
F24 -0.00224 -0.00481 0.00325
F25 0.00757 0.00978 -0.00785
F26 0.00310 -0.00183 0.00157
F27 -0.01101 0.00828 -0.01043
F28 0.00180 0.00265 0.00348
Pr1 -0.01717 0.02650 0.00448
Pr2 0.00036 -0.00055 0.00063
Tb1 0.00157 0.00145 0.00022
Tb2 -0.03259 0.08232 0.00268
Hf1 -0.00071 0.01224 -0.00586
Hf2 -0.00380 -0.01816 0.00571
Hf3 -0.00064 -0.00972 0.00712
Hf4 0.00029 0.01157 -0.00705

F5 moved by -0.00003 -0.01500 -0.00001
F1 -0.00078 -0.00077 -0.00165
F2 -0.00200 0.00193 -0.00047
F3 0.00031 -0.00234 0.00138
F4 0.00597 -0.00375 0.00204
F5 -0.06380 0.13227 0.00546
F6 -0.00277 -0.00301 0.00522
F7 0.00349 0.00046 0.00188
F8 -0.00156 -0.01104 -0.00611
F9 0.00171 0.00951 0.00800
F10 -0.00648 -0.01194 0.00810
F11 0.00540 0.00340 -0.00290
F12 0.00685 -0.01261 0.01230
F13 -0.00434 0.00572 -0.00612
F14 -0.00326 -0.01460 -0.00654
F15 -0.00642 0.00449 -0.01136
F16 0.01189 0.01289 0.00331
F17 0.00174 0.00389 0.01302
F18 -0.00818 -0.00700 -0.01181
F19 -0.00105 -0.00306 0.00201
F20 0.00059 -0.00018 -0.00704
F21 0.00537 0.00469 -0.01323
F22 0.00186 -0.00230 -0.00372
F23 0.00078 0.00187 0.00215
F24 -0.00086 -0.00199 0.00096
F25 -0.00439 -0.00295 0.00359
F26 0.00130 0.00065 -0.00076
F27 0.00644 -0.00697 0.00940
F28 0.00148 0.00208 0.00121
Pr1 0.01759 -0.02531 -0.00271
Pr2 0.00074 -0.00151 -0.00262
Tb1 0.00118 0.00199 -0.00253
Tb2 0.02620 -0.07855 -0.00042
Hf1 0.00256 -0.01401 0.01193
Hf2 0.00208 0.01994 -0.01183
Hf3 -0.00402 0.01562 -0.00708
Hf4 0.00437 -0.01752 0.00697

F5 moved by 0.00003 0.00440 0.01434
F1 -0.00201 0.00156 -0.00324
F2 -0.00218 0.00102 -0.00055
F3 0.00035 -0.00381 -0.00020
F4 0.00449 -0.00167 0.00089
F5 0.02238 -0.04190 -0.04392
F6 -0.00196 -0.00091 0.00407
F7 0.00479 0.00251 0.00053
F8 -0.00181 0.00109 -0.00148
F9 0.00448 -0.00102 0.00121
F10 -0.00252 -0.00079 -0.00171
F11 0.00301 0.00075 0.00155
F12 -0.00148 -0.00026 -0.00140
F13 -0.00160 0.00278 -0.00153
F14 -0.00197 0.00434 0.00329
F15 -0.00673 0.00559 0.01317
F16 -0.00211 -0.00794 -0.00342
F17 0.00348 -0.00885 0.00569
F18 0.00981 0.00964 0.01363
F19 -0.00086 -0.00396 0.00193
F20 -0.00756 -0.00087 0.00137
F21 0.00366 0.00186 -0.00005
F22 0.00219 0.00145 0.00066
F23 0.00065 0.00066 0.00077
F24 -0.00314 -0.00496 0.00510
F25 0.00366 0.00445 -0.00493
F26 0.00433 -0.00185 0.00334
F27 -0.00667 0.00402 -0.00561
F28 0.00191 0.00544 0.00529
Pr1 -0.01477 0.01339 0.02187
Pr2 0.00051 -0.00040 -0.00625
Tb1 0.00154 0.00269 -0.00553
Tb2 -0.00604 0.01890 0.01898
Hf1 -0.00339 -0.00052 -0.00984
Hf2 0.00000 -0.00048 0.00072
Hf3 -0.00094 -0.00011 0.00239
Hf4 -0.00347 -0.00182 -0.01683

F5 moved by -0.00003 -0.00440 -0.01434
F1 -0.00181 0.00066 -0.00371
F2 -0.00188 0.00254 -0.00187
F3 0.00073 -0.00017 -0.00154
F4 0.00490 -0.00262 0.00032
F5 -0.02079 0.04821 0.04172
F6 -0.00171 -0.00189 0.00340
F7 0.00479 0.00185 0.00007
F8 -0.00146 -0.00578 -0.00318
F9 -0.00546 0.00491 0.00053
F10 -0.00593 -0.00269 0.00450
F11 0.00546 0.00276 -0.00435
F12 0.00794 -0.00783 0.01041
F13 -0.00484 0.00530 -0.00748
F14 -0.00193 -0.00189 0.00104
F15 -0.00246 -0.00147 -0.01484
F16 0.00619 0.00436 0.00585
F17 -0.00511 0.00597 -0.00704
F18 -0.00581 -0.01149 -0.00651
F19 -0.00121 -0.00251 0.00068
F20 -0.00202 -0.00345 -0.00201
F21 -0.00010 0.00088 -0.00739
F22 0.00170 -0.00399 -0.00505
F23 0.00090 0.00243 0.00047
F24 0.00006 -0.00181 -0.00092
F25 -0.00059 0.00230 0.00077
F26 0.00004 0.00070 -0.00256
F27 0.00229 -0.00285 0.00484
F28 0.00136 -0.00074 -0.00062
Pr1 0.01380 -0.01143 -0.01970
Pr2 0.00059 -0.00160 0.00419
Tb1 0.00122 0.00071 0.00325
Tb2 0.00333 -0.02237 -0.01688
Hf1 0.00512 -0.00143 0.01582
Hf2 -0.00179 0.00248 -0.00663
Hf3 -0.00379 0.00608 -0.00258
Hf4 0.00831 -0.00418 0.01701

F6 moved by 0.01500 0.00000 0.00000
F1 -0.00204 0.00097 -0.00445
F2 -0.00520 -0.00641 -0.00453
F3 -0.00010 -0.00585 -0.00667
F4 0.03710 -0.00422 0.00931
F5 0.00096 0.00418 -0.00173
F6 -0.12106 -0.05330 0.10571
F7 0.00492 0.00179 -0.00090
F8 0.00011 -0.01148 -0.01242
F9 -0.00054 0.00131 -0.00117
F10 -0.00310 -0.00182 -0.00042
F11 0.00846 0.00663 -0.00563
F12 0.00233 -0.00399 0.00298
F13 -0.00663 0.00660 -0.00773
F14 -0.00171 -0.00069 -0.00008
F15 -0.00329 0.00189 0.00085
F16 0.00217 -0.00068 0.00089
F17 -0.00021 0.00101 0.00177
F18 0.00046 0.00007 0.00039
F19 0.00550 -0.00679 0.00434
F20 -0.00326 -0.00145 -0.00287
F21 0.00077 0.00172 -0.00215
F22 0.00200 -0.00071 -0.00251
F23 0.00154 0.01346 0.00696
F24 -0.00117 -0.00286 0.00307
F25 0.02046 0.01566 -0.01904
F26 0.00184 -0.00020 0.00139
F27 -0.00963 0.00062 -0.00018
F28 0.00506 0.01170 0.00433
Pr1 0.00023 0.00379 0.00368
Pr2 0.01317 0.00059 -0.01895
Tb1 0.00420 0.00298 -0.00529
Tb2 -0.00478 -0.00637 0.00642
Hf1 -0.00002 -0.00450 0.01100
Hf2 -0.00169 0.00519 0.00432
Hf3 0.05212 0.04151 -0.06368
Hf4 0.00105 -0.01034 -0.00701

F6 moved by -0.01500 0.00000 0.00000
F1 -0.00176 0.00124 -0.00248
F2 0.00103 0.00993 0.00215
F3 0.00116 0.00184 0.00484
F4 -0.02772 -0.00020 -0.00794
F5 0.00112 0.00228 -0.00089
F6 0.11805 0.05334 -0.10105
F7 0.00464 0.00255 0.00153
F8 -0.00330 0.00683 0.00777
F9 -0.00054 0.00263 0.00287
F10 -0.00536 -0.00169 0.00322
F11 0.00009 -0.00303 0.00276
F12 0.00410 -0.00409 0.00601
F13 0.00014 0.00149 -0.00125
F14 -0.00219 0.00321 0.00446
F15 -0.00608 0.00239 -0.00204
F16 0.00189 -0.00287 0.00152
F17 -0.00134 -0.00408 -0.00298
F18 0.00335 -0.00227 0.00653
F19 -0.00748 0.00027 -0.00173
F20 -0.00629 -0.00290 0.00224
F21 0.00287 0.00105 -0.00530
F22 0.00190 -0.00181 -0.00188
F23 0.00011 -0.01041 -0.00576
F24 -0.00191 -0.00392 0.00113
F25 -0.01755 -0.00889 0.01489
F26 0.00253 -0.00097 -0.00060
F27 0.00532 0.00061 -0.00069
F28 -0.00175 -0.00683 0.00036
Pr1 -0.00134 -0.00174 -0.00158
Pr2 -0.01065 -0.00260 0.01536
Tb1 -0.00147 0.00041 0.00295
Tb2 0.00205 0.00295 -0.00411
Hf1 0.00175 0.00251 -0.00500
Hf2 -0.00009 -0.00316 -0.01026
Hf3 -0.05897 -0.03843 0.06785
Hf4 0.00371 0.00437 0.00708

F6 moved by 0.00003 0.01500 0.00001
F1 -0.00180 0.00105 -0.00327
F2 -0.00490 0.00502 0.00554
F3 0.00036 -0.00361 -0.00243
F4 0.00984 -0.00866 0.00599
F5 0.00044 0.00486 -0.00129
F6 -0.05426 -0.07985 0.06099
F7 0.00462 0.00207 0.00089
F8 -0.00532 -0.01004 0.00183
F9 -0.00062 0.00171 -0.00004
F10 -0.00444 -0.00218 0.00159
F11 0.00439 0.00189 -0.00253
F12 0.00342 -0.00452 0.00486
F13 -0.00421 0.00585 -0.01052
F14 -0.00198 -0.00001 0.00082
F15 -0.00464 0.00352 0.00048
F16 0.00260 0.00033 0.00098
F17 -0.00053 0.00241 0.00131
F18 0.00062 -0.00011 0.00111
F19 0.00227 -0.00648 0.00283
F20 -0.00370 -0.00151 -0.00226
F21 0.00217 0.00383 -0.00246
F22 0.00186 0.00014 -0.00235
F23 0.00828 0.01502 0.00215
F24 -0.00014 -0.00088 0.00151
F25 0.01154 0.01364 -0.01312
F26 0.00112 0.00195 -0.00007
F27 -0.00548 0.00306 -0.00822
F28 0.00631 0.01008 0.00218
Pr1 0.00024 -0.00100 -0.00154
Pr2 -0.00850 0.01279 0.00575
Tb1 -0.00035 -0.00262 -0.00660
Tb2 -0.00261 -0.00697 0.00614
Hf1 0.00242 -0.00445 0.01022
Hf2 -0.00073 0.00392 -0.00236
Hf3 0.04100 0.05757 -0.05511
Hf4 0.00074 -0.01781 -0.00300

F6 moved by -0.00003 -0.01500 -0.00001
F1 -0.00201 0.00117 -0.00367
F2 0.00091 -0.00154 -0.00810
F3 0.00072 -0.00032 0.00074
F4 -0.00046 0.00441 -0.00484
F5 0.00163 0.00161 -0.00132
F6 0.05264 0.07724 -0.05571
F7 0.00495 0.00229 -0.00028
F8 0.00205 0.00530 -0.00652
F9 -0.00046 0.00223 0.00176
F10 -0.00403 -0.00134 0.00123
F11 0.00406 0.00158 -0.00026
F12 0.00302 -0.00357 0.00416
F13 -0.00222 0.00221 0.00146
F14 -0.00191 0.00255 0.00357
F15 -0.00473 0.00076 -0.00166
F16 0.00147 -0.00388 0.00145
F17 -0.00102 -0.00545 -0.00251
F18 0.00319 -0.00209 0.00582
F19 -0.00436 0.00008 -0.00021
F20 -0.00586 -0.00285 0.00164
F21 0.00150 -0.00101 -0.00496
F22 0.00203 -0.00268 -0.00205
F23 -0.00700 -0.01234 -0.00088
F24 -0.00294 -0.00588 0.00265
F25 -0.00839 -0.00690 0.00886
F26 0.00326 -0.00310 0.00084
F27 0.00110 -0.00187 0.00749
F28 -0.00289 -0.00526 0.00245
Pr1 -0.00133 0.00304 0.00353
Pr2 0.00935 -0.01461 -0.00759
Tb1 0.00310 0.00596 0.00437
Tb2 -0.00016 0.00352 -0.00386
Hf1 -0.00062 0.00249 -0.00422
Hf2 -0.00105 -0.00196 -0.00364
Hf3 -0.04751 -0.05152 0.05714
Hf4 0.00397 0.01176 0.00310

F6 moved by 0.00003 0.00440 0.01434
F1 -0.00078 0.00141 -0.00070
F2 -0.00270 0.01467 0.00477
F3 0.00086 0.00188 0.00522
F4 -0.00550 0.00024 -0.01371
F5 0.00115 0.00226 -0.00053
F6 0.08185 0.03247 -0.12049
F7 0.00374 0.00254 0.00317
F8 -0.01037 0.00696 0.01230
F9 -0.00048 0.00330 0.00460
F10 -0.00604 -0.00191 0.00472
F11 0.00060 -0.00345 0.00356
F12 0.00471 -0.00431 0.00773
F13 -0.00018 -0.00182 0.00415
F14 -0.00194 0.00395 0.00596
F15 -0.00620 0.00307 -0.00268
F16 0.00180 -0.00312 0.00196
F17 -0.00094 -0.00423 -0.00358
F18 0.00439 -0.00281 0.00826
F19 -0.00246 0.00482 0.00264
F20 -0.00711 -0.00337 0.00376
F21 0.00344 0.00330 -0.00594
F22 0.00197 -0.00148 -0.00135
F23 0.00312 -0.00261 -0.01189
F24 -0.00041 -0.00221 -0.00045
F25 -0.01269 -0.00736 0.01574
F26 0.00106 0.00047 -0.00220
F27 0.00289 -0.00821 0.00917
F28 0.00109 -0.00326 -0.00244
Pr1 -0.00057 -0.00462 -0.00486
Pr2 -0.01036 0.00178 0.02161
Tb1 -0.00184 -0.00744 0.00077
Tb2 -0.00022 0.00557 -0.00760
Hf1 0.00035 0.00485 -0.01110
Hf2 -0.00016 -0.00355 -0.01661
Hf3 -0.04461 -0.02632 0.07436
Hf4 0.00252 -0.00145 0.01167

F6 moved by -0.00003 -0.00440 -0.01434
F1 -0.00303 0.00079 -0.00624
F2 -0.00128 -0.01143 -0.00731
F3 0.00022 -0.00585 -0.00697
F4 0.01492 -0.00448 0.01489
F5 0.00092 0.00420 -0.00209
F6 -0.08408 -0.03270 0.12714
F7 0.00582 0.00181 -0.00256
F8 0.00681 -0.01154 -0.01664
F9 -0.00061 0.00064 -0.00290
F10 -0.00243 -0.00160 -0.00191
F11 0.00790 0.00703 -0.00642
F12 0.00172 -0.00377 0.00127
F13 -0.00629 0.01001 -0.01329
F14 -0.00195 -0.00143 -0.00159
F15 -0.00317 0.00120 0.00147
F16 0.00226 -0.00043 0.00044
F17 -0.00061 0.00117 0.00236
F18 -0.00060 0.00061 -0.00136
F19 0.00039 -0.01141 -0.00004
F20 -0.00244 -0.00098 -0.00441
F21 0.00023 -0.00051 -0.00152
F22 0.00192 -0.00104 -0.00303
F23 -0.00149 0.00580 0.01311
F24 -0.00268 -0.00458 0.00466
F25 0.01582 0.01423 -0.01985
F26 0.00332 -0.00165 0.00301
F27 -0.00724 0.00926 -0.00989
F28 0.00216 0.00796 0.00717
Pr1 -0.00054 0.00661 0.00696
Pr2 0.01280 -0.00371 -0.02485
Tb1 0.00463 0.01092 -0.00315
Tb2 -0.00255 -0.00900 0.00996
Hf1 0.00143 -0.00688 0.01716
Hf2 -0.00162 0.00557 0.01068
Hf3 0.03711 0.02964 -0.07268
Hf4 0.00223 -0.00446 -0.01158

F7 moved by 0.01500 0.00000 0.00000
F1 0.03161 -0.00293 0.00883
F2 -0.00739 0.00064 0.00254
F3 0.00380 0.01235 0.00732
F4 0.00459 -0.00256 -0.00045
F5 0.00085 0.00452 -0.00170
F6 -0.00169 -0.00156 0.00267
F7 -0.17168 -0.05389 0.09468
F8 -0.00135 -0.00464 -0.00480
F9 -0.00043 0.00437 0.00342
F10 0.02679 0.01059 -0.01585
F11 0.00494 0.00254 -0.00063
F12 -0.00363 0.00035 -0.00122
F13 -0.00366 0.00458 -0.00374
F14 0.00066 -0.01025 -0.00786
F15 -0.00614 0.00295 -0.00304
F16 0.00228 -0.00062 0.00107
F17 -0.00077 -0.00213 -0.00253
F18 0.00353 -0.00131 0.00524
F19 0.00393 -0.00863 0.00008
F20 -0.00645 -0.00230 0.00145
F21 0.00336 0.00248 -0.00651
F22 0.00459 0.01191 -0.00208
F23 0.00036 -0.00297 -0.00658
F24 0.00384 0.00028 -0.00083
F25 0.00257 0.00334 -0.00367
F26 -0.00113 0.00188 -0.00270
F27 -0.00331 0.00053 -0.00208
F28 0.00161 0.00291 0.00193
Pr1 -0.00194 -0.00502 0.00647
Pr2 -0.00085 0.00005 -0.00512
Tb1 0.00525 0.00309 -0.00458
Tb2 -0.00145 0.00157 0.00345
Hf1 0.00070 -0.00915 -0.00445
Hf2 0.10599 0.03589 -0.07384
Hf3 -0.00214 0.00755 0.00730
Hf4 0.00275 -0.00640 0.00780

F7 moved by -0.01500 0.00000 0.00000
F1 -0.03550 0.00503 -0.01555
F2 0.00326 0.00283 -0.00516
F3 -0.00280 -0.01607 -0.00890
F4 0.00477 -0.00172 0.00163
F5 0.00122 0.00196 -0.00092
F6 -0.00196 -0.00123 0.00475
F7 0.17299 0.05487 -0.08854
F8 -0.00192 -0.00008 0.00010
F9 -0.00064 -0.00040 -0.00166
F10 -0.03460 -0.01386 0.01832
F11 0.00353 0.00098 -0.00217
F12 0.00987 -0.00844 0.01025
F13 -0.00278 0.00350 -0.00527
F14 -0.00462 0.01260 0.01212
F15 -0.00326 0.00134 0.00182
F16 0.00179 -0.00292 0.00136
F17 -0.00078 -0.00094 0.00130
F18 0.00030 -0.00090 0.00171
F19 -0.00602 0.00220 0.00257
F20 -0.00313 -0.00203 -0.00204
F21 0.00032 0.00032 -0.00096
F22 -0.00061 -0.01448 -0.00229
F23 0.00119 0.00608 0.00784
F24 -0.00691 -0.00704 0.00499
F25 0.00052 0.00344 -0.00053
F26 0.00553 -0.00305 0.00346
F27 -0.00107 0.00064 0.00129
F28 0.00167 0.00178 0.00274
Pr1 0.00077 0.00695 -0.00437
Pr2 0.00202 -0.00199 0.00307
Tb1 -0.00316 0.00015 0.00328
Tb2 -0.00129 -0.00498 -0.00119
Hf1 0.00103 0.00708 0.01038
Hf2 -0.09912 -0.03044 0.06155
Hf3 -0.00261 -0.00160 -0.00737
Hf4 0.00200 0.00044 -0.00760

F7 moved by 0.00003 0.01500 0.00001
F1 0.00015 -0.00493 0.00050
F2 -0.00133 -0.00026 0.00570
F3 0.01140 0.00847 0.00128
F4 0.00512 -0.00238 0.00113
F5 0.00052 0.00494 -0.00149
F6 -0.00221 -0.00151 0.00414
F7 -0.04992 -0.04949 0.02554
F8 -0.00162 -0.00349 -0.00322
F9 -0.00075 0.00636 0.00234
F10 0.00198 0.00389 -0.00395
F11 0.00575 0.00419 -0.00191
F12 0.00407 -0.00166 -0.00324
F13 -0.00442 0.00652 -0.00517
F14 -0.00744 -0.00296 0.00630
F15 -0.00544 0.00258 -0.00183
F16 0.00266 -0.00036 0.00141
F17 -0.00079 -0.00155 -0.00089
F18 0.00233 0.00000 0.00429
F19 -0.00109 -0.00529 0.00329
F20 -0.00490 -0.00021 0.00073
F21 0.00256 0.00207 -0.00518
F22 0.00939 0.01469 -0.00578
F23 0.00053 -0.00008 -0.00156
F24 -0.00088 -0.00285 0.00091
F25 0.00125 0.00308 -0.00159
F26 0.00126 -0.00024 -0.00146
F27 -0.00195 0.00028 0.00001
F28 0.00162 0.00337 0.00224
Pr1 0.00017 -0.00308 0.00542
Pr2 -0.00029 -0.00522 -0.00591
Tb1 0.00109 0.01447 0.00152
Tb2 -0.00107 -0.00420 -0.00142
Hf1 -0.00080 -0.01676 -0.00088
Hf2 0.03260 0.03081 -0.02519
Hf3 -0.00247 0.00560 -0.00016
Hf4 0.00291 -0.00478 0.00408

F7 moved by -0.00003 -0.01500 -0.00001
F1 -0.00398 0.00718 -0.00744
F2 -0.00273 0.00373 -0.00812
F3 -0.00997 -0.01215 -0.00300
F4 0.00426 -0.00190 0.00008
F5 0.00156 0.00150 -0.00113
F6 -0.00145 -0.00129 0.00331
F7 0.05923 0.05470 -0.02463
F8 -0.00167 -0.00121 -0.00145
F9 -0.00034 -0.00244 -0.00066
F10 -0.01066 -0.00745 0.00691
F11 0.00270 -0.00070 -0.00089
F12 0.00242 -0.00644 0.01217
F13 -0.00200 0.00155 -0.00383
F14 0.00358 0.00555 -0.00195
F15 -0.00394 0.00170 0.00064
F16 0.00140 -0.00321 0.00100
F17 -0.00076 -0.00152 -0.00033
F18 0.00146 -0.00221 0.00262
F19 -0.00099 -0.00120 -0.00066
F20 -0.00464 -0.00416 -0.00138
F21 0.00110 0.00072 -0.00226
F22 -0.00578 -0.01767 0.00161
F23 0.00102 0.00313 0.00275
F24 -0.00215 -0.00389 0.00325
F25 0.00183 0.00370 -0.00260
F26 0.00311 -0.00091 0.00225
F27 -0.00243 0.00089 -0.00080
F28 0.00165 0.00135 0.00245
Pr1 -0.00125 0.00517 -0.00339
Pr2 0.00139 0.00325 0.00380
Tb1 0.00185 -0.01105 -0.00420
Tb2 -0.00169 0.00077 0.00375
Hf1 0.00261 0.01490 0.00693
Hf2 -0.03428 -0.02956 0.01911
Hf3 -0.00226 0.00035 0.00005
Hf4 0.00181 -0.00118 -0.00396

F7 moved by 0.00003 0.00440 0.01434
F1 -0.01049 0.00384 -0.01808
F2 0.00788 0.01456 0.01783
F3 0.00413 -0.00596 -0.01155
F4 0.00579 -0.00174 0.00309
F5 0.00115 0.00224 -0.00067
F6 -0.00310 -0.00086 0.00654
F7 0.07609 0.01049 -0.11338
F8 -0.00174 0.00056 0.00147
F9 -0.00039 -0.00044 -0.00180
F10 -0.01745 -0.00919 0.01399
F11 0.00547 0.00280 -0.00384
F12 0.00316 -0.01342 0.01441
F13 -0.00437 0.00530 -0.00696
F14 -0.01110 0.01058 0.01266
F15 -0.00254 0.00096 0.00302
F16 0.00193 -0.00256 0.00195
F17 -0.00077 -0.00049 0.00282
F18 0.00049 0.00041 0.00133
F19 -0.00550 0.00271 0.00158
F20 -0.00316 -0.00059 -0.00236
F21 -0.00041 -0.00028 0.00053
F22 0.00080 -0.00883 -0.00777
F23 0.00105 0.00676 0.00923
F24 -0.00917 -0.00989 0.00702
F25 -0.00005 0.00321 0.00115
F26 0.00563 -0.00421 0.00443
F27 -0.00043 0.00051 0.00298
F28 0.00167 0.00240 0.00322
Pr1 -0.00140 0.00861 -0.00750
Pr2 -0.00061 -0.01067 0.00133
Tb1 -0.00969 0.00381 0.04041
Tb2 -0.00089 -0.00737 -0.00464
Hf1 -0.00005 -0.00012 0.01446
Hf2 -0.03140 -0.00312 0.03949
Hf3 -0.00260 -0.00250 -0.01427
Hf4 0.00207 0.00248 -0.01212

F7 moved by -0.00003 -0.00440 -0.01434
F1 0.00654 -0.00163 0.01102
F2 -0.01158 -0.01063 -0.01958
F3 -0.00315 0.00189 0.00975
F4 0.00358 -0.00252 -0.00189
F5 0.00093 0.00420 -0.00193
F6 -0.00056 -0.00192 0.00091
F7 -0.06646 -0.00660 0.11049
F8 -0.00154 -0.00523 -0.00611
F9 -0.00069 0.00435 0.00352
F10 0.00878 0.00553 -0.01114
F11 0.00302 0.00073 0.00100
F12 0.00336 0.00547 -0.00546
F13 -0.00208 0.00279 -0.00208
F14 0.00748 -0.00812 -0.00843
F15 -0.00681 0.00330 -0.00418
F16 0.00212 -0.00101 0.00048
F17 -0.00078 -0.00258 -0.00401
F18 0.00333 -0.00262 0.00562
F19 0.00335 -0.00906 0.00101
F20 -0.00641 -0.00376 0.00175
F21 0.00405 0.00305 -0.00793
F22 0.00314 0.00633 0.00328
F23 0.00052 -0.00362 -0.00791
F24 0.00590 0.00296 -0.00275
F25 0.00312 0.00357 -0.00531
F26 -0.00120 0.00299 -0.00361
F27 -0.00394 0.00065 -0.00374
F28 0.00161 0.00229 0.00145
Pr1 0.00032 -0.00653 0.00941
Pr2 0.00171 0.00855 -0.00322
Tb1 0.01059 -0.00088 -0.03943
Tb2 -0.00187 0.00398 0.00686
Hf1 0.00181 -0.00187 -0.00843
Hf2 0.03126 0.00591 -0.04556
Hf3 -0.00213 0.00837 0.01404
Hf4 0.00268 -0.00834 0.01213

F8 moved by 0.01500 0.00000 0.00000
F1 -0.00168 0.00115 -0.00349
F2 -0.00173 0.00172 -0.00146
F3 0.00083 -0.00196 -0.00072
F4 0.00822 0.00468 0.01054
F5 0.00026 0.00316 -0.00146
F6 -0.00016 -0.00512 -0.00417
F7 0.00506 0.00220 0.00021
F8 -0.03079 0.00413 0.00234
F9 -0.00051 0.00193 0.00095
F10 -0.00206 -0.00307 -0.00479
F11 0.00418 0.00176 -0.00138
F12 0.00672 -0.00279 0.00947
F13 -0.00309 0.00402 -0.00462
F14 -0.00119 0.00146 0.00228
F15 -0.00352 -0.00197 0.00114
F16 0.00156 -0.00310 0.00155
F17 -0.00012 -0.00169 -0.00075
F18 0.00195 -0.00099 0.00339
F19 -0.00136 -0.00307 0.00155
F20 -0.00482 -0.00219 -0.00027
F21 0.00526 0.00605 -0.00572
F22 0.00192 -0.00131 -0.00223
F23 0.00339 -0.00060 -0.00130
F24 -0.00128 -0.00330 0.00200
F25 0.00121 0.00938 -0.00162
F26 0.00244 -0.00072 0.00036
F27 0.00105 -0.00867 -0.00066
F28 0.00229 0.00201 0.00237
Pr1 0.00623 0.00511 0.00212
Pr2 -0.00231 -0.00083 -0.00195
Tb1 0.00180 0.00176 -0.00051
Tb2 -0.00409 -0.00136 0.00044
Hf1 0.00114 -0.00101 0.00303
Hf2 -0.00597 0.00127 -0.00297
Hf3 0.01125 -0.00551 -0.00433
Hf4 -0.00208 -0.00254 0.00065

F8 moved by -0.01500 0.00000 0.00000
F1 -0.00212 0.00105 -0.00342
F2 -0.00234 0.00183 -0.00095
F3 0.00025 -0.00197 -0.00098
F4 0.00115 -0.00910 -0.00952
F5 0.00182 0.00331 -0.00115
F6 -0.00357 0.00226 0.01154
F7 0.00449 0.00215 0.00043
F8 0.02774 -0.00972 -0.00751
F9 -0.00057 0.00202 0.00075
F10 -0.00638 -0.00043 0.00769
F11 0.00428 0.00175 -0.00144
F12 -0.00024 -0.00525 -0.00034
F13 -0.00335 0.00407 -0.00439
F14 -0.00270 0.00107 0.00212
F15 -0.00583 0.00630 -0.00236
F16 0.00246 -0.00049 0.00087
F17 -0.00142 -0.00137 -0.00047
F18 0.00187 -0.00122 0.00354
F19 -0.00071 -0.00340 0.00107
F20 -0.00475 -0.00216 -0.00034
F21 -0.00155 -0.00314 -0.00177
F22 0.00197 -0.00123 -0.00216
F23 -0.00181 0.00395 0.00277
F24 -0.00178 -0.00346 0.00218
F25 0.00195 -0.00263 -0.00260
F26 0.00192 -0.00043 0.00043
F27 -0.00543 0.00966 -0.00015
F28 0.00099 0.00270 0.00230
Pr1 -0.00736 -0.00359 -0.00031
Pr2 0.00342 -0.00118 -0.00009
Tb1 0.00096 0.00163 -0.00186
Tb2 0.00133 -0.00204 0.00186
Hf1 0.00064 -0.00096 0.00295
Hf2 0.00419 0.00073 -0.00312
Hf3 -0.01631 0.01278 0.00490
Hf4 0.00680 -0.00349 -0.00047

F8 moved by 0.00003 0.01500 0.00001
F1 0.00008 0.00007 -0.00022
F2 -0.00256 0.00271 0.00141
F3 0.00056 -0.00077 0.00304
F4 0.01738 -0.00594 0.01326
F5 -0.00638 0.01199 -0.00038
F6 -0.01098 -0.00893 0.01581
F7 0.00252 0.00104 0.00367
F8 0.00470 -0.22216 -0.10793
F9 -0.00031 0.00721 0.01066
F10 -0.01075 -0.00645 0.01060
F11 0.00301 0.00077 0.00040
F12 0.01008 -0.00846 0.01232
F13 -0.00174 0.00267 -0.00208
F14 -0.00212 -0.00218 -0.00043
F15 -0.01411 0.01344 -0.01089
F16 0.01078 0.01407 -0.00054
F17 -0.00059 0.00495 0.00004
F18 0.00136 0.00043 0.00261
F19 -0.00090 -0.00293 0.00445
F20 -0.00422 -0.00116 -0.00055
F21 0.01118 0.00907 -0.01201
F22 0.00200 0.00070 -0.00091
F23 0.00217 0.03497 0.02827
F24 0.00136 0.00058 -0.00030
F25 0.01448 0.02067 -0.01251
F26 -0.00111 0.00306 -0.00207
F27 -0.01788 0.01388 -0.00918
F28 0.00130 -0.00112 -0.00009
Pr1 -0.00140 0.02429 0.01269
Pr2 0.00086 0.00455 -0.01295
Tb1 0.00125 -0.00548 -0.01317
Tb2 -0.00496 -0.02041 0.01099
Hf1 0.00118 -0.00709 -0.00335
Hf2 0.00092 0.01067 -0.01436
Hf3 -0.01274 0.12829 0.05783
Hf4 0.00557 -0.01698 0.01585

F8 moved by -0.00003 -0.01500 -0.00001
F1 -0.00392 0.00215 -0.00676
F2 -0.00148 0.00089 -0.00383
F3 0.00053 -0.00320 -0.00478
F4 -0.00807 0.00191 -0.01200
F5 0.00834 -0.00548 -0.00223
F6 0.00732 0.00640 -0.00826
F7 0.00707 0.00332 -0.00310
F8 -0.00910 0.22561 0.10939
F9 -0.00077 -0.00322 -0.00874
F10 0.00229 0.00277 -0.00784
F11 0.00544 0.00274 -0.00318
F12 -0.00359 0.00023 -0.00334
F13 -0.00467 0.00540 -0.00690
F14 -0.00177 0.00477 0.00481
F15 0.00456 -0.00899 0.00950
F16 -0.00658 -0.01743 0.00291
F17 -0.00097 -0.00803 -0.00128
F18 0.00246 -0.00261 0.00434
F19 -0.00120 -0.00350 -0.00185
F20 -0.00535 -0.00318 -0.00005
F21 -0.00736 -0.00626 0.00448
F22 0.00189 -0.00323 -0.00347
F23 -0.00066 -0.03256 -0.02749
F24 -0.00445 -0.00737 0.00447
F25 -0.01160 -0.01412 0.00845
F26 0.00549 -0.00424 0.00284
F27 0.01374 -0.01278 0.00848
F28 0.00198 0.00576 0.00476
Pr1 0.00043 -0.01862 -0.00877
Pr2 0.00025 -0.00659 0.01079
Tb1 0.00150 0.00889 0.01104
Tb2 0.00219 0.01680 -0.00877
Hf1 0.00060 0.00504 0.00922
Hf2 -0.00273 -0.00866 0.00856
Hf3 0.00898 -0.13381 -0.06578
Hf4 -0.00080 0.01118 -0.01565

F8 moved by 0.00003 0.00440 0.01434
F1 0.00073 -0.00021 0.00144
F2 -0.00215 0.00351 0.00190
F3 0.00039 0.00088 0.00497
F4 0.01900 0.00213 0.01457
F5 -0.00451 0.00943 -0.00129
F6 -0.01403 0.00032 0.02033
F7 0.00177 0.00100 0.00536
F8 0.00478 -0.16839 -0.12426
F9 -0.00043 0.00632 0.00780
F10 -0.01482 -0.00154 0.01709
F11 0.00253 0.00038 0.00144
F12 0.01121 -0.00463 0.01345
F13 -0.00131 0.00226 -0.00087
F14 -0.00215 -0.00204 0.00087
F15 -0.00845 0.00371 -0.00783
F16 0.00939 0.01050 -0.00050
F17 -0.00054 0.00100 -0.00232
F18 0.00212 -0.00084 0.00407
F19 -0.00127 -0.00206 0.00485
F20 -0.00500 -0.00197 0.00053
F21 0.00644 0.00347 -0.01091
F22 0.00200 0.00032 -0.00022
F23 0.00186 0.02583 0.02426
F24 -0.00001 -0.00133 0.00144
F25 0.00957 0.00914 -0.01436
F26 0.00048 0.00122 -0.00048
F27 -0.01232 0.00589 -0.01206
F28 0.00158 -0.00097 0.00116
Pr1 -0.00199 0.01239 0.01968
Pr2 0.00138 0.00202 -0.01731
Tb1 0.00110 -0.00405 -0.01461
Tb2 -0.00354 -0.01151 0.00915
Hf1 0.00110 -0.00413 -0.00657
Hf2 0.00268 0.00836 -0.02098
Hf3 -0.01066 0.10108 0.06982
Hf4 0.00306 -0.00748 0.01039

F8 moved by -0.00003 -0.00440 -0.01434
F1 -0.00454 0.00241 -0.00837
F2 -0.00190 0.00005 -0.00432
F3 0.00069 -0.00482 -0.00668
F4 -0.00994 -0.00651 -0.01356
F5 0.00653 -0.00294 -0.00133
F6 0.01064 -0.00318 -0.01322
F7 0.00779 0.00335 -0.00473
F8 -0.00861 0.17044 0.12206
F9 -0.00066 -0.00236 -0.00605
F10 0.00608 -0.00192 -0.01388
F11 0.00593 0.00314 -0.00424
F12 -0.00461 -0.00344 -0.00433
F13 -0.00513 0.00584 -0.00813
F14 -0.00174 0.00455 0.00348
F15 -0.00090 0.00045 0.00662
F16 -0.00521 -0.01391 0.00290
F17 -0.00101 -0.00409 0.00109
F18 0.00169 -0.00136 0.00286
F19 -0.00081 -0.00440 -0.00224
F20 -0.00456 -0.00237 -0.00115
F21 -0.00280 -0.00078 0.00346
F22 0.00189 -0.00286 -0.00417
F23 -0.00034 -0.02296 -0.02338
F24 -0.00309 -0.00548 0.00278
F25 -0.00649 -0.00220 0.01025
F26 0.00393 -0.00241 0.00130
F27 0.00795 -0.00456 0.01137
F28 0.00170 0.00569 0.00355
Pr1 0.00092 -0.00839 -0.01678
Pr2 -0.00030 -0.00410 0.01525
Tb1 0.00166 0.00752 0.01234
Tb2 0.00076 0.00798 -0.00680
Hf1 0.00069 0.00211 0.01253
Hf2 -0.00442 -0.00629 0.01499
Hf3 0.00657 -0.10387 -0.07308
Hf4 0.00165 0.00167 -0.01038

F10 moved by 0.01500 0.00000 0.00000
F1 -0.00953 0.00392 -0.00975
F2 -0.00232 0.00095 -0.00326
F3 0.00290 -0.01224 -0.01150
F4 0.00356 -0.00229 -0.00114
F5 -0.00274 0.00546 -0.00019
F6 -0.00070 -0.00160 0.00191
F7 0.03522 0.00841 -0.01529
F8 0.00049 -0.00888 -0.01129
F9 0.00245 0.01189 0.00761
F10 -0.17594 -0.06629 0.09915
F11 0.00324 0.00128 -0.00080
F12 0.03885 -0.01328 0.01634
F13 -0.00236 0.00349 -0.00391
F14 0.00088 0.01649 0.00860
F15 -0.00799 0.00308 -0.00448
F16 0.00665 0.00571 0.00312
F17 -0.00073 -0.00109 -0.00113
F18 0.00151 0.00000 0.00431
F19 -0.00107 -0.00439 0.00038
F20 -0.00408 -0.00065 0.00050
F21 0.00602 0.00155 -0.00759
F22 0.00222 0.00212 -0.00139
F23 0.00082 0.00010 -0.00201
F24 0.00001 -0.00168 -0.00051
F25 0.00082 0.00316 -0.00184
F26 0.00080 0.00076 -0.00178
F27 -0.00124 0.00059 0.00017
F28 0.00159 0.00114 0.00094
Pr1 0.00112 0.00697 -0.00928
Pr2 0.00086 0.00311 0.00519
Tb1 0.00003 0.00027 0.00839
Tb2 -0.00250 -0.00958 -0.00329
Hf1 0.00062 -0.00815 -0.00309
Hf2 0.10041 0.04660 -0.07663
Hf3 -0.00290 0.00906 0.00580
Hf4 0.00303 -0.00595 0.00776

F10 moved by -0.01500 0.00000 0.00000
F1 0.00590 -0.00168 0.00278
F2 -0.00173 0.00263 0.00087
F3 -0.00174 0.00846 0.00987
F4 0.00582 -0.00199 0.00235
F5 0.00480 0.00090 -0.00237
F6 -0.00297 -0.00119 0.00556
F7 -0.02618 -0.00414 0.01612
F8 -0.00383 0.00416 0.00657
F9 -0.00356 -0.00787 -0.00586
F10 0.17560 0.06615 -0.10245
F11 0.00523 0.00223 -0.00202
F12 -0.03280 0.00534 -0.00753
F13 -0.00408 0.00459 -0.00510
F14 -0.00470 -0.01413 -0.00432
F15 -0.00143 0.00119 0.00326
F16 -0.00255 -0.00923 -0.00068
F17 -0.00082 -0.00198 -0.00007
F18 0.00229 -0.00221 0.00260
F19 -0.00101 -0.00205 0.00223
F20 -0.00548 -0.00371 -0.00113
F21 -0.00235 0.00123 0.00016
F22 0.00166 -0.00468 -0.00301
F23 0.00073 0.00299 0.00325
F24 -0.00310 -0.00510 0.00471
F25 0.00225 0.00363 -0.00234
F26 0.00358 -0.00193 0.00257
F27 -0.00313 0.00058 -0.00095
F28 0.00169 0.00356 0.00375
Pr1 -0.00167 -0.00426 0.01063
Pr2 0.00023 -0.00516 -0.00726
Tb1 0.00278 0.00315 -0.01077
Tb2 -0.00031 0.00621 0.00559
Hf1 0.00119 0.00622 0.00912
Hf2 -0.11021 -0.04878 0.07752
Hf3 -0.00180 -0.00315 -0.00599
Hf4 0.00170 0.00002 -0.00767

F10 moved by 0.00003 0.01500 0.00001
F1 -0.00206 0.00375 -0.01457
F2 -0.00262 0.00041 -0.00237
F3 -0.00373 -0.00903 0.00127
F4 0.00473 -0.00243 0.00057
F5 -0.00298 0.01345 -0.00344
F6 -0.00189 -0.00181 0.00368
F7 0.01715 0.00782 -0.00924
F8 -0.00297 -0.00697 -0.00073
F9 0.00467 0.01350 0.00829
F10 -0.07088 -0.07522 0.05179
F11 0.00374 0.00195 -0.00066
F12 0.00802 -0.01426 0.01169
F13 -0.00275 0.00408 -0.00375
F14 0.00702 0.01475 0.00451
F15 -0.00736 0.00282 -0.00453
F16 0.00542 0.00554 0.00256
F17 -0.00078 -0.00043 -0.00127
F18 0.00142 0.00160 0.00374
F19 -0.00067 -0.00489 0.00075
F20 -0.00400 0.00027 0.00003
F21 0.00672 0.00154 -0.00931
F22 0.00207 0.00259 -0.00145
F23 0.00078 0.00140 -0.00048
F24 0.00007 -0.00155 -0.00070
F25 0.00150 0.00471 -0.00131
F26 0.00075 0.00080 -0.00174
F27 -0.00201 0.00157 0.00020
F28 0.00164 0.00136 0.00119
Pr1 0.00995 0.02620 -0.01615
Pr2 0.00043 0.00213 -0.00065
Tb1 0.00203 0.00075 0.00806
Tb2 -0.00206 -0.01655 -0.00245
Hf1 0.00069 -0.01233 -0.00247
Hf2 0.02739 0.03517 -0.02812
Hf3 -0.00192 0.00380 -0.00151
Hf4 0.00249 -0.00649 0.00858

F10 moved by -0.00003 -0.01500 -0.00001
F1 -0.00179 -0.00149 0.00772
F2 -0.00145 0.00314 -0.00006
F3 0.00483 0.00502 -0.00303
F4 0.00464 -0.00185 0.00061
F5 0.00497 -0.00679 0.00076
F6 -0.00177 -0.00098 0.00375
F7 -0.00738 -0.00349 0.00971
F8 -0.00033 0.00226 -0.00393
F9 -0.00557 -0.00931 -0.00641
F10 0.06195 0.07007 -0.04834
F11 0.00471 0.00155 -0.00214
F12 -0.00139 0.00608 -0.00260
F13 -0.00367 0.00399 -0.00525
F14 -0.01118 -0.01238 -0.00007
F15 -0.00205 0.00146 0.00329
F16 -0.00135 -0.00906 -0.00013
F17 -0.00077 -0.00264 0.00004
F18 0.00240 -0.00380 0.00321
F19 -0.00140 -0.00158 0.00185
F20 -0.00556 -0.00462 -0.00063
F21 -0.00296 0.00125 0.00177
F22 0.00183 -0.00508 -0.00293
F23 0.00077 0.00167 0.00168
F24 -0.00313 -0.00521 0.00486
F25 0.00159 0.00209 -0.00289
F26 0.00361 -0.00195 0.00249
F27 -0.00238 -0.00039 -0.00100
F28 0.00164 0.00333 0.00347
Pr1 -0.01013 -0.02319 0.01704
Pr2 0.00067 -0.00410 -0.00134
Tb1 0.00071 0.00262 -0.01023
Tb2 -0.00069 0.01307 0.00474
Hf1 0.00109 0.01030 0.00836
Hf2 -0.02989 -0.03260 0.02255
Hf3 -0.00281 0.00211 0.00141
Hf4 0.00224 0.00052 -0.00836

F10 moved by 0.00003 0.00440 0.01434
F1 -0.00266 -0.00640 0.00636
F2 -0.00185 0.00240 0.00110
F3 -0.00753 0.00435 0.00934
F4 0.00632 -0.00195 0.00380
F5 0.00316 -0.00017 -0.00307
F6 -0.00359 -0.00135 0.00697
F7 -0.00785 -0.00130 0.01169
F8 -0.00786 0.00503 0.01070
F9 0.00217 0.00640 -0.00225
F10 0.07300 0.02499 -0.08331
F11 0.00468 0.00252 -0.00131
F12 -0.00017 -0.00051 -0.00718
F13 -0.00353 0.00479 -0.00426
F14 0.00140 -0.00229 -0.00636
F15 -0.00256 0.00070 0.00264
F16 -0.00121 -0.00824 -0.00065
F17 -0.00077 -0.00150 0.00043
F18 0.00089 -0.00093 0.00113
F19 -0.00121 -0.00230 0.00366
F20 -0.00382 -0.00194 -0.00248
F21 -0.00076 0.00036 -0.00002
F22 0.00204 -0.00294 -0.00227
F23 0.00074 0.00378 0.00438
F24 -0.00329 -0.00530 0.00535
F25 0.00196 0.00437 -0.00199
F26 0.00379 -0.00205 0.00298
F27 -0.00267 0.00123 -0.00038
F28 0.00167 0.00377 0.00432
Pr1 -0.00408 -0.00005 0.01832
Pr2 0.00092 -0.00527 -0.01080
Tb1 0.00054 0.00446 -0.01244
Tb2 -0.00073 0.00054 0.00587
Hf1 0.00053 -0.00241 0.00672
Hf2 -0.04810 -0.01733 0.05295
Hf3 -0.00141 -0.00583 -0.01038
Hf4 0.00187 0.00036 -0.00954

F10 moved by -0.00003 -0.00440 -0.01434
F1 -0.00121 0.00844 -0.01317
F2 -0.00222 0.00115 -0.00353
F3 0.00837 -0.00821 -0.01088
F4 0.00305 -0.00233 -0.00261
F5 -0.00109 0.00660 0.00049
F6 -0.00007 -0.00145 0.00046
F7 0.01753 0.00571 -0.01107
F8 0.00483 -0.00988 -0.01580
F9 -0.00320 -0.00240 0.00396
F10 -0.08014 -0.02770 0.08622
F11 0.00380 0.00100 -0.00152
F12 0.00673 -0.00759 0.01625
F13 -0.00292 0.00331 -0.00477
F14 -0.00525 0.00488 0.01078
F15 -0.00682 0.00359 -0.00384
F16 0.00530 0.00473 0.00307
F17 -0.00078 -0.00158 -0.00164
F18 0.00293 -0.00128 0.00581
F19 -0.00086 -0.00417 -0.00105
F20 -0.00575 -0.00240 0.00187
F21 0.00441 0.00243 -0.00741
F22 0.00185 0.00040 -0.00214
F23 0.00081 -0.00072 -0.00319
F24 0.00021 -0.00148 -0.00117
F25 0.00111 0.00239 -0.00218
F26 0.00058 0.00088 -0.00220
F27 -0.00170 -0.00008 -0.00039
F28 0.00161 0.00094 0.00036
Pr1 0.00315 0.00228 -0.01640
Pr2 0.00018 0.00323 0.00877
Tb1 0.00219 -0.00103 0.01022
Tb2 -0.00203 -0.00396 -0.00363
Hf1 0.00125 0.00043 -0.00069
Hf2 0.04458 0.01827 -0.05897
Hf3 -0.00333 0.01190 0.01031
Hf4 0.00287 -0.00632 0.00967

F12 moved by 0.01500 0.00000 0.00000
F1 0.01713 -0.00644 0.01335
F2 -0.00202 0.00232 0.00018
F3 0.00045 0.00594 0.00971
F4 0.00574 -0.00195 0.00217
F5 0.00919 -0.00042 -0.00509
F6 -0.00271 -0.00119 0.00522
F7 -0.00199 0.00304 -0.00009
F8 0.00183 0.00442 0.00378
F9 0.00231 -0.00528 -0.00638
F10 0.03180 0.00282 -0.00359
F11 0.00509 0.00221 -0.00187
F12 -0.11897 0.06818 -0.09141
F13 -0.00391 0.00451 -0.00497
F14 -0.00218 -0.01222 -0.00202
F15 0.00014 0.00130 0.00701
F16 -0.00127 -0.00691 0.00065
F17 -0.00076 -0.00224 -0.00021
F18 0.00227 -0.00249 0.00267
F19 -0.00076 -0.00211 0.00265
F20 -0.00521 -0.00338 -0.00114
F21 -0.00153 0.00039 -0.00022
F22 0.00231 -0.00399 -0.00284
F23 0.00077 0.00253 0.00274
F24 -0.00297 -0.00518 0.00503
F25 0.00213 0.00322 -0.00259
F26 0.00369 -0.00201 0.00266
F27 -0.00292 0.00056 -0.00083
F28 0.00176 0.00381 0.00388
Pr1 0.01891 -0.02029 0.02093
Pr2 0.00086 -0.00493 -0.00681
Tb1 -0.00148 0.00323 -0.00906
Tb2 -0.00014 0.00660 0.00541
Hf1 0.00046 0.00520 0.00818
Hf2 0.04391 -0.03730 0.05564
Hf3 -0.00274 -0.00221 -0.00456
Hf4 0.00081 0.00027 -0.00819

F12 moved by -0.01500 0.00000 0.00000
F1 -0.02082 0.00867 -0.02032
F2 -0.00204 0.00123 -0.00260
F3 0.00054 -0.00986 -0.01147
F4 0.00362 -0.00233 -0.00098
F5 -0.00724 0.00693 0.00254
F6 -0.00094 -0.00160 0.00222
F7 0.01152 0.00137 0.00061
F8 -0.00513 -0.00924 -0.00858
F9 -0.00338 0.00932 0.00820
F10 -0.03985 -0.00647 0.00661
F11 0.00337 0.00130 -0.00094
F12 0.12542 -0.07561 0.09803
F13 -0.00253 0.00356 -0.00405
F14 -0.00180 0.01478 0.00638
F15 -0.00962 0.00298 -0.00835
F16 0.00541 0.00343 0.00179
F17 -0.00079 -0.00082 -0.00100
F18 0.00154 0.00029 0.00427
F19 -0.00131 -0.00435 -0.00005
F20 -0.00434 -0.00097 0.00052
F21 0.00524 0.00237 -0.00722
F22 0.00158 0.00147 -0.00155
F23 0.00078 0.00054 -0.00154
F24 -0.00010 -0.00158 -0.00087
F25 0.00095 0.00356 -0.00159
F26 0.00067 0.00085 -0.00189
F27 -0.00145 0.00062 0.00006
F28 0.00151 0.00088 0.00078
Pr1 -0.02180 0.02399 -0.02022
Pr2 0.00024 0.00293 0.00481
Tb1 0.00423 0.00017 0.00683
Tb2 -0.00261 -0.01009 -0.00317
Hf1 0.00131 -0.00719 -0.00221
Hf2 -0.04412 0.03689 -0.05784
Hf3 -0.00202 0.00819 0.00444
Hf4 0.00399 -0.00623 0.00836

F12 moved by 0.00003 0.01500 0.00001
F1 -0.01540 0.01012 -0.01841
F2 -0.00269 0.00038 -0.00255
F3 0.00358 -0.01051 0.00168
F4 0.00474 -0.00242 0.00050
F5 -0.00192 0.01183 0.00002
F6 -0.00178 -0.00187 0.00359
F7 0.00916 0.00458 -0.01028
F8 -0.00040 -0.00669 -0.00161
F9 -0.00525 0.01022 0.00887
F10 -0.01353 -0.01190 0.00822
F11 0.00368 0.00180 -0.00064
F12 0.07459 -0.08656 0.07597
F13 -0.00274 0.00394 -0.00373
F14 -0.00878 0.02005 0.00269
F15 -0.00838 0.00314 -0.00776
F16 0.00415 0.00402 0.00097
F17 -0.00081 -0.00014 -0.00118
F18 0.00127 0.00160 0.00393
F19 -0.00064 -0.00491 0.00050
F20 -0.00425 0.00030 0.00025
F21 0.00439 0.00320 -0.01048
F22 0.00180 0.00264 -0.00136
F23 0.00084 0.00150 -0.00060
F24 0.00034 -0.00119 -0.00123
F25 0.00159 0.00469 -0.00168
F26 0.00044 0.00114 -0.00221
F27 -0.00175 0.00198 0.00050
F28 0.00161 0.00098 0.00088
Pr1 -0.01730 0.02238 -0.01133
Pr2 0.00029 0.00271 0.00005
Tb1 0.00249 0.00027 0.00860
Tb2 -0.00189 -0.01875 -0.00264
Hf1 0.00136 -0.01154 -0.00300
Hf2 -0.02833 0.04685 -0.04577
Hf3 -0.00326 0.00352 -0.00129
Hf4 0.00278 -0.00739 0.01053

F12 moved by -0.00003 -0.01500 -0.00001
F1 0.01151 -0.00798 0.01139
F2 -0.00137 0.00319 0.00012
F3 -0.00254 0.00653 -0.00347
F4 0.00464 -0.00186 0.00069
F5 0.00403 -0.00531 -0.00263
F6 -0.00187 -0.00092 0.00385
F7 0.00039 -0.00019 0.01095
F8 -0.00288 0.00198 -0.00306
F9 0.00404 -0.00618 -0.00702
F10 0.00496 0.00840 -0.00542
F11 0.00478 0.00171 -0.00216
F12 -0.06869 0.07839 -0.06844
F13 -0.00369 0.00413 -0.00527
F14 0.00514 -0.01791 0.00182
F15 -0.00103 0.00115 0.00648
F16 -0.00009 -0.00754 0.00143
F17 -0.00074 -0.00294 -0.00006
F18 0.00256 -0.00381 0.00302
F19 -0.00144 -0.00155 0.00211
F20 -0.00533 -0.00466 -0.00085
F21 -0.00071 -0.00042 0.00299
F22 0.00209 -0.00516 -0.00302
F23 0.00071 0.00158 0.00181
F24 -0.00341 -0.00558 0.00540
F25 0.00150 0.00211 -0.00253
F26 0.00393 -0.00229 0.00298
F27 -0.00264 -0.00079 -0.00131
F28 0.00166 0.00371 0.00379
Pr1 0.01521 -0.01992 0.01277
Pr2 0.00081 -0.00469 -0.00205
Tb1 0.00028 0.00312 -0.01083
Tb2 -0.00088 0.01529 0.00496
Hf1 0.00042 0.00953 0.00891
Hf2 0.02814 -0.04491 0.04182
Hf3 -0.00147 0.00237 0.00117
Hf4 0.00198 0.00144 -0.01034

F12 moved by 0.00003 0.00440 0.01434
F1 0.01205 -0.00511 0.01402
F2 -0.00188 0.00244 0.00121
F3 0.00737 0.00503 0.01581
F4 0.00628 -0.00186 0.00382
F5 0.00589 -0.00173 -0.00454
F6 -0.00327 -0.00120 0.00682
F7 0.00056 -0.00454 0.00944
F8 0.00334 0.00383 0.00441
F9 -0.00366 0.00536 -0.00161
F10 0.00449 0.00211 -0.01046
F11 0.00465 0.00249 -0.00116
F12 -0.06784 0.04239 -0.11061
F13 -0.00353 0.00476 -0.00406
F14 -0.00429 -0.00328 -0.00761
F15 -0.00308 0.00112 0.00262
F16 0.00047 -0.00487 -0.00004
F17 -0.00090 -0.00207 0.00015
F18 0.00083 -0.00116 0.00117
F19 -0.00092 -0.00218 0.00357
F20 -0.00390 -0.00210 -0.00240
F21 -0.00053 -0.00375 0.00473
F22 0.00204 -0.00302 -0.00207
F23 0.00081 0.00351 0.00415
F24 -0.00381 -0.00580 0.00608
F25 0.00203 0.00404 -0.00251
F26 0.00413 -0.00248 0.00360
F27 -0.00226 0.00177 -0.00025
F28 0.00153 0.00426 0.00484
Pr1 -0.00095 0.00245 0.01571
Pr2 0.00076 -0.00581 -0.01190
Tb1 0.00034 0.00417 -0.01292
Tb2 -0.00081 0.00185 0.00681
Hf1 0.00092 -0.00203 0.00620
Hf2 0.04280 -0.03574 0.07857
Hf3 -0.00380 -0.00523 -0.00910
Hf4 0.00412 0.00239 -0.01251

F12 moved by -0.00003 -0.00440 -0.01434
F1 -0.01585 0.00736 -0.02082
F2 -0.00219 0.00112 -0.00363
F3 -0.00604 -0.00882 -0.01709
F4 0.00310 -0.00242 -0.00263
F5 -0.00385 0.00816 0.00195
F6 -0.00040 -0.00160 0.00063
F7 0.00896 0.00877 -0.00873
F8 -0.00677 -0.00860 -0.00920
F9 0.00254 -0.00140 0.00331
F10 -0.01299 -0.00558 0.01319
F11 0.00383 0.00104 -0.00167
F12 0.07155 -0.04791 0.11727
F13 -0.00292 0.00334 -0.00497
F14 0.00034 0.00587 0.01197
F15 -0.00626 0.00315 -0.00375
F16 0.00358 0.00129 0.00247
F17 -0.00065 -0.00100 -0.00136
F18 0.00298 -0.00106 0.00576
F19 -0.00114 -0.00428 -0.00096
F20 -0.00567 -0.00226 0.00177
F21 0.00418 0.00665 -0.01229
F22 0.00185 0.00046 -0.00234
F23 0.00074 -0.00044 -0.00293
F24 0.00073 -0.00098 -0.00189
F25 0.00104 0.00272 -0.00166
F26 0.00025 0.00132 -0.00282
F27 -0.00211 -0.00062 -0.00052
F28 0.00176 0.00045 -0.00016
Pr1 -0.00007 -0.00044 -0.01372
Pr2 0.00034 0.00375 0.00984
Tb1 0.00242 -0.00074 0.01065
Tb2 -0.00195 -0.00522 -0.00457
Hf1 0.00085 0.00010 -0.00013
Hf2 -0.04182 0.03495 -0.08256
Hf3 -0.00092 0.01125 0.00898
Hf4 0.00057 -0.00837 0.01263

F14 moved by 0.01500 0.00000 0.00000
F1 -0.00091 0.00434 0.00242
F2 -0.00232 0.00158 -0.00152
F3 0.00310 0.00005 0.00057
F4 0.00502 -0.00217 0.00069
F5 0.00037 0.00459 -0.00174
F6 -0.00159 -0.00143 0.00373
F7 0.00743 -0.00328 -0.00766
F8 -0.00088 -0.00252 -0.00250
F9 0.00018 0.00207 0.00096
F10 -0.00145 0.00743 0.00210
F11 0.00451 0.00187 -0.00134
F12 0.00306 -0.01098 0.00424
F13 -0.00284 0.00389 -0.00436
F14 -0.03458 -0.00250 -0.00238
F15 -0.00473 0.00216 -0.00060
F16 0.00134 -0.00158 0.00142
F17 -0.00086 -0.00145 -0.00055
F18 0.00794 -0.00953 0.00681
F19 -0.00074 -0.00315 0.00153
F20 -0.00217 0.00535 -0.00384
F21 0.00188 0.00131 -0.00367
F22 0.00265 -0.00098 -0.00218
F23 0.00106 0.00154 0.00050
F24 -0.00145 -0.00340 0.00225
F25 0.00542 0.00160 -0.00795
F26 0.00216 -0.00058 0.00036
F27 0.00106 0.00226 0.00783
F28 0.00161 0.00241 0.00238
Pr1 -0.00309 0.00065 0.00170
Pr2 0.00094 -0.00104 -0.00158
Tb1 -0.00130 0.00156 -0.00034
Tb2 0.00779 -0.00393 0.00091
Hf1 -0.00527 -0.00114 0.00210
Hf2 0.01201 0.00532 -0.00033
Hf3 -0.00798 0.00268 0.00010
Hf4 0.00263 -0.00302 -0.00007

F14 moved by -0.01500 0.00000 0.00000
F1 -0.00296 -0.00208 -0.00931
F2 -0.00173 0.00199 -0.00090
F3 -0.00199 -0.00428 -0.00251
F4 0.00435 -0.00210 0.00049
F5 0.00166 0.00191 -0.00088
F6 -0.00206 -0.00136 0.00369
F7 0.00215 0.00774 0.00841
F8 -0.00240 -0.00217 -0.00218
F9 -0.00126 0.00185 0.00076
F10 -0.00703 -0.01077 0.00074
F11 0.00394 0.00163 -0.00147
F12 0.00345 0.00294 0.00481
F13 -0.00358 0.00417 -0.00465
F14 0.03069 0.00614 0.00740
F15 -0.00465 0.00212 -0.00060
F16 0.00273 -0.00199 0.00099
F17 -0.00069 -0.00163 -0.00064
F18 -0.00403 0.00709 0.00020
F19 -0.00135 -0.00331 0.00107
F20 -0.00736 -0.00981 0.00327
F21 0.00178 0.00148 -0.00378
F22 0.00124 -0.00156 -0.00220
F23 0.00049 0.00152 0.00070
F24 -0.00164 -0.00338 0.00193
F25 -0.00229 0.00512 0.00363
F26 0.00222 -0.00059 0.00042
F27 -0.00542 -0.00113 -0.00875
F28 0.00167 0.00229 0.00230
Pr1 0.00198 0.00136 0.00033
Pr2 0.00016 -0.00096 -0.00038
Tb1 0.00407 0.00185 -0.00194
Tb2 -0.01054 0.00100 0.00161
Hf1 0.00704 -0.00075 0.00382
Hf2 -0.01401 -0.00466 -0.00647
Hf3 0.00325 0.00325 -0.00014
Hf4 0.00210 -0.00293 0.00019

F14 moved by 0.00003 0.01500 0.00001
F1 0.00709 -0.00588 0.00779
F2 -0.00213 0.00213 0.00190
F3 -0.00152 0.03364 0.02310
F4 0.00701 -0.00355 0.00397
F5 -0.00754 0.01913 -0.00292
F6 -0.00380 -0.00268 0.00695
F7 -0.00667 -0.00218 0.01136
F8 -0.00144 -0.00585 -0.00471
F9 -0.00068 0.00862 0.00148
F10 0.01120 0.01184 -0.00656
F11 0.00763 0.00559 -0.00433
F12 -0.01040 0.01509 -0.00616
F13 -0.00596 0.00795 -0.00751
F14 -0.00664 -0.22868 -0.10947
F15 -0.00525 0.00306 -0.00085
F16 0.01005 0.00684 0.00255
F17 -0.00096 0.00320 0.00840
F18 -0.01112 0.00983 -0.00577
F19 -0.00067 -0.00223 0.00384
F20 0.00827 0.01382 -0.01308
F21 0.00239 0.00280 -0.00439
F22 0.00224 -0.00568 -0.00481
F23 0.00075 0.00268 0.00440
F24 -0.00296 -0.00479 0.00457
F25 -0.00604 -0.00033 0.00645
F26 0.00329 -0.00161 0.00212
F27 0.00503 -0.00374 0.00966
F28 0.00160 0.00431 0.00340
Pr1 0.00260 -0.01765 0.01034
Pr2 0.00060 -0.00847 -0.01254
Tb1 0.00105 0.00689 -0.01281
Tb2 -0.00002 0.01512 0.00971
Hf1 -0.00260 -0.01391 0.02072
Hf2 0.00738 0.13005 0.07132
Hf3 -0.00411 0.01286 -0.01175
Hf4 0.00230 -0.00823 -0.00637

F14 moved by -0.00003 -0.01500 -0.00001
F1 -0.01088 0.00786 -0.01479
F2 -0.00195 0.00140 -0.00432
F3 0.00256 -0.03694 -0.02452
F4 0.00239 -0.00074 -0.00273
F5 0.00975 -0.01288 0.00035
F6 0.00012 -0.00012 0.00053
F7 0.01618 0.00632 -0.01082
F8 -0.00184 0.00110 0.00005
F9 -0.00041 -0.00467 0.00026
F10 -0.01943 -0.01527 0.00930
F11 0.00083 -0.00207 0.00153
F12 0.01661 -0.02289 0.01503
F13 -0.00048 0.00014 -0.00148
F14 0.00211 0.22439 0.10765
F15 -0.00413 0.00121 -0.00037
F16 -0.00613 -0.01045 -0.00014
F17 -0.00058 -0.00632 -0.00981
F18 0.01520 -0.01215 0.01283
F19 -0.00139 -0.00426 -0.00123
F20 -0.01813 -0.01852 0.01277
F21 0.00128 -0.00003 -0.00307
F22 0.00166 0.00319 0.00042
F23 0.00081 0.00042 -0.00317
F24 -0.00011 -0.00197 -0.00041
F25 0.00918 0.00725 -0.01062
F26 0.00107 0.00045 -0.00136
F27 -0.00940 0.00506 -0.01038
F28 0.00168 0.00038 0.00128
Pr1 -0.00371 0.01985 -0.00824
Pr2 0.00050 0.00645 0.01036
Tb1 0.00171 -0.00345 0.01062
Tb2 -0.00271 -0.02241 -0.00955
Hf1 0.00442 0.01178 -0.01480
Hf2 -0.00853 -0.11750 -0.06922
Hf3 -0.00065 -0.00694 0.01145
Hf4 0.00243 0.00235 0.00661

F14 moved by 0.00003 0.00440 0.01434
F1 0.00904 0.00207 0.01113
F2 -0.00181 0.00285 0.00247
F3 -0.00122 0.02682 0.02214
F4 0.00794 -0.00368 0.00592
F5 -0.00651 0.01626 -0.00322
F6 -0.00458 -0.00308 0.00884
F7 -0.00824 0.00491 0.01297
F8 -0.00151 -0.00587 -0.00355
F9 -0.00079 0.00454 -0.00087
F10 0.00644 0.00434 -0.01023
F11 0.00602 0.00360 -0.00257
F12 -0.00475 0.00184 -0.00856
F13 -0.00465 0.00600 -0.00552
F14 -0.00809 -0.17232 -0.12928
F15 -0.00451 0.00239 0.00022
F16 0.00840 0.00481 0.00132
F17 -0.00088 0.00294 0.00647
F18 -0.00351 0.00139 -0.00465
F19 -0.00093 -0.00147 0.00446
F20 -0.00077 -0.00087 -0.00855
F21 0.00169 0.00166 -0.00303
F22 0.00204 -0.00508 -0.00344
F23 0.00086 0.00424 0.00647
F24 -0.00345 -0.00513 0.00585
F25 -0.00773 0.00370 0.00820
F26 0.00383 -0.00188 0.00328
F27 0.01053 0.00145 0.01756
F28 0.00160 0.00415 0.00425
Pr1 0.00130 -0.00914 0.00918
Pr2 0.00070 -0.00689 -0.01503
Tb1 0.00061 0.00457 -0.01727
Tb2 0.00028 0.00361 0.01967
Hf1 0.00013 -0.00475 0.01462
Hf2 0.00603 0.10731 0.07959
Hf3 -0.00579 0.01094 -0.01888
Hf4 0.00230 -0.00623 -0.00994

F14 moved by -0.00003 -0.00440 -0.01434
F1 -0.01264 0.00018 -0.01781
F2 -0.00225 0.00071 -0.00488
F3 0.00227 -0.03040 -0.02347
F4 0.00142 -0.00059 -0.00473
F5 0.00872 -0.00999 0.00064
F6 0.00092 0.00030 -0.00140
F7 0.01755 -0.00050 -0.01221
F8 -0.00177 0.00119 -0.00109
F9 -0.00029 -0.00057 0.00260
F10 -0.01489 -0.00800 0.01292
F11 0.00248 -0.00005 -0.00028
F12 0.01120 -0.01013 0.01747
F13 -0.00182 0.00213 -0.00353
F14 0.00392 0.16790 0.13094
F15 -0.00486 0.00188 -0.00141
F16 -0.00443 -0.00841 0.00111
F17 -0.00067 -0.00604 -0.00772
F18 0.00725 -0.00343 0.01159
F19 -0.00114 -0.00498 -0.00184
F20 -0.00872 -0.00331 0.00792
F21 0.00197 0.00112 -0.00441
F22 0.00185 0.00251 -0.00099
F23 0.00069 -0.00117 -0.00526
F24 0.00037 -0.00166 -0.00167
F25 0.01102 0.00304 -0.01254
F26 0.00055 0.00071 -0.00250
F27 -0.01526 -0.00037 -0.01882
F28 0.00168 0.00055 0.00043
Pr1 -0.00243 0.01128 -0.00720
Pr2 0.00040 0.00480 0.01297
Tb1 0.00214 -0.00108 0.01500
Tb2 -0.00306 -0.00930 -0.01849
Hf1 0.00163 0.00261 -0.00847
Hf2 -0.00733 -0.09616 -0.08168
Hf3 0.00110 -0.00509 0.01875
Hf4 0.00244 0.00033 0.01009

F17 moved by 0.01500 0.00000 0.00000
F1 -0.00193 0.00119 -0.00361
F2 -0.00198 0.00152 -0.00088
F3 0.00049 -0.00199 -0.00079
F4 0.00489 -0.00186 0.00036
F5 0.00071 0.00072 0.00396
F6 -0.00126 -0.00114 0.00346
F7 0.00479 0.00216 0.00032
F8 -0.00099 -0.00215 -0.00215
F9 -0.00029 0.00221 0.00068
F10 -0.00419 -0.00176 0.00141
F11 0.00428 0.00176 -0.00144
F12 0.00324 -0.00408 0.00439
F13 -0.00322 0.00411 -0.00449
F14 -0.00203 0.00106 0.00214
F15 -0.00061 -0.00904 -0.00167
F16 0.00903 0.00100 -0.00741
F17 -0.03887 -0.00118 0.00315
F18 0.00153 -0.00103 0.00328
F19 -0.00098 -0.00323 0.00118
F20 -0.00518 -0.00241 0.00003
F21 0.00259 0.00900 -0.00367
F22 0.00223 -0.00130 -0.00210
F23 0.00466 0.00212 0.00012
F24 -0.00142 -0.00584 -0.00291
F25 0.00691 0.01123 0.00150
F26 0.00313 0.00268 0.00548
F27 0.00195 -0.00639 -0.00255
F28 0.00422 0.00393 0.00313
Pr1 -0.00631 -0.00009 -0.00022
Pr2 0.00108 -0.00119 -0.00085
Tb1 -0.00153 0.00212 -0.00108
Tb2 0.00934 -0.00201 -0.00106
Hf1 0.00056 -0.00097 0.00338
Hf2 -0.00051 0.00108 -0.00296
Hf3 -0.01028 0.00147 0.00069
Hf4 0.01597 -0.00168 0.00118

F17 moved by -0.01500 0.00000 0.00000
F1 -0.00188 0.00102 -0.00332
F2 -0.00207 0.00205 -0.00155
F3 0.00059 -0.00195 -0.00092
F4 0.00447 -0.00239 0.00082
F5 0.00130 0.00573 -0.00656
F6 -0.00239 -0.00163 0.00396
F7 0.00477 0.00219 0.00030
F8 -0.00229 -0.00253 -0.00253
F9 -0.00079 0.00174 0.00106
F10 -0.00428 -0.00176 0.00141
F11 0.00418 0.00175 -0.00136
F12 0.00321 -0.00401 0.00463
F13 -0.00321 0.00398 -0.00452
F14 -0.00186 0.00145 0.00225
F15 -0.00876 0.01308 0.00042
F16 -0.00511 -0.00463 0.01008
F17 0.03730 -0.00317 -0.00527
F18 0.00227 -0.00118 0.00366
F19 -0.00110 -0.00322 0.00143
F20 -0.00435 -0.00193 -0.00067
F21 0.00115 -0.00628 -0.00380
F22 0.00166 -0.00124 -0.00229
F23 -0.00309 0.00102 0.00103
F24 -0.00173 -0.00098 0.00707
F25 -0.00376 -0.00426 -0.00557
F26 0.00128 -0.00391 -0.00478
F27 -0.00633 0.00768 0.00183
F28 -0.00098 0.00111 0.00171
Pr1 0.00522 0.00216 0.00224
Pr2 0.00001 -0.00091 -0.00120
Tb1 0.00430 0.00132 -0.00116
Tb2 -0.01208 -0.00149 0.00298
Hf1 0.00122 -0.00100 0.00258
Hf2 -0.00127 0.00090 -0.00304
Hf3 0.00554 0.00434 -0.00079
Hf4 -0.01116 -0.00304 -0.00014

F17 moved by 0.00003 0.01500 0.00001
F1 -0.00124 0.00077 -0.00195
F2 -0.00241 0.00157 -0.00313
F3 0.00054 -0.00110 0.00013
F4 0.00273 0.00229 -0.00336
F5 0.00143 -0.00222 -0.00740
F6 0.00071 0.00252 -0.00031
F7 0.00419 0.00216 0.00140
F8 -0.00180 0.00415 -0.00166
F9 -0.00078 0.00115 0.00066
F10 -0.00379 -0.00065 0.00110
F11 0.00280 0.00163 0.00097
F12 0.00250 -0.00263 0.00352
F13 -0.00223 0.00401 -0.00245
F14 -0.00185 0.00600 0.00543
F15 -0.01876 0.01204 -0.00677
F16 -0.00116 -0.00932 0.00049
F17 0.00021 -0.18458 -0.09929
F18 0.00530 -0.00255 0.00766
F19 -0.00118 -0.00359 0.00049
F20 -0.00931 -0.00378 0.00561
F21 0.01362 0.01490 -0.01226
F22 0.00195 -0.00015 0.00028
F23 0.00134 -0.00008 -0.00420
F24 -0.00910 -0.01191 0.01031
F25 0.01198 0.01344 0.00148
F26 0.01171 -0.00724 0.00823
F27 -0.01433 0.01408 0.00287
F28 -0.00061 0.03582 0.01741
Pr1 -0.00141 0.00234 0.01258
Pr2 -0.00001 -0.01172 -0.00056
Tb1 0.00224 0.01020 -0.00256
Tb2 0.00043 0.00987 -0.01462
Hf1 0.00218 0.00114 -0.00623
Hf2 -0.00090 -0.00339 -0.00641
Hf3 -0.00120 -0.01467 0.01246
Hf4 0.00620 0.11949 0.08008

F17 moved by -0.00003 -0.01500 -0.00001
F1 -0.00259 0.00145 -0.00500
F2 -0.00166 0.00196 0.00071
F3 0.00054 -0.00285 -0.00188
F4 0.00668 -0.00657 0.00456
F5 0.00060 0.00878 0.00471
F6 -0.00439 -0.00533 0.00776
F7 0.00538 0.00219 -0.00079
F8 -0.00149 -0.00884 -0.00300
F9 -0.00030 0.00279 0.00103
F10 -0.00467 -0.00285 0.00170
F11 0.00569 0.00189 -0.00382
F12 0.00393 -0.00544 0.00549
F13 -0.00423 0.00409 -0.00660
F14 -0.00203 -0.00352 -0.00105
F15 0.00972 -0.00792 0.00567
F16 0.00534 0.00581 0.00179
F17 -0.00167 0.19024 0.10561
F18 -0.00150 0.00034 -0.00076
F19 -0.00088 -0.00288 0.00212
F20 -0.00025 -0.00057 -0.00626
F21 -0.01027 -0.01245 0.00498
F22 0.00193 -0.00241 -0.00470
F23 0.00022 0.00309 0.00543
F24 0.00607 0.00530 -0.00611
F25 -0.00871 -0.00658 -0.00548
F26 -0.00744 0.00622 -0.00746
F27 0.00966 -0.01262 -0.00346
F28 0.00394 -0.03173 -0.01293
Pr1 0.00036 -0.00054 -0.01063
Pr2 0.00112 0.00980 -0.00139
Tb1 0.00052 -0.00680 0.00027
Tb2 -0.00317 -0.01290 0.01727
Hf1 -0.00041 -0.00312 0.01235
Hf2 -0.00089 0.00537 0.00046
Hf3 -0.00352 0.02074 -0.01258
Hf4 -0.00163 -0.13414 -0.08804

F17 moved by 0.00003 0.00440 0.01434
F1 0.00021 0.00021 0.00103
F2 -0.00168 -0.00039 -0.00026
F3 0.00046 -0.00066 0.00256
F4 0.00153 0.00056 -0.00400
F5 0.00970 -0.01162 0.00731
F6 0.00118 0.00157 -0.00099
F7 0.00277 0.00191 0.00414
F8 -0.00182 0.00018 -0.00405
F9 -0.00051 0.00158 0.00316
F10 -0.00460 -0.00206 0.00254
F11 0.00128 0.00068 0.00342
F12 0.00338 -0.00416 0.00512
F13 -0.00087 0.00286 0.00001
F14 -0.00188 0.01147 0.00760
F15 -0.01731 0.00787 -0.01398
F16 -0.01092 -0.01132 0.00629
F17 0.00361 -0.15005 -0.16013
F18 0.00828 -0.00257 0.01124
F19 -0.00092 -0.00482 0.00169
F20 -0.01309 -0.00474 0.01074
F21 0.01142 0.00696 -0.01915
F22 0.00185 0.00269 0.00331
F23 0.00051 -0.00358 -0.00533
F24 -0.01334 -0.00527 0.01789
F25 0.01414 0.01640 -0.00484
F26 0.01396 -0.00189 0.01146
F27 -0.01372 0.01328 -0.00418
F28 -0.00095 0.03868 0.02225
Pr1 -0.00372 0.01149 0.01346
Pr2 -0.00012 -0.00717 -0.00563
Tb1 0.00247 0.01085 -0.01176
Tb2 0.00027 0.00297 0.01689
Hf1 0.00305 0.00029 -0.01705
Hf2 -0.00058 -0.00318 -0.01411
Hf3 -0.00097 -0.00681 0.02328
Hf4 0.00695 0.08778 0.09006

F17 moved by -0.00003 -0.00440 -0.01434
F1 -0.00402 0.00201 -0.00794
F2 -0.00237 0.00392 -0.00209
F3 0.00062 -0.00327 -0.00425
F4 0.00783 -0.00488 0.00522
F5 -0.00748 0.01777 -0.00987
F6 -0.00485 -0.00439 0.00845
F7 0.00678 0.00246 -0.00350
F8 -0.00146 -0.00490 -0.00066
F9 -0.00057 0.00233 -0.00147
F10 -0.00385 -0.00144 0.00026
F11 0.00716 0.00281 -0.00620
F12 0.00304 -0.00391 0.00386
F13 -0.00555 0.00519 -0.00899
F14 -0.00201 -0.00872 -0.00315
F15 0.00793 -0.00340 0.01290
F16 0.01473 0.00760 -0.00393
F17 -0.00488 0.15563 0.16012
F18 -0.00435 0.00033 -0.00423
F19 -0.00114 -0.00165 0.00096
F20 0.00335 0.00031 -0.01117
F21 -0.00774 -0.00397 0.01181
F22 0.00204 -0.00520 -0.00767
F23 0.00103 0.00655 0.00659
F24 0.01048 -0.00153 -0.01398
F25 -0.01080 -0.00941 0.00055
F26 -0.00975 0.00071 -0.01076
F27 0.00916 -0.01193 0.00325
F28 0.00427 -0.03443 -0.01794
Pr1 0.00259 -0.00947 -0.01120
Pr2 0.00122 0.00532 0.00348
Tb1 0.00026 -0.00753 0.00930
Tb2 -0.00314 -0.00502 -0.01036
Hf1 -0.00123 -0.00218 0.02290
Hf2 -0.00119 0.00504 0.00807
Hf3 -0.00374 0.01299 -0.02318
Hf4 -0.00239 -0.10372 -0.09519

F24 moved by 0.01500 0.00000 0.00000
F1 -0.00584 0.00201 -0.00722
F2 0.00842 0.00545 0.00354
F3 0.00056 -0.00117 -0.00117
F4 0.00419 -0.00107 0.00142
F5 0.00104 0.00254 -0.00277
F6 -0.00146 0.00001 0.00449
F7 0.01022 0.00280 -0.00786
F8 -0.00139 0.00056 -0.00162
F9 -0.00054 0.00073 -0.00134
F10 -0.00267 -0.00015 -0.00093
F11 0.00351 0.00172 -0.00095
F12 0.00178 -0.00216 0.00155
F13 -0.00263 0.00409 -0.00401
F14 -0.00185 -0.00016 0.00063
F15 -0.01170 0.00130 -0.00031
F16 0.00231 -0.00290 -0.00018
F17 -0.00058 -0.00910 -0.01075
F18 0.00102 -0.00139 0.00199
F19 -0.00457 0.00280 0.00171
F20 -0.00375 -0.00247 -0.00189
F21 0.02075 0.01133 -0.02172
F22 0.00580 -0.00895 -0.00975
F23 0.00612 0.01195 0.01055
F24 -0.13299 -0.07744 0.09427
F25 0.00061 0.00265 -0.00160
F26 0.03740 -0.00527 0.00712
F27 -0.00118 -0.00005 0.00011
F28 0.00132 0.01541 0.00672
Pr1 -0.00325 -0.00073 0.00929
Pr2 0.00164 -0.00922 -0.00522
Tb1 0.02562 0.02359 -0.02466
Tb2 -0.00104 0.00246 0.00711
Hf1 0.00065 0.00487 0.00762
Hf2 -0.00243 -0.00227 0.00537
Hf3 -0.00258 -0.00350 -0.00606
Hf4 0.04746 0.03173 -0.05350

F24 moved by -0.01500 0.00000 0.00000
F1 0.00198 0.00015 0.00034
F2 -0.01232 -0.00181 -0.00589
F3 0.00053 -0.00277 -0.00055
F4 0.00518 -0.00321 -0.00022
F5 0.00104 0.00392 0.00015
F6 -0.00220 -0.00279 0.00297
F7 -0.00053 0.00155 0.00831
F8 -0.00189 -0.00525 -0.00306
F9 -0.00054 0.00321 0.00305
F10 -0.00579 -0.00335 0.00373
F11 0.00495 0.00181 -0.00186
F12 0.00465 -0.00591 0.00744
F13 -0.00381 0.00400 -0.00501
F14 -0.00204 0.00269 0.00375
F15 0.00236 0.00305 -0.00101
F16 0.00175 -0.00066 0.00259
F17 -0.00089 0.00606 0.00951
F18 0.00278 -0.00082 0.00494
F19 0.00239 -0.00917 0.00093
F20 -0.00581 -0.00189 0.00126
F21 -0.01726 -0.00855 0.01428
F22 -0.00190 0.00628 0.00521
F23 -0.00456 -0.00871 -0.00918
F24 0.12947 0.07120 -0.09222
F25 0.00246 0.00412 -0.00258
F26 -0.03335 0.00395 -0.00618
F27 -0.00319 0.00122 -0.00089
F28 0.00205 -0.01068 -0.00208
Pr1 0.00217 0.00274 -0.00720
Pr2 -0.00055 0.00713 0.00315
Tb1 -0.02045 -0.01826 0.02063
Tb2 -0.00173 -0.00586 -0.00479
Hf1 0.00116 -0.00682 -0.00162
Hf2 0.00056 0.00424 -0.01132
Hf3 -0.00213 0.00944 0.00592
Hf4 -0.04455 -0.04024 0.05751

F24 moved by 0.00003 0.01500 0.00001
F1 -0.00453 0.00267 -0.01192
F2 0.00037 0.00967 -0.00002
F3 0.00053 -0.00066 -0.00146
F4 0.00428 0.00009 0.00130
F5 0.00163 0.00182 -0.00253
F6 -0.00130 0.00110 0.00421
F7 0.00846 0.00270 -0.00662
F8 -0.00156 0.00164 -0.00138
F9 -0.00062 0.00188 -0.00036
F10 -0.00252 0.00007 -0.00116
F11 0.00400 0.00308 -0.00078
F12 0.00141 -0.00183 0.00130
F13 -0.00340 0.00534 -0.00422
F14 -0.00195 -0.00015 0.00081
F15 -0.00918 0.00528 -0.01220
F16 0.00164 -0.00337 0.00049
F17 -0.00319 -0.01016 0.00004
F18 0.00187 -0.00159 0.00336
F19 -0.00262 0.00318 0.00046
F20 -0.00483 -0.00248 -0.00041
F21 0.01416 0.01163 -0.01825
F22 0.00018 -0.00506 -0.00069
F23 0.00864 0.01161 0.01113
F24 -0.07571 -0.08755 0.07392
F25 0.00080 0.00293 -0.00114
F26 0.01169 -0.00983 0.00706
F27 -0.00140 0.00032 0.00054
F28 0.00754 0.01959 0.00298
Pr1 -0.00152 -0.00085 0.01073
Pr2 0.00133 -0.01786 -0.00415
Tb1 0.01555 0.02328 -0.01280
Tb2 -0.00110 0.00222 0.00235
Hf1 0.00160 -0.00059 0.00176
Hf2 -0.00083 -0.00285 0.00742
Hf3 -0.00293 -0.00710 -0.00736
Hf4 0.03349 0.04183 -0.04243

F24 moved by -0.00003 -0.01500 -0.00001
F1 0.00070 -0.00049 0.00494
F2 -0.00449 -0.00606 -0.00241
F3 0.00055 -0.00329 -0.00027
F4 0.00511 -0.00437 -0.00009
F5 0.00044 0.00464 -0.00009
F6 -0.00237 -0.00390 0.00325
F7 0.00113 0.00167 0.00717
F8 -0.00172 -0.00632 -0.00328
F9 -0.00046 0.00207 0.00208
F10 -0.00594 -0.00358 0.00396
F11 0.00447 0.00046 -0.00205
F12 0.00502 -0.00624 0.00770
F13 -0.00306 0.00276 -0.00481
F14 -0.00194 0.00268 0.00358
F15 -0.00017 -0.00097 0.01110
F16 0.00242 -0.00020 0.00192
F17 0.00168 0.00707 -0.00132
F18 0.00194 -0.00062 0.00357
F19 0.00057 -0.00957 0.00212
F20 -0.00473 -0.00187 -0.00021
F21 -0.01043 -0.00891 0.01072
F22 0.00370 0.00253 -0.00369
F23 -0.00688 -0.00842 -0.00973
F24 0.07322 0.08074 -0.07134
F25 0.00227 0.00384 -0.00304
F26 -0.00724 0.00869 -0.00629
F27 -0.00296 0.00084 -0.00132
F28 -0.00447 -0.01522 0.00180
Pr1 0.00041 0.00285 -0.00865
Pr2 -0.00020 0.01580 0.00214
Tb1 -0.01185 -0.01953 0.00995
Tb2 -0.00166 -0.00561 -0.00005
Hf1 0.00017 -0.00145 0.00423
Hf2 -0.00097 0.00484 -0.01337
Hf3 -0.00181 0.01303 0.00717
Hf4 -0.03046 -0.04788 0.04461

F24 moved by 0.00003 0.00440 0.01434
F1 0.00086 -0.00535 0.00863
F2 -0.00765 -0.00340 -0.00511
F3 0.00068 -0.00282 -0.00038
F4 0.00380 -0.00181 -0.00142
F5 0.00092 0.00391 0.00101
F6 -0.00075 -0.00121 0.00147
F7 0.00306 0.00122 0.00354
F8 -0.00170 -0.00347 -0.00204
F9 -0.00061 0.00411 0.00428
F10 -0.00623 -0.00387 0.00473
F11 0.00440 0.00288 -0.00135
F12 0.00551 -0.00657 0.00852
F13 -0.00375 0.00482 -0.00496
F14 -0.00180 0.00324 0.00482
F15 -0.00044 -0.00551 0.00900
F16 0.00188 -0.00086 0.00346
F17 -0.00636 0.00382 0.01329
F18 0.00329 -0.00080 0.00638
F19 0.00056 -0.00684 -0.00010
F20 -0.00630 -0.00179 0.00274
F21 -0.01076 -0.00606 0.01310
F22 -0.00401 0.00573 0.00603
F23 0.00648 0.00784 -0.00004
F24 0.06666 0.04227 -0.11260
F25 0.00180 0.00417 -0.00135
F26 -0.00603 0.00307 -0.01130
F27 -0.00248 0.00133 0.00015
F28 0.00389 -0.00252 -0.00673
Pr1 0.00029 0.00368 -0.01065
Pr2 0.00008 0.00265 0.00500
Tb1 0.00106 0.00304 0.01644
Tb2 -0.00165 -0.00626 -0.00929
Hf1 0.00218 -0.00954 -0.00583
Hf2 -0.00330 0.00667 -0.01617
Hf3 -0.00253 0.00037 0.00193
Hf4 -0.04105 -0.03613 0.07479

F24 moved by -0.00003 -0.00440 -0.01434
F1 -0.00467 0.00773 -0.01580
F2 0.00364 0.00694 0.00272
F3 0.00040 -0.00112 -0.00133
F4 0.00557 -0.00247 0.00260
F5 0.00116 0.00255 -0.00362
F6 -0.00291 -0.00159 0.00597
F7 0.00646 0.00314 -0.00285
F8 -0.00158 -0.00125 -0.00266
F9 -0.00047 -0.00017 -0.00256
F10 -0.00224 0.00036 -0.00192
F11 0.00406 0.00061 -0.00145
F12 0.00093 -0.00151 0.00049
F13 -0.00268 0.00325 -0.00404
F14 -0.00210 -0.00069 -0.00043
F15 -0.00888 0.00964 -0.01010
F16 0.00217 -0.00271 -0.00104
F17 0.00461 -0.00681 -0.01416
F18 0.00053 -0.00141 0.00055
F19 -0.00263 0.00035 0.00273
F20 -0.00327 -0.00257 -0.00336
F21 0.01441 0.00887 -0.02043
F22 0.00809 -0.00836 -0.01058
F23 -0.00483 -0.00470 0.00125
F24 -0.06753 -0.04687 0.11508
F25 0.00130 0.00262 -0.00286
F26 0.01042 -0.00419 0.01202
F27 -0.00191 -0.00015 -0.00095
F28 -0.00057 0.00726 0.01137
Pr1 -0.00139 -0.00164 0.01271
Pr2 0.00102 -0.00463 -0.00708
Tb1 0.00172 0.00044 -0.01878
Tb2 -0.00111 0.00281 0.01156
Hf1 -0.00041 0.00764 0.01182
Hf2 0.00158 -0.00472 0.01019
Hf3 -0.00219 0.00562 -0.00196
Hf4 0.04331 0.02773 -0.07310

F26 moved by 0.01500 0.00000 0.00000
F1 0.00243 0.00106 0.00031
F2 -0.00673 0.00023 -0.00268
F3 0.00056 -0.00245 -0.00042
F4 0.00538 -0.00346 -0.00022
F5 0.00075 0.00413 0.00067
F6 -0.00217 -0.00247 0.00286
F7 0.00147 0.00125 0.00416
F8 -0.00138 -0.00566 -0.00314
F9 -0.00051 0.00376 0.00359
F10 -0.00563 -0.00319 0.00353
F11 0.00518 0.00194 -0.00197
F12 0.00473 -0.00580 0.00708
F13 -0.00395 0.00449 -0.00471
F14 -0.00198 0.00238 0.00357
F15 0.02633 -0.00537 0.01395
F16 0.00196 -0.00064 0.00226
F17 0.00011 0.00810 0.00888
F18 0.00306 -0.00082 0.00532
F19 0.00388 -0.01193 -0.00070
F20 -0.00591 -0.00194 0.00147
F21 -0.00574 -0.00188 0.00259
F22 0.00521 0.00591 0.00902
F23 0.00493 -0.01040 -0.00766
F24 0.03398 0.00610 -0.00954
F25 0.00255 0.00417 -0.00263
F26 -0.17466 0.06189 -0.10502
F27 -0.00328 0.00125 -0.00094
F28 0.00485 -0.01356 -0.00347
Pr1 -0.00166 0.00278 -0.00868
Pr2 -0.00027 0.00667 0.00340
Tb1 0.00376 -0.00154 0.00855
Tb2 -0.00122 -0.00588 -0.00511
Hf1 0.00030 -0.00798 -0.00337
Hf2 -0.00019 0.00387 -0.01052
Hf3 -0.00274 0.00979 0.00640
Hf4 0.10659 -0.04484 0.08316

F26 moved by -0.01500 0.00000 0.00000
F1 -0.00626 0.00114 -0.00724
F2 0.00267 0.00317 0.00034
F3 0.00052 -0.00149 -0.00128
F4 0.00400 -0.00082 0.00141
F5 0.00132 0.00234 -0.00327
F6 -0.00148 -0.00033 0.00457
F7 0.00813 0.00309 -0.00356
F8 -0.00189 0.00093 -0.00155
F9 -0.00057 0.00020 -0.00185
F10 -0.00285 -0.00034 -0.00071
F11 0.00328 0.00158 -0.00084
F12 0.00172 -0.00230 0.00195
F13 -0.00248 0.00361 -0.00429
F14 -0.00191 0.00016 0.00082
F15 -0.03519 0.00953 -0.01496
F16 0.00210 -0.00290 0.00016
F17 -0.00174 -0.01103 -0.01003
F18 0.00077 -0.00139 0.00164
F19 -0.00601 0.00554 0.00334
F20 -0.00366 -0.00242 -0.00207
F21 0.00921 0.00468 -0.01006
F22 -0.00126 -0.00850 -0.01351
F23 -0.00334 0.01359 0.00893
F24 -0.03676 -0.01272 0.01357
F25 0.00054 0.00261 -0.00156
F26 0.17157 -0.06046 0.09977
F27 -0.00111 -0.00008 0.00015
F28 -0.00163 0.01807 0.00805
Pr1 0.00051 -0.00074 0.01063
Pr2 0.00143 -0.00865 -0.00542
Tb1 -0.00178 0.00583 -0.01171
Tb2 -0.00152 0.00243 0.00736
Hf1 0.00145 0.00598 0.00929
Hf2 -0.00158 -0.00188 0.00449
Hf3 -0.00202 -0.00381 -0.00648
Hf4 -0.09416 0.03538 -0.07606

F26 moved by 0.00003 0.01500 0.00001
F1 -0.00643 0.00086 -0.00854
F2 0.00307 0.01734 -0.00556
F3 0.00062 -0.00095 -0.00163
F4 0.00403 -0.00003 0.00103
F5 0.00152 0.00199 -0.00227
F6 -0.00145 0.00113 0.00406
F7 0.00725 0.00250 -0.00357
F8 -0.00179 0.00131 -0.00155
F9 -0.00055 0.00187 -0.00009
F10 -0.00288 -0.00038 -0.00055
F11 0.00424 0.00275 -0.00103
F12 0.00178 -0.00232 0.00199
F13 -0.00326 0.00544 -0.00369
F14 -0.00194 0.00024 0.00116
F15 -0.01539 0.00781 -0.00856
F16 0.00172 -0.00319 0.00072
F17 0.00251 -0.00828 0.00009
F18 0.00200 -0.00152 0.00351
F19 -0.00447 0.00440 0.00256
F20 -0.00484 -0.00248 -0.00029
F21 0.00184 0.00388 -0.01357
F22 0.00366 -0.00565 0.00014
F23 -0.00638 0.01503 0.00981
F24 -0.00617 -0.01268 0.00875
F25 0.00090 0.00312 -0.00123
F26 0.06352 -0.07750 0.04715
F27 -0.00152 0.00044 0.00044
F28 -0.00739 0.01559 0.00376
Pr1 -0.00121 -0.00032 0.00950
Pr2 0.00068 -0.01629 -0.00412
Tb1 -0.00890 0.02783 -0.01765
Tb2 -0.00119 0.00142 0.00165
Hf1 0.00028 -0.00024 0.00124
Hf2 -0.00122 -0.00173 0.00514
Hf3 -0.00204 -0.00711 -0.00631
Hf4 -0.02062 0.02572 -0.02247

F26 moved by -0.00003 -0.01500 -0.00001
F1 0.00252 0.00134 0.00152
F2 -0.00700 -0.01338 0.00299
F3 0.00047 -0.00299 -0.00011
F4 0.00535 -0.00425 0.00018
F5 0.00056 0.00447 -0.00037
F6 -0.00222 -0.00392 0.00340
F7 0.00234 0.00185 0.00415
F8 -0.00150 -0.00598 -0.00311
F9 -0.00053 0.00207 0.00180
F10 -0.00557 -0.00312 0.00334
F11 0.00424 0.00078 -0.00180
F12 0.00464 -0.00575 0.00700
F13 -0.00319 0.00266 -0.00534
F14 -0.00195 0.00229 0.00322
F15 0.00577 -0.00353 0.00721
F16 0.00234 -0.00039 0.00168
F17 -0.00408 0.00515 -0.00134
F18 0.00181 -0.00069 0.00342
F19 0.00240 -0.01083 0.00006
F20 -0.00472 -0.00187 -0.00034
F21 0.00187 -0.00104 0.00619
F22 0.00025 0.00312 -0.00450
F23 0.00768 -0.01165 -0.00837
F24 0.00293 0.00580 -0.00449
F25 0.00217 0.00364 -0.00294
F26 -0.05810 0.07427 -0.04532
F27 -0.00285 0.00071 -0.00122
F28 0.01094 -0.01104 0.00099
Pr1 0.00013 0.00230 -0.00736
Pr2 0.00040 0.01421 0.00208
Tb1 0.01057 -0.02333 0.01412
Tb2 -0.00157 -0.00479 0.00068
Hf1 0.00150 -0.00178 0.00477
Hf2 -0.00055 0.00369 -0.01104
Hf3 -0.00270 0.01302 0.00610
Hf4 0.02567 -0.03106 0.02273

F26 moved by 0.00003 0.00440 0.01434
F1 0.00069 0.00008 -0.00002
F2 -0.00455 -0.00292 -0.00359
F3 0.00049 -0.00207 0.00001
F4 0.00368 -0.00174 -0.00152
F5 0.00085 0.00397 0.00103
F6 -0.00077 -0.00109 0.00134
F7 0.00255 0.00051 0.00375
F8 -0.00172 -0.00364 -0.00229
F9 -0.00052 0.00462 0.00474
F10 -0.00592 -0.00337 0.00405
F11 0.00476 0.00261 -0.00146
F12 0.00498 -0.00603 0.00774
F13 -0.00365 0.00531 -0.00438
F14 -0.00197 0.00264 0.00428
F15 0.01003 -0.00258 0.01138
F16 0.00223 -0.00080 0.00354
F17 0.00520 0.00402 0.00849
F18 0.00368 -0.00095 0.00672
F19 0.00227 -0.01046 -0.00065
F20 -0.00641 -0.00188 0.00294
F21 0.00209 -0.00547 0.00528
F22 0.01021 0.00693 0.01349
F23 -0.00341 0.00851 -0.00138
F24 0.00347 0.00029 -0.00959
F25 0.00184 0.00421 -0.00157
F26 -0.07885 0.02212 -0.09008
F27 -0.00252 0.00134 -0.00003
F28 -0.00132 -0.00217 -0.00639
Pr1 0.00005 0.00380 -0.01079
Pr2 0.00022 0.00135 0.00425
Tb1 0.00295 0.00405 0.01637
Tb2 -0.00174 -0.00584 -0.00857
Hf1 -0.00016 -0.01069 -0.00788
Hf2 -0.00005 0.00457 -0.01285
Hf3 -0.00207 0.00046 0.00274
Hf4 0.05336 -0.01967 0.06089

F26 moved by -0.00003 -0.00440 -0.01434
F1 -0.00448 0.00214 -0.00689
F2 0.00048 0.00640 0.00123
F3 0.00059 -0.00187 -0.00172
F4 0.00569 -0.00254 0.00271
F5 0.00123 0.00247 -0.00364
F6 -0.00289 -0.00170 0.00610
F7 0.00701 0.00386 -0.00313
F8 -0.00156 -0.00108 -0.00240
F9 -0.00057 -0.00070 -0.00304
F10 -0.00255 -0.00014 -0.00124
F11 0.00369 0.00089 -0.00133
F12 0.00146 -0.00205 0.00127
F13 -0.00277 0.00276 -0.00461
F14 -0.00192 -0.00009 0.00012
F15 -0.01944 0.00690 -0.01252
F16 0.00183 -0.00277 -0.00113
F17 -0.00656 -0.00704 -0.00956
F18 0.00013 -0.00126 0.00020
F19 -0.00437 0.00406 0.00327
F20 -0.00315 -0.00248 -0.00357
F21 0.00162 0.00813 -0.01262
F22 -0.00665 -0.00964 -0.01838
F23 0.00489 -0.00535 0.00258
F24 -0.00666 -0.00707 0.01381
F25 0.00125 0.00258 -0.00263
F26 0.08158 -0.02234 0.09078
F27 -0.00187 -0.00017 -0.00077
F28 0.00454 0.00693 0.01107
Pr1 -0.00114 -0.00176 0.01287
Pr2 0.00089 -0.00335 -0.00634
Tb1 -0.00041 -0.00042 -0.01881
Tb2 -0.00102 0.00240 0.01086
Hf1 0.00195 0.00883 0.01391
Hf2 -0.00175 -0.00262 0.00686
Hf3 -0.00267 0.00550 -0.00281
Hf4 -0.04642 0.01256 -0.06048

Pr1 moved by 0.01500 0.00000 0.00000
F1 -0.00515 0.00183 -0.00485
F2 -0.00218 0.00156 -0.00135
F3 -0.00263 -0.00280 -0.00192
F4 0.00449 -0.00242 0.00007
F5 0.04004 -0.01295 -0.01056
F6 -0.00103 -0.00061 0.00344
F7 0.00343 0.00289 -0.00082
F8 0.00512 -0.00331 -0.00363
F9 0.00742 0.00069 0.00138
F10 -0.00309 0.00786 -0.00507
F11 0.00453 0.00164 -0.00098
F12 0.02462 -0.02124 0.00970
F13 -0.00290 0.00379 -0.00419
F14 -0.00449 0.00444 0.00318
F15 -0.00065 0.00109 0.01424
F16 0.01418 0.02722 -0.00254
F17 -0.00654 -0.00244 -0.00359
F18 0.00474 0.00087 0.00650
F19 -0.00095 -0.00342 0.00132
F20 -0.00618 -0.00300 -0.00128
F21 0.01457 -0.00758 -0.01399
F22 0.00233 -0.00119 -0.00204
F23 0.00131 0.00095 0.00005
F24 -0.00426 -0.00435 0.00328
F25 0.00261 0.00412 -0.00280
F26 0.00111 -0.00126 0.00123
F27 -0.00301 0.00071 -0.00076
F28 -0.00124 0.00267 0.00314
Pr1 -0.19505 0.01319 0.00561
Pr2 0.00150 -0.00098 -0.00107
Tb1 0.00036 0.00202 -0.00079
Tb2 0.02719 -0.01611 0.00350
Hf1 -0.00567 0.00133 0.00226
Hf2 0.04551 -0.00496 0.00650
Hf3 -0.00730 0.00465 0.00177
Hf4 0.04723 0.00509 -0.00493

Pr1 moved by -0.01500 0.00000 0.00000
F1 0.00131 0.00039 -0.00211
F2 -0.00188 0.00200 -0.00108
F3 0.00371 -0.00114 0.00012
F4 0.00485 -0.00186 0.00109
F5 -0.04209 0.02200 0.00881
F6 -0.00260 -0.00218 0.00397
F7 0.00615 0.00147 0.00141
F8 -0.00846 -0.00147 -0.00112
F9 -0.00851 0.00342 0.00034
F10 -0.00589 -0.01223 0.00867
F11 0.00390 0.00188 -0.00182
F12 -0.01610 0.01137 0.00067
F13 -0.00352 0.00430 -0.00479
F14 0.00058 -0.00187 0.00121
F15 -0.00917 0.00341 -0.01654
F16 -0.00995 -0.02961 0.00492
F17 0.00499 -0.00069 0.00245
F18 -0.00100 -0.00309 0.00036
F19 -0.00113 -0.00304 0.00128
F20 -0.00331 -0.00133 0.00063
F21 -0.00924 0.01031 0.00481
F22 0.00156 -0.00129 -0.00232
F23 0.00024 0.00207 0.00111
F24 0.00116 -0.00244 0.00092
F25 0.00041 0.00260 -0.00135
F26 0.00328 0.00008 -0.00042
F27 -0.00130 0.00043 0.00001
F28 0.00449 0.00206 0.00157
Pr1 0.19501 -0.01281 -0.00353
Pr2 -0.00040 -0.00104 -0.00093
Tb1 0.00239 0.00141 -0.00146
Tb2 -0.03021 0.01321 -0.00121
Hf1 0.00748 -0.00362 0.00360
Hf2 -0.04707 0.00664 -0.01212
Hf3 0.00255 0.00162 -0.00172
Hf4 -0.04221 -0.01095 0.00459

Pr1 moved by 0.00003 0.01500 0.00001
F1 0.00308 -0.00389 0.00597
F2 -0.00189 0.00143 0.00022
F3 -0.00010 0.00672 0.00654
F4 0.00172 -0.00537 -0.00433
F5 -0.03274 0.02954 0.00393
F6 0.00090 -0.00343 -0.00148
F7 -0.00121 -0.00195 0.00948
F8 0.00260 0.01721 0.00098
F9 0.00031 0.01328 0.00937
F10 0.00076 0.02229 -0.00669
F11 0.00837 0.00488 -0.00682
F12 -0.01823 0.01686 -0.00007
F13 -0.00715 0.00776 -0.01064
F14 -0.00231 -0.01750 -0.00277
F15 -0.00752 0.01226 -0.00503
F16 0.02320 0.06942 -0.00085
F17 -0.00192 0.00000 0.00998
F18 0.00077 -0.00637 -0.00464
F19 -0.00079 -0.00275 0.00180
F20 -0.00375 -0.00640 -0.00912
F21 0.00347 0.01511 -0.00511
F22 0.00191 -0.00872 -0.00603
F23 0.00064 -0.00920 -0.00257
F24 -0.00324 -0.00519 0.00539
F25 -0.00662 -0.01343 0.00691
F26 0.00390 -0.00186 0.00365
F27 0.00545 -0.01467 0.00675
F28 0.00180 0.00787 0.00379
Pr1 0.01141 -0.26633 0.00141
Pr2 0.00058 -0.00882 0.00447
Tb1 0.00118 0.00956 -0.01106
Tb2 0.01420 0.05799 0.00381
Hf1 -0.00046 0.01012 0.03888
Hf2 0.00783 0.02302 -0.04704
Hf3 -0.00451 0.06912 0.01956
Hf4 -0.00165 -0.01857 -0.01864

Pr1 moved by -0.00003 -0.01500 -0.00001
F1 -0.00689 0.00608 -0.01292
F2 -0.00217 0.00215 -0.00262
F3 0.00119 -0.01070 -0.00827
F4 0.00772 0.00108 0.00563
F5 0.03296 -0.02232 -0.00622
F6 -0.00463 0.00061 0.00904
F7 0.01075 0.00628 -0.00889
F8 -0.00613 -0.02569 -0.00763
F9 -0.00136 -0.00916 -0.00705
F10 -0.01048 -0.02711 0.01094
F11 0.00009 -0.00135 0.00400
F12 0.02595 -0.02545 0.00979
F13 0.00072 0.00034 0.00163
F14 -0.00159 0.01997 0.00708
F15 -0.00198 -0.00803 0.00380
F16 -0.01598 -0.06685 0.00322
F17 0.00035 -0.00289 -0.01106
F18 0.00304 0.00419 0.01144
F19 -0.00129 -0.00370 0.00084
F20 -0.00578 0.00207 0.00839
F21 0.00026 -0.01226 -0.00245
F22 0.00199 0.00620 0.00163
F23 0.00092 0.01233 0.00390
F24 0.00023 -0.00150 -0.00130
F25 0.00974 0.02021 -0.01105
F26 0.00039 0.00077 -0.00295
F27 -0.00986 0.01587 -0.00750
F28 0.00147 -0.00326 0.00081
Pr1 -0.01383 0.26759 -0.00046
Pr2 0.00052 0.00688 -0.00661
Tb1 0.00156 -0.00624 0.00879
Tb2 -0.01677 -0.06141 -0.00143
Hf1 0.00223 -0.01246 -0.03270
Hf2 -0.00962 -0.02082 0.04123
Hf3 -0.00021 -0.06356 -0.02024
Hf4 0.00650 0.01215 0.01917

Pr1 moved by 0.00003 0.00440 0.01434
F1 -0.00530 0.00383 -0.01093
F2 -0.00178 0.00333 -0.00578
F3 0.00021 -0.00040 -0.00915
F4 0.00154 -0.00513 -0.00574
F5 -0.01981 0.01443 0.01982
F6 0.00150 -0.00438 -0.00301
F7 0.00815 0.00517 -0.00669
F8 0.00075 0.01302 0.01360
F9 0.00343 -0.00338 0.04145
F10 -0.01236 -0.01068 0.02123
F11 0.01141 0.00299 -0.01290
F12 0.01664 -0.00964 0.02136
F13 -0.00993 0.00614 -0.01748
F14 -0.00140 0.00463 0.00623
F15 0.00095 0.00603 0.04058
F16 0.00801 0.02044 0.01553
F17 -0.00228 0.00994 0.01134
F18 0.00550 -0.00753 0.00477
F19 -0.00081 -0.00151 -0.00426
F20 -0.00845 -0.00810 0.00088
F21 -0.01322 0.01183 0.01649
F22 0.00136 -0.01444 -0.01396
F23 0.00090 -0.00123 -0.00504
F24 0.00583 0.00531 -0.01146
F25 -0.00483 -0.00451 0.00747
F26 -0.00654 0.00709 -0.01293
F27 0.00425 -0.00683 0.00786
F28 0.00080 -0.00737 -0.01002
Pr1 0.00751 -0.07621 -0.24559
Pr2 0.00050 0.00191 0.03039
Tb1 0.00106 -0.00521 0.02567
Tb2 0.00078 0.01802 -0.02878
Hf1 0.00047 0.04939 0.05401
Hf2 -0.00599 -0.02204 0.00958
Hf3 -0.00410 0.04361 0.00748
Hf4 0.01526 -0.03850 0.04796

Pr1 moved by -0.00003 -0.00440 -0.01434
F1 0.00158 -0.00167 0.00414
F2 -0.00227 0.00025 0.00337
F3 0.00086 -0.00338 0.00754
F4 0.00781 0.00090 0.00690
F5 0.02133 -0.00763 -0.02262
F6 -0.00515 0.00166 0.01042
F7 0.00131 -0.00084 0.00743
F8 -0.00416 -0.02003 -0.01908
F9 -0.00419 0.00879 -0.03466
F10 0.00336 0.00651 -0.01806
F11 -0.00292 0.00051 0.01006
F12 -0.00977 0.00111 -0.01220
F13 0.00348 0.00193 0.00845
F14 -0.00249 -0.00214 -0.00181
F15 -0.01223 -0.00105 -0.04523
F16 -0.00364 -0.02351 -0.01332
F17 0.00075 -0.01309 -0.01269
F18 -0.00158 0.00522 0.00228
F19 -0.00126 -0.00491 0.00686
F20 -0.00121 0.00365 -0.00137
F21 0.01861 -0.00896 -0.02530
F22 0.00253 0.01180 0.00956
F23 0.00065 0.00429 0.00621
F24 -0.00891 -0.01212 0.01565
F25 0.00796 0.01136 -0.01173
F26 0.01090 -0.00830 0.01372
F27 -0.00868 0.00807 -0.00872
F28 0.00249 0.01204 0.01470
Pr1 -0.00806 0.07829 0.24829
Pr2 0.00060 -0.00404 -0.03244
Tb1 0.00169 0.00866 -0.02804
Tb2 -0.00366 -0.02173 0.03090
Hf1 0.00134 -0.05063 -0.04772
Hf2 0.00420 0.02408 -0.01622
Hf3 -0.00060 -0.03803 -0.00740
Hf4 -0.01068 0.03291 -0.04785

Tb1 moved by 0.01500 0.00000 0.00000
F1 0.00285 0.00984 -0.00360
F2 0.05331 0.02319 0.01061
F3 -0.00526 -0.00112 0.00255
F4 0.00315 -0.00125 0.00117
F5 0.00086 0.00342 -0.00120
F6 0.00104 -0.00313 0.00083
F7 0.00931 0.00190 -0.01079
F8 -0.00123 -0.00245 -0.00258
F9 0.00000 0.00234 0.00116
F10 -0.00561 -0.00110 0.00035
F11 0.00310 0.00106 -0.00049
F12 0.00037 -0.00293 0.00308
F13 -0.00195 0.00351 -0.00374
F14 -0.00462 0.00096 0.00152
F15 -0.00626 0.00122 0.00085
F16 0.00211 -0.00157 0.00120
F17 -0.00369 -0.00068 0.00025
F18 0.00246 -0.00181 0.00350
F19 0.01531 -0.03196 0.00536
F20 -0.00484 -0.00187 0.00009
F21 -0.00157 0.00018 -0.00214
F22 0.01116 0.00000 -0.00094
F23 0.01148 0.00340 0.00187
F24 0.02013 0.00930 -0.00164
F25 0.00188 0.00367 -0.00246
F26 0.00533 -0.01083 0.00560
F27 -0.00203 0.00077 -0.00082
F28 -0.00106 -0.00121 0.00119
Pr1 -0.00156 0.00083 0.00077
Pr2 0.02938 0.01469 -0.00349
Tb1 -0.22281 -0.01369 -0.00473
Tb2 -0.00050 -0.00185 0.00128
Hf1 -0.00370 -0.00101 0.00197
Hf2 0.04788 -0.00680 0.00163
Hf3 -0.00849 0.00046 0.00084
Hf4 0.05410 0.00452 -0.00905

Tb1 moved by -0.01500 0.00000 0.00000
F1 -0.00843 -0.00772 -0.00497
F2 -0.05209 -0.01635 -0.01190
F3 0.00634 -0.00287 -0.00419
F4 0.00616 -0.00301 0.00000
F5 0.00122 0.00303 -0.00142
F6 -0.00463 0.00034 0.00656
F7 0.00089 0.00266 0.01017
F8 -0.00206 -0.00220 -0.00207
F9 -0.00108 0.00153 0.00051
F10 -0.00286 -0.00243 0.00248
F11 0.00529 0.00242 -0.00228
F12 0.00608 -0.00516 0.00594
F13 -0.00443 0.00453 -0.00524
F14 0.00075 0.00161 0.00291
F15 -0.00313 0.00307 -0.00209
F16 0.00196 -0.00200 0.00120
F17 0.00214 -0.00240 -0.00155
F18 0.00131 -0.00040 0.00340
F19 -0.01755 0.02678 -0.00278
F20 -0.00468 -0.00248 -0.00075
F21 0.00525 0.00263 -0.00534
F22 -0.00717 -0.00266 -0.00357
F23 -0.00994 -0.00016 -0.00057
F24 -0.02595 -0.01807 0.00756
F25 0.00118 0.00311 -0.00171
F26 -0.00021 0.00864 -0.00388
F27 -0.00232 0.00039 0.00005
F28 0.00435 0.00594 0.00349
Pr1 0.00047 0.00121 0.00131
Pr2 -0.02803 -0.01621 0.00144
Tb1 0.22372 0.01517 0.00164
Tb2 -0.00226 -0.00156 0.00105
Hf1 0.00550 -0.00064 0.00420
Hf2 -0.04996 0.00886 -0.00810
Hf3 0.00374 0.00521 -0.00109
Hf4 -0.04958 -0.01082 0.00961

Tb1 moved by 0.00003 0.01500 0.00001
F1 -0.00364 0.01717 -0.00467
F2 0.03459 0.03346 0.00491
F3 0.00143 0.00029 0.00939
F4 0.00355 -0.00524 -0.00805
F5 0.00090 0.00296 -0.00018
F6 -0.00054 -0.00567 -0.00464
F7 0.00630 0.01493 -0.00114
F8 -0.00157 -0.00953 -0.00619
F9 -0.00016 -0.00962 -0.00222
F10 -0.00563 -0.00265 0.00451
F11 -0.00365 -0.01303 0.00553
F12 0.00471 -0.00542 0.00745
F13 0.00511 -0.01300 0.00443
F14 -0.00209 0.00639 0.00353
F15 0.00143 -0.00207 0.00861
F16 0.00172 -0.00118 0.00133
F17 -0.00038 0.00695 0.00640
F18 -0.00105 -0.00253 -0.00179
F19 -0.02374 0.08096 -0.00178
F20 -0.00154 -0.00468 -0.00544
F21 -0.00284 -0.00386 0.00551
F22 -0.00045 0.01551 -0.00225
F23 0.00052 0.01303 0.00154
F24 0.01880 0.01783 -0.00282
F25 0.00570 0.00731 -0.00804
F26 -0.00079 0.02426 -0.00436
F27 -0.00635 0.00370 -0.00566
F28 0.00198 -0.01630 -0.00219
Pr1 -0.00024 0.00887 -0.00865
Pr2 -0.01414 0.05876 0.00151
Tb1 -0.01254 -0.28273 0.00114
Tb2 -0.00152 -0.00926 0.00671
Hf1 0.00272 0.06370 0.02585
Hf2 0.00248 -0.01661 -0.02002
Hf3 -0.00126 0.01132 0.03528
Hf4 -0.00779 0.01598 -0.04357

Tb1 moved by -0.00003 -0.01500 -0.00001
F1 -0.00027 -0.01492 -0.00239
F2 -0.03654 -0.02908 -0.00695
F3 -0.00033 -0.00405 -0.01098
F4 0.00579 0.00099 0.00914
F5 0.00118 0.00351 -0.00242
F6 -0.00311 0.00292 0.01195
F7 0.00335 -0.01059 0.00177
F8 -0.00171 0.00485 0.00150
F9 -0.00092 0.01361 0.00404
F10 -0.00275 -0.00079 -0.00178
F11 0.01214 0.01658 -0.00830
F12 0.00166 -0.00257 0.00146
F13 -0.01158 0.02109 -0.01339
F14 -0.00179 -0.00394 0.00080
F15 -0.01078 0.00631 -0.00981
F16 0.00234 -0.00237 0.00111
F17 -0.00117 -0.01005 -0.00761
F18 0.00493 0.00030 0.00883
F19 0.01801 -0.07990 0.00427
F20 -0.00809 0.00031 0.00492
F21 0.00649 0.00663 -0.01296
F22 0.00445 -0.02204 -0.00430
F23 0.00101 -0.00973 0.00018
F24 -0.02307 -0.02496 0.00766
F25 -0.00263 -0.00052 0.00386
F26 0.00658 -0.02687 0.00663
F27 0.00197 -0.00253 0.00487
F28 0.00131 0.02092 0.00678
Pr1 -0.00085 -0.00694 0.01069
Pr2 0.01508 -0.06075 -0.00345
Tb1 0.01682 0.28394 -0.00416
Tb2 -0.00124 0.00591 -0.00452
Hf1 -0.00096 -0.06606 -0.02043
Hf2 -0.00437 0.01815 0.01444
Hf3 -0.00346 -0.00570 -0.03525
Hf4 0.01253 -0.02167 0.04381

Tb1 moved by 0.00003 0.00440 0.01434
F1 0.00697 0.01166 0.01333
F2 0.02147 0.01549 0.02297
F3 0.00197 0.01018 0.01085
F4 0.00861 -0.00812 0.00145
F5 0.00076 0.00448 -0.00576
F6 -0.00544 -0.00795 0.00492
F7 0.00246 0.00888 0.03714
F8 -0.00097 -0.01607 -0.01340
F9 -0.00054 -0.00215 -0.00484
F10 0.00450 0.00668 -0.01169
F11 -0.00230 -0.00597 0.00639
F12 -0.00393 0.00483 -0.00924
F13 0.00330 -0.00455 0.00486
F14 -0.00123 -0.00842 -0.01011
F15 -0.00804 0.00573 -0.00768
F16 0.00174 -0.00030 -0.00437
F17 -0.00063 -0.00032 -0.00861
F18 -0.00141 -0.00388 -0.00337
F19 -0.00703 0.02201 0.01777
F20 -0.00160 -0.00535 -0.00683
F21 0.00545 0.00461 -0.01120
F22 0.00092 0.01215 0.01385
F23 -0.00131 -0.00975 0.02135
F24 -0.01730 -0.00821 0.02162
F25 0.00846 0.00568 -0.01463
F26 0.01108 -0.00862 0.02119
F27 -0.00938 0.00198 -0.01180
F28 0.00106 0.00632 0.00612
Pr1 -0.00014 -0.00615 0.02790
Pr2 -0.00139 0.01889 -0.03099
Tb1 -0.00667 -0.07825 -0.23218
Tb2 -0.00131 0.00137 0.03121
Hf1 0.00244 0.04246 0.01349
Hf2 -0.01432 -0.03388 0.04477
Hf3 -0.00255 0.05178 0.05206
Hf4 0.00627 -0.02722 0.01345

Tb1 moved by -0.00003 -0.00440 -0.01434
F1 -0.01243 -0.00945 -0.02162
F2 -0.02484 -0.01156 -0.02560
F3 -0.00091 -0.01421 -0.01270
F4 0.00086 0.00375 -0.00014
F5 0.00131 0.00201 0.00316
F6 0.00168 0.00505 0.00265
F7 0.00913 -0.00404 -0.04016
F8 -0.00231 0.01128 0.00872
F9 -0.00053 0.00608 0.00653
F10 -0.01296 -0.01024 0.01452
F11 0.01082 0.00957 -0.00929
F12 0.01037 -0.01295 0.01826
F13 -0.00980 0.01272 -0.01396
F14 -0.00267 0.01094 0.01450
F15 -0.00123 -0.00147 0.00660
F16 0.00232 -0.00323 0.00678
F17 -0.00092 -0.00261 0.00750
F18 0.00521 0.00174 0.01028
F19 0.00465 -0.02797 -0.01542
F20 -0.00795 0.00105 0.00620
F21 -0.00188 -0.00187 0.00389
F22 0.00301 -0.01723 -0.01926
F23 0.00266 0.01403 -0.01567
F24 0.01362 0.00090 -0.01724
F25 -0.00536 0.00110 0.01043
F26 -0.00614 0.00682 -0.02007
F27 0.00498 -0.00081 0.01099
F28 0.00222 -0.00164 -0.00141
Pr1 -0.00096 0.00821 -0.02596
Pr2 0.00261 -0.02122 0.02879
Tb1 0.00863 0.08262 0.23161
Tb2 -0.00145 -0.00489 -0.02894
Hf1 -0.00069 -0.04486 -0.00736
Hf2 0.01269 0.03621 -0.05080
Hf3 -0.00221 -0.04516 -0.05187
Hf4 -0.00154 0.02134 -0.01397

Hf1 moved by 0.01500 0.00000 0.00000
F1 -0.00315 0.00291 -0.00404
F2 -0.00350 -0.00020 -0.00209
F3 -0.00582 -0.00329 -0.00204
F4 0.00511 -0.00248 0.00074
F5 -0.00301 0.00162 -0.00522
F6 -0.00272 0.00012 0.00271
F7 0.00465 0.00048 -0.00016
F8 -0.00139 -0.00207 -0.00221
F9 0.01334 -0.00444 -0.00308
F10 -0.00454 -0.00197 0.00110
F11 0.10523 0.02832 -0.05558
F12 0.00281 -0.00358 0.00441
F13 0.04160 -0.02535 0.05005
F14 -0.00811 -0.00226 0.00251
F15 -0.00437 0.00220 -0.00026
F16 0.00577 0.00088 0.00829
F17 -0.00111 -0.00025 0.00124
F18 0.06223 -0.04216 0.06407
F19 0.00035 -0.00617 0.00314
F20 0.10236 0.03289 -0.04664
F21 0.00104 0.00156 -0.00301
F22 0.01482 0.00581 0.00181
F23 0.00116 0.00154 0.00094
F24 -0.00181 -0.00268 0.00324
F25 0.00004 0.00346 -0.00466
F26 0.00163 -0.00120 -0.00050
F27 -0.00149 0.00024 0.00061
F28 -0.00344 0.00418 0.00548
Pr1 -0.00711 -0.00029 0.00108
Pr2 0.04678 0.00755 -0.00897
Tb1 -0.00322 0.00346 -0.00010
Tb2 0.04761 0.00170 -0.01435
Hf1 -0.40937 -0.00078 0.00438
Hf2 0.00672 0.00330 -0.00062
Hf3 -0.00579 0.00233 0.00042
Hf4 0.00667 -0.00537 -0.00267

Hf1 moved by -0.01500 0.00000 0.00000
F1 -0.00073 -0.00069 -0.00293
F2 -0.00054 0.00377 -0.00034
F3 0.00691 -0.00052 0.00031
F4 0.00426 -0.00179 0.00047
F5 0.00501 0.00488 0.00267
F6 -0.00095 -0.00292 0.00476
F7 0.00498 0.00389 0.00074
F8 -0.00189 -0.00265 -0.00247
F9 -0.01466 0.01012 0.00578
F10 -0.00397 -0.00157 0.00172
F11 -0.10541 -0.02877 0.05941
F12 0.00366 -0.00452 0.00462
F13 -0.04644 0.03132 -0.05567
F14 0.00420 0.00475 0.00191
F15 -0.00501 0.00208 -0.00094
F16 -0.00164 -0.00438 -0.00583
F17 -0.00044 -0.00283 -0.00245
F18 -0.06095 0.04257 -0.06164
F19 -0.00246 -0.00028 -0.00054
F20 -0.10277 -0.03379 0.03987
F21 0.00264 0.00123 -0.00444
F22 -0.01120 -0.01004 -0.00724
F23 0.00039 0.00154 0.00030
F24 -0.00131 -0.00411 0.00097
F25 0.00303 0.00331 0.00048
F26 0.00278 0.00003 0.00132
F27 -0.00288 0.00092 -0.00137
F28 0.00673 0.00052 -0.00085
Pr1 0.00603 0.00238 0.00115
Pr2 -0.04579 -0.00977 0.00719
Tb1 0.00598 -0.00024 -0.00227
Tb2 -0.05022 -0.00500 0.01616
Hf1 0.41206 -0.00122 0.00232
Hf2 -0.00851 -0.00131 -0.00539
Hf3 0.00105 0.00362 -0.00058
Hf4 -0.00195 -0.00053 0.00281

Hf1 moved by 0.00003 0.01500 0.00001
F1 0.00637 -0.01398 0.00230
F2 -0.00867 -0.01086 -0.00159
F3 0.00214 -0.02088 -0.00533
F4 0.00816 -0.00442 0.00658
F5 -0.00574 0.01630 -0.00486
F6 -0.00533 -0.00486 0.01092
F7 -0.00338 -0.01369 0.00609
F8 -0.00166 -0.00842 -0.00374
F9 -0.00496 0.13535 0.05293
F10 -0.01143 -0.01307 0.00345
F11 0.05188 0.03603 -0.03045
F12 0.00943 -0.01461 0.00666
F13 -0.03952 0.04999 -0.05448
F14 -0.00215 -0.01150 0.00234
F15 -0.00957 0.00531 -0.00744
F16 0.00913 0.01253 -0.00105
F17 -0.00076 0.00059 0.00000
F18 -0.03400 0.04458 -0.03692
F19 0.00378 -0.02229 0.00553
F20 0.02831 0.02768 -0.01432
F21 0.00601 0.00433 -0.00940
F22 0.00723 0.12793 0.07035
F23 0.00087 -0.00286 -0.00237
F24 0.00432 -0.00295 -0.00706
F25 -0.00169 -0.00042 0.00502
F26 -0.00481 0.00022 -0.01008
F27 0.00068 -0.00211 0.00418
F28 0.00190 0.01203 0.00706
Pr1 0.00191 0.01236 0.04976
Pr2 -0.00519 0.02113 -0.03184
Tb1 0.00119 0.06663 0.02480
Tb2 -0.00912 -0.01916 -0.03002
Hf1 0.00014 -0.46508 0.00171
Hf2 0.00144 0.06050 -0.01258
Hf3 -0.00189 0.01701 -0.01276
Hf4 0.00498 -0.01934 0.01661

Hf1 moved by -0.00003 -0.01500 -0.00001
F1 -0.01012 0.01611 -0.00923
F2 0.00458 0.01438 -0.00088
F3 -0.00109 0.01692 0.00356
F4 0.00122 0.00013 -0.00540
F5 0.00784 -0.00995 0.00224
F6 0.00167 0.00206 -0.00348
F7 0.01285 0.01796 -0.00548
F8 -0.00162 0.00372 -0.00092
F9 0.00431 -0.14242 -0.05912
F10 0.00295 0.00954 -0.00055
F11 -0.04367 -0.03170 0.02784
F12 -0.00297 0.00650 0.00244
F13 0.03448 -0.04181 0.04723
F14 -0.00174 0.01418 0.00214
F15 0.00019 -0.00103 0.00624
F16 -0.00510 -0.01617 0.00342
F17 -0.00079 -0.00367 -0.00126
F18 0.03677 -0.04698 0.04260
F19 -0.00578 0.01583 -0.00304
F20 -0.03820 -0.03269 0.01381
F21 -0.00235 -0.00154 0.00196
F22 -0.00281 -0.11964 -0.06670
F23 0.00068 0.00591 0.00354
F24 -0.00736 -0.00379 0.01118
F25 0.00481 0.00725 -0.00924
F26 0.00915 -0.00135 0.01080
F27 -0.00507 0.00331 -0.00498
F28 0.00137 -0.00729 -0.00232
Pr1 -0.00302 -0.01020 -0.04797
Pr2 0.00626 -0.02274 0.02984
Tb1 0.00158 -0.06314 -0.02674
Tb2 0.00638 0.01556 0.03261
Hf1 0.00085 0.46309 0.00326
Hf2 -0.00319 -0.05855 0.00636
Hf3 -0.00284 -0.01108 0.01269
Hf4 -0.00024 0.01329 -0.01644

Hf1 moved by 0.00003 0.00440 0.01434
F1 0.00824 -0.00682 0.01109
F2 -0.00269 0.00366 -0.00080
F3 0.00071 0.00373 0.01530
F4 -0.00178 0.00126 -0.01103
F5 -0.00198 -0.00144 -0.01256
F6 0.00477 0.00450 -0.01042
F7 -0.00468 -0.00619 0.01462
F8 -0.00161 -0.01011 -0.01045
F9 -0.00410 0.10941 0.06941
F10 -0.01216 -0.01022 0.00726
F11 -0.05596 -0.01286 0.05343
F12 0.00998 -0.01281 0.01000
F13 0.04159 -0.02582 0.07508
F14 -0.00284 0.01449 0.00854
F15 -0.01316 0.00347 -0.01674
F16 0.00632 -0.00415 -0.01441
F17 -0.00040 -0.00980 -0.01767
F18 0.05685 -0.03501 0.08292
F19 -0.00109 -0.00046 0.00368
F20 -0.05895 -0.01402 0.04476
F21 0.01001 0.00287 -0.01923
F22 0.00656 0.10675 0.08002
F23 0.00084 -0.00304 -0.01032
F24 0.00459 -0.00448 -0.00904
F25 0.00857 0.01218 -0.01625
F26 -0.00592 -0.00206 -0.01305
F27 -0.00852 0.00752 -0.01127
F28 0.00178 -0.00573 -0.01089
Pr1 -0.00049 0.03831 0.05566
Pr2 0.00785 -0.03677 0.01559
Tb1 0.00025 0.04298 0.00999
Tb2 0.00112 -0.02315 0.04493
Hf1 0.00111 -0.13744 -0.46776
Hf2 0.00208 0.00937 -0.04611
Hf3 -0.00271 -0.00566 0.04164
Hf4 0.00581 0.00753 0.05407

Hf1 moved by -0.00003 -0.00440 -0.01434
F1 -0.01204 0.00903 -0.01799
F2 -0.00137 -0.00014 -0.00159
F3 0.00037 -0.00772 -0.01705
F4 0.01118 -0.00554 0.01227
F5 0.00413 0.00786 0.00997
F6 -0.00846 -0.00727 0.01789
F7 0.01424 0.01055 -0.01398
F8 -0.00167 0.00546 0.00578
F9 0.00332 -0.11454 -0.07157
F10 0.00373 0.00676 -0.00451
F11 0.06294 0.01547 -0.05631
F12 -0.00359 0.00479 -0.00105
F13 -0.04532 0.03135 -0.08191
F14 -0.00105 -0.01192 -0.00420
F15 0.00381 0.00081 0.01555
F16 -0.00246 0.00058 0.01702
F17 -0.00117 0.00670 0.01646
F18 -0.05615 0.03534 -0.07815
F19 -0.00098 -0.00604 -0.00104
F20 0.05053 0.01037 -0.04511
F21 -0.00637 -0.00006 0.01180
F22 -0.00229 -0.10009 -0.08024
F23 0.00071 0.00609 0.01157
F24 -0.00767 -0.00237 0.01324
F25 -0.00547 -0.00543 0.01206
F26 0.01028 0.00082 0.01382
F27 0.00414 -0.00638 0.01048
F28 0.00150 0.01051 0.01559
Pr1 -0.00063 -0.03669 -0.05373
Pr2 -0.00672 0.03476 -0.01796
Tb1 0.00252 -0.03931 -0.01241
Tb2 -0.00377 0.02002 -0.04231
Hf1 0.00076 0.13557 0.47314
Hf2 -0.00386 -0.00748 0.04024
Hf3 -0.00204 0.01161 -0.04180
Hf4 -0.00106 -0.01346 -0.05394

Hf3 moved by 0.01500 0.00000 0.00000
F1 -0.00263 0.00092 -0.00416
F2 -0.00498 0.00302 0.00243
F3 0.00042 -0.00356 -0.00287
F4 0.10812 -0.03552 0.04055
F5 -0.00072 0.00493 -0.00034
F6 0.05480 0.04414 -0.05470
F7 0.00502 0.00207 0.00009
F8 0.01232 -0.01407 -0.00850
F9 -0.00014 0.00194 0.00053
F10 -0.00480 -0.00132 0.00229
F11 0.00489 0.00188 -0.00196
F12 0.00288 -0.00494 0.00328
F13 -0.00480 0.00444 -0.00277
F14 -0.00757 -0.00046 -0.00090
F15 -0.00490 0.00339 -0.00040
F16 0.00376 0.00322 -0.00126
F17 -0.00869 -0.00027 0.00050
F18 0.00134 -0.00275 0.00553
F19 0.00280 -0.00525 -0.00423
F20 -0.00440 -0.00162 -0.00080
F21 0.00053 -0.00021 -0.00308
F22 0.00221 -0.00133 -0.00225
F23 0.01440 0.00623 0.00483
F24 -0.00178 -0.00396 0.00209
F25 0.04668 0.03418 -0.05434
F26 0.00185 -0.00027 0.00061
F27 0.10238 -0.02452 0.06221
F28 -0.00279 0.00552 0.00212
Pr1 -0.00548 -0.00122 -0.00018
Pr2 0.04519 -0.00511 0.01351
Tb1 -0.00475 0.00285 -0.00154
Tb2 0.05051 -0.01205 0.00841
Hf1 -0.00253 -0.00051 0.00249
Hf2 0.00343 0.00361 -0.00020
Hf3 -0.41202 0.00122 -0.00502
Hf4 0.00947 -0.00464 -0.00198

Hf3 moved by -0.01500 0.00000 0.00000
F1 -0.00120 0.00129 -0.00278
F2 0.00100 0.00057 -0.00480
F3 0.00066 -0.00039 0.00116
F4 -0.10828 0.03499 -0.04553
F5 0.00278 0.00154 -0.00228
F6 -0.05631 -0.04428 0.05814
F7 0.00456 0.00228 0.00052
F8 -0.01525 0.00764 0.00288
F9 -0.00094 0.00200 0.00120
F10 -0.00370 -0.00221 0.00055
F11 0.00356 0.00163 -0.00083
F12 0.00359 -0.00315 0.00574
F13 -0.00162 0.00364 -0.00624
F14 0.00367 0.00298 0.00524
F15 -0.00453 0.00091 -0.00083
F16 0.00033 -0.00675 0.00367
F17 0.00713 -0.00262 -0.00170
F18 0.00246 0.00054 0.00141
F19 -0.00494 -0.00116 0.00686
F20 -0.00516 -0.00273 0.00018
F21 0.00318 0.00301 -0.00438
F22 0.00168 -0.00121 -0.00214
F23 -0.01274 -0.00156 -0.00248
F24 -0.00134 -0.00285 0.00211
F25 -0.04535 -0.02970 0.05369
F26 0.00257 -0.00093 0.00019
F27 -0.09839 0.02225 -0.05624
F28 0.00609 -0.00085 0.00258
Pr1 0.00437 0.00306 0.00214
Pr2 -0.04425 0.00320 -0.01599
Tb1 0.00748 0.00063 -0.00053
Tb2 -0.05317 0.00844 -0.00584
Hf1 0.00431 -0.00147 0.00348
Hf2 -0.00519 -0.00158 -0.00576
Hf3 0.40764 0.00416 0.00461
Hf4 -0.00473 -0.00135 0.00202

Hf3 moved by 0.00003 0.01500 0.00001
F1 -0.00582 0.00372 -0.00903
F2 0.00564 0.01424 -0.00574
F3 0.00066 0.00041 0.00012
F4 -0.03437 0.03025 -0.01575
F5 0.00734 -0.00947 -0.00069
F6 0.03896 0.05323 -0.04334
F7 0.00936 0.00480 -0.00619
F8 -0.01121 0.13449 0.06870
F9 -0.00067 -0.00264 -0.00203
F10 0.00190 -0.00090 -0.00817
F11 0.00126 -0.00173 0.00315
F12 -0.00201 -0.00344 -0.00433
F13 0.00001 -0.00036 0.00246
F14 -0.00223 0.01117 0.00756
F15 0.00210 -0.01298 0.00509
F16 -0.00212 -0.02039 0.00664
F17 -0.00221 -0.01925 -0.00555
F18 0.00542 -0.00426 0.01130
F19 -0.00783 0.01129 -0.00195
F20 -0.00819 -0.00398 0.00589
F21 -0.00556 -0.01342 0.00241
F22 0.00190 -0.00656 -0.00400
F23 0.00143 0.12363 0.05791
F24 -0.00803 -0.01347 0.00248
F25 0.03678 0.04821 -0.04842
F26 0.00900 -0.01067 0.00088
F27 -0.04211 0.02942 -0.02581
F28 0.00211 -0.01167 0.00192
Pr1 0.00094 0.06741 0.02354
Pr2 0.00864 -0.01649 -0.03349
Tb1 -0.00100 0.01029 0.04689
Tb2 0.00639 0.01732 -0.03003
Hf1 0.00023 0.01306 -0.01031
Hf2 -0.00331 -0.01537 0.01304
Hf3 -0.00412 -0.46141 0.00072
Hf4 0.00071 0.05554 -0.00589

Hf3 moved by -0.00003 -0.01500 -0.00001
F1 0.00200 -0.00151 0.00210
F2 -0.00972 -0.01076 0.00332
F3 0.00042 -0.00437 -0.00187
F4 0.04401 -0.03527 0.01700
F5 -0.00524 0.01587 -0.00197
F6 -0.04107 -0.05587 0.04887
F7 0.00021 -0.00044 0.00681
F8 0.00707 -0.12762 -0.06546
F9 -0.00041 0.00656 0.00370
F10 -0.01032 -0.00258 0.01092
F11 0.00722 0.00528 -0.00598
F12 0.00840 -0.00461 0.01327
F13 -0.00648 0.00848 -0.01149
F14 -0.00165 -0.00860 -0.00310
F15 -0.01140 0.01719 -0.00629
F16 0.00606 0.01681 -0.00436
F17 0.00069 0.01613 0.00427
F18 -0.00160 0.00203 -0.00437
F19 0.00577 -0.01781 0.00452
F20 -0.00137 -0.00039 -0.00652
F21 0.00916 0.01613 -0.00985
F22 0.00199 0.00402 -0.00037
F23 0.00003 -0.13004 -0.06472
F24 0.00492 0.00665 0.00179
F25 -0.03526 -0.04150 0.04608
F26 -0.00460 0.00948 -0.00001
F27 0.03762 -0.02743 0.02494
F28 0.00118 0.01647 0.00284
Pr1 -0.00207 -0.06525 -0.02116
Pr2 -0.00754 0.01426 0.03170
Tb1 0.00376 -0.00673 -0.04934
Tb2 -0.00911 -0.02026 0.03229
Hf1 0.00154 -0.01503 0.01633
Hf2 0.00152 0.01723 -0.01898
Hf3 0.00025 0.46492 -0.00068
Hf4 0.00399 -0.06147 0.00578

Hf3 moved by 0.00003 0.00440 0.01434
F1 -0.01015 0.00187 -0.01880
F2 0.00159 -0.00241 -0.01303
F3 0.00039 -0.01080 -0.01760
F4 0.05516 -0.01302 0.04328
F5 0.00153 0.00629 -0.00070
F6 -0.05157 -0.03771 0.07933
F7 0.01313 0.00284 -0.01573
F8 -0.00900 0.09945 0.07246
F9 -0.00057 -0.00224 -0.00965
F10 0.00320 -0.00295 -0.01132
F11 0.01073 0.00881 -0.01217
F12 -0.00260 -0.00507 -0.00673
F13 -0.01019 0.01274 -0.01808
F14 -0.00192 -0.00688 -0.01164
F15 0.00347 -0.00552 0.01312
F16 0.00203 0.00279 0.00360
F17 -0.00050 0.00521 0.01748
F18 -0.00476 0.00457 -0.01093
F19 -0.00473 -0.00566 -0.01442
F20 0.00157 0.00114 -0.01178
F21 -0.00706 -0.00584 0.01061
F22 0.00181 -0.00900 -0.01083
F23 0.00158 0.11407 0.08399
F24 -0.00914 -0.01324 0.00625
F25 -0.04210 -0.02614 0.07163
F26 0.01032 -0.00945 0.00508
F27 0.06331 -0.01342 0.05955
F28 0.00230 0.01329 0.00795
Pr1 0.00154 0.03957 0.00910
Pr2 -0.00161 -0.02347 0.04306
Tb1 0.00161 0.03770 0.05449
Tb2 -0.00796 -0.03797 0.01838
Hf1 0.00119 -0.00906 0.04451
Hf2 -0.00422 0.01200 0.05086
Hf3 -0.00836 -0.13107 -0.47046
Hf4 -0.00002 0.00857 -0.04085

Hf3 moved by -0.00003 -0.00440 -0.01434
F1 0.00635 0.00035 0.01190
F2 -0.00573 0.00593 0.01066
F3 0.00070 0.00683 0.01587
F4 -0.04673 0.00934 -0.04184
F5 0.00055 0.00013 -0.00189
F6 0.05051 0.03737 -0.07362
F7 -0.00359 0.00151 0.01636
F8 0.00516 -0.09542 -0.07354
F9 -0.00051 0.00617 0.01140
F10 -0.01165 -0.00064 0.01413
F11 -0.00227 -0.00531 0.00936
F12 0.00905 -0.00308 0.01577
F13 0.00374 -0.00467 0.00906
F14 -0.00197 0.00949 0.01606
F15 -0.01285 0.00981 -0.01432
F16 0.00203 -0.00639 -0.00115
F17 -0.00105 -0.00833 -0.01875
F18 0.00860 -0.00675 0.01789
F19 0.00281 -0.00081 0.01722
F20 -0.01116 -0.00548 0.01121
F21 0.01072 0.00865 -0.01805
F22 0.00208 0.00651 0.00646
F23 -0.00012 -0.12095 -0.08794
F24 0.00611 0.00654 -0.00212
F25 0.04274 0.03059 -0.07409
F26 -0.00599 0.00834 -0.00435
F27 -0.06564 0.01351 -0.06015
F28 0.00098 -0.00856 -0.00331
Pr1 -0.00266 -0.03736 -0.00722
Pr2 0.00262 0.02173 -0.04477
Tb1 0.00117 -0.03468 -0.05696
Tb2 0.00519 0.03455 -0.01643
Hf1 0.00061 0.00707 -0.03856
Hf2 0.00242 -0.01000 -0.05687
Hf3 0.00299 0.13862 0.47145
Hf4 0.00475 -0.01462 0.04114
```

### The modes' shifts

Each relaxed mode's eigenvector was applied to the two cells' dynamical matrices, which gives its frequency in each to first order and keeps the modes paired. The bulk modulus from the two cells is 1.0113/0.02400 = 42.1 GPa. For the highest mode the slope is (651.93 − 644.45)/1.0113 = 7.40 cm⁻¹ per GPa, and its Grüneisen parameter, the modulus times the slope over the frequency, is 42.1 × 7.40/648.6 = 0.48. An error bar is half the difference between the slopes from squeezing and from stretching, so it holds both the noise and the curvature.

| cm⁻¹ | Symmetry | Squeezed | Stretched | Slope (cm⁻¹ per GPa) | Grüneisen parameter | Kinetic energy and motion |
| --- | --- | --- | --- | --- | --- | --- |
| 52.71 | Ag | 52.66 | 53.36 | -0.70 ± 0.57 | -0.56 | Hf 40%, F 38% |
| 53.88 | Ag | 55.64 | 53.76 | 1.85 ± 1.70 | 1.45 | F 56%, Hf 25% |
| 60.44 | Ag | 59.30 | 63.66 | -4.31 ± 1.86 | -3.00 | F 89% |
| 64.48 | Au | 66.37 | 64.22 | 2.13 ± 1.73 | 1.39 | F 76%, Hf 20% |
| 65.12 | Ag | 64.01 | 67.48 | -3.43 ± 1.08 | -2.22 | F 66%, Hf 27% |
| 66.29 | Ag | 65.71 | 67.81 | -2.08 ± 0.84 | -1.32 | F 58%, Hf 17%, Pr 15% |
| 76.27 | Au | 76.00 | 76.88 | -0.86 ± 0.30 | -0.48 | F 53%, Hf 46% |
| 77.65 | Ag | 77.41 | 78.46 | -1.03 ± 0.53 | -0.56 | F 57%, Tb 20%, Hf 17% |
| 82.24 | Ag | 80.87 | 83.84 | -2.94 ± 0.10 | -1.51 | F 48%, Hf 34% |
| 83.64 | Ag | 83.99 | 83.54 | 0.45 ± 0.27 | 0.23 | F 48%, Hf 23%, Pr 21% |
| 85.46 | Au | 85.66 | 85.83 | -0.17 ± 0.56 | -0.08 | F 51%, Hf 24% |
| 88.11 | Ag | 88.85 | 87.73 | 1.10 ± 0.42 | 0.53 | F 43%, Hf 43% |
| 93.86 | Au | 95.53 | 93.52 | 1.99 ± 1.42 | 0.89 | F 88% |
| 96.88 | Ag | 97.42 | 97.27 | 0.15 ± 0.94 | 0.07 | F 59%, Hf 19%, Tb 16% |
| 102.45 | Au | 104.97 | 101.14 | 3.78 ± 1.38 | 1.56 | F 75%, Hf 16% |
| 108.73 | Au | 111.66 | 106.49 | 5.10 ± 0.93 | 1.98 | F 52%, Hf 36% |
| 109.32 | Ag | 108.26 | 110.74 | -2.45 ± 0.25 | -0.95 | F 66%, Hf 20% |
| 111.29 | Ag | 111.30 | 111.63 | -0.33 ± 0.34 | -0.12 | F 57%, Pr 19%, Hf 18% |
| 113.51 | Au | 112.83 | 114.89 | -2.04 ± 0.62 | -0.76 | F 85% |
| 116.75 | Ag | 117.42 | 116.58 | 0.83 ± 0.52 | 0.30 | F 55%, Pr 18%, Tb 15% |
| 120.12 | Au | 118.83 | 121.95 | -3.09 ± 0.39 | -1.08 | F 90% |
| 124.55 | Ag | 125.15 | 124.47 | 0.67 ± 0.55 | 0.23 | F 60%, Hf 28% |
| 128.74 | Au | 128.15 | 129.63 | -1.47 ± 0.24 | -0.48 | F 58%, Tb 19% |
| 129.02 | Ag | 130.47 | 128.11 | 2.34 ± 0.65 | 0.76 | F 77% |
| 130.30 | Au | 129.56 | 131.37 | -1.79 ± 0.26 | -0.58 | F 71%, Hf 19% |
| 131.03 | Ag | 135.88 | 127.00 | 8.79 ± 1.22 | 2.83 | F 77% |
| 132.84 | Au | 132.44 | 133.55 | -1.10 ± 0.26 | -0.35 | F 60%, Tb 21% |
| 133.71 | Ag | 134.30 | 133.37 | 0.91 ± 0.30 | 0.29 | F 67% |
| 139.45 | Au | 138.41 | 140.87 | -2.43 ± 0.26 | -0.74 | F 68%, Pr 20% |
| 144.09 | Au | 144.32 | 144.19 | 0.14 ± 0.33 | 0.04 | F 53%, Hf 23%, Pr 18% |
| 146.25 | Ag | 147.12 | 145.80 | 1.31 ± 0.47 | 0.38 | F 61%, Hf 21% |
| 149.51 | Au | 148.93 | 150.33 | -1.39 ± 0.18 | -0.39 | F 66% |
| 151.20 | Ag | 152.98 | 149.84 | 3.11 ± 0.57 | 0.87 | F 59%, Hf 17% |
| 153.79 | Au | 154.32 | 153.63 | 0.69 ± 0.40 | 0.19 | F 75% |
| 156.44 | Au | 157.19 | 156.12 | 1.06 ± 0.48 | 0.29 | F 78% |
| 158.39 | Au | 160.60 | 156.49 | 4.07 ± 0.50 | 1.08 | F 67% |
| 161.93 | Au | 162.96 | 161.35 | 1.59 ± 0.53 | 0.41 | F 77% |
| 166.76 | Ag | 167.04 | 166.87 | 0.17 ± 0.39 | 0.04 | F 79% |
| 167.13 | Au | 168.84 | 165.90 | 2.91 ± 0.60 | 0.73 | F 88% |
| 171.35 | Ag | 172.64 | 170.31 | 2.30 ± 0.36 | 0.57 | F 73% |
| 174.17 | Au | 174.94 | 173.69 | 1.24 ± 0.36 | 0.30 | F 81% |
| 174.80 | Ag | 175.42 | 174.51 | 0.90 ± 0.37 | 0.22 | F 85% |
| 178.88 | Ag | 179.63 | 178.41 | 1.21 ± 0.33 | 0.28 | F 87% |
| 179.49 | Au | 182.04 | 177.19 | 4.80 ± 0.48 | 1.13 | F 67%, Pr 16% |
| 181.09 | Ag | 183.60 | 178.89 | 4.66 ± 0.52 | 1.08 | F 90% |
| 190.38 | Au | 193.54 | 187.61 | 5.86 ± 0.66 | 1.30 | F 80% |
| 193.12 | Au | 195.24 | 191.20 | 3.99 ± 0.38 | 0.87 | F 83% |
| 194.08 | Ag | 196.65 | 191.89 | 4.72 ± 0.59 | 1.02 | F 87% |
| 197.00 | Au | 197.79 | 196.52 | 1.26 ± 0.37 | 0.27 | F 78% |
| 205.81 | Ag | 209.43 | 202.36 | 6.98 ± 0.50 | 1.43 | F 73%, Tb 16% |
| 208.77 | Au | 209.15 | 208.56 | 0.58 ± 0.19 | 0.12 | F 79%, Hf 19% |
| 209.75 | Au | 210.84 | 208.93 | 1.89 ± 0.37 | 0.38 | F 77%, Hf 15% |
| 211.33 | Ag | 213.98 | 208.83 | 5.08 ± 0.39 | 1.01 | F 79% |
| 221.64 | Au | 225.08 | 218.41 | 6.60 ± 0.51 | 1.25 | F 69% |
| 221.88 | Ag | 224.25 | 219.63 | 4.57 ± 0.33 | 0.87 | F 75%, Hf 16% |
| 223.00 | Au | 224.45 | 221.61 | 2.81 ± 0.19 | 0.53 | F 65%, Tb 17% |
| 226.28 | Ag | 227.09 | 225.62 | 1.45 ± 0.21 | 0.27 | F 73%, Hf 19% |
| 236.21 | Au | 236.30 | 236.22 | 0.08 ± 0.09 | 0.01 | F 81% |
| 238.84 | Ag | 241.41 | 236.48 | 4.87 ± 0.43 | 0.86 | F 88% |
| 239.37 | Au | 241.88 | 236.98 | 4.84 ± 0.34 | 0.85 | F 71% |
| 242.00 | Au | 243.81 | 240.31 | 3.46 ± 0.28 | 0.60 | F 81% |
| 246.35 | Ag | 248.96 | 244.09 | 4.81 ± 0.58 | 0.82 | F 90% |
| 252.04 | Ag | 255.01 | 249.28 | 5.67 ± 0.47 | 0.95 | F 72% |
| 255.91 | Au | 259.37 | 252.73 | 6.56 ± 0.59 | 1.08 | F 84% |
| 257.09 | Ag | 259.16 | 255.42 | 3.71 ± 0.58 | 0.61 | F 88% |
| 260.00 | Au | 263.20 | 256.86 | 6.27 ± 0.34 | 1.02 | F 92% |
| 260.55 | Ag | 262.01 | 259.32 | 2.66 ± 0.34 | 0.43 | F 83% |
| 263.30 | Ag | 264.40 | 262.37 | 2.01 ± 0.26 | 0.32 | F 86% |
| 267.94 | Ag | 267.90 | 268.05 | -0.14 ± 0.08 | -0.02 | F 95% |
| 272.51 | Au | 275.59 | 269.79 | 5.74 ± 0.62 | 0.89 | F 96% |
| 279.05 | Ag | 281.69 | 276.57 | 5.07 ± 0.38 | 0.77 | F 92% |
| 279.36 | Au | 280.62 | 278.17 | 2.42 ± 0.19 | 0.37 | F 95% |
| 281.64 | Ag | 283.83 | 279.55 | 4.24 ± 0.30 | 0.63 | F 92% |
| 286.93 | Au | 288.89 | 285.17 | 3.68 ± 0.38 | 0.54 | F 89% |
| 288.72 | Ag | 290.40 | 287.12 | 3.24 ± 0.23 | 0.47 | F 71% |
| 289.46 | Au | 290.90 | 288.11 | 2.75 ± 0.22 | 0.40 | F 92% |
| 303.82 | Ag | 305.52 | 302.21 | 3.27 ± 0.24 | 0.45 | F 87% |
| 398.12 | Au | 398.81 | 396.73 | 2.05 ± 0.60 | 0.22 | F 96% |
| 398.17 | Ag | 398.89 | 396.76 | 2.11 ± 0.59 | 0.22 | F 96% |
| 425.64 | Ag | 426.98 | 423.52 | 3.42 ± 0.62 | 0.34 | F 94% |
| 436.63 | Au | 437.70 | 434.82 | 2.85 ± 0.60 | 0.28 | F 96% |
| 464.61 | Au | 467.85 | 460.51 | 7.25 ± 0.54 | 0.66 | F 89%; stretches Hf–F |
| 468.30 | Ag | 471.74 | 463.95 | 7.70 ± 0.55 | 0.69 | F 88%; stretches Hf–F |
| 472.40 | Au | 475.73 | 468.11 | 7.53 ± 0.61 | 0.67 | F 89%; stretches Hf–F |
| 472.54 | Ag | 475.75 | 468.34 | 7.33 ± 0.64 | 0.65 | F 89%; stretches Hf–F |
| 480.09 | Au | 483.62 | 475.58 | 7.95 ± 0.60 | 0.70 | F 90%; stretches Hf–F |
| 482.43 | Ag | 486.43 | 477.31 | 9.02 ± 0.70 | 0.79 | F 89%; stretches Hf–F |
| 484.33 | Au | 489.43 | 478.42 | 10.89 ± 0.31 | 0.95 | F 90%; stretches Hf–F |
| 485.38 | Ag | 490.20 | 479.81 | 10.27 ± 0.28 | 0.89 | F 89%; stretches Hf–F |
| 490.56 | Au | 494.44 | 485.91 | 8.43 ± 0.37 | 0.72 | F 90%; stretches Hf–F |
| 493.76 | Ag | 496.48 | 490.57 | 5.85 ± 0.20 | 0.50 | F 89%; stretches Hf–F |
| 499.88 | Ag | 503.86 | 494.96 | 8.80 ± 0.54 | 0.74 | F 96%; stretches Hf–F |
| 505.83 | Ag | 509.33 | 501.40 | 7.83 ± 0.57 | 0.65 | F 100%; stretches Hf–F |
| 507.56 | Au | 510.78 | 503.16 | 7.53 ± 0.82 | 0.62 | F 100%; stretches Hf–F |
| 510.28 | Ag | 513.69 | 505.95 | 7.65 ± 0.56 | 0.63 | F 99%; stretches Hf–F |
| 510.67 | Au | 514.80 | 505.67 | 9.03 ± 0.44 | 0.74 | F 99%; stretches Hf–F |
| 515.25 | Ag | 520.41 | 509.31 | 10.97 ± 0.27 | 0.90 | F 100%; stretches Hf–F |
| 518.13 | Au | 522.11 | 513.41 | 8.60 ± 0.34 | 0.70 | F 99%; stretches Hf–F |
| 592.27 | Au | 595.18 | 588.67 | 6.43 ± 0.38 | 0.46 | F 99%; stretches Hf–F |
| 606.71 | Ag | 609.38 | 603.24 | 6.07 ± 0.52 | 0.42 | F 90%; stretches Hf–F |
| 614.84 | Au | 618.50 | 610.46 | 7.95 ± 0.36 | 0.54 | F 89%; stretches Hf–F |
| 629.78 | Au | 632.85 | 625.82 | 6.96 ± 0.57 | 0.47 | F 100%; stretches Hf–F |
| 634.74 | Au | 638.16 | 630.48 | 7.59 ± 0.49 | 0.50 | F 98%; stretches Hf–F |
| 638.95 | Ag | 642.27 | 634.78 | 7.41 ± 0.50 | 0.49 | F 98%; stretches Hf–F |
| 648.61 | Ag | 651.93 | 644.45 | 7.40 ± 0.49 | 0.48 | F 100%; stretches Hf–F |

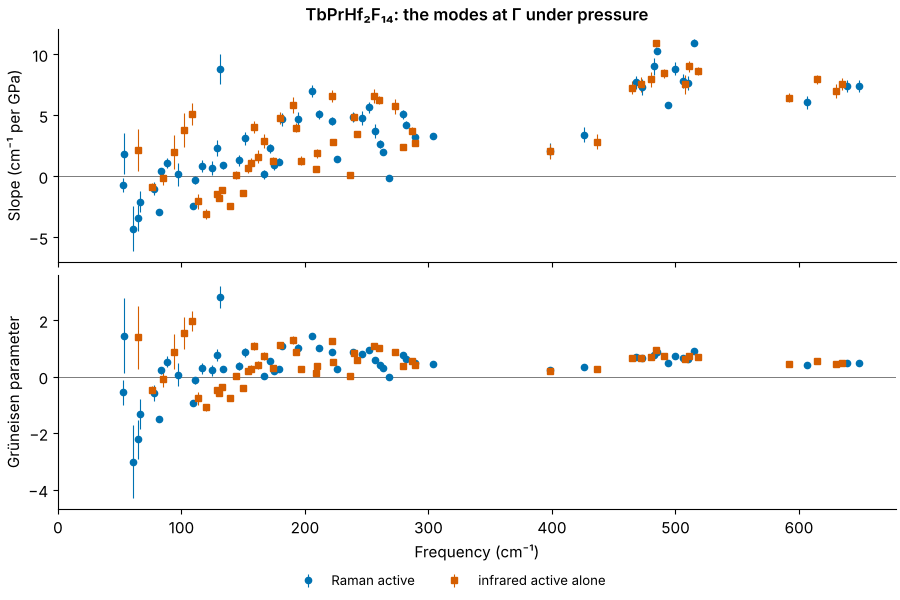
The slope with pressure (top) and the Grüneisen parameter (bottom) of each mode at Γ of ordering F1-2 (P-1). An error bar is half the difference between the slopes from squeezing and from stretching.

The error bars are numerical, and rounded up. They leave out the functional's own error, which is usually the larger, and all effects of temperature.


```
Our DFT code, r²SCAN+rVV10, the forces in the squeezed cell: 36 atoms (P-1 at rest), 4×3×2 k-points, 500 eV, 4 s (median of 109 runs) on one NVIDIA H100 GPU
Our DFT code, r²SCAN+rVV10, the forces in the stretched cell: 36 atoms (P-1 at rest), 4×3×2 k-points, 500 eV, 4 s (median of 109 runs) on one NVIDIA H100 GPU
```

## The linear electro-optic effect: polymorph F1 of TbPrHf2F14

### Ordering F1-1 (P2_1)

It stands for 26% of the polymorph at 300 K. Its modes are its own, so what follows isn't averaged with other orderings.

The modes are from r²SCAN+rVV10, and the response to a field from r²SCAN, in our DFT code. The log of the vibrations tells of the 4f electrons.

A field changes the inverse of ε∞ by r times the field, which is the linear electro-optic effect. In a field too fast for the crystal to change its shape, r has two parts. The electrons' is −4d/n⁴ along a principal axis, from the second-harmonic tensor d that was calculated with the piezoelectricity. In pm/V, with the light's pairs xx, yy, zz, yz, xz and xy as rows and the field along x, y and z as columns, it is:

```
 0.000   0.001   0.000
 0.000   0.005   0.000
 0.000   0.003   0.000
-0.026   0.000   0.003
 0.000  -0.026   0.000
 0.001   0.000  -0.026
```

The ions' part comes from modes that both carry a dipole p and have a Raman tensor R. A field E moves the mode by p·E/ω², which changes ε∞ by 4πR/V times that. The dipoles and tensors are those calculated for the infrared and Raman spectra. Each mode gives the following to r₂₂, the largest entry of the whole, and to its own largest entry, in pm/V:

| cm⁻¹ | Symmetry | Size of p (e/√amu) | Size of R (Å²/√amu) | To r₂₂ | Its largest |
| --- | --- | --- | --- | --- | --- |
| 52.8 | B | 0.0352 | 0.007 | 0.0000 | 0.0040 |
| 53.0 | A | 0.0069 | 0.082 | -0.0203 | 0.0203 |
| 60.7 | B | 0.0181 | 0.038 | 0.0000 | 0.0146 |
| 63.7 | A | 0.0454 | 0.052 | 0.0367 | 0.0429 |
| 64.0 | A | 0.1256 | 0.029 | -0.1047 | 0.1047 |
| 66.7 | B | 0.0040 | 0.015 | 0.0000 | 0.0009 |
| 77.4 | A | 0.0157 | 0.037 | -0.0002 | 0.0105 |
| 77.5 | B | 0.1278 | 0.003 | 0.0000 | 0.0062 |
| 81.0 | A | 0.0008 | 0.086 | -0.0002 | 0.0011 |
| 82.0 | B | 0.0801 | 0.040 | 0.0000 | 0.0311 |
| 85.1 | A | 0.0075 | 0.032 | 0.0026 | 0.0026 |
| 87.1 | B | 0.0477 | 0.035 | 0.0000 | 0.0164 |
| 94.2 | A | 0.0304 | 0.093 | -0.0299 | 0.0299 |
| 94.6 | B | 0.1239 | 0.013 | 0.0000 | 0.0112 |
| 104.7 | B | 0.2789 | 0.039 | 0.0000 | 0.0841 |
| 105.9 | A | 0.1212 | 0.062 | -0.0124 | 0.0543 |
| 109.5 | A | 0.1302 | 0.050 | -0.0100 | 0.0451 |
| 110.2 | B | 0.0374 | 0.102 | 0.0000 | 0.0271 |
| 114.5 | A | 0.1637 | 0.108 | 0.0727 | 0.1251 |
| 117.2 | A | 0.0082 | 0.145 | 0.0052 | 0.0059 |
| 123.4 | B | 0.1133 | 0.056 | 0.0000 | 0.0364 |
| 125.8 | B | 0.0596 | 0.080 | 0.0000 | 0.0239 |
| 126.9 | A | 0.0675 | 0.049 | 0.0019 | 0.0231 |
| 127.8 | B | 0.1046 | 0.045 | 0.0000 | 0.0189 |
| 128.6 | A | 0.0711 | 0.122 | 0.0524 | 0.0524 |
| 131.2 | B | 0.2312 | 0.037 | 0.0000 | 0.0376 |
| 132.5 | A | 0.1237 | 0.157 | -0.0697 | 0.1090 |
| 134.8 | A | 0.1077 | 0.117 | 0.0059 | 0.0732 |
| 140.6 | A | 0.4205 | 0.094 | -0.0807 | 0.1794 |
| 142.6 | B | 0.2068 | 0.101 | 0.0000 | 0.0871 |
| 146.7 | A | 0.1466 | 0.084 | -0.0629 | 0.0629 |
| 147.7 | B | 0.0938 | 0.049 | 0.0000 | 0.0147 |
| 150.0 | B | 0.5167 | 0.027 | 0.0000 | 0.0397 |
| 151.0 | A | 0.1701 | 0.278 | -0.0058 | 0.1619 |
| 156.8 | A | 0.3212 | 0.087 | -0.0508 | 0.1156 |
| 159.6 | A | 0.4193 | 0.120 | 0.0104 | 0.1877 |
| 161.4 | B | 0.1662 | 0.022 | 0.0000 | 0.0106 |
| 164.9 | A | 0.0989 | 0.185 | -0.0528 | 0.0528 |
| 168.6 | B | 0.1814 | 0.060 | 0.0000 | 0.0303 |
| 172.9 | A | 0.1694 | 0.193 | 0.0798 | 0.0798 |
| 174.0 | B | 0.3287 | 0.068 | 0.0000 | 0.0578 |
| 177.1 | B | 0.0925 | 0.099 | 0.0000 | 0.0196 |
| 178.5 | B | 0.6246 | 0.052 | 0.0000 | 0.0702 |
| 180.2 | A | 0.1715 | 0.069 | 0.0117 | 0.0249 |
| 182.2 | B | 0.0924 | 0.103 | 0.0000 | 0.0233 |
| 187.0 | A | 0.2943 | 0.189 | -0.1609 | 0.1609 |
| 191.7 | B | 0.7720 | 0.088 | 0.0000 | 0.1213 |
| 194.0 | A | 0.3752 | 0.180 | 0.1407 | 0.1407 |
| 197.5 | B | 0.0635 | 0.011 | 0.0000 | 0.0013 |
| 203.0 | B | 0.4615 | 0.170 | 0.0000 | 0.1147 |
| 204.9 | A | 0.0114 | 0.288 | -0.0033 | 0.0071 |
| 208.6 | A | 0.2042 | 0.234 | 0.0155 | 0.1125 |
| 212.2 | B | 0.5827 | 0.045 | 0.0000 | 0.0497 |
| 221.9 | A | 0.1041 | 0.255 | 0.0347 | 0.0514 |
| 224.0 | B | 0.0840 | 0.085 | 0.0000 | 0.0101 |
| 225.9 | A | 0.0071 | 0.122 | 0.0002 | 0.0015 |
| 229.7 | A | 0.2081 | 0.277 | -0.0835 | 0.0902 |
| 232.8 | B | 0.2734 | 0.155 | 0.0000 | 0.0384 |
| 236.7 | A | 0.1663 | 0.207 | -0.0239 | 0.0564 |
| 238.6 | B | 0.1984 | 0.235 | 0.0000 | 0.0688 |
| 242.9 | B | 0.2876 | 0.262 | 0.0000 | 0.0750 |
| 247.6 | B | 0.0559 | 0.495 | 0.0000 | 0.0385 |
| 250.6 | A | 0.0400 | 0.547 | 0.0138 | 0.0297 |
| 254.5 | B | 0.0782 | 0.217 | 0.0000 | 0.0205 |
| 255.1 | A | 0.1662 | 0.094 | -0.0182 | 0.0182 |
| 260.3 | A | 0.0863 | 0.476 | 0.0539 | 0.0539 |
| 260.5 | B | 0.1371 | 0.386 | 0.0000 | 0.0589 |
| 263.5 | B | 0.0970 | 0.364 | 0.0000 | 0.0260 |
| 267.6 | A | 0.0106 | 0.424 | -0.0009 | 0.0062 |
| 272.6 | B | 0.0708 | 0.215 | 0.0000 | 0.0156 |
| 274.6 | A | 0.0438 | 0.741 | 0.0217 | 0.0372 |
| 280.6 | B | 0.0115 | 0.352 | 0.0000 | 0.0044 |
| 283.6 | A | 0.1136 | 0.186 | -0.0261 | 0.0261 |
| 286.5 | A | 0.0883 | 0.459 | -0.0171 | 0.0412 |
| 287.4 | B | 0.2352 | 0.040 | 0.0000 | 0.0079 |
| 296.1 | A | 0.0127 | 0.315 | 0.0047 | 0.0047 |
| 309.1 | B | 0.0976 | 0.105 | 0.0000 | 0.0088 |
| 388.4 | A | 0.5615 | 0.424 | 0.1570 | 0.1570 |
| 400.6 | A | 0.4914 | 0.271 | -0.0867 | 0.0867 |
| 419.5 | B | 0.3827 | 0.088 | 0.0000 | 0.0125 |
| 436.3 | B | 0.6203 | 0.014 | 0.0000 | 0.0039 |
| 464.1 | A | 0.9041 | 0.124 | 0.0054 | 0.0621 |
| 468.0 | B | 0.3047 | 0.159 | 0.0000 | 0.0183 |
| 472.9 | B | 0.8057 | 0.087 | 0.0000 | 0.0197 |
| 473.1 | A | 0.0770 | 0.270 | 0.0061 | 0.0092 |
| 481.3 | B | 1.2991 | 0.080 | 0.0000 | 0.0343 |
| 482.6 | A | 0.8196 | 0.404 | -0.0274 | 0.1376 |
| 484.1 | B | 0.6709 | 0.376 | 0.0000 | 0.0689 |
| 484.9 | A | 0.8876 | 0.513 | -0.0301 | 0.1926 |
| 493.2 | B | 1.4946 | 0.168 | 0.0000 | 0.0701 |
| 494.0 | A | 0.2448 | 0.191 | -0.0016 | 0.0144 |
| 500.0 | A | 0.0106 | 0.804 | 0.0010 | 0.0027 |
| 506.4 | B | 0.0394 | 0.886 | 0.0000 | 0.0089 |
| 508.2 | A | 0.2229 | 0.160 | -0.0111 | 0.0111 |
| 508.9 | B | 0.2126 | 0.156 | 0.0000 | 0.0079 |
| 512.5 | B | 0.1923 | 0.303 | 0.0000 | 0.0158 |
| 513.7 | A | 0.0596 | 0.410 | 0.0081 | 0.0081 |
| 519.8 | A | 0.1666 | 0.369 | 0.0187 | 0.0187 |
| 591.3 | B | 0.2092 | 0.032 | 0.0000 | 0.0013 |
| 607.9 | B | 0.0645 | 0.059 | 0.0000 | 0.0006 |
| 614.6 | A | 0.0018 | 0.038 | 0.0000 | 0.0000 |
| 630.9 | B | 0.0601 | 0.008 | 0.0000 | 0.0001 |
| 635.2 | A | 0.0222 | 0.047 | 0.0000 | 0.0003 |
| 639.9 | B | 0.0645 | 0.101 | 0.0000 | 0.0010 |
| 649.3 | A | 0.0044 | 1.941 | 0.0013 | 0.0016 |

Together with the electrons' part, the tensor at zero strain is:

```
 0.000   0.024   0.000
 0.000  -0.224   0.000
 0.000   0.023   0.000
-0.071   0.000   0.004
 0.000  -0.015   0.000
-0.026   0.000  -0.060
```

So r₂₂ is 0.005 from the electrons plus -0.229 from the ions, or -0.224 pm/V. The bound on d gives an error of 0.001, an error of 0.0717 Å² in each atom's Raman slopes 0.092, the tests of the frequencies 0.000 and the error of ε∞ 0.000, which is 0.092 in quadrature. A slow field also strains the crystal, which adds a part that isn't included. The light's frequency is taken as zero.

The error bars are numerical, and rounded up. They leave out the functional's own error, which is usually the larger, and all effects of temperature.

## Photoelasticity: polymorph F1 of TbPrHf2F14

### Ordering F1-2 (P-1)

It stands for 68% of the polymorph at 300 K. Its modes are its own, so what follows isn't averaged with other orderings.

The modes are from r²SCAN+rVV10, and the response to a field from r²SCAN, in our DFT code. The log of the vibrations tells of the 4f electrons.

A strain changes the refractive indices. The photoelastic tensor p is the slope of the inverse of ε∞ against the strain.

The relaxed cell was strained in each of the six ways, in both senses, with the atoms held at their fractional places. The stress in GPa, positive in tension, and the forces in eV/Å are from r²SCAN+rVV10 on a mesh of 5×3×3 k-points. ε∞ is from r²SCAN on a mesh of 4×2×2. Shears are engineering strains, and tensors are listed as xx, yy, zz, yz, xz and xy. Our DFT code returned:

```
strain xx +1%
stress 1.8202 0.6780 0.9717 -0.3796 -0.0025 -0.0039
ε∞ 2.229585 2.232760 2.241879 0.008215 0.000410 0.001073
F1 -0.05033 0.05207 -0.06617
F2 -0.09430 -0.00324 -0.01909
F3 0.00291 -0.01978 -0.00355
F4 0.18832 -0.04597 0.05399
F5 0.06449 0.01411 -0.01865
F6 -0.04684 -0.05969 0.06067
F7 0.17253 0.04299 -0.05389
F8 0.01110 -0.01762 -0.01203
F9 -0.00291 0.01978 0.00355
F10 -0.18851 -0.03216 0.07959
F11 0.18851 0.03216 -0.07959
F12 0.02920 -0.01717 0.06135
F13 -0.02920 0.01717 -0.06135
F14 0.01242 0.00558 0.00601
F15 -0.18832 0.04597 -0.05399
F16 0.09430 0.00324 0.01909
F17 -0.00214 -0.01548 0.00447
F18 0.05033 -0.05207 0.06617
F19 -0.06449 -0.01411 0.01865
F20 -0.17253 -0.04299 0.05389
F21 0.04684 0.05969 -0.06067
F22 -0.01242 -0.00558 -0.00601
F23 0.00214 0.01548 -0.00447
F24 -0.01905 -0.01468 0.05338
F25 0.01905 0.01468 -0.05338
F26 0.17001 -0.02209 0.08291
F27 -0.17001 0.02209 -0.08291
F28 -0.01110 0.01762 0.01203
Pr1 -0.01562 0.04724 -0.01042
Pr2 0.01562 -0.04724 0.01042
Tb1 0.02854 0.05467 0.00445
Tb2 -0.02854 -0.05467 -0.00445
Hf1 -0.01560 -0.01497 -0.00377
Hf2 0.01560 0.01497 0.00377
Hf3 -0.00720 0.00055 0.00755
Hf4 0.00720 -0.00055 -0.00755

strain xx -1%
stress -1.9328 -0.7325 -1.0538 0.4084 0.0027 0.0047
ε∞ 2.230528 2.246245 2.256148 0.006447 0.000309 0.000928
F1 0.05361 -0.05583 0.07243
F2 0.09738 -0.00075 0.01949
F3 -0.00409 0.02086 0.00128
F4 -0.20332 0.05163 -0.05942
F5 -0.07981 0.00004 0.02004
F6 0.04463 0.06314 -0.06026
F7 -0.19131 -0.04919 0.06813
F8 -0.01133 0.01502 0.01108
F9 0.00409 -0.02086 -0.00128
F10 0.20238 0.03501 -0.08736
F11 -0.20238 -0.03501 0.08736
F12 -0.02623 0.01487 -0.06133
F13 0.02623 -0.01487 0.06133
F14 -0.01261 -0.01343 -0.01092
F15 0.20332 -0.05163 0.05942
F16 -0.09738 0.00075 -0.01949
F17 0.00182 0.01855 -0.00039
F18 -0.05361 0.05583 -0.07243
F19 0.07981 -0.00004 -0.02004
F20 0.19131 0.04919 -0.06813
F21 -0.04463 -0.06314 0.06026
F22 0.01261 0.01343 0.01092
F23 -0.00182 -0.01855 0.00039
F24 0.02222 0.01707 -0.05793
F25 -0.02222 -0.01707 0.05793
F26 -0.18689 0.02900 -0.09595
F27 0.18689 -0.02900 0.09595
F28 0.01133 -0.01502 -0.01108
Pr1 0.01802 -0.04961 0.01095
Pr2 -0.01802 0.04961 -0.01095
Tb1 -0.03073 -0.05442 -0.00748
Tb2 0.03073 0.05442 0.00748
Hf1 0.01415 0.01247 0.00394
Hf2 -0.01415 -0.01247 -0.00394
Hf3 0.00958 -0.00170 -0.00786
Hf4 -0.00958 0.00170 0.00786

strain yy +1%
stress 0.6820 2.0606 0.8970 0.4538 -0.0059 0.0099
ε∞ 2.223624 2.238565 2.242865 0.006738 0.000349 0.000923
F1 -0.01991 0.05405 -0.02627
F2 -0.00856 0.07724 -0.01233
F3 0.00601 -0.21574 -0.07448
F4 0.03241 -0.02058 0.00835
F5 -0.00174 0.11207 -0.01136
F6 -0.03256 -0.06767 0.03732
F7 0.02445 0.01284 -0.00042
F8 0.02275 -0.16493 -0.08441
F9 -0.00601 0.21574 0.07448
F10 -0.02595 0.01680 0.01103
F11 0.02595 -0.01680 -0.01103
F12 0.01670 -0.03185 0.05117
F13 -0.01670 0.03185 -0.05117
F14 0.01414 0.14772 0.09468
F15 -0.03241 0.02058 -0.00835
F16 0.00856 -0.07724 0.01233
F17 0.00015 -0.19092 -0.08308
F18 0.01991 -0.05405 0.02627
F19 0.00174 -0.11207 0.01136
F20 -0.02445 -0.01284 0.00042
F21 0.03256 0.06767 -0.03732
F22 -0.01414 -0.14772 -0.09468
F23 -0.00015 0.19092 0.08308
F24 -0.01461 -0.03076 0.04976
F25 0.01461 0.03076 -0.04976
F26 0.01837 0.03278 0.00737
F27 -0.01837 -0.03278 -0.00737
F28 -0.02275 0.16493 0.08441
Pr1 0.01107 0.03088 0.03958
Pr2 -0.01107 -0.03088 -0.03958
Tb1 -0.00795 0.06011 0.02882
Tb2 0.00795 -0.06011 -0.02882
Hf1 0.01217 0.00702 0.04995
Hf2 -0.01217 -0.00702 -0.04995
Hf3 -0.01856 0.05532 0.02596
Hf4 0.01856 -0.05532 -0.02596

strain yy -1%
stress -0.7284 -2.2150 -0.9744 -0.5105 0.0068 -0.0089
ε∞ 2.236439 2.240523 2.255156 0.008100 0.000369 0.001070
F1 0.02551 -0.05676 0.03221
F2 -0.00368 -0.09853 0.01033
F3 -0.00841 0.23476 0.08360
F4 -0.03266 0.02108 -0.00476
F5 -0.00007 -0.11680 0.01089
F6 0.03320 0.07035 -0.03755
F7 -0.02939 -0.01393 0.00544
F8 -0.02506 0.17194 0.09056
F9 0.00841 -0.23476 -0.08360
F10 0.02490 -0.02117 -0.00807
F11 -0.02490 0.02117 0.00807
F12 -0.01523 0.03120 -0.05137
F13 0.01523 -0.03120 0.05137
F14 -0.01524 -0.16385 -0.10741
F15 0.03266 -0.02108 0.00476
F16 0.00368 0.09853 -0.01033
F17 0.00019 0.20818 0.09837
F18 -0.02551 0.05676 -0.03221
F19 0.00007 0.11680 -0.01089
F20 0.02939 0.01393 -0.00544
F21 -0.03320 -0.07035 0.03755
F22 0.01524 0.16385 0.10741
F23 -0.00019 -0.20818 -0.09837
F24 0.02029 0.03489 -0.05535
F25 -0.02029 -0.03489 0.05535
F26 -0.02143 -0.03270 -0.00945
F27 0.02143 0.03270 0.00945
F28 0.02506 -0.17194 -0.09056
Pr1 -0.01558 -0.03210 -0.03423
Pr2 0.01558 0.03210 0.03423
Tb1 0.01353 -0.06092 -0.02563
Tb2 -0.01353 0.06092 0.02563
Hf1 -0.01498 -0.01058 -0.05234
Hf2 0.01498 0.01058 0.05234
Hf3 0.02006 -0.06186 -0.02791
Hf4 -0.02006 0.06186 0.02791

strain zz +1%
stress 0.9766 0.9022 1.7135 -0.0412 0.0163 0.0033
ε∞ 2.222917 2.233236 2.248019 0.007307 0.000347 0.000982
F1 -0.06699 0.07207 -0.09599
F2 -0.02757 0.00322 -0.02409
F3 0.00893 -0.08698 0.01100
F4 0.05886 -0.01674 -0.02716
F5 0.01281 0.01863 -0.02029
F6 -0.05737 -0.07590 0.09472
F7 0.06201 0.02310 0.03021
F8 0.00449 -0.04734 -0.03856
F9 -0.00893 0.08698 -0.01100
F10 -0.05536 -0.00371 0.03313
F11 0.05536 0.00371 -0.03313
F12 0.04605 -0.03746 0.11859
F13 -0.04605 0.03746 -0.11859
F14 -0.00172 0.04222 0.03241
F15 -0.05886 0.01674 0.02716
F16 0.02757 -0.00322 0.02409
F17 -0.00620 -0.09886 -0.01619
F18 0.06699 -0.07207 0.09599
F19 -0.01281 -0.01863 0.02029
F20 -0.06201 -0.02310 -0.03021
F21 0.05737 0.07590 -0.09472
F22 0.00172 -0.04222 -0.03241
F23 0.00620 0.09886 0.01619
F24 -0.03767 -0.03429 0.09577
F25 0.03767 0.03429 -0.09577
F26 0.05365 -0.00057 0.03397
F27 -0.05365 0.00057 -0.03397
F28 -0.00449 0.04734 0.03856
Pr1 0.00452 -0.02152 -0.00123
Pr2 -0.00452 0.02152 0.00123
Tb1 -0.00063 -0.03637 -0.00992
Tb2 0.00063 0.03637 0.00992
Hf1 -0.00072 -0.03941 -0.03027
Hf2 0.00072 0.03941 0.03027
Hf3 -0.00316 -0.03178 -0.05212
Hf4 0.00316 0.03178 0.05212

strain zz -1%
stress -1.0487 -0.9686 -1.8174 0.0437 -0.0181 -0.0020
ε∞ 2.237182 2.245748 2.250001 0.007420 0.000374 0.001010
F1 0.07597 -0.07814 0.10447
F2 0.02161 -0.01201 0.02373
F3 -0.01051 0.08794 -0.02441
F4 -0.05611 0.01661 0.04018
F5 -0.02060 -0.00908 0.02090
F6 0.05985 0.08169 -0.09690
F7 -0.06469 -0.02490 -0.03445
F8 -0.00464 0.04577 0.03750
F9 0.01051 -0.08794 0.02441
F10 0.05649 0.00204 -0.03146
F11 -0.05649 -0.00204 0.03146
F12 -0.04978 0.04062 -0.12481
F13 0.04978 -0.04062 0.12481
F14 0.00193 -0.05145 -0.03711
F15 0.05611 -0.01661 -0.04018
F16 -0.02161 0.01201 -0.02373
F17 0.00602 0.10375 0.01105
F18 -0.07597 0.07814 -0.10447
F19 0.02060 0.00908 -0.02090
F20 0.06469 0.02490 0.03445
F21 -0.05985 -0.08169 0.09690
F22 -0.00193 0.05145 0.03711
F23 -0.00602 -0.10375 -0.01105
F24 0.04765 0.04171 -0.10529
F25 -0.04765 -0.04171 0.10529
F26 -0.05949 0.00426 -0.03771
F27 0.05949 -0.00426 0.03771
F28 0.00464 -0.04577 -0.03750
Pr1 -0.00161 0.01680 0.00119
Pr2 0.00161 -0.01680 -0.00119
Tb1 -0.00178 0.03576 0.00798
Tb2 0.00178 -0.03576 -0.00798
Hf1 0.00091 0.03899 0.02739
Hf2 -0.00091 -0.03899 -0.02739
Hf3 0.00133 0.03458 0.05090
Hf4 -0.00133 -0.03458 -0.05090

strain yz +2%
stress -0.8155 0.8969 -0.1341 1.7007 0.0140 -0.0151
ε∞ 2.232034 2.238227 2.249518 0.013479 0.000454 0.001040
F1 0.09553 -0.06538 0.13366
F2 -0.01966 -0.00870 -0.00198
F3 0.01504 -0.18935 -0.12853
F4 -0.04218 0.02328 -0.02447
F5 0.01854 -0.00023 0.01895
F6 0.09308 0.09022 -0.13657
F7 -0.04261 -0.00822 0.04058
F8 0.02397 -0.18396 -0.10748
F9 -0.01504 0.18935 0.12853
F10 0.06675 0.01039 -0.03086
F11 -0.06675 -0.01039 0.03086
F12 -0.05965 0.08760 -0.12409
F13 0.05965 -0.08760 0.12409
F14 0.02170 0.18998 0.10944
F15 0.04218 -0.02328 0.02447
F16 0.01966 0.00870 0.00198
F17 -0.00265 -0.17945 -0.15840
F18 -0.09553 0.06538 -0.13366
F19 -0.01854 0.00023 -0.01895
F20 0.04261 0.00822 -0.04058
F21 -0.09308 -0.09022 0.13657
F22 -0.02170 -0.18998 -0.10944
F23 0.00265 0.17945 0.15840
F24 0.07283 0.09074 -0.11949
F25 -0.07283 -0.09074 0.11949
F26 -0.06997 0.00486 -0.03271
F27 0.06997 -0.00486 0.03271
F28 -0.02397 0.18396 0.10748
Pr1 -0.02423 0.06328 0.00909
Pr2 0.02423 -0.06328 -0.00909
Tb1 0.02912 0.04709 -0.02069
Tb2 -0.02912 -0.04709 0.02069
Hf1 0.05971 0.05430 -0.08023
Hf2 -0.05971 -0.05430 0.08023
Hf3 -0.04601 0.02744 -0.08652
Hf4 0.04601 -0.02744 0.08652

strain yz -2%
stress 0.7600 -1.0320 0.0361 -1.7465 -0.0130 0.0148
ε∞ 2.228226 2.241118 2.248669 0.001287 0.000266 0.000952
F1 -0.08394 0.05885 -0.12105
F2 0.01294 -0.00194 0.00173
F3 -0.01754 0.21593 0.13389
F4 0.04086 -0.02299 0.02692
F5 -0.02599 0.00798 -0.01850
F6 -0.08535 -0.08250 0.12819
F7 0.03667 0.00759 -0.03484
F8 -0.02653 0.19890 0.11499
F9 0.01754 -0.21593 -0.13389
F10 -0.06639 -0.01762 0.03302
F11 0.06639 0.01762 -0.03302
F12 0.05507 -0.08542 0.11372
F13 -0.05507 0.08542 -0.11372
F14 -0.02342 -0.21535 -0.12425
F15 -0.04086 0.02299 -0.02692
F16 -0.01294 0.00194 -0.00173
F17 0.00250 0.20910 0.17510
F18 0.08394 -0.05885 0.12105
F19 0.02599 -0.00798 0.01850
F20 -0.03667 -0.00759 0.03484
F21 0.08535 0.08250 -0.12819
F22 0.02342 0.21535 0.12425
F23 -0.00250 -0.20910 -0.17510
F24 -0.06107 -0.08337 0.10485
F25 0.06107 0.08337 -0.10485
F26 0.06568 -0.00733 0.02961
F27 -0.06568 0.00733 -0.02961
F28 0.02653 -0.19890 -0.11499
Pr1 0.02680 -0.04246 -0.01639
Pr2 -0.02680 0.04246 0.01639
Tb1 -0.03032 -0.02333 0.01286
Tb2 0.03032 0.02333 -0.01286
Hf1 -0.06233 -0.05557 0.07507
Hf2 0.06233 0.05557 -0.07507
Hf3 0.04677 -0.02635 0.09195
Hf4 -0.04677 0.02635 -0.09195

strain xz +2%
stress -0.0751 -0.0438 -0.0298 0.0448 1.9216 -0.7605
ε∞ 2.230320 2.239603 2.249135 0.007322 0.005797 0.002781
F1 -0.12400 0.09873 -0.14071
F2 -0.03817 -0.02292 -0.04299
F3 0.00079 0.01299 0.00484
F4 0.16499 -0.03491 0.07603
F5 -0.04128 0.03386 0.02232
F6 0.11152 0.12111 -0.13647
F7 -0.18024 -0.04125 0.09076
F8 -0.02139 0.00567 0.00347
F9 -0.00079 -0.01299 -0.00484
F10 0.19121 0.04003 -0.11301
F11 -0.19121 -0.04003 0.11301
F12 0.09676 -0.06175 0.13763
F13 -0.09676 0.06175 -0.13763
F14 0.01339 0.00107 -0.00715
F15 -0.16499 0.03491 -0.07603
F16 0.03817 0.02292 0.04299
F17 0.01722 -0.00382 -0.00151
F18 0.12400 -0.09873 0.14071
F19 0.04128 -0.03386 -0.02232
F20 0.18024 0.04125 -0.09076
F21 -0.11152 -0.12111 0.13647
F22 -0.01339 -0.00107 0.00715
F23 -0.01722 0.00382 0.00151
F24 0.09844 0.07901 -0.13346
F25 -0.09844 -0.07901 0.13346
F26 0.16832 -0.03764 0.10569
F27 -0.16832 0.03764 -0.10569
F28 0.02139 -0.00567 -0.00347
Pr1 -0.00035 0.01580 -0.02593
Pr2 0.00035 -0.01580 0.02593
Tb1 0.04234 0.00221 0.04640
Tb2 -0.04234 -0.00221 -0.04640
Hf1 -0.04244 0.03096 -0.03090
Hf2 0.04244 -0.03096 0.03090
Hf3 -0.02697 -0.02987 0.04043
Hf4 0.02697 0.02987 -0.04043

strain xz -2%
stress -0.0648 -0.0185 -0.0985 0.0179 -1.9209 0.7612
ε∞ 2.230030 2.239570 2.249086 0.007331 -0.005073 -0.000784
F1 0.13514 -0.11416 0.15550
F2 0.03257 0.01664 0.04121
F3 -0.00332 -0.01283 -0.00829
F4 -0.18259 0.04083 -0.07276
F5 0.03305 -0.02134 -0.02251
F6 -0.10918 -0.10611 0.13036
F7 0.15815 0.03397 -0.08495
F8 0.02164 -0.00766 -0.00389
F9 0.00332 0.01283 0.00829
F10 -0.17165 -0.03783 0.10495
F11 0.17165 0.03783 -0.10495
F12 -0.10007 0.06801 -0.15228
F13 0.10007 -0.06801 0.15228
F14 -0.01307 -0.00930 0.00251
F15 0.18259 -0.04083 0.07276
F16 -0.03257 -0.01664 -0.04121
F17 -0.01596 0.00514 0.00318
F18 -0.13514 0.11416 -0.15550
F19 -0.03305 0.02134 0.02251
F20 -0.15815 -0.03397 0.08495
F21 0.10918 0.10611 -0.13036
F22 0.01307 0.00930 -0.00251
F23 0.01596 -0.00514 -0.00318
F24 -0.08886 -0.06837 0.11510
F25 0.08886 0.06837 -0.11510
F26 -0.19230 0.04455 -0.12021
F27 0.19230 -0.04455 0.12021
F28 -0.02164 0.00766 0.00389
Pr1 -0.00960 -0.00682 0.04636
Pr2 0.00960 0.00682 -0.04636
Tb1 -0.03243 0.01090 -0.03039
Tb2 0.03243 -0.01090 0.03039
Hf1 0.04706 -0.03405 0.02994
Hf2 -0.04706 0.03405 -0.02994
Hf3 0.02265 0.02787 -0.04537
Hf4 -0.02265 -0.02787 0.04537

strain xy +2%
stress -0.0459 -0.0124 -0.0249 -0.0059 -0.7601 1.2862
ε∞ 2.230217 2.239593 2.249050 0.007215 0.002349 0.007433
F1 0.09957 -0.04978 0.09465
F2 -0.04498 0.02231 -0.02894
F3 -0.03913 0.01034 -0.00211
F4 -0.09719 0.07052 -0.02018
F5 -0.02896 -0.03872 0.03459
F6 -0.10118 -0.07451 0.08866
F7 0.08485 0.05380 -0.02081
F8 -0.02816 0.03634 0.01357
F9 0.03913 -0.01034 0.00211
F10 -0.09059 -0.03141 0.04665
F11 0.09059 0.03141 -0.04665
F12 -0.02491 0.03506 -0.07741
F13 0.02491 -0.03506 0.07741
F14 0.01006 0.02247 0.01201
F15 0.09719 -0.07052 0.02018
F16 0.04498 -0.02231 0.02894
F17 -0.02934 0.00242 0.01188
F18 -0.09957 0.04978 -0.09465
F19 0.02896 0.03872 -0.03459
F20 -0.08485 -0.05380 0.02081
F21 0.10118 0.07451 -0.08866
F22 -0.01006 -0.02247 -0.01201
F23 0.02934 -0.00242 -0.01188
F24 -0.02771 -0.03505 0.07829
F25 0.02771 0.03505 -0.07829
F26 -0.07899 0.01652 -0.05932
F27 0.07899 -0.01652 0.05932
F28 0.02816 -0.03634 -0.01357
Pr1 0.08906 0.04681 -0.01750
Pr2 -0.08906 -0.04681 0.01750
Tb1 0.09753 -0.05932 0.01110
Tb2 -0.09753 0.05932 -0.01110
Hf1 -0.04889 0.03834 0.00569
Hf2 0.04889 -0.03834 -0.00569
Hf3 -0.03616 -0.04171 -0.01099
Hf4 0.03616 0.04171 0.01099

strain xy -2%
stress -0.0286 -0.0502 -0.0356 0.0239 0.7604 -1.2840
ε∞ 2.230082 2.239509 2.249135 0.007453 -0.001629 -0.005429
F1 -0.09158 0.04608 -0.08465
F2 0.04742 -0.03482 0.03011
F3 0.03897 -0.00838 -0.00056
F4 0.09149 -0.06831 0.02036
F5 0.01257 0.04448 -0.03249
F6 0.10468 0.07946 -0.09391
F7 -0.09464 -0.05628 0.02923
F8 0.02742 -0.03976 -0.01491
F9 -0.03897 0.00838 0.00056
F10 0.09492 0.02657 -0.04712
F11 -0.09492 -0.02657 0.04712
F12 0.03121 -0.03977 0.07573
F13 -0.03121 0.03977 -0.07573
F14 -0.01140 -0.02827 -0.01659
F15 -0.09149 0.06831 -0.02036
F16 -0.04742 0.03482 -0.03011
F17 0.02789 0.00113 -0.00841
F18 0.09158 -0.04608 0.08465
F19 -0.01257 -0.04448 0.03249
F20 0.09464 0.05628 -0.02923
F21 -0.10468 -0.07946 0.09391
F22 0.01140 0.02827 0.01659
F23 -0.02789 -0.00113 0.00841
F24 0.02973 0.03594 -0.08595
F25 -0.02973 -0.03594 0.08595
F26 0.07266 -0.01749 0.05450
F27 -0.07266 0.01749 -0.05450
F28 -0.02742 0.03976 0.01491
Pr1 -0.08439 -0.05857 0.00418
Pr2 0.08439 0.05857 -0.00418
Tb1 -0.10326 0.04885 -0.02730
Tb2 0.10326 -0.04885 0.02730
Hf1 0.05183 -0.03770 -0.01115
Hf2 -0.05183 0.03770 0.01115
Hf3 0.03450 0.04363 0.00788
Hf4 -0.03450 -0.04363 -0.00788
```

For the strain xx, ε∞ xx has the slope (2.229585 − 2.230528)/0.02 = -0.0471. The slope of the inverse is −ε∞⁻¹ (slope) ε∞⁻¹. Here and for the indices, ε∞ is the unstrained one of the permittivity's run, from a mesh of 4×2×2, whose xx, yy, zz, yz, xz and xy are 2.2300, 2.2394, 2.2489, 0.0074, 0.0004, 0.0010. With the light's pairs xx, yy, zz, yz, xz and xy as rows and the strains as columns, and averaged over the symmetry, p with the atoms held is:

```
 0.009   0.129   0.143  -0.019  -0.001  -0.001
 0.135   0.019   0.125   0.015   0.000   0.000
 0.141   0.121   0.020  -0.004   0.000   0.000
-0.018   0.013   0.001  -0.061   0.000   0.001
-0.001   0.000   0.000  -0.001  -0.054  -0.020
-0.002   0.001   0.000   0.000  -0.018  -0.064
```

The strain's forces shift the atoms by the inverse of the force constants times those forces, and the Raman tensors turn the shifts into a further change of ε∞, 4π/V times their product. That adds:

```
 0.117   0.117   0.101  -0.003   0.002  -0.002
 0.098   0.100   0.094  -0.001  -0.001   0.002
 0.119   0.103   0.078   0.008   0.001  -0.001
-0.011  -0.007  -0.011   0.013  -0.001  -0.001
-0.001   0.000  -0.002   0.002   0.022  -0.004
-0.001   0.000   0.001   0.003  -0.005   0.008
```

So the whole tensor is:

```
 0.126   0.246   0.245  -0.022   0.001  -0.002
 0.233   0.119   0.218   0.014  -0.002   0.001
 0.260   0.225   0.098   0.004   0.001   0.000
-0.030   0.006  -0.010  -0.047  -0.001   0.001
-0.002   0.000  -0.002   0.001  -0.032  -0.024
-0.002   0.001   0.001   0.003  -0.023  -0.057
```

The strain xx was repeated from a mesh of 5×3×3, which returned these values of ε∞ for its two senses:

```
2.229602 2.233581 2.242142 0.008629 0.000415 0.001082
2.230547 2.247069 2.256412 0.006861 0.000314 0.000937
```

Its largest entry is p₃₁ = 0.260. The tests of the frequencies move the ions' part by up to 0.0000, and the Raman tensors' error by up to 0.0052. That repeat moves its column by up to 0.0000. In quadrature, and rounded up, that is ±0.006. The cutoff and the size of the strains weren't tested.

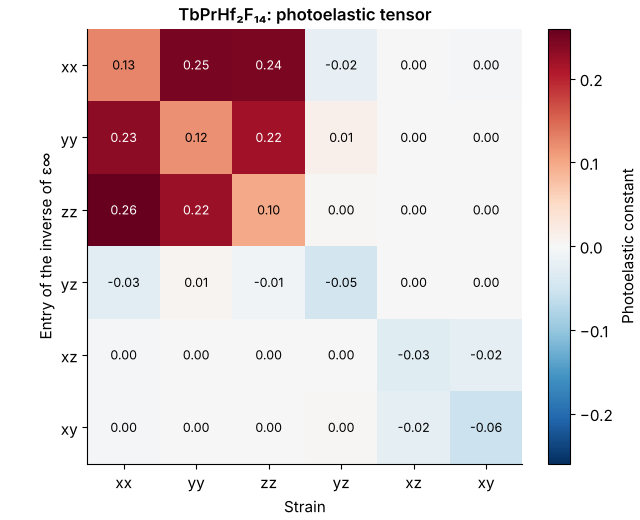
The photoelastic constants of ordering F1-2 (P-1), with the atoms free: the change of each entry of the inverse of ε∞ for each strain.

The same stresses and forces give the elastic constants in GPa, with the atoms free:

```
 55.0   20.7   36.5  -16.8    0.0   -0.9
 20.7   87.0   38.2   20.8    0.6    1.6
 36.5   38.2   93.0   -0.2   -0.9    1.6
-16.8   20.8   -0.2   45.5   -0.7    1.0
  0.0    0.6   -0.9   -0.7   62.5  -23.5
 -0.9    1.6    1.6    1.0  -23.5   35.0
```

Their inverse gives the strains for a pressure of 1 GPa as -1.5183, -0.6243, -0.2243, -0.2750, 0.0064, 0.0142%. Through p, ε∞ then changes by 0.01959, 0.02406 and 0.02818 along x, y and z, and over 2n that is 0.00656, 0.00804 and 0.00940 in the index for each GPa.

Sound bends light in proportion to n⁶p²/ρv³. The density ρ is 5527 kg/m³, and the speed v of a compression along each axis, taken as √(C/ρ) with that axis's own constant, is 3154, 3967 and 4101 m/s. With the light's polarisation as rows and the sound's direction as columns, the figures in 10⁻¹⁵ s³/kg are:

```
1.02  1.94  1.74
3.50  0.46  1.40
4.42  1.66  0.29
```

That leaves out the coupling to shear waves along an axis of low symmetry.

The error bars are numerical, and rounded up. They leave out the functional's own error, which is usually the larger, and all effects of temperature.


These are this log's own runs. The modes and the unstrained crystal's tensors are from those of the earlier logs, whose wall times name their builds.

```
Our DFT code, r²SCAN+rVV10, the stress and forces of a strained cell: 36 atoms (P-1 at rest), 5×3×3 k-points, 500 eV, 6 s (median of 12 runs) on one NVIDIA H100 GPU
Our DFT code, r²SCAN, ε∞ of a strained cell: 36 atoms (P-1 at rest), 4×2×2 k-points, 500 eV, 56 s (median of 12 runs) on one NVIDIA H100 GPU
Our DFT code, r²SCAN, ε∞ of a strained cell, from a finer mesh: 36 atoms (P-1 at rest), 5×3×3 k-points, 500 eV, 130 s (median of 2 runs) on one NVIDIA H100 GPU
```

## Inelastic neutron scattering of polymorph F1

The phonons here are calculated in the learned interatomic potential that was used for the structure search.

A neutron that creates a phonon loses that phonon's energy, so the scattering at each momentum transfer Q maps the spectrum. For one mode of angular frequency ω and eigenvector e, the strength is |Σ b·exp(−Q·U·Q/2)·(Q·e)/√m|²·(n + 1)·ħ/(2ω). Σ runs over the primitive cell's N atoms, b is the natural element's coherent scattering length in pymatgen's table, U the atom's mean square displacement, m its mass and n the mode's occupation. The dynamical matrix is taken at Q with the atoms' positions in its phases, so e already holds the phase factor through which the atoms interfere. S(Q, E) is the sum of the strengths in an energy bin, averaged over the directions of Q, and divided by N and by the bin's width. Modes under 0.1 THz are left out.

Polymorph F1 is an ensemble of orderings. This covers ordering F1-2 (P-1, 36 atoms), ordering F1-1 (P2_1, 36 atoms) and ordering S4 (Pc, 36 atoms), which stand for 68%, 26% and 5% of its weight at 300 K, each for itself and for any uncalculated orderings that are assigned to it.

### Ordering F1-2

The phonons are the learned potential's, from a supercell of 396 atoms. In each of 40 shells of Q, 0.25 1/Å thick, 100 vectors were drawn at random. The table gives S(Q, E) in thousandths of fm² per meV and atom, averaged over ranges of Q in 1/Å. Empty rows are skipped. Below the optical modes the scattering comes from few of the vectors, and is the least sure. Warming fills the low modes, but its thermal factor also weakens every one-phonon line, so the warm spectrum can lie under the cold one at high energies.

| Energy (meV) | 20 K, Q 0 to 2 | 20 K, Q 2 to 4 | 20 K, Q 4 to 6 | 20 K, Q 6 to 8 | 20 K, Q 8 to 10 | 300 K, Q 2 to 10 |
| --- | --- | --- | --- | --- | --- | --- |
| 0.0 to 2.1 | 0.7 | 5.6 | 11.1 | 23.5 | 37.3 | 129.6 |
| 2.1 to 4.2 | 1.0 | 7.7 | 18.1 | 47.8 | 46.1 | 130.8 |
| 4.2 to 6.3 | 1.4 | 16.7 | 47.5 | 94.2 | 118.1 | 208.3 |
| 6.3 to 8.4 | 2.9 | 42.4 | 103.1 | 195.5 | 285.9 | 336.6 |
| 8.4 to 10.5 | 2.6 | 47.7 | 120.1 | 203.6 | 291.7 | 284.4 |
| 10.5 to 12.6 | 2.9 | 49.8 | 127.6 | 220.6 | 304.6 | 256.3 |
| 12.6 to 14.7 | 2.5 | 39.1 | 96.9 | 169.0 | 227.9 | 168.3 |
| 14.7 to 16.8 | 3.1 | 44.9 | 106.2 | 185.0 | 268.0 | 168.3 |
| 16.8 to 18.9 | 3.5 | 38.1 | 95.9 | 165.7 | 235.2 | 136.7 |
| 18.9 to 21.0 | 3.9 | 37.4 | 93.6 | 159.3 | 224.8 | 120.7 |
| 21.0 to 23.1 | 3.8 | 29.8 | 80.4 | 139.9 | 186.4 | 96.1 |
| 23.1 to 25.2 | 2.6 | 16.5 | 44.0 | 75.1 | 104.2 | 50.2 |
| 25.2 to 27.2 | 2.5 | 19.9 | 47.1 | 82.3 | 116.4 | 53.4 |
| 27.2 to 29.3 | 3.9 | 24.4 | 56.3 | 98.4 | 142.7 | 62.3 |
| 29.3 to 31.4 | 3.6 | 16.4 | 42.2 | 72.9 | 103.9 | 43.5 |
| 31.4 to 33.5 | 4.0 | 17.9 | 43.7 | 78.7 | 107.1 | 45.0 |
| 33.5 to 35.6 | 4.6 | 19.2 | 44.4 | 81.2 | 115.0 | 46.1 |
| 35.6 to 37.7 | 3.3 | 11.7 | 27.2 | 54.8 | 73.6 | 29.3 |
| 46.1 to 48.2 | 0.5 | 3.3 | 9.8 | 16.6 | 23.6 | 10.1 |
| 48.2 to 50.3 | 0.7 | 3.1 | 6.8 | 12.7 | 18.4 | 7.6 |
| 50.3 to 52.4 | 0.7 | 3.9 | 11.1 | 17.0 | 25.3 | 10.5 |
| 52.4 to 54.5 | 0.0 | 0.1 | 0.5 | 0.7 | 1.4 | 0.5 |
| 56.6 to 58.7 | 1.3 | 8.6 | 22.7 | 37.4 | 58.8 | 21.6 |
| 58.7 to 60.8 | 1.6 | 9.5 | 24.8 | 41.2 | 66.3 | 23.8 |
| 60.8 to 62.9 | 1.1 | 12.1 | 33.2 | 55.6 | 84.8 | 30.9 |
| 62.9 to 65.0 | 0.4 | 3.8 | 10.8 | 19.2 | 24.8 | 9.8 |
| 65.0 to 67.1 | 0.0 | 0.2 | 0.4 | 0.5 | 0.6 | 0.3 |
| 67.1 to 69.2 | 0.1 | 0.2 | 0.4 | 0.8 | 1.2 | 0.4 |
| 69.2 to 71.3 | 0.1 | 0.2 | 0.6 | 1.4 | 2.2 | 0.7 |
| 71.3 to 73.4 | 0.4 | 2.0 | 5.5 | 9.6 | 13.6 | 5.0 |
| 73.4 to 75.5 | 1.0 | 4.3 | 11.4 | 19.3 | 30.2 | 10.5 |
| 75.5 to 77.5 | 0.0 | 0.1 | 0.1 | 0.1 | 0.2 | 0.1 |
| 77.5 to 79.6 | 1.7 | 5.8 | 13.7 | 26.2 | 35.6 | 13.0 |
| 79.6 to 81.7 | 0.5 | 1.4 | 3.8 | 6.2 | 9.8 | 3.3 |

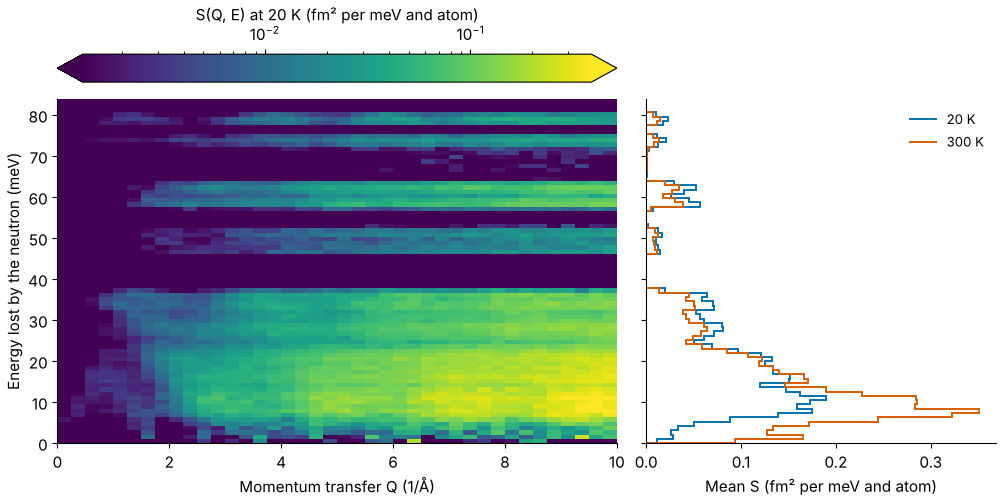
The coherent one-phonon scattering by a powder of ordering F1-2 at 20 K (left, on a logarithmic scale), and its mean over Q from 2 to 10 1/Å at two temperatures (right). The speckle comes from sampling 100 vectors in each shell of Q.

These are the peaks of the mean spectrum at 20 K. A peak is a bin, 1.05 meV wide, that stands over three combined standard errors above the dip between it and any higher one. The search starts after the first bin that lies wholly above 0.1 THz, and at most the ten highest are listed.

| Energy (meV) | THz | S (fm² per meV and atom) | Standard error of S over ten batches of directions |
| --- | --- | --- | --- |
| 7.9 | 1.90 | 0.1746 | ±0.0035 |
| 11.0 | 2.66 | 0.1892 | ±0.0042 |
| 16.2 | 3.93 | 0.1519 | ±0.0021 |
| 20.4 | 4.94 | 0.1328 | ±0.0015 |
| 27.8 | 6.71 | 0.0813 | ±0.0014 |
| 33.0 | 7.98 | 0.0712 | ±0.0012 |
| 58.2 | 14.06 | 0.0566 | ±0.0012 |
| 62.4 | 15.08 | 0.0526 | ±0.0003 |
| 73.9 | 17.86 | 0.0211 | ±0.0004 |
| 79.1 | 19.13 | 0.0226 | ±0.0004 |

### Ordering F1-1

The phonons are the learned potential's, from a supercell of 396 atoms. In each of 40 shells of Q, 0.25 1/Å thick, 100 vectors were drawn at random. The table gives S(Q, E) in thousandths of fm² per meV and atom, averaged over ranges of Q in 1/Å. Empty rows are skipped. Below the optical modes the scattering comes from few of the vectors, and is the least sure. Warming fills the low modes, but its thermal factor also weakens every one-phonon line, so the warm spectrum can lie under the cold one at high energies.

| Energy (meV) | 20 K, Q 0 to 2 | 20 K, Q 2 to 4 | 20 K, Q 4 to 6 | 20 K, Q 6 to 8 | 20 K, Q 8 to 10 | 300 K, Q 2 to 10 |
| --- | --- | --- | --- | --- | --- | --- |
| 0.0 to 2.1 | 0.7 | 5.4 | 9.5 | 29.1 | 47.0 | 153.3 |
| 2.1 to 4.2 | 0.8 | 10.2 | 22.4 | 64.2 | 67.5 | 181.3 |
| 4.2 to 6.3 | 1.7 | 20.0 | 42.0 | 81.2 | 114.5 | 197.1 |
| 6.3 to 8.4 | 2.5 | 43.6 | 104.5 | 202.3 | 259.9 | 329.8 |
| 8.4 to 10.5 | 2.7 | 48.2 | 116.9 | 211.8 | 272.0 | 281.4 |
| 10.5 to 12.6 | 2.7 | 48.3 | 124.5 | 209.1 | 293.7 | 247.0 |
| 12.6 to 14.7 | 2.5 | 38.7 | 99.6 | 168.4 | 231.3 | 169.7 |
| 14.7 to 16.8 | 3.5 | 41.9 | 110.2 | 182.1 | 260.1 | 167.0 |
| 16.8 to 18.9 | 3.8 | 40.7 | 102.0 | 180.5 | 250.0 | 147.2 |
| 18.9 to 21.0 | 3.5 | 35.0 | 87.6 | 154.0 | 213.1 | 114.9 |
| 21.0 to 23.1 | 3.7 | 31.8 | 80.3 | 138.6 | 191.4 | 97.4 |
| 23.1 to 25.2 | 2.6 | 17.9 | 45.2 | 78.2 | 106.9 | 52.1 |
| 25.2 to 27.3 | 2.4 | 18.3 | 44.4 | 77.6 | 111.0 | 50.7 |
| 27.3 to 29.4 | 4.1 | 25.2 | 62.0 | 104.9 | 152.1 | 67.1 |
| 29.4 to 31.5 | 3.6 | 17.1 | 41.5 | 75.3 | 102.0 | 43.9 |
| 31.5 to 33.6 | 4.1 | 18.1 | 41.0 | 78.0 | 107.6 | 44.3 |
| 33.6 to 35.7 | 4.7 | 19.1 | 44.4 | 82.9 | 118.5 | 47.0 |
| 35.7 to 37.8 | 2.6 | 9.2 | 21.5 | 39.7 | 57.3 | 22.6 |
| 37.8 to 39.9 | 0.4 | 1.0 | 2.8 | 5.7 | 8.2 | 3.1 |
| 44.1 to 46.2 | 0.3 | 1.6 | 4.6 | 7.7 | 10.3 | 4.7 |
| 46.2 to 48.3 | 0.3 | 1.3 | 3.4 | 5.5 | 8.6 | 3.5 |
| 48.3 to 50.3 | 0.7 | 3.8 | 10.1 | 17.0 | 24.9 | 10.4 |
| 50.3 to 52.4 | 0.6 | 2.6 | 7.4 | 12.2 | 19.0 | 7.5 |
| 52.4 to 54.5 | 0.2 | 1.0 | 3.3 | 4.9 | 6.6 | 3.0 |
| 56.6 to 58.7 | 1.1 | 8.3 | 21.9 | 38.1 | 60.4 | 21.8 |
| 58.7 to 60.8 | 1.8 | 9.1 | 26.3 | 41.9 | 70.1 | 24.8 |
| 60.8 to 62.9 | 1.1 | 12.6 | 34.5 | 58.9 | 82.2 | 31.7 |
| 62.9 to 65.0 | 0.4 | 3.7 | 9.4 | 17.1 | 26.5 | 9.4 |
| 65.0 to 67.1 | 0.0 | 0.2 | 0.3 | 0.3 | 1.0 | 0.3 |
| 67.1 to 69.2 | 0.0 | 0.1 | 0.4 | 0.8 | 1.1 | 0.4 |
| 69.2 to 71.3 | 0.0 | 0.3 | 0.8 | 1.2 | 1.8 | 0.7 |
| 71.3 to 73.4 | 0.4 | 2.0 | 5.5 | 8.5 | 13.3 | 4.8 |
| 73.4 to 75.5 | 1.0 | 4.5 | 11.1 | 18.8 | 27.8 | 10.2 |
| 75.5 to 77.6 | 0.0 | 0.0 | 0.1 | 0.3 | 0.4 | 0.1 |
| 77.6 to 79.7 | 1.8 | 5.6 | 13.8 | 25.4 | 38.3 | 13.2 |
| 79.7 to 81.8 | 0.5 | 1.5 | 3.3 | 6.1 | 8.5 | 3.1 |

These are the peaks of the mean spectrum at 20 K. A peak is a bin, 1.05 meV wide, that stands over three combined standard errors above the dip between it and any higher one. The search starts after the first bin that lies wholly above 0.1 THz, and at most the ten highest are listed.

| Energy (meV) | THz | S (fm² per meV and atom) | Standard error of S over ten batches of directions |
| --- | --- | --- | --- |
| 7.9 | 1.90 | 0.1801 | ±0.0032 |
| 11.0 | 2.66 | 0.1804 | ±0.0023 |
| 16.3 | 3.93 | 0.1558 | ±0.0016 |
| 20.5 | 4.95 | 0.1292 | ±0.0017 |
| 27.8 | 6.72 | 0.0926 | ±0.0015 |
| 34.1 | 8.24 | 0.0715 | ±0.0010 |
| 58.2 | 14.08 | 0.0542 | ±0.0007 |
| 62.4 | 15.09 | 0.0551 | ±0.0010 |
| 74.0 | 17.88 | 0.0211 | ±0.0007 |
| 79.2 | 19.15 | 0.0230 | ±0.0005 |

### Ordering S4

The phonons are the learned potential's, from a supercell of 396 atoms. In each of 40 shells of Q, 0.25 1/Å thick, 100 vectors were drawn at random. The table gives S(Q, E) in thousandths of fm² per meV and atom, averaged over ranges of Q in 1/Å. Empty rows are skipped. Below the optical modes the scattering comes from few of the vectors, and is the least sure. Warming fills the low modes, but its thermal factor also weakens every one-phonon line, so the warm spectrum can lie under the cold one at high energies.

| Energy (meV) | 20 K, Q 0 to 2 | 20 K, Q 2 to 4 | 20 K, Q 4 to 6 | 20 K, Q 6 to 8 | 20 K, Q 8 to 10 | 300 K, Q 2 to 10 |
| --- | --- | --- | --- | --- | --- | --- |
| 0.0 to 2.1 | 1.0 | 5.7 | 9.4 | 32.9 | 72.6 | 186.8 |
| 2.1 to 4.2 | 0.8 | 8.5 | 26.2 | 44.8 | 54.5 | 146.3 |
| 4.2 to 6.3 | 1.6 | 17.5 | 45.4 | 87.5 | 115.9 | 200.1 |
| 6.3 to 8.4 | 2.4 | 41.8 | 104.9 | 181.6 | 254.3 | 320.0 |
| 8.4 to 10.5 | 2.8 | 48.7 | 120.0 | 213.7 | 287.8 | 291.1 |
| 10.5 to 12.6 | 2.9 | 48.3 | 119.6 | 211.3 | 291.0 | 245.6 |
| 12.6 to 14.7 | 2.6 | 39.6 | 98.5 | 165.3 | 232.2 | 169.7 |
| 14.7 to 16.8 | 3.4 | 42.8 | 109.2 | 183.9 | 258.7 | 166.7 |
| 16.8 to 18.9 | 3.5 | 39.2 | 97.6 | 173.6 | 244.1 | 141.5 |
| 18.9 to 21.0 | 3.7 | 36.4 | 93.4 | 165.8 | 230.2 | 122.5 |
| 21.0 to 23.1 | 3.8 | 29.8 | 76.8 | 132.5 | 185.8 | 93.8 |
| 23.1 to 25.2 | 2.5 | 18.0 | 46.5 | 78.9 | 114.0 | 53.8 |
| 25.2 to 27.3 | 2.6 | 18.3 | 44.5 | 79.2 | 111.2 | 51.1 |
| 27.3 to 29.4 | 3.8 | 24.5 | 57.0 | 102.8 | 141.8 | 63.6 |
| 29.4 to 31.5 | 3.6 | 18.5 | 41.7 | 76.2 | 105.2 | 45.0 |
| 31.5 to 33.6 | 4.0 | 17.8 | 40.3 | 74.8 | 104.7 | 43.1 |
| 33.6 to 35.7 | 4.5 | 17.9 | 44.6 | 78.3 | 109.3 | 44.9 |
| 35.7 to 37.8 | 3.3 | 12.2 | 30.6 | 53.9 | 80.8 | 31.2 |
| 46.1 to 48.2 | 0.6 | 3.5 | 9.4 | 17.0 | 22.4 | 10.0 |
| 48.2 to 50.3 | 0.6 | 3.0 | 8.2 | 13.2 | 21.1 | 8.5 |
| 50.3 to 52.4 | 0.8 | 3.8 | 10.4 | 17.5 | 24.9 | 10.4 |
| 52.4 to 54.5 | 0.0 | 0.1 | 0.6 | 1.2 | 0.9 | 0.5 |
| 54.5 to 56.6 | 0.1 | 0.9 | 1.8 | 3.6 | 5.7 | 2.1 |
| 56.6 to 58.7 | 1.2 | 7.6 | 20.9 | 34.2 | 53.6 | 20.2 |
| 58.7 to 60.8 | 1.6 | 10.0 | 28.0 | 45.1 | 71.6 | 26.1 |
| 60.8 to 62.9 | 1.0 | 10.6 | 29.3 | 49.5 | 72.5 | 27.3 |
| 62.9 to 65.0 | 0.4 | 4.6 | 12.7 | 22.6 | 31.4 | 11.9 |
| 65.0 to 67.1 | 0.0 | 0.1 | 0.3 | 0.7 | 0.5 | 0.3 |
| 67.1 to 69.2 | 0.0 | 0.1 | 0.4 | 0.6 | 1.3 | 0.4 |
| 69.2 to 71.3 | 0.1 | 0.3 | 0.7 | 1.4 | 2.2 | 0.7 |
| 71.3 to 73.4 | 0.7 | 2.8 | 7.8 | 12.9 | 20.4 | 7.3 |
| 73.4 to 75.5 | 0.7 | 3.1 | 8.0 | 13.2 | 20.6 | 7.3 |
| 75.5 to 77.6 | 0.1 | 0.6 | 1.2 | 2.0 | 3.1 | 1.1 |
| 77.6 to 79.7 | 1.8 | 5.7 | 13.3 | 25.4 | 37.9 | 13.3 |
| 79.7 to 81.8 | 0.5 | 1.6 | 3.3 | 6.5 | 8.3 | 3.2 |

These are the peaks of the mean spectrum at 20 K. A peak is a bin, 1.05 meV wide, that stands over three combined standard errors above the dip between it and any higher one. The search starts after the first bin that lies wholly above 0.1 THz, and at most the ten highest are listed.

| Energy (meV) | THz | S (fm² per meV and atom) | Standard error of S over ten batches of directions |
| --- | --- | --- | --- |
| 11.0 | 2.66 | 0.1823 | ±0.0027 |
| 15.2 | 3.68 | 0.1496 | ±0.0019 |
| 18.4 | 4.44 | 0.1533 | ±0.0017 |
| 27.8 | 6.72 | 0.0851 | ±0.0009 |
| 33.0 | 7.99 | 0.0667 | ±0.0012 |
| 36.2 | 8.75 | 0.0690 | ±0.0012 |
| 46.7 | 11.28 | 0.0155 | ±0.0004 |
| 50.9 | 12.30 | 0.0166 | ±0.0006 |
| 61.3 | 14.83 | 0.0447 | ±0.0006 |
| 78.1 | 18.89 | 0.0209 | ±0.0005 |

### Limits

The bars cover the sampling alone. Incoherent scattering, absorption, scattering by several phonons and the modes' widths are left out, as is which Q and E an instrument can reach. With the force constants interpolated between the supercell's own wave vectors, ordering F1-2 has imaginary modes down to 0.09i THz, which are left out of any sum that meets them. At q = (−1/18, −1/18, 1/9) in the conventional cell's reciprocal axes, interpolation gives 0.08i THz, and a supercell that holds that wave vector gives 0.31 THz. So that mode is an artefact of the interpolation. With the force constants interpolated between the supercell's own wave vectors, ordering F1-1 has imaginary modes down to 0.09i THz, which are left out of any sum that meets them. At q = (−1/18, 1/18, −1/9) in the conventional cell's reciprocal axes, interpolation gives 0.09i THz, and a supercell that holds that wave vector gives 0.31 THz. So that mode is an artefact of the interpolation. With the force constants interpolated between the supercell's own wave vectors, ordering S4 has imaginary modes down to 0.13i THz, which are left out of any sum that meets them. At q = (1/19, 1/19, −3/19) in the conventional cell's reciprocal axes, interpolation gives 0.13i THz, and a supercell that holds that wave vector gives 0.29 THz. So that mode is an artefact of the interpolation. No separate long-range electric term is added to the phonons, so the splitting of longitudinal from transverse optical modes is missing at Γ and rough near it.

## Powder patterns and thermal motion of polymorph F1

DFT here is VASP in r²SCAN+rVV10.

The phonons here are calculated in the learned interatomic potential that was used for the structure search.

A powder pattern is how a laboratory would recognise the phase. The lines' places follow from the cell by Bragg's law, λ = 2d sin θ, and their strengths from the structure factor F = Σ f·exp(−2π² g·U·g)·exp(2πi g·r), summed over the atoms. Here g is the reciprocal vector of length 1/d, r an atom's place, U its tensor of mean square displacements, and f its scattering strength. For X-rays f starts at the atomic number and falls with sin θ/λ, and for neutrons it's a fixed length, which doesn't grow with the atomic number. Both come from standard tables for neutral, natural atoms. The wavelength is set to λ = 1.5406 Å (copper Kα₁) throughout.

Polymorph F1 is an ensemble of orderings. Patterns were simulated for ordering F1-2 (P-1, 36 atoms), ordering F1-1 (P2_1, 36 atoms) and ordering S4 (Pc, 36 atoms), which stand for 68%, 26% and 5% of its weight at 300 K, each for itself and for any uncalculated orderings that are assigned to it. The drawn pattern is their sum with those weights. Each is a periodic ordering, so disorder within a crystal isn't included.

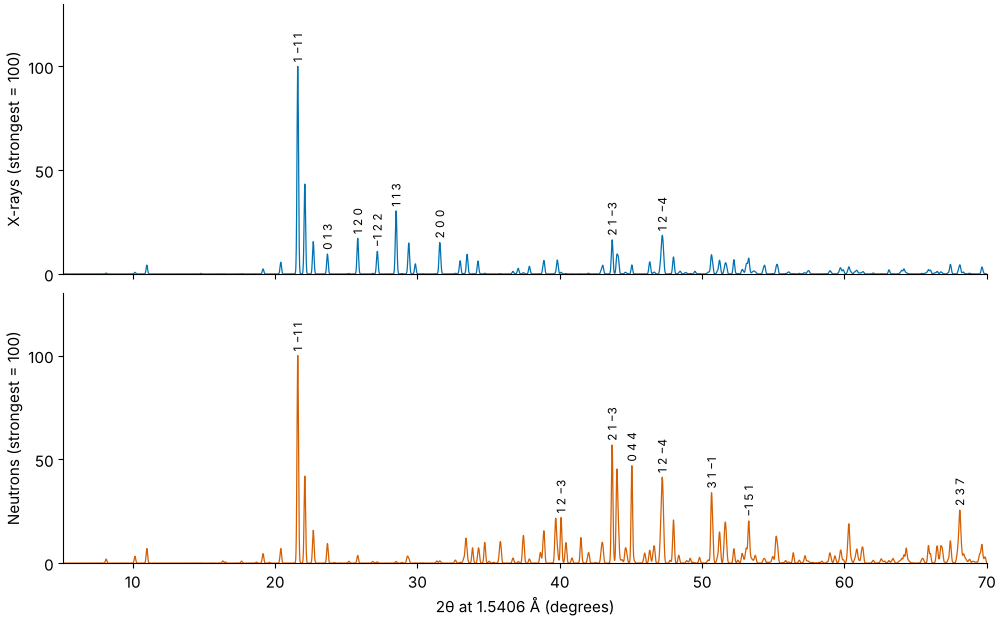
The calculated powder pattern of ordering F1-2, ordering F1-1 and ordering S4, added by their weights as separate crystallites, for X-rays (top) and neutrons (bottom). Lines are given a full width of 0.12°, and some strong peaks are labelled, in the conventional cell of ordering F1-2, by the reflection that adds the most at their top.

### Ordering F1-2

DFT's static cell, in P-1, has a = 5.627, b = 9.097 and c = 11.330 Å, with α = 73.0°, β = 89.9° and γ = 89.9°. The thermal strain comes from the learned potential's phonons in twelve strained cells. To first order it is the elastic compliance times Σ E·γ/V, where E is a mode's energy with its zero-point part, γ its Grüneisen tensor and V the volume. At 300 K that gives 0.67%, 0.07% and 0.16% along a, b and c. The cell then has a = 5.665, b = 9.104 and c = 11.348 Å, with α = 72.9°, β = 89.9° and γ = 89.9°, which is 0.8% larger in volume. The fractional coordinates are left as DFT's.

#### Thermal motion

An atom of mass m has U = Σ E·e·e*/(m·ω²), averaged over the mesh's wave vectors and summed over the branches, where E is a mode's energy with its zero-point part and e the atom's part of its eigenvector. These come from the learned potential's harmonic phonons, on a mesh of 12×8×6. A finite mesh misses a little of the longest waves' motion. At 300 K the distinct sites have the following, in Å², with B = 8π²U for the mean.

| Element and Wyckoff letter | x | y | z | Least U | Middle | Greatest | Mean U | B |
| --- | --- | --- | --- | --- | --- | --- | --- | --- |
| F i | 0.9552 | 0.1276 | 0.0866 | 0.0073 | 0.0181 | 0.0232 | 0.0162 | 1.28 |
| F i | 0.5929 | 0.1870 | 0.2680 | 0.0071 | 0.0188 | 0.0203 | 0.0154 | 1.21 |
| F i | 0.7360 | 0.4177 | 0.0529 | 0.0070 | 0.0151 | 0.0251 | 0.0158 | 1.24 |
| F i | 0.9423 | 0.3113 | 0.4605 | 0.0075 | 0.0171 | 0.0348 | 0.0198 | 1.56 |
| F i | 0.8923 | 0.6991 | 0.7695 | 0.0077 | 0.0186 | 0.0210 | 0.0157 | 1.24 |
| F i | 0.4451 | 0.3661 | 0.4202 | 0.0079 | 0.0179 | 0.0252 | 0.0170 | 1.34 |
| F i | 0.4456 | 0.1745 | 0.0473 | 0.0079 | 0.0158 | 0.0327 | 0.0188 | 1.48 |
| F i | 0.2193 | 0.3789 | 0.6364 | 0.0069 | 0.0229 | 0.0283 | 0.0194 | 1.53 |
| F i | 0.0313 | 0.3623 | 0.8642 | 0.0076 | 0.0210 | 0.0269 | 0.0185 | 1.46 |
| F i | 0.5539 | 0.4087 | 0.8258 | 0.0072 | 0.0209 | 0.0290 | 0.0190 | 1.50 |
| F i | 0.7290 | 0.1107 | 0.8636 | 0.0067 | 0.0203 | 0.0269 | 0.0180 | 1.42 |
| F i | 0.7577 | 0.9222 | 0.5577 | 0.0070 | 0.0158 | 0.0237 | 0.0155 | 1.22 |
| F i | 0.9561 | 0.9248 | 0.3242 | 0.0075 | 0.0187 | 0.0263 | 0.0175 | 1.38 |
| F i | 0.4734 | 0.8732 | 0.3541 | 0.0075 | 0.0180 | 0.0257 | 0.0171 | 1.35 |
| Pr i | 0.2423 | 0.5798 | 0.7346 | 0.0055 | 0.0066 | 0.0075 | 0.0065 | 0.52 |
| Tb i | 0.2603 | 0.0786 | 0.2341 | 0.0054 | 0.0069 | 0.0070 | 0.0064 | 0.51 |
| Hf i | 0.2542 | 0.7364 | 0.0414 | 0.0055 | 0.0064 | 0.0074 | 0.0065 | 0.51 |
| Hf i | 0.2431 | 0.2210 | 0.5464 | 0.0056 | 0.0067 | 0.0073 | 0.0066 | 0.52 |

| T (K) | Mean U of F | Mean U of Pr | Mean U of Tb | Mean U of Hf |
| --- | --- | --- | --- | --- |
| 0 | 0.0047 | 0.0011 | 0.0010 | 0.0009 |
| 100 | 0.0073 | 0.0024 | 0.0024 | 0.0023 |
| 200 | 0.0121 | 0.0044 | 0.0044 | 0.0044 |
| 300 | 0.0174 | 0.0065 | 0.0064 | 0.0065 |
| 400 | 0.0228 | 0.0086 | 0.0085 | 0.0086 |
| 600 | 0.0338 | 0.0129 | 0.0127 | 0.0129 |
| 900 | 0.0504 | 0.0193 | 0.0191 | 0.0193 |

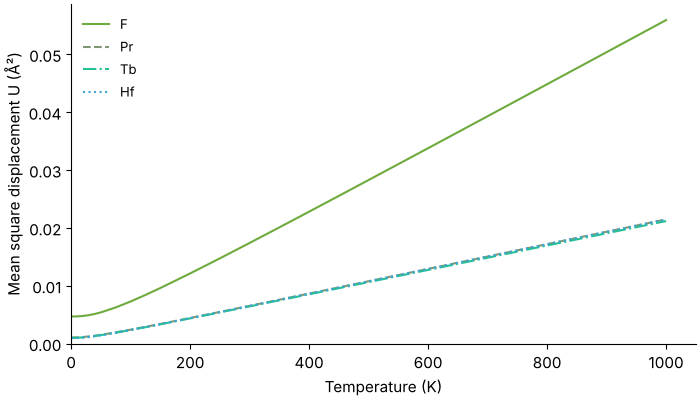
The harmonic mean square displacement along one direction in ordering F1-2, averaged over directions and over each element's atoms. What remains at 0 K is zero-point motion.

#### The strongest X-ray line, worked through

For 1 −1 1, d = 4.1129 Å, so 2θ = 21.59° and sin θ/λ = 0.1216 per Å. Each element's sum is over its atoms in the calculated cell of 36, and holds their phases and thermal factors.

| Element | f (electrons) | Sum, real part | Imaginary part |
| --- | --- | --- | --- |
| F | 8.00 | −4.350 | 0.000 |
| Pr | 52.83 | −1.584 | 0.000 |
| Tb | 59.21 | −1.713 | 0.000 |
| Hf | 66.29 | −3.652 | 0.000 |

Adding f times each sum gives |F| = 462.0 electrons. The line's strength is |F|² times the number of equivalent reflections, 2, times the Lorentz and polarisation factor (1 + cos²2θ)/(sin²θ·cos θ) = 54.1. Neutrons have the same form without the factor 1 + cos²2θ.

#### Lines

From 2θ = 3.1° to 70°, 276 distinct reflections reach 1% of the strongest for X-rays or for neutrons. These are the 150 strongest. Reflections that overlap are listed apart.

| h k l | d (Å) | 2θ (°) | Equivalents | X-ray F (electrons) | X-ray strength (strongest = 100) | Neutron F (fm) | Neutron strength (strongest = 100) |
| --- | --- | --- | --- | --- | --- | --- | --- |
| 0 1 0 | 8.6991 | 10.16 | 2 | 30.8 | 2.1 | 10.3 | 8.8 |
| 0 1 1 | 8.0401 | 11.00 | 2 | 66.8 | 8.3 | 13.7 | 13.4 |
| 1 1 1 | 4.6349 | 19.13 | 2 | 65.5 | 2.6 | 14.4 | 4.9 |
| −1 1 1 | 4.6271 | 19.17 | 2 | 62.9 | 2.4 | 13.6 | 4.4 |
| 0 2 0 | 4.3496 | 20.40 | 2 | 145.4 | 11.1 | 25.5 | 13.8 |
| 1 −1 1 | 4.1129 | 21.59 | 2 | 462.0 | 100.0 | 72.6 | 100.0 |
| 1 1 −1 | 4.1121 | 21.59 | 2 | 455.2 | 97.0 | 71.0 | 95.6 |
| 0 2 2 | 4.0201 | 22.09 | 2 | 436.1 | 84.9 | 67.0 | 81.5 |
| 1 0 2 | 3.9197 | 22.67 | 2 | 187.8 | 14.9 | 28.6 | 14.1 |
| 1 0 −2 | 3.9143 | 22.70 | 2 | 198.9 | 16.7 | 31.9 | 17.5 |
| 0 1 3 | 3.7528 | 23.69 | 2 | 224.0 | 19.4 | 34.4 | 18.7 |
| 1 2 0 | 3.4514 | 25.79 | 2 | 237.2 | 18.2 | 18.0 | 4.3 |
| 1 −2 0 | 3.4486 | 25.81 | 2 | 228.3 | 16.8 | 15.3 | 3.2 |
| 1 2 2 | 3.2813 | 27.15 | 2 | 198.7 | 11.4 | 7.2 | 0.6 |
| −1 2 2 | 3.2757 | 27.20 | 2 | 199.8 | 11.5 | 7.4 | 0.7 |
| 1 1 3 | 3.1312 | 28.48 | 2 | 352.1 | 32.4 | 9.3 | 1.0 |
| −1 1 3 | 3.1260 | 28.53 | 2 | 348.2 | 31.6 | 8.1 | 0.7 |
| 1 0 −3 | 3.0453 | 29.30 | 2 | 42.3 | 0.4 | 22.2 | 5.2 |
| 0 1 −3 | 3.0359 | 29.40 | 2 | 321.9 | 25.3 | 17.4 | 3.2 |
| 0 3 1 | 3.0333 | 29.42 | 2 | 162.9 | 6.5 | 9.6 | 1.0 |
| 0 2 −2 | 2.9898 | 29.86 | 2 | 203.0 | 9.7 | 3.8 | 0.2 |
| 2 0 0 | 2.8326 | 31.56 | 2 | 402.1 | 33.9 | 16.0 | 2.3 |
| 0 0 4 | 2.7109 | 33.02 | 2 | 267.2 | 13.6 | 10.7 | 1.0 |
| 0 2 4 | 2.6829 | 33.37 | 2 | 24.2 | 0.1 | 24.5 | 5.0 |
| 0 3 3 | 2.6800 | 33.41 | 2 | 27.0 | 0.1 | 41.5 | 14.3 |
| 1 −1 3 | 2.6768 | 33.45 | 2 | 27.1 | 0.1 | 25.7 | 5.4 |
| 1 3 1 | 2.6755 | 33.47 | 2 | 221.0 | 9.0 | 7.2 | 0.4 |
| −1 3 1 | 2.6727 | 33.50 | 2 | 230.1 | 9.8 | 4.2 | 0.1 |
| 1 −2 2 | 2.6443 | 33.87 | 2 | 20.1 | 0.1 | 26.7 | 5.7 |
| 1 2 −2 | 2.6439 | 33.88 | 2 | 27.4 | 0.1 | 33.0 | 8.8 |
| 0 3 −1 | 2.6155 | 34.26 | 2 | 266.4 | 12.5 | 27.6 | 6.0 |
| 1 3 2 | 2.6134 | 34.29 | 2 | 18.5 | 0.1 | 25.0 | 4.9 |
| −1 3 2 | 2.6100 | 34.33 | 2 | 40.2 | 0.3 | 29.3 | 6.8 |
| 1 3 0 | 2.5821 | 34.71 | 2 | 17.2 | 0.1 | 31.8 | 7.8 |
| 1 −3 0 | 2.5804 | 34.74 | 2 | 62.2 | 0.7 | 40.5 | 12.6 |
| 2 1 2 | 2.5069 | 35.79 | 2 | 35.0 | 0.2 | 43.1 | 13.5 |
| −2 1 2 | 2.5030 | 35.85 | 2 | 23.3 | 0.1 | 37.5 | 10.2 |
| 2 2 1 | 2.4023 | 37.40 | 2 | 73.8 | 0.8 | 49.8 | 16.6 |
| −2 2 1 | 2.3992 | 37.45 | 2 | 63.7 | 0.6 | 47.5 | 15.1 |
| 2 −1 2 | 2.3297 | 38.62 | 2 | 17.9 | 0.0 | 28.9 | 5.3 |
| 2 1 −2 | 2.3282 | 38.64 | 2 | 3.6 | 0.0 | 29.6 | 5.5 |
| 2 2 2 | 2.3175 | 38.83 | 2 | 241.6 | 7.8 | 55.3 | 19.2 |
| −2 2 2 | 2.3135 | 38.90 | 2 | 246.3 | 8.1 | 54.4 | 18.5 |
| 0 1 5 | 2.2670 | 39.73 | 2 | 89.4 | 1.0 | 87.3 | 45.8 |
| 0 4 2 | 2.2619 | 39.82 | 2 | 276.9 | 9.7 | 39.7 | 9.4 |
| 1 −2 3 | 2.2474 | 40.09 | 2 | 66.6 | 0.6 | 58.5 | 20.2 |
| 1 2 −3 | 2.2467 | 40.10 | 2 | 93.8 | 1.1 | 63.7 | 24.0 |
| 2 0 3 | 2.2310 | 40.40 | 2 | 36.4 | 0.2 | 43.8 | 11.2 |
| 2 0 −3 | 2.2280 | 40.45 | 2 | 43.5 | 0.2 | 42.0 | 10.3 |
| 0 4 0 | 2.1748 | 41.49 | 2 | 26.7 | 0.1 | 65.4 | 23.9 |
| 2 2 3 | 2.1510 | 41.97 | 2 | 67.9 | 0.5 | 36.1 | 7.1 |
| −2 2 3 | 2.1470 | 42.05 | 2 | 49.8 | 0.3 | 33.0 | 5.9 |
| 1 1 5 | 2.1060 | 42.91 | 2 | 129.7 | 1.8 | 28.9 | 4.4 |
| −1 1 5 | 2.1035 | 42.96 | 2 | 141.1 | 2.1 | 36.9 | 7.1 |
| 1 4 2 | 2.1017 | 43.00 | 2 | 191.6 | 3.9 | 32.0 | 5.4 |
| −1 4 2 | 2.0996 | 43.05 | 2 | 195.1 | 4.0 | 38.2 | 7.6 |
| 2 −1 3 | 2.0720 | 43.65 | 2 | 379.7 | 14.8 | 104.5 | 55.6 |
| 2 3 1 | 2.0716 | 43.66 | 2 | 169.3 | 2.9 | 34.9 | 6.2 |
| 2 1 −3 | 2.0702 | 43.69 | 2 | 384.7 | 15.2 | 103.8 | 54.8 |
| 2 −2 2 | 2.0565 | 44.00 | 2 | 295.7 | 8.8 | 94.3 | 44.7 |
| 2 2 −2 | 2.0561 | 44.01 | 2 | 278.5 | 7.8 | 90.9 | 41.5 |
| 0 3 5 | 2.0507 | 44.13 | 2 | 380.4 | 14.5 | 79.8 | 31.9 |
| 1 −4 0 | 2.0297 | 44.61 | 2 | 96.3 | 0.9 | 42.5 | 8.8 |
| 1 0 5 | 2.0263 | 44.68 | 2 | 44.4 | 0.2 | 35.2 | 6.1 |
| 0 4 4 | 2.0100 | 45.07 | 2 | 300.9 | 8.7 | 138.7 | 92.7 |
| 0 1 −5 | 1.9723 | 45.98 | 2 | 6.5 | 0.0 | 49.0 | 11.2 |
| 2 0 4 | 1.9599 | 46.29 | 2 | 277.0 | 6.9 | 40.5 | 7.5 |
| 2 0 −4 | 1.9572 | 46.35 | 2 | 262.4 | 6.2 | 36.3 | 6.0 |
| 2 2 4 | 1.9497 | 46.54 | 2 | 27.9 | 0.1 | 28.7 | 3.8 |
| 2 3 3 | 1.9485 | 46.57 | 2 | 117.3 | 1.2 | 43.0 | 8.4 |
| −2 3 3 | 1.9450 | 46.66 | 2 | 106.2 | 1.0 | 42.1 | 8.0 |
| 1 3 5 | 1.9294 | 47.06 | 2 | 246.3 | 5.3 | 54.4 | 13.2 |
| −1 3 5 | 1.9271 | 47.12 | 2 | 245.9 | 5.2 | 54.3 | 13.1 |
| 1 −2 4 | 1.9246 | 47.19 | 2 | 427.8 | 15.8 | 88.8 | 35.1 |
| 1 2 −4 | 1.9238 | 47.21 | 2 | 426.9 | 15.7 | 89.3 | 35.5 |
| 2 3 −1 | 1.9220 | 47.25 | 2 | 344.0 | 10.2 | 69.3 | 21.4 |
| 2 −3 1 | 1.9212 | 47.28 | 2 | 335.6 | 9.7 | 63.6 | 18.0 |
| 1 4 4 | 1.8954 | 47.96 | 2 | 323.7 | 8.7 | 67.7 | 19.8 |
| −1 4 4 | 1.8933 | 48.02 | 2 | 335.0 | 9.3 | 76.6 | 25.3 |
| 1 −3 3 | 1.8803 | 48.37 | 2 | 65.7 | 0.4 | 34.4 | 5.1 |
| 2 2 −3 | 1.8517 | 49.17 | 2 | 80.1 | 0.5 | 34.2 | 4.9 |
| 3 −1 1 | 1.8008 | 50.65 | 2 | 396.9 | 11.6 | 102.8 | 41.7 |
| 3 1 −1 | 1.8006 | 50.66 | 2 | 387.6 | 11.0 | 105.2 | 43.8 |
| 0 5 3 | 1.7870 | 51.07 | 2 | 186.2 | 2.5 | 34.1 | 4.5 |
| 1 2 6 | 1.7822 | 51.22 | 2 | 305.0 | 6.7 | 64.5 | 16.2 |
| −1 2 6 | 1.7803 | 51.28 | 2 | 296.3 | 6.3 | 58.9 | 13.4 |
| 2 1 5 | 1.7714 | 51.55 | 2 | 231.2 | 3.8 | 64.7 | 16.1 |
| 2 4 1 | 1.7700 | 51.60 | 2 | 39.6 | 0.1 | 30.4 | 3.5 |
| 2 4 2 | 1.7688 | 51.63 | 2 | 263.0 | 4.9 | 49.6 | 9.4 |
| −2 1 5 | 1.7685 | 51.64 | 2 | 237.3 | 4.0 | 64.0 | 15.7 |
| −2 4 1 | 1.7679 | 51.66 | 2 | 44.9 | 0.1 | 39.9 | 6.1 |
| −2 4 2 | 1.7663 | 51.71 | 2 | 258.2 | 4.7 | 48.3 | 8.9 |
| 1 4 −2 | 1.7499 | 52.23 | 2 | 319.9 | 7.0 | 42.3 | 6.7 |
| 1 −4 2 | 1.7497 | 52.24 | 2 | 325.0 | 7.2 | 44.8 | 7.5 |
| 3 2 0 | 1.7327 | 52.79 | 2 | 220.2 | 3.2 | 44.4 | 7.3 |
| 3 −2 0 | 1.7316 | 52.83 | 2 | 195.7 | 2.6 | 32.9 | 4.0 |
| 2 4 0 | 1.7257 | 53.02 | 2 | 115.4 | 0.9 | 32.1 | 3.8 |
| 2 −4 0 | 1.7243 | 53.07 | 2 | 131.6 | 1.1 | 35.4 | 4.6 |
| 1 0 6 | 1.7225 | 53.13 | 2 | 289.1 | 5.5 | 26.2 | 2.5 |
| 1 0 −6 | 1.7211 | 53.17 | 2 | 291.0 | 5.6 | 27.8 | 2.8 |
| 1 5 1 | 1.7186 | 53.26 | 2 | 338.1 | 7.5 | 70.1 | 17.9 |
| −1 5 1 | 1.7175 | 53.29 | 2 | 347.5 | 7.9 | 79.5 | 23.0 |
| 1 5 3 | 1.7050 | 53.72 | 2 | 119.2 | 0.9 | 35.9 | 4.6 |
| 3 1 3 | 1.6881 | 54.30 | 2 | 316.3 | 6.3 | 34.9 | 4.3 |
| −3 1 3 | 1.6856 | 54.38 | 2 | 303.8 | 5.8 | 27.5 | 2.7 |
| 1 2 −5 | 1.6683 | 55.00 | 2 | 41.7 | 0.1 | 34.2 | 4.0 |
| 1 5 0 | 1.6636 | 55.17 | 2 | 4.9 | 0.0 | 40.8 | 5.7 |
| 1 −5 0 | 1.6628 | 55.20 | 2 | 50.0 | 0.2 | 44.9 | 6.9 |
| 2 3 5 | 1.6626 | 55.20 | 2 | 326.8 | 6.4 | 59.8 | 12.3 |
| −2 3 5 | 1.6596 | 55.31 | 2 | 324.4 | 6.3 | 58.3 | 11.6 |
| 2 −3 3 | 1.6302 | 56.40 | 2 | 56.2 | 0.2 | 38.0 | 4.8 |
| 2 3 −3 | 1.6299 | 56.41 | 2 | 57.0 | 0.2 | 40.5 | 5.5 |
| 0 5 5 | 1.6080 | 57.24 | 2 | 16.5 | 0.0 | 41.4 | 5.6 |
| 2 2 6 | 1.5656 | 58.95 | 2 | 207.6 | 2.2 | 48.9 | 7.4 |
| −2 2 6 | 1.5630 | 59.05 | 2 | 196.7 | 2.0 | 42.1 | 5.5 |
| 1 2 7 | 1.5563 | 59.33 | 2 | 39.0 | 0.1 | 41.4 | 5.3 |
| 1 5 5 | 1.5477 | 59.70 | 2 | 224.6 | 2.5 | 38.3 | 4.5 |
| −1 5 5 | 1.5462 | 59.76 | 2 | 231.4 | 2.7 | 51.6 | 8.1 |
| 0 3 −5 | 1.5334 | 60.31 | 2 | 395.8 | 7.7 | 119.8 | 43.0 |
| 3 3 −1 | 1.5313 | 60.40 | 2 | 165.8 | 1.4 | 37.1 | 4.1 |
| 2 5 1 | 1.5218 | 60.82 | 2 | 204.5 | 2.0 | 52.6 | 8.2 |
| −2 5 1 | 1.5203 | 60.89 | 2 | 202.7 | 2.0 | 50.0 | 7.4 |
| 2 3 6 | 1.5136 | 61.18 | 2 | 34.0 | 0.1 | 42.3 | 5.3 |
| −2 3 6 | 1.5110 | 61.30 | 2 | 67.2 | 0.2 | 60.7 | 10.8 |
| 0 6 4 | 1.4715 | 63.13 | 2 | 301.2 | 4.1 | 26.9 | 2.0 |
| 0 1 −7 | 1.4530 | 64.03 | 2 | 312.1 | 4.2 | 45.0 | 5.6 |
| 0 6 0 | 1.4499 | 64.19 | 2 | 291.3 | 3.7 | 51.9 | 7.3 |
| 1 6 1 | 1.4469 | 64.33 | 2 | 104.9 | 0.5 | 67.9 | 12.6 |
| 4 0 0 | 1.4163 | 65.90 | 2 | 370.4 | 5.6 | 95.1 | 23.8 |
| 1 6 0 | 1.4049 | 66.50 | 2 | 173.1 | 1.2 | 50.5 | 6.6 |
| 1 −6 0 | 1.4043 | 66.53 | 2 | 171.5 | 1.2 | 44.1 | 5.1 |
| −2 2 7 | 1.4038 | 66.56 | 2 | 58.6 | 0.1 | 38.9 | 3.9 |
| 2 1 7 | 1.4001 | 66.76 | 2 | 186.7 | 1.4 | 60.1 | 9.3 |
| −2 1 7 | 1.3982 | 66.86 | 2 | 178.4 | 1.3 | 61.8 | 9.9 |
| −2 5 5 | 1.3973 | 66.91 | 2 | 45.1 | 0.1 | 41.0 | 4.3 |
| 3 3 5 | 1.3904 | 67.28 | 2 | 194.5 | 1.5 | 40.1 | 4.1 |
| 3 −2 4 | 1.3881 | 67.41 | 2 | 333.7 | 4.3 | 56.1 | 8.0 |
| −3 3 5 | 1.3878 | 67.43 | 2 | 202.1 | 1.6 | 50.7 | 6.6 |
| 3 2 −4 | 1.3872 | 67.46 | 2 | 331.1 | 4.2 | 57.1 | 8.3 |
| 3 4 4 | 1.3775 | 68.00 | 2 | 246.8 | 2.3 | 39.6 | 3.9 |
| 1 2 8 | 1.3764 | 68.06 | 2 | 175.8 | 1.2 | 65.6 | 10.8 |
| 2 3 7 | 1.3759 | 68.09 | 2 | 128.6 | 0.6 | 83.9 | 17.7 |
| 0 5 7 | 1.3758 | 68.10 | 2 | 329.1 | 4.1 | 53.0 | 7.1 |
| −1 2 8 | 1.3753 | 68.13 | 2 | 174.2 | 1.2 | 62.1 | 9.7 |
| −3 4 4 | 1.3751 | 68.14 | 2 | 256.2 | 2.5 | 43.3 | 4.7 |
| −2 3 7 | 1.3738 | 68.21 | 2 | 134.2 | 0.7 | 84.9 | 18.1 |
| 4 2 1 | 1.3522 | 69.46 | 2 | 13.9 | 0.0 | 51.5 | 6.5 |
| −4 2 1 | 1.3510 | 69.52 | 2 | 27.4 | 0.0 | 58.6 | 8.4 |
| 2 −3 5 | 1.3488 | 69.65 | 2 | 322.9 | 3.8 | 57.6 | 8.1 |
| 2 3 −5 | 1.3482 | 69.69 | 2 | 308.6 | 3.4 | 50.7 | 6.3 |

### Ordering F1-1

DFT's static cell, in P2_1, has a = 9.096, b = 5.617 and c = 11.347 Å, with α = 90.0°, β = 107.0° and γ = 90.0°. The thermal strain comes from the learned potential's phonons in twelve strained cells. To first order it is the elastic compliance times Σ E·γ/V, where E is a mode's energy with its zero-point part, γ its Grüneisen tensor and V the volume. At 300 K that gives 0.09%, 0.68% and 0.15% along a, b and c. The cell then has a = 9.105, b = 5.655 and c = 11.364 Å, with α = 90.0°, β = 107.1° and γ = 90.0°, which is 0.8% larger in volume. The fractional coordinates are left as DFT's.

#### Thermal motion

An atom of mass m has U = Σ E·e·e*/(m·ω²), averaged over the mesh's wave vectors and summed over the branches, where E is a mode's energy with its zero-point part and e the atom's part of its eigenvector. These come from the learned potential's harmonic phonons, on a mesh of 12×8×6. A finite mesh misses a little of the longest waves' motion. At 300 K the distinct sites have the following, in Å², with B = 8π²U for the mean.

| Element and Wyckoff letter | x | y | z | Least U | Middle | Greatest | Mean U | B |
| --- | --- | --- | --- | --- | --- | --- | --- | --- |
| F a | 0.6244 | 0.2302 | 0.3389 | 0.0076 | 0.0171 | 0.0229 | 0.0159 | 1.25 |
| F a | 0.5486 | 0.8638 | 0.5168 | 0.0070 | 0.0179 | 0.0202 | 0.0150 | 1.19 |
| F a | 0.3304 | 0.0175 | 0.3102 | 0.0070 | 0.0147 | 0.0228 | 0.0148 | 1.17 |
| F a | 0.4282 | 0.2204 | 0.7003 | 0.0076 | 0.0155 | 0.0332 | 0.0188 | 1.48 |
| F a | 0.0664 | 0.1606 | 0.0210 | 0.0077 | 0.0189 | 0.0208 | 0.0158 | 1.25 |
| F a | 0.3654 | 0.4975 | 0.8809 | 0.0068 | 0.0232 | 0.0297 | 0.0199 | 1.57 |
| F a | 0.1698 | 0.5384 | 0.1992 | 0.0068 | 0.0161 | 0.0259 | 0.0163 | 1.29 |
| F a | 0.3915 | 0.3117 | 0.1171 | 0.0075 | 0.0199 | 0.0261 | 0.0178 | 1.41 |
| F a | 0.1278 | 0.2558 | 0.3987 | 0.0073 | 0.0184 | 0.0260 | 0.0172 | 1.36 |
| F a | 0.3378 | 0.8332 | 0.0797 | 0.0073 | 0.0211 | 0.0276 | 0.0187 | 1.47 |
| F a | 0.1690 | 0.7382 | 0.4274 | 0.0071 | 0.0187 | 0.0264 | 0.0174 | 1.37 |
| F a | 0.0661 | 0.3332 | 0.7884 | 0.0074 | 0.0172 | 0.0342 | 0.0196 | 1.55 |
| F a | 0.8844 | 0.3290 | 0.1722 | 0.0074 | 0.0190 | 0.0249 | 0.0171 | 1.35 |
| F a | 0.8646 | 0.5501 | 0.3903 | 0.0068 | 0.0200 | 0.0258 | 0.0175 | 1.38 |
| Pr a | 0.1727 | 0.5183 | 0.9852 | 0.0056 | 0.0066 | 0.0074 | 0.0065 | 0.52 |
| Tb a | 0.3310 | 0.0356 | 0.5157 | 0.0054 | 0.0064 | 0.0069 | 0.0062 | 0.49 |
| Hf a | 0.0230 | 0.5349 | 0.3003 | 0.0054 | 0.0065 | 0.0070 | 0.0063 | 0.50 |
| Hf a | 0.4819 | 0.0236 | 0.2136 | 0.0057 | 0.0066 | 0.0072 | 0.0065 | 0.51 |

| T (K) | Mean U of F | Mean U of Pr | Mean U of Tb | Mean U of Hf |
| --- | --- | --- | --- | --- |
| 0 | 0.0047 | 0.0011 | 0.0010 | 0.0009 |
| 100 | 0.0072 | 0.0024 | 0.0023 | 0.0023 |
| 200 | 0.0120 | 0.0044 | 0.0042 | 0.0043 |
| 300 | 0.0173 | 0.0065 | 0.0062 | 0.0064 |
| 400 | 0.0226 | 0.0087 | 0.0082 | 0.0085 |
| 600 | 0.0335 | 0.0129 | 0.0123 | 0.0127 |
| 900 | 0.0500 | 0.0193 | 0.0184 | 0.0190 |

#### The strongest X-ray line, worked through

For 1 1 1, d = 4.1103 Å, so 2θ = 21.60° and sin θ/λ = 0.1216 per Å. Each element's sum is over its atoms in the calculated cell of 36, and holds their phases and thermal factors.

| Element | f (electrons) | Sum, real part | Imaginary part |
| --- | --- | --- | --- |
| F | 8.00 | −0.727 | 4.209 |
| Pr | 52.82 | −0.190 | 1.651 |
| Tb | 59.21 | −0.362 | 1.589 |
| Hf | 66.29 | −0.663 | 3.583 |

Adding f times each sum gives |F| = 459.7 electrons. The line's strength is |F|² times the number of equivalent reflections, 4, times the Lorentz and polarisation factor (1 + cos²2θ)/(sin²θ·cos θ) = 54.0. Neutrons have the same form without the factor 1 + cos²2θ.

#### Lines

From 2θ = 3.1° to 70°, 153 distinct reflections reach 1% of the strongest for X-rays or for neutrons. These are the 150 strongest. Reflections that overlap are listed apart.

| h k l | d (Å) | 2θ (°) | Equivalents | X-ray F (electrons) | X-ray strength (strongest = 100) | Neutron F (fm) | Neutron strength (strongest = 100) |
| --- | --- | --- | --- | --- | --- | --- | --- |
| 0 0 1 | 10.8607 | 8.13 | 2 | 29.6 | 1.5 | 10.4 | 7.1 |
| 1 0 −1 | 8.0434 | 10.99 | 2 | 67.2 | 4.2 | 13.8 | 7.0 |
| 0 0 2 | 5.4304 | 16.31 | 2 | 13.3 | 0.1 | 8.2 | 1.1 |
| 1 1 −1 | 4.6259 | 19.17 | 4 | 64.6 | 2.5 | 14.0 | 4.8 |
| 2 0 0 | 4.3506 | 20.40 | 2 | 146.6 | 5.7 | 25.4 | 7.0 |
| 1 1 1 | 4.1103 | 21.60 | 4 | 459.7 | 100.0 | 71.8 | 100.0 |
| 2 0 −2 | 4.0217 | 22.08 | 2 | 435.1 | 42.8 | 66.9 | 41.6 |
| 0 1 2 | 3.9167 | 22.68 | 4 | 190.5 | 15.5 | 30.1 | 16.0 |
| 1 0 −3 | 3.7577 | 23.66 | 2 | 224.3 | 9.9 | 34.8 | 9.8 |
| 2 1 −1 | 3.5327 | 25.19 | 4 | 29.4 | 0.3 | 9.8 | 1.4 |
| 2 1 0 | 3.4481 | 25.82 | 4 | 230.9 | 17.4 | 16.5 | 3.7 |
| 1 1 2 | 3.3177 | 26.85 | 4 | 36.9 | 0.4 | 10.6 | 1.4 |
| 2 1 −2 | 3.2773 | 27.19 | 4 | 200.4 | 11.7 | 7.2 | 0.6 |
| 1 1 −3 | 3.1296 | 28.50 | 4 | 349.5 | 32.3 | 8.7 | 0.9 |
| 0 1 3 | 3.0489 | 29.27 | 4 | 34.6 | 0.3 | 16.1 | 2.8 |
| 1 0 3 | 3.0402 | 29.35 | 2 | 317.7 | 12.5 | 17.1 | 1.6 |
| 3 0 −1 | 3.0336 | 29.42 | 2 | 165.0 | 3.4 | 9.7 | 0.5 |
| 2 0 2 | 2.9926 | 29.83 | 2 | 206.7 | 5.1 | 3.7 | 0.1 |
| 2 1 −3 | 2.8509 | 31.35 | 4 | 26.4 | 0.2 | 11.3 | 1.2 |
| 0 2 0 | 2.8273 | 31.62 | 2 | 402.3 | 17.1 | 16.3 | 1.2 |
| 0 2 1 | 2.7361 | 32.70 | 4 | 42.5 | 0.4 | 13.4 | 1.6 |
| 0 0 4 | 2.7152 | 32.96 | 2 | 268.6 | 7.0 | 10.0 | 0.4 |
| 1 2 0 | 2.6889 | 33.29 | 4 | 24.9 | 0.1 | 15.5 | 2.0 |
| 2 0 −4 | 2.6856 | 33.34 | 2 | 24.9 | 0.1 | 24.7 | 2.6 |
| 3 0 −3 | 2.6811 | 33.39 | 2 | 27.0 | 0.1 | 41.4 | 7.2 |
| 1 1 3 | 2.6777 | 33.44 | 4 | 23.1 | 0.1 | 22.2 | 4.2 |
| 3 1 −1 | 2.6732 | 33.50 | 4 | 227.3 | 9.6 | 5.9 | 0.3 |
| 2 1 2 | 2.6450 | 33.86 | 4 | 24.3 | 0.1 | 30.4 | 7.6 |
| 3 0 1 | 2.6168 | 34.24 | 2 | 265.2 | 6.3 | 27.3 | 3.0 |
| 3 1 −2 | 2.6110 | 34.32 | 4 | 29.3 | 0.2 | 27.1 | 5.9 |
| 3 1 0 | 2.5807 | 34.73 | 4 | 39.2 | 0.3 | 35.6 | 10.0 |
| 0 2 2 | 2.5077 | 35.78 | 4 | 21.2 | 0.1 | 13.8 | 1.4 |
| 1 2 −2 | 2.5019 | 35.86 | 4 | 29.8 | 0.1 | 40.3 | 12.1 |
| 0 1 4 | 2.4476 | 36.69 | 4 | 91.1 | 1.3 | 19.6 | 2.7 |
| 3 1 −3 | 2.4226 | 37.08 | 4 | 133.2 | 2.7 | 9.9 | 0.7 |
| 2 2 −1 | 2.3976 | 37.48 | 4 | 66.7 | 0.6 | 47.8 | 15.6 |
| 3 1 1 | 2.3748 | 37.85 | 4 | 141.7 | 2.9 | 16.4 | 1.8 |
| 2 2 0 | 2.3707 | 37.92 | 4 | 93.7 | 1.2 | 7.0 | 0.3 |
| 1 2 2 | 2.3270 | 38.66 | 4 | 13.5 | 0.0 | 28.2 | 5.1 |
| 2 2 −2 | 2.3129 | 38.91 | 4 | 242.6 | 7.9 | 55.5 | 19.7 |
| 1 0 −5 | 2.2703 | 39.67 | 2 | 82.0 | 0.4 | 87.7 | 23.8 |
| 4 0 −2 | 2.2622 | 39.82 | 2 | 281.2 | 5.1 | 40.4 | 5.0 |
| 1 2 −3 | 2.2592 | 39.87 | 4 | 138.1 | 2.4 | 19.1 | 2.2 |
| 2 1 3 | 2.2486 | 40.07 | 4 | 81.4 | 0.8 | 59.6 | 21.5 |
| 0 2 3 | 2.2283 | 40.45 | 4 | 44.5 | 0.2 | 43.9 | 11.5 |
| 1 1 4 | 2.2084 | 40.83 | 4 | 24.7 | 0.1 | 21.8 | 2.8 |
| 4 0 0 | 2.1753 | 41.48 | 2 | 30.6 | 0.1 | 66.1 | 12.5 |
| 2 2 −3 | 2.1474 | 42.04 | 4 | 62.2 | 0.4 | 33.8 | 6.4 |
| 1 1 −5 | 2.1069 | 42.89 | 4 | 135.0 | 2.0 | 33.3 | 6.0 |
| 4 1 −1 | 2.1028 | 42.98 | 4 | 23.2 | 0.1 | 22.4 | 2.7 |
| 4 1 −2 | 2.1004 | 43.03 | 4 | 190.9 | 3.9 | 35.2 | 6.6 |
| 1 2 3 | 2.0704 | 43.69 | 4 | 378.3 | 14.8 | 103.6 | 55.9 |
| 3 2 −1 | 2.0683 | 43.73 | 4 | 169.1 | 3.0 | 31.4 | 5.1 |
| 2 2 2 | 2.0552 | 44.03 | 4 | 291.7 | 8.7 | 93.9 | 45.3 |
| 3 0 −5 | 2.0525 | 44.09 | 2 | 379.4 | 7.3 | 79.7 | 16.3 |
| 2 0 4 | 2.0485 | 44.18 | 2 | 34.3 | 0.1 | 22.4 | 1.3 |
| 3 2 −2 | 2.0391 | 44.39 | 4 | 30.2 | 0.1 | 21.5 | 2.3 |
| 4 1 0 | 2.0303 | 44.59 | 4 | 86.3 | 0.7 | 33.2 | 5.5 |
| 0 1 5 | 2.0277 | 44.65 | 4 | 51.6 | 0.3 | 29.2 | 4.3 |
| 4 0 −4 | 2.0109 | 45.05 | 2 | 298.4 | 4.3 | 138.2 | 47.1 |
| 1 2 −4 | 2.0039 | 45.21 | 4 | 26.2 | 0.1 | 15.8 | 1.2 |
| 1 0 5 | 1.9753 | 45.91 | 2 | 4.2 | 0.0 | 48.7 | 5.7 |
| 0 2 4 | 1.9584 | 46.33 | 4 | 273.0 | 6.8 | 39.6 | 7.4 |
| 2 2 −4 | 1.9472 | 46.61 | 4 | 28.3 | 0.1 | 25.6 | 3.1 |
| 3 2 −3 | 1.9455 | 46.65 | 4 | 112.0 | 1.1 | 42.9 | 8.5 |
| 3 1 −5 | 1.9293 | 47.06 | 4 | 243.3 | 5.2 | 54.2 | 13.5 |
| 2 1 4 | 1.9260 | 47.15 | 4 | 423.9 | 15.7 | 88.0 | 35.3 |
| 3 2 1 | 1.9205 | 47.29 | 4 | 339.2 | 10.0 | 67.3 | 20.6 |
| 4 1 1 | 1.9035 | 47.74 | 4 | 31.5 | 0.1 | 16.5 | 1.2 |
| 4 1 −4 | 1.8946 | 47.98 | 4 | 330.8 | 9.2 | 72.7 | 23.4 |
| 3 1 3 | 1.8814 | 48.34 | 4 | 64.0 | 0.3 | 30.7 | 4.1 |
| 2 0 −6 | 1.8788 | 48.41 | 2 | 185.3 | 1.4 | 7.1 | 0.1 |
| 0 3 1 | 1.8571 | 49.01 | 4 | 39.6 | 0.1 | 18.5 | 1.5 |
| 2 2 3 | 1.8518 | 49.16 | 4 | 42.3 | 0.1 | 22.5 | 2.1 |
| 4 0 2 | 1.8409 | 49.47 | 2 | 183.3 | 1.3 | 4.6 | 0.0 |
| 1 2 4 | 1.8292 | 49.81 | 4 | 59.4 | 0.3 | 29.1 | 3.5 |
| 0 0 6 | 1.8101 | 50.37 | 2 | 170.0 | 1.1 | 30.5 | 1.9 |
| 5 0 −1 | 1.8033 | 50.58 | 2 | 177.9 | 1.2 | 5.4 | 0.1 |
| 1 3 1 | 1.7978 | 50.74 | 4 | 392.8 | 11.4 | 103.7 | 43.3 |
| 5 0 −3 | 1.7872 | 51.06 | 2 | 187.5 | 1.3 | 33.6 | 2.3 |
| 2 1 −6 | 1.7830 | 51.19 | 4 | 297.6 | 6.4 | 61.1 | 14.8 |
| 3 2 2 | 1.7810 | 51.25 | 4 | 42.8 | 0.1 | 21.6 | 1.8 |
| 0 3 2 | 1.7806 | 51.26 | 4 | 144.1 | 1.5 | 22.0 | 1.9 |
| 1 2 −5 | 1.7702 | 51.59 | 4 | 226.8 | 3.7 | 63.1 | 15.6 |
| 4 2 −1 | 1.7678 | 51.66 | 4 | 45.8 | 0.1 | 35.9 | 5.0 |
| 4 2 −2 | 1.7664 | 51.71 | 4 | 265.9 | 5.0 | 51.1 | 10.2 |
| 4 1 2 | 1.7505 | 52.21 | 4 | 322.6 | 7.2 | 43.0 | 7.1 |
| 4 1 −5 | 1.7409 | 52.52 | 4 | 39.6 | 0.1 | 19.1 | 1.4 |
| 2 3 0 | 1.7295 | 52.90 | 4 | 205.8 | 2.8 | 37.7 | 5.3 |
| 4 2 0 | 1.7241 | 53.08 | 4 | 127.6 | 1.1 | 33.7 | 4.2 |
| 0 1 6 | 1.7239 | 53.08 | 4 | 282.3 | 5.3 | 26.2 | 2.6 |
| 4 2 −3 | 1.7201 | 53.21 | 4 | 32.9 | 0.1 | 25.3 | 2.4 |
| 5 1 −1 | 1.7180 | 53.28 | 4 | 350.0 | 8.1 | 76.3 | 21.7 |
| 1 3 2 | 1.7123 | 53.47 | 4 | 59.5 | 0.2 | 25.6 | 2.4 |
| 2 3 −2 | 1.7067 | 53.66 | 4 | 177.7 | 2.1 | 22.5 | 1.9 |
| 5 1 −3 | 1.7041 | 53.75 | 4 | 119.7 | 0.9 | 32.2 | 3.8 |
| 1 3 −3 | 1.6848 | 54.41 | 4 | 309.5 | 6.0 | 31.0 | 3.5 |
| 2 1 5 | 1.6705 | 54.92 | 4 | 79.2 | 0.4 | 36.7 | 4.8 |
| 5 1 0 | 1.6633 | 55.18 | 4 | 40.7 | 0.1 | 44.4 | 6.9 |
| 3 2 −5 | 1.6609 | 55.26 | 4 | 324.2 | 6.4 | 58.5 | 12.0 |
| 4 2 −4 | 1.6387 | 56.08 | 4 | 143.7 | 1.2 | 4.9 | 0.1 |
| 3 2 3 | 1.6301 | 56.40 | 4 | 54.5 | 0.2 | 37.8 | 4.9 |
| 1 2 5 | 1.6192 | 56.81 | 4 | 70.3 | 0.3 | 21.0 | 1.5 |
| 1 0 −7 | 1.6116 | 57.11 | 2 | 166.0 | 0.8 | 26.7 | 1.2 |
| 5 0 −5 | 1.6087 | 57.22 | 2 | 19.3 | 0.0 | 42.1 | 2.9 |
| 1 3 3 | 1.6020 | 57.48 | 4 | 16.8 | 0.0 | 18.7 | 1.2 |
| 3 3 −1 | 1.6010 | 57.52 | 4 | 205.5 | 2.3 | 9.6 | 0.3 |
| 1 2 −6 | 1.5691 | 58.80 | 4 | 62.2 | 0.2 | 21.6 | 1.5 |
| 2 2 −6 | 1.5648 | 58.98 | 4 | 202.9 | 2.2 | 46.0 | 6.7 |
| 2 1 −7 | 1.5574 | 59.29 | 4 | 71.6 | 0.3 | 39.9 | 5.0 |
| 5 1 −5 | 1.5473 | 59.71 | 4 | 230.6 | 2.7 | 45.8 | 6.5 |
| 4 2 2 | 1.5427 | 59.91 | 4 | 175.0 | 1.6 | 12.9 | 0.5 |
| 3 3 −3 | 1.5420 | 59.94 | 4 | 127.6 | 0.8 | 25.7 | 2.1 |
| 3 0 5 | 1.5353 | 60.23 | 2 | 396.9 | 3.9 | 120.4 | 22.3 |
| 3 3 1 | 1.5294 | 60.48 | 4 | 165.0 | 1.4 | 32.9 | 3.3 |
| 0 2 6 | 1.5245 | 60.70 | 4 | 151.8 | 1.1 | 27.2 | 2.2 |
| 5 2 −1 | 1.5203 | 60.88 | 4 | 200.5 | 2.0 | 50.1 | 7.6 |
| 3 2 −6 | 1.5126 | 61.23 | 4 | 77.8 | 0.3 | 54.8 | 9.0 |
| 5 2 −3 | 1.5107 | 61.31 | 4 | 169.6 | 1.4 | 32.1 | 3.1 |
| 4 0 4 | 1.4963 | 61.97 | 2 | 130.9 | 0.4 | 28.9 | 1.2 |
| 3 2 4 | 1.4835 | 62.56 | 4 | 49.9 | 0.1 | 25.3 | 1.9 |
| 6 0 −4 | 1.4718 | 63.12 | 2 | 304.7 | 2.1 | 26.5 | 1.0 |
| 2 1 6 | 1.4680 | 63.30 | 4 | 36.6 | 0.1 | 27.4 | 2.1 |
| 1 0 7 | 1.4552 | 63.92 | 2 | 307.9 | 2.1 | 44.8 | 2.8 |
| 6 0 0 | 1.4502 | 64.17 | 2 | 301.4 | 2.0 | 55.1 | 4.2 |
| 6 1 −1 | 1.4466 | 64.35 | 4 | 43.6 | 0.1 | 44.0 | 5.4 |
| 4 1 4 | 1.4465 | 64.35 | 4 | 85.0 | 0.3 | 23.6 | 1.6 |
| 0 3 5 | 1.4236 | 65.52 | 4 | 27.9 | 0.0 | 28.5 | 2.2 |
| 0 4 0 | 1.4136 | 66.04 | 2 | 372.1 | 2.8 | 97.3 | 12.7 |
| 2 2 −7 | 1.4056 | 66.46 | 4 | 54.2 | 0.1 | 37.9 | 3.8 |
| 6 1 0 | 1.4048 | 66.51 | 4 | 173.6 | 1.2 | 47.8 | 6.1 |
| 0 4 1 | 1.4018 | 66.67 | 4 | 35.9 | 0.1 | 24.6 | 1.6 |
| 1 2 −7 | 1.4001 | 66.76 | 4 | 179.2 | 1.3 | 60.4 | 9.7 |
| 5 2 −5 | 1.3982 | 66.86 | 4 | 42.7 | 0.1 | 36.8 | 3.6 |
| 3 3 −5 | 1.3883 | 67.40 | 4 | 196.0 | 1.5 | 45.2 | 5.3 |
| 2 3 4 | 1.3870 | 67.47 | 4 | 330.4 | 4.3 | 56.7 | 8.4 |
| 4 3 1 | 1.3786 | 67.94 | 4 | 9.0 | 0.0 | 33.2 | 2.9 |
| 2 1 −8 | 1.3775 | 68.00 | 4 | 163.6 | 1.0 | 61.5 | 9.7 |
| 5 0 −7 | 1.3767 | 68.04 | 2 | 326.0 | 2.0 | 53.2 | 3.6 |
| 1 4 1 | 1.3758 | 68.10 | 4 | 16.7 | 0.0 | 35.4 | 3.2 |
| 3 2 −7 | 1.3755 | 68.12 | 4 | 123.0 | 0.6 | 83.0 | 17.7 |
| 4 3 −4 | 1.3752 | 68.13 | 4 | 253.1 | 2.5 | 42.6 | 4.7 |
| 5 1 3 | 1.3720 | 68.31 | 4 | 161.4 | 1.0 | 25.3 | 1.6 |
| 0 4 2 | 1.3680 | 68.54 | 4 | 29.8 | 0.0 | 27.2 | 1.9 |
| 1 4 −2 | 1.3671 | 68.59 | 4 | 50.1 | 0.1 | 28.2 | 2.0 |
| 1 3 5 | 1.3636 | 68.79 | 4 | 106.2 | 0.4 | 26.7 | 1.8 |
| 0 2 7 | 1.3602 | 68.99 | 4 | 28.4 | 0.0 | 22.4 | 1.3 |
| 2 4 −1 | 1.3493 | 69.62 | 4 | 22.3 | 0.0 | 55.0 | 7.6 |
| 3 2 5 | 1.3492 | 69.63 | 4 | 316.5 | 3.7 | 54.6 | 7.4 |
| 6 1 1 | 1.3452 | 69.87 | 4 | 25.7 | 0.0 | 33.7 | 2.8 |

### Ordering S4

DFT's static cell, in Pc, has a = 9.082, b = 5.616 and c = 12.280 Å, with α = 90.0°, β = 118.0° and γ = 90.0°. The thermal strain comes from the learned potential's phonons in twelve strained cells. To first order it is the elastic compliance times Σ E·γ/V, where E is a mode's energy with its zero-point part, γ its Grüneisen tensor and V the volume. At 300 K that gives 0.08%, 0.69% and −0.03% along a, b and c. The cell then has a = 9.090, b = 5.655 and c = 12.276 Å, with α = 90.0°, β = 117.9° and γ = 90.0°, which is 0.9% larger in volume. The fractional coordinates are left as DFT's.

#### Thermal motion

An atom of mass m has U = Σ E·e·e*/(m·ω²), averaged over the mesh's wave vectors and summed over the branches, where E is a mode's energy with its zero-point part and e the atom's part of its eigenvector. These come from the learned potential's harmonic phonons, on a mesh of 12×8×6. A finite mesh misses a little of the longest waves' motion. At 300 K the distinct sites have the following, in Å², with B = 8π²U for the mean.

| Element and Wyckoff letter | x | y | z | Least U | Middle | Greatest | Mean U | B |
| --- | --- | --- | --- | --- | --- | --- | --- | --- |
| F a | 0.2909 | 0.3085 | 0.6652 | 0.0075 | 0.0180 | 0.0254 | 0.0169 | 1.34 |
| F a | 0.0292 | 0.6409 | 0.4804 | 0.0074 | 0.0185 | 0.0207 | 0.0156 | 1.23 |
| F a | 0.0245 | 0.5079 | 0.6914 | 0.0071 | 0.0158 | 0.0237 | 0.0155 | 1.23 |
| F a | 0.7264 | 0.3030 | 0.2980 | 0.0074 | 0.0163 | 0.0313 | 0.0183 | 1.45 |
| F a | 0.7170 | 0.7945 | 0.3325 | 0.0075 | 0.0181 | 0.0222 | 0.0159 | 1.26 |
| F a | 0.2759 | 0.8118 | 0.7118 | 0.0076 | 0.0162 | 0.0355 | 0.0198 | 1.56 |
| F a | 0.4805 | 0.0334 | 0.1139 | 0.0066 | 0.0231 | 0.0298 | 0.0198 | 1.57 |
| F a | 0.9751 | 0.9858 | 0.8013 | 0.0067 | 0.0151 | 0.0250 | 0.0156 | 1.23 |
| F a | 0.2725 | 0.2134 | 0.8856 | 0.0075 | 0.0207 | 0.0271 | 0.0184 | 1.46 |
| F a | 0.7255 | 0.2743 | 0.6054 | 0.0073 | 0.0181 | 0.0244 | 0.0166 | 1.31 |
| F a | 0.2597 | 0.6888 | 0.9274 | 0.0073 | 0.0210 | 0.0300 | 0.0194 | 1.53 |
| F a | 0.7435 | 0.7890 | 0.5768 | 0.0071 | 0.0184 | 0.0246 | 0.0167 | 1.32 |
| F a | 0.5222 | 0.5216 | 0.8862 | 0.0069 | 0.0199 | 0.0255 | 0.0174 | 1.38 |
| F a | 0.9525 | 0.8437 | 0.0188 | 0.0073 | 0.0186 | 0.0203 | 0.0154 | 1.22 |
| Pr a | 0.1823 | 0.0086 | 0.0152 | 0.0055 | 0.0067 | 0.0073 | 0.0065 | 0.51 |
| Tb a | 0.8095 | 0.4900 | 0.4841 | 0.0056 | 0.0064 | 0.0069 | 0.0063 | 0.50 |
| Hf a | 0.7273 | 0.9930 | 0.7058 | 0.0054 | 0.0065 | 0.0069 | 0.0062 | 0.49 |
| Hf a | 0.2727 | 0.5043 | 0.7932 | 0.0055 | 0.0067 | 0.0074 | 0.0066 | 0.52 |

| T (K) | Mean U of F | Mean U of Pr | Mean U of Tb | Mean U of Hf |
| --- | --- | --- | --- | --- |
| 0 | 0.0047 | 0.0011 | 0.0010 | 0.0009 |
| 100 | 0.0072 | 0.0024 | 0.0023 | 0.0023 |
| 200 | 0.0120 | 0.0044 | 0.0043 | 0.0043 |
| 300 | 0.0173 | 0.0065 | 0.0063 | 0.0064 |
| 400 | 0.0226 | 0.0086 | 0.0083 | 0.0085 |
| 600 | 0.0335 | 0.0129 | 0.0124 | 0.0127 |
| 900 | 0.0499 | 0.0193 | 0.0186 | 0.0190 |

#### The strongest X-ray line, worked through

For 1 1 −2, d = 4.1070 Å, so 2θ = 21.62° and sin θ/λ = 0.1217 per Å. Each element's sum is over its atoms in the calculated cell of 36, and holds their phases and thermal factors.

| Element | f (electrons) | Sum, real part | Imaginary part |
| --- | --- | --- | --- |
| F | 8.00 | −0.459 | 4.169 |
| Pr | 52.82 | 1.145 | 1.617 |
| Tb | 59.20 | −1.075 | 1.664 |
| Hf | 66.28 | −0.022 | 3.642 |

Adding f times each sum gives |F| = 458.7 electrons. The line's strength is |F|² times the number of equivalent reflections, 4, times the Lorentz and polarisation factor (1 + cos²2θ)/(sin²θ·cos θ) = 54.0. Neutrons have the same form without the factor 1 + cos²2θ.

#### Lines

From 2θ = 3.1° to 70°, 151 distinct reflections reach 1% of the strongest for X-rays or for neutrons. These are the 150 strongest. Reflections that overlap are listed apart.

| h k l | d (Å) | 2θ (°) | Equivalents | X-ray F (electrons) | X-ray strength (strongest = 100) | Neutron F (fm) | Neutron strength (strongest = 100) |
| --- | --- | --- | --- | --- | --- | --- | --- |
| 1 0 0 | 8.0362 | 11.00 | 2 | 68.2 | 4.4 | 15.2 | 8.5 |
| 1 0 −2 | 5.9749 | 14.81 | 2 | 27.4 | 0.4 | 7.4 | 1.1 |
| 0 1 0 | 5.6548 | 15.66 | 2 | 15.7 | 0.1 | 7.6 | 1.1 |
| 0 0 2 | 5.4265 | 16.32 | 2 | 13.9 | 0.1 | 8.3 | 1.2 |
| 1 1 0 | 4.6246 | 19.18 | 4 | 64.2 | 2.5 | 14.1 | 4.9 |
| 2 0 −2 | 4.3424 | 20.44 | 2 | 145.9 | 5.7 | 25.9 | 7.3 |
| 1 1 −2 | 4.1070 | 21.62 | 4 | 458.7 | 100.0 | 71.5 | 100.0 |
| 2 0 0 | 4.0181 | 22.10 | 2 | 436.5 | 43.2 | 67.5 | 42.6 |
| 0 1 2 | 3.9153 | 22.69 | 4 | 193.0 | 16.0 | 31.1 | 17.2 |
| 1 0 2 | 3.7562 | 23.67 | 2 | 224.6 | 9.9 | 35.1 | 10.1 |
| 2 1 −2 | 3.4441 | 25.85 | 4 | 231.5 | 17.5 | 16.6 | 3.8 |
| 2 1 0 | 3.2754 | 27.20 | 4 | 199.8 | 11.7 | 8.1 | 0.8 |
| 1 1 2 | 3.1288 | 28.50 | 4 | 350.4 | 32.6 | 8.7 | 0.9 |
| 0 1 3 | 3.0474 | 29.28 | 4 | 24.1 | 0.1 | 16.6 | 3.0 |
| 1 0 −4 | 3.0365 | 29.39 | 2 | 322.5 | 12.9 | 18.1 | 1.8 |
| 3 0 −2 | 3.0286 | 29.47 | 2 | 163.4 | 3.3 | 9.5 | 0.5 |
| 2 0 −4 | 2.9874 | 29.88 | 2 | 206.6 | 5.1 | 4.5 | 0.1 |
| 0 2 0 | 2.8274 | 31.62 | 2 | 403.4 | 17.3 | 17.1 | 1.4 |
| 0 2 1 | 2.7361 | 32.70 | 4 | 43.2 | 0.4 | 15.0 | 2.0 |
| 0 0 4 | 2.7132 | 32.99 | 2 | 268.7 | 7.0 | 10.7 | 0.5 |
| 1 2 −1 | 2.6885 | 33.30 | 4 | 24.8 | 0.1 | 16.7 | 2.4 |
| 2 0 2 | 2.6845 | 33.35 | 2 | 24.8 | 0.1 | 24.5 | 2.6 |
| 3 0 0 | 2.6787 | 33.42 | 2 | 30.3 | 0.1 | 42.0 | 7.5 |
| 1 1 −4 | 2.6752 | 33.47 | 4 | 22.9 | 0.1 | 21.9 | 4.1 |
| 3 1 −2 | 2.6698 | 33.54 | 4 | 227.6 | 9.7 | 6.0 | 0.3 |
| 2 1 −4 | 2.6415 | 33.91 | 4 | 28.1 | 0.1 | 30.0 | 7.5 |
| 3 0 −4 | 2.6117 | 34.31 | 2 | 267.7 | 6.4 | 26.9 | 2.9 |
| 3 1 −1 | 2.6084 | 34.35 | 4 | 29.7 | 0.2 | 27.7 | 6.2 |
| 3 1 −3 | 2.5769 | 34.79 | 4 | 41.2 | 0.3 | 37.4 | 11.1 |
| 1 2 −2 | 2.5557 | 35.08 | 4 | 12.6 | 0.0 | 11.9 | 1.1 |
| 0 2 2 | 2.5074 | 35.78 | 4 | 21.9 | 0.1 | 13.8 | 1.4 |
| 1 2 1 | 2.5017 | 35.87 | 4 | 29.5 | 0.1 | 41.1 | 12.7 |
| 0 1 4 | 2.4462 | 36.71 | 4 | 93.0 | 1.3 | 19.6 | 2.8 |
| 3 1 0 | 2.4209 | 37.11 | 4 | 132.5 | 2.6 | 9.9 | 0.7 |
| 2 2 −1 | 2.3967 | 37.49 | 4 | 69.7 | 0.7 | 49.4 | 16.8 |
| 3 1 −4 | 2.3710 | 37.92 | 4 | 140.4 | 2.8 | 16.9 | 1.9 |
| 2 2 −2 | 2.3694 | 37.94 | 4 | 92.8 | 1.2 | 7.4 | 0.4 |
| 1 2 −3 | 2.3260 | 38.68 | 4 | 9.7 | 0.0 | 29.0 | 5.5 |
| 2 2 0 | 2.3123 | 38.92 | 4 | 245.3 | 8.1 | 53.9 | 18.8 |
| 1 0 4 | 2.2693 | 39.69 | 2 | 89.6 | 0.5 | 87.2 | 23.7 |
| 1 2 2 | 2.2590 | 39.88 | 4 | 138.5 | 2.5 | 19.2 | 2.3 |
| 4 0 −2 | 2.2589 | 39.88 | 2 | 279.4 | 5.0 | 40.4 | 5.0 |
| 2 1 −5 | 2.2456 | 40.12 | 4 | 82.1 | 0.9 | 62.3 | 23.7 |
| 0 2 3 | 2.2277 | 40.46 | 4 | 41.0 | 0.2 | 43.9 | 11.6 |
| 1 1 −5 | 2.2064 | 40.87 | 4 | 23.7 | 0.1 | 22.1 | 2.9 |
| 4 0 −4 | 2.1712 | 41.56 | 2 | 35.6 | 0.1 | 64.4 | 11.9 |
| 2 2 1 | 2.1469 | 42.05 | 4 | 59.8 | 0.4 | 34.7 | 6.8 |
| 1 1 4 | 2.1060 | 42.91 | 4 | 134.9 | 2.0 | 33.1 | 5.9 |
| 4 1 −3 | 2.0996 | 43.05 | 4 | 21.4 | 0.0 | 22.3 | 2.7 |
| 4 1 −2 | 2.0977 | 43.09 | 4 | 192.7 | 4.0 | 35.7 | 6.8 |
| 1 2 −4 | 2.0692 | 43.71 | 4 | 381.2 | 15.2 | 103.4 | 56.2 |
| 2 1 3 | 2.0676 | 43.75 | 4 | 23.4 | 0.1 | 14.5 | 1.1 |
| 3 2 −2 | 2.0667 | 43.77 | 4 | 167.1 | 2.9 | 30.4 | 4.8 |
| 2 2 −4 | 2.0535 | 44.06 | 4 | 289.5 | 8.6 | 92.8 | 44.6 |
| 3 0 2 | 2.0515 | 44.11 | 2 | 381.5 | 7.4 | 80.4 | 16.7 |
| 2 0 −6 | 2.0456 | 44.24 | 2 | 33.4 | 0.1 | 21.6 | 1.2 |
| 3 2 −1 | 2.0379 | 44.42 | 4 | 25.1 | 0.1 | 19.7 | 2.0 |
| 4 1 −4 | 2.0269 | 44.67 | 4 | 84.8 | 0.7 | 33.0 | 5.5 |
| 0 1 5 | 2.0264 | 44.68 | 4 | 38.1 | 0.1 | 31.1 | 4.9 |
| 4 0 0 | 2.0091 | 45.09 | 2 | 303.0 | 4.5 | 139.2 | 48.2 |
| 1 2 3 | 2.0035 | 45.22 | 4 | 11.7 | 0.0 | 16.9 | 1.4 |
| 1 0 −6 | 1.9733 | 45.96 | 2 | 15.3 | 0.0 | 47.6 | 5.5 |
| 0 2 4 | 1.9577 | 46.34 | 4 | 272.1 | 6.8 | 40.4 | 7.7 |
| 2 2 2 | 1.9468 | 46.62 | 4 | 28.0 | 0.1 | 25.6 | 3.1 |
| 3 2 0 | 1.9446 | 46.67 | 4 | 110.4 | 1.1 | 41.6 | 8.1 |
| 3 1 2 | 1.9285 | 47.09 | 4 | 246.5 | 5.4 | 54.6 | 13.8 |
| 2 1 −6 | 1.9236 | 47.21 | 4 | 430.8 | 16.3 | 90.5 | 37.7 |
| 3 2 −4 | 1.9185 | 47.35 | 4 | 338.9 | 10.0 | 65.6 | 19.7 |
| 4 1 −5 | 1.9002 | 47.83 | 4 | 32.3 | 0.1 | 19.9 | 1.8 |
| 4 1 0 | 1.8931 | 48.02 | 4 | 330.7 | 9.2 | 72.6 | 23.6 |
| 3 1 −6 | 1.8785 | 48.42 | 4 | 62.5 | 0.3 | 30.3 | 4.1 |
| 2 0 4 | 1.8781 | 48.43 | 2 | 186.4 | 1.4 | 11.7 | 0.3 |
| 0 3 1 | 1.8571 | 49.01 | 4 | 40.3 | 0.1 | 18.9 | 1.5 |
| 2 2 −5 | 1.8502 | 49.21 | 4 | 34.8 | 0.1 | 18.0 | 1.4 |
| 4 0 −6 | 1.8374 | 49.57 | 2 | 182.1 | 1.3 | 10.2 | 0.2 |
| 1 2 −5 | 1.8281 | 49.84 | 4 | 15.4 | 0.0 | 23.7 | 2.4 |
| 0 0 6 | 1.8088 | 50.41 | 2 | 171.6 | 1.1 | 30.3 | 1.9 |
| 5 0 −4 | 1.8000 | 50.67 | 2 | 182.3 | 1.2 | 9.3 | 0.2 |
| 1 3 −2 | 1.7976 | 50.75 | 4 | 393.2 | 11.5 | 104.5 | 44.5 |
| 5 0 −2 | 1.7848 | 51.14 | 2 | 186.9 | 1.3 | 33.7 | 2.3 |
| 2 1 4 | 1.7824 | 51.21 | 4 | 301.4 | 6.6 | 61.8 | 15.3 |
| 0 3 2 | 1.7806 | 51.27 | 4 | 146.9 | 1.6 | 23.4 | 2.2 |
| 1 2 4 | 1.7698 | 51.60 | 4 | 233.0 | 3.9 | 63.6 | 16.0 |
| 4 2 −3 | 1.7659 | 51.72 | 4 | 42.5 | 0.1 | 35.4 | 4.9 |
| 4 2 −2 | 1.7648 | 51.76 | 4 | 262.2 | 4.9 | 49.2 | 9.5 |
| 4 1 −6 | 1.7475 | 52.31 | 4 | 327.3 | 7.4 | 45.1 | 7.9 |
| 4 1 1 | 1.7398 | 52.56 | 4 | 11.4 | 0.0 | 16.8 | 1.1 |
| 2 3 −2 | 1.7291 | 52.91 | 4 | 207.9 | 2.9 | 39.3 | 5.9 |
| 0 1 6 | 1.7228 | 53.12 | 4 | 291.9 | 5.7 | 29.0 | 3.2 |
| 4 2 −4 | 1.7220 | 53.14 | 4 | 131.3 | 1.2 | 36.9 | 5.1 |
| 4 2 −1 | 1.7189 | 53.25 | 4 | 15.9 | 0.0 | 23.3 | 2.0 |
| 5 1 −4 | 1.7152 | 53.37 | 4 | 347.1 | 8.0 | 75.7 | 21.5 |
| 1 3 −3 | 1.7120 | 53.48 | 4 | 55.9 | 0.2 | 25.6 | 2.4 |
| 2 3 0 | 1.7065 | 53.67 | 4 | 177.0 | 2.0 | 22.4 | 1.9 |
| 5 1 −2 | 1.7021 | 53.82 | 4 | 125.7 | 1.0 | 34.3 | 4.3 |
| 1 3 2 | 1.6847 | 54.42 | 4 | 310.4 | 6.1 | 31.7 | 3.7 |
| 2 1 −7 | 1.6685 | 54.99 | 4 | 37.5 | 0.1 | 31.6 | 3.6 |
| 3 2 2 | 1.6604 | 55.28 | 4 | 326.1 | 6.5 | 59.2 | 12.4 |
| 5 1 −5 | 1.6604 | 55.28 | 4 | 28.4 | 0.0 | 44.1 | 6.9 |
| 4 2 0 | 1.6377 | 56.11 | 4 | 150.5 | 1.3 | 9.5 | 0.3 |
| 3 2 −6 | 1.6282 | 56.47 | 4 | 61.6 | 0.2 | 39.9 | 5.5 |
| 1 2 −6 | 1.6181 | 56.85 | 4 | 75.1 | 0.3 | 20.6 | 1.4 |
| 1 0 6 | 1.6108 | 57.14 | 2 | 172.4 | 0.8 | 29.0 | 1.4 |
| 5 0 0 | 1.6072 | 57.28 | 2 | 28.4 | 0.0 | 42.5 | 3.0 |
| 1 3 −4 | 1.6015 | 57.50 | 4 | 17.0 | 0.0 | 18.2 | 1.1 |
| 3 3 −2 | 1.6003 | 57.55 | 4 | 207.4 | 2.4 | 9.8 | 0.3 |
| 2 2 4 | 1.5644 | 59.00 | 4 | 202.6 | 2.2 | 45.6 | 6.7 |
| 2 1 5 | 1.5568 | 59.31 | 4 | 27.2 | 0.0 | 36.1 | 4.1 |
| 5 1 0 | 1.5460 | 59.77 | 4 | 228.9 | 2.7 | 45.2 | 6.4 |
| 3 3 0 | 1.5415 | 59.96 | 4 | 127.6 | 0.8 | 26.8 | 2.2 |
| 4 2 −6 | 1.5407 | 60.00 | 4 | 172.8 | 1.5 | 13.2 | 0.5 |
| 3 0 −8 | 1.5330 | 60.33 | 2 | 401.4 | 4.0 | 120.6 | 22.5 |
| 3 3 −4 | 1.5284 | 60.53 | 4 | 164.3 | 1.3 | 33.7 | 3.5 |
| 0 2 6 | 1.5237 | 60.74 | 4 | 153.2 | 1.2 | 26.9 | 2.2 |
| 5 2 −4 | 1.5184 | 60.97 | 4 | 204.0 | 2.0 | 51.5 | 8.1 |
| 2 0 −8 | 1.5182 | 60.98 | 2 | 82.0 | 0.2 | 29.9 | 1.4 |
| 3 2 3 | 1.5122 | 61.25 | 4 | 51.8 | 0.1 | 52.5 | 8.3 |
| 5 2 −2 | 1.5093 | 61.38 | 4 | 169.8 | 1.4 | 33.3 | 3.4 |
| 4 0 −8 | 1.4937 | 62.09 | 2 | 135.7 | 0.4 | 31.2 | 1.4 |
| 3 2 −7 | 1.4818 | 62.64 | 4 | 36.4 | 0.1 | 24.6 | 1.8 |
| 6 0 −2 | 1.4699 | 63.21 | 2 | 303.6 | 2.1 | 27.2 | 1.1 |
| 2 1 −8 | 1.4663 | 63.38 | 4 | 43.2 | 0.1 | 25.8 | 1.9 |
| 1 0 −8 | 1.4539 | 63.99 | 2 | 315.0 | 2.2 | 44.8 | 2.9 |
| 6 0 −6 | 1.4475 | 64.31 | 2 | 297.3 | 1.9 | 53.7 | 4.1 |
| 4 1 −8 | 1.4442 | 64.47 | 4 | 90.0 | 0.4 | 20.4 | 1.2 |
| 6 1 −5 | 1.4442 | 64.47 | 4 | 43.2 | 0.1 | 45.8 | 5.9 |
| 0 3 5 | 1.4232 | 65.54 | 4 | 6.1 | 0.0 | 26.6 | 1.9 |
| 0 4 0 | 1.4137 | 66.03 | 2 | 367.5 | 2.8 | 91.7 | 11.4 |
| 5 0 −8 | 1.4116 | 66.14 | 2 | 229.9 | 1.1 | 19.1 | 0.5 |
| 2 2 5 | 1.4052 | 66.48 | 4 | 56.1 | 0.1 | 38.2 | 3.9 |
| 6 1 −6 | 1.4022 | 66.64 | 4 | 179.6 | 1.3 | 51.5 | 7.1 |
| 1 2 6 | 1.3996 | 66.79 | 4 | 184.5 | 1.4 | 61.4 | 10.1 |
| 5 2 0 | 1.3973 | 66.91 | 4 | 43.4 | 0.1 | 38.3 | 3.9 |
| 1 4 0 | 1.3923 | 67.18 | 4 | 27.0 | 0.0 | 20.7 | 1.1 |
| 3 3 2 | 1.3880 | 67.42 | 4 | 198.3 | 1.6 | 45.8 | 5.5 |
| 2 3 −6 | 1.3862 | 67.52 | 4 | 332.7 | 4.4 | 54.7 | 7.9 |
| 4 3 −5 | 1.3773 | 68.01 | 4 | 9.4 | 0.0 | 32.7 | 2.8 |
| 2 1 6 | 1.3769 | 68.03 | 4 | 176.0 | 1.2 | 64.6 | 10.9 |
| 5 0 2 | 1.3759 | 68.09 | 2 | 330.2 | 2.1 | 53.1 | 3.7 |
| 1 4 −2 | 1.3757 | 68.10 | 4 | 22.5 | 0.0 | 37.2 | 3.6 |
| 3 2 4 | 1.3751 | 68.14 | 4 | 132.8 | 0.7 | 84.7 | 18.6 |
| 4 3 0 | 1.3746 | 68.16 | 4 | 252.3 | 2.5 | 41.7 | 4.5 |
| 5 1 −8 | 1.3696 | 68.45 | 4 | 158.9 | 1.0 | 26.8 | 1.9 |
| 3 3 −6 | 1.3690 | 68.48 | 4 | 24.0 | 0.0 | 22.5 | 1.3 |
| 0 4 2 | 1.3680 | 68.54 | 4 | 31.3 | 0.0 | 28.2 | 2.1 |
| 1 4 1 | 1.3671 | 68.59 | 4 | 51.9 | 0.1 | 28.2 | 2.0 |
| 1 3 −6 | 1.3630 | 68.83 | 4 | 105.3 | 0.4 | 31.2 | 2.5 |
| 0 2 7 | 1.3595 | 69.03 | 4 | 15.0 | 0.0 | 22.1 | 1.2 |
| 2 4 −1 | 1.3492 | 69.63 | 4 | 20.4 | 0.0 | 55.0 | 7.6 |
| 3 2 −8 | 1.3476 | 69.72 | 4 | 321.5 | 3.8 | 55.4 | 7.7 |

### Limits

Texture, absorption, anomalous scattering and diffuse scattering are left out. Each ordering is periodic, so lines that come only from its order would be weaker, broader or absent in a disordered sample. With the force constants interpolated between the supercell's own wave vectors, ordering F1-2 has imaginary modes down to 0.09i THz, which are left out of any sum that meets them. At q = (−1/18, −1/18, 1/9) in the conventional cell's reciprocal axes, interpolation gives 0.08i THz, and a supercell that holds that wave vector gives 0.31 THz. So that mode is an artefact of the interpolation. With the force constants interpolated between the supercell's own wave vectors, ordering F1-1 has imaginary modes down to 0.09i THz, which are left out of any sum that meets them. At q = (−1/18, 1/18, −1/9) in the conventional cell's reciprocal axes, interpolation gives 0.09i THz, and a supercell that holds that wave vector gives 0.31 THz. So that mode is an artefact of the interpolation. With the force constants interpolated between the supercell's own wave vectors, ordering S4 has imaginary modes down to 0.13i THz, which are left out of any sum that meets them. At q = (1/19, 1/19, −3/19) in the conventional cell's reciprocal axes, interpolation gives 0.13i THz, and a supercell that holds that wave vector gives 0.29 THz. So that mode is an artefact of the interpolation. No separate long-range electric term is added to the phonons, so the splitting of longitudinal from transverse optical modes is missing at Γ and rough near it.

## Local structure and the atoms' vibrations of polymorph F1

The phonons here are calculated in the learned interatomic potential that was used for the structure search.

Total scattering and X-ray absorption fine structure see distances between atoms, blurred by vibration. Neighbours tend to move together, so the blur is less than their separate motions would give. For two atoms joined by the unit vector d, the mean square relative displacement is σ² = d·U₁·d + d·U₂·d − 2⟨(d·u₁)(d·u₂)⟩, where U is an atom's own mean square displacement and the last term is summed over all the phonons with their phases.

Polymorph F1 is an ensemble of orderings. This covers ordering F1-2 (P-1, 36 atoms), ordering F1-1 (P2_1, 36 atoms) and ordering S4 (Pc, 36 atoms), which stand for 68%, 26% and 5% of its weight at 300 K, each for itself and for any uncalculated orderings that are assigned to it.

### Ordering F1-2

The phonons are the learned potential's, from a supercell of 396 atoms and a mesh of 12×8×6 wave vectors. Distances are those of its static structure, with no thermal expansion.

#### Near contacts

Each row is a set of contacts that symmetry makes equal, in the first shell of its two elements. Two elements are listed if their shortest distance is within 1.25 times the larger of their nearest-neighbour distances. A shell ends at the widest gap in their distances that begins within 1.35 times the shortest. σ² is in Å². The last column is the share of the two atoms' separate motion at 300 K that their moving together removes.

| Pair | Length (Å) | In the primitive cell | σ² at 20 K | σ² at 100 K | σ² at 200 K | σ² at 300 K | σ² at 450 K | σ² at 600 K | Correlation |
| --- | --- | --- | --- | --- | --- | --- | --- | --- | --- |
| Pr–F | 2.282 | 2 | 0.0028 | 0.0030 | 0.0036 | 0.0046 | 0.0063 | 0.0081 | 67% |
| Pr–F | 2.312 | 2 | 0.0030 | 0.0032 | 0.0040 | 0.0051 | 0.0070 | 0.0091 | 68% |
| Pr–F | 2.358 | 2 | 0.0027 | 0.0030 | 0.0039 | 0.0050 | 0.0070 | 0.0090 | 65% |
| Pr–F | 2.378 | 2 | 0.0029 | 0.0033 | 0.0043 | 0.0056 | 0.0078 | 0.0100 | 64% |
| Pr–F | 2.389 | 2 | 0.0029 | 0.0033 | 0.0044 | 0.0058 | 0.0081 | 0.0105 | 63% |
| Pr–F | 2.396 | 2 | 0.0027 | 0.0031 | 0.0042 | 0.0055 | 0.0077 | 0.0100 | 56% |
| Pr–F | 2.413 | 2 | 0.0032 | 0.0036 | 0.0048 | 0.0064 | 0.0090 | 0.0117 | 59% |
| Pr–F | 2.425 | 2 | 0.0030 | 0.0035 | 0.0049 | 0.0065 | 0.0091 | 0.0119 | 61% |
| Tb–F | 2.201 | 2 | 0.0027 | 0.0028 | 0.0033 | 0.0042 | 0.0056 | 0.0072 | 71% |
| Tb–F | 2.221 | 2 | 0.0028 | 0.0029 | 0.0035 | 0.0045 | 0.0061 | 0.0078 | 69% |
| Tb–F | 2.273 | 2 | 0.0025 | 0.0028 | 0.0036 | 0.0047 | 0.0064 | 0.0082 | 67% |
| Tb–F | 2.307 | 2 | 0.0029 | 0.0032 | 0.0043 | 0.0056 | 0.0078 | 0.0101 | 65% |
| Tb–F | 2.307 | 2 | 0.0028 | 0.0031 | 0.0041 | 0.0054 | 0.0076 | 0.0098 | 64% |
| Tb–F | 2.318 | 2 | 0.0026 | 0.0030 | 0.0040 | 0.0053 | 0.0074 | 0.0095 | 57% |
| Tb–F | 2.358 | 2 | 0.0030 | 0.0036 | 0.0050 | 0.0067 | 0.0094 | 0.0123 | 55% |
| Tb–F | 2.367 | 2 | 0.0033 | 0.0038 | 0.0053 | 0.0071 | 0.0100 | 0.0130 | 54% |
| Hf–F | 1.992 | 2 | 0.0019 | 0.0020 | 0.0021 | 0.0024 | 0.0031 | 0.0038 | 84% |
| Hf–F | 1.992 | 2 | 0.0019 | 0.0019 | 0.0021 | 0.0024 | 0.0030 | 0.0038 | 84% |
| Hf–F | 1.993 | 2 | 0.0020 | 0.0020 | 0.0021 | 0.0024 | 0.0031 | 0.0038 | 81% |
| Hf–F | 1.993 | 2 | 0.0019 | 0.0019 | 0.0021 | 0.0024 | 0.0031 | 0.0038 | 81% |
| Hf–F | 1.995 | 2 | 0.0020 | 0.0020 | 0.0021 | 0.0024 | 0.0031 | 0.0038 | 83% |
| Hf–F | 1.995 | 2 | 0.0019 | 0.0019 | 0.0021 | 0.0024 | 0.0031 | 0.0038 | 81% |
| Hf–F | 1.995 | 2 | 0.0020 | 0.0020 | 0.0021 | 0.0025 | 0.0031 | 0.0039 | 81% |
| Hf–F | 1.997 | 2 | 0.0019 | 0.0020 | 0.0021 | 0.0024 | 0.0031 | 0.0038 | 83% |
| Hf–F | 2.003 | 2 | 0.0020 | 0.0020 | 0.0022 | 0.0025 | 0.0032 | 0.0039 | 83% |
| Hf–F | 2.003 | 2 | 0.0020 | 0.0020 | 0.0022 | 0.0025 | 0.0032 | 0.0039 | 82% |
| Hf–F | 2.008 | 2 | 0.0020 | 0.0020 | 0.0022 | 0.0025 | 0.0032 | 0.0040 | 83% |
| Hf–F | 2.009 | 2 | 0.0020 | 0.0020 | 0.0022 | 0.0025 | 0.0032 | 0.0040 | 83% |

Where a shell is narrow, a measurement sees its thermal σ² and the static variance of its lengths added together. By kind, and split at any gap of over 0.2 Å, these are:

| Pair | Contacts in the primitive cell | Mean length (Å) | Static variance (Å²) | Thermal σ² at 20 K (Å²) | At 300 K | Range of lengths (Å) | Range of σ² at 300 K |
| --- | --- | --- | --- | --- | --- | --- | --- |
| Pr–F | 16 | 2.369 | 0.0022 | 0.0029 | 0.0056 | 2.282 to 2.425 | 0.0046 to 0.0065 |
| Tb–F | 16 | 2.294 | 0.0031 | 0.0028 | 0.0054 | 2.201 to 2.367 | 0.0042 to 0.0071 |
| Hf–F | 24 | 1.998 | 0.0000 | 0.0020 | 0.0025 | 1.992 to 2.009 | 0.0024 to 0.0025 |

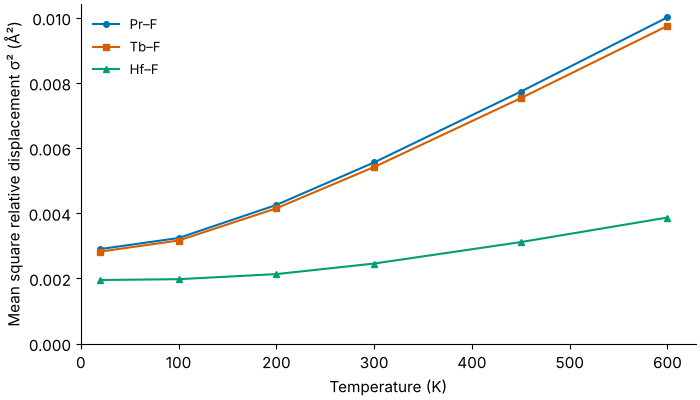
The mean σ² of each kind of near contact in ordering F1-2. A stiff bond has a small value that rises slowly.

#### Pair distribution

Every pair within 13.5 Å adds a Gaussian of variance σ² at its distance. With ρᵢⱼ(r) the pairs of two elements per Å and per atom, each counted from both of its atoms, ρ the atoms per Å³ and w an element's weight, G(r) = Σ wᵢ·wⱼ·ρᵢⱼ(r)/(⟨w⟩²·r) − 4πr·ρ. Here ρ = 1/15.589. For X-rays w is taken as the atomic number, and for neutrons it is the natural element's scattering length in pymatgen's table. At 300 K, in 1/Å²:

| r (Å) | X-rays | neutrons |
| --- | --- | --- |
| 1.20 | −0.97 | −0.97 |
| 1.30 | −1.05 | −1.05 |
| 1.40 | −1.13 | −1.13 |
| 1.50 | −1.21 | −1.21 |
| 1.60 | −1.29 | −1.29 |
| 1.70 | −1.37 | −1.37 |
| 1.80 | −1.45 | −1.45 |
| 1.90 | −0.43 | −0.52 |
| 2.00 | 5.59 | 5.01 |
| 2.10 | −0.59 | −0.67 |
| 2.20 | −0.09 | −0.23 |
| 2.30 | 1.55 | 1.04 |
| 2.40 | 0.83 | 0.30 |
| 2.50 | −1.15 | −0.93 |
| 2.60 | −1.70 | −0.22 |
| 2.70 | −1.45 | 1.76 |
| 2.80 | −1.28 | 3.00 |
| 2.90 | −1.51 | 2.11 |
| 3.00 | −1.94 | 0.18 |
| 3.10 | −2.25 | −1.15 |
| 3.20 | −2.39 | −1.67 |
| 3.30 | −2.42 | −1.77 |
| 3.40 | −2.40 | −1.75 |
| 3.50 | −2.40 | −1.77 |
| 3.60 | −2.43 | −1.86 |
| 3.70 | −2.37 | −1.87 |
| 3.80 | −2.16 | −1.70 |
| 3.90 | −1.75 | −1.05 |
| 4.00 | −0.45 | 0.09 |
| 4.10 | 4.18 | 0.53 |
| 4.20 | 10.03 | 1.77 |
| 4.30 | 10.84 | 2.44 |
| 4.40 | 4.05 | 1.79 |
| 4.50 | −0.11 | 1.15 |
| 4.60 | −0.77 | 0.74 |
| 4.70 | −0.92 | 0.48 |
| 4.80 | −0.98 | 0.36 |
| 4.90 | −1.05 | 0.25 |
| 5.00 | −1.26 | 0.08 |
| 5.10 | −1.64 | −0.20 |
| 5.20 | −1.83 | −0.46 |
| 5.30 | −1.35 | −0.45 |
| 5.40 | −0.18 | −0.09 |
| 5.50 | 1.67 | 0.42 |
| 5.60 | 3.33 | 0.69 |
| 5.70 | 2.47 | 0.34 |
| 5.80 | −0.03 | −0.23 |
| 5.90 | −1.07 | −0.35 |
| 6.00 | −0.14 | −0.01 |
| 6.10 | 1.07 | 0.39 |
| 6.20 | 1.30 | 0.73 |
| 6.30 | 0.60 | 0.65 |
| 6.40 | 0.08 | 0.09 |
| 6.50 | 0.03 | −0.45 |
| 6.60 | −1.01 | −0.79 |
| 6.70 | −2.57 | −0.89 |
| 6.80 | −2.84 | −0.67 |
| 6.90 | −1.73 | −0.22 |
| 7.00 | 0.30 | 0.33 |
| 7.10 | 2.14 | 0.63 |
| 7.20 | 0.93 | 0.07 |
| 7.30 | −1.64 | −0.65 |
| 7.40 | −1.81 | −0.65 |
| 7.50 | −1.04 | −0.43 |
| 7.60 | −1.64 | −0.52 |
| 7.70 | −2.86 | −0.86 |
| 7.80 | −2.97 | −1.20 |
| 7.90 | −1.48 | −1.30 |
| 8.00 | −0.10 | −1.10 |

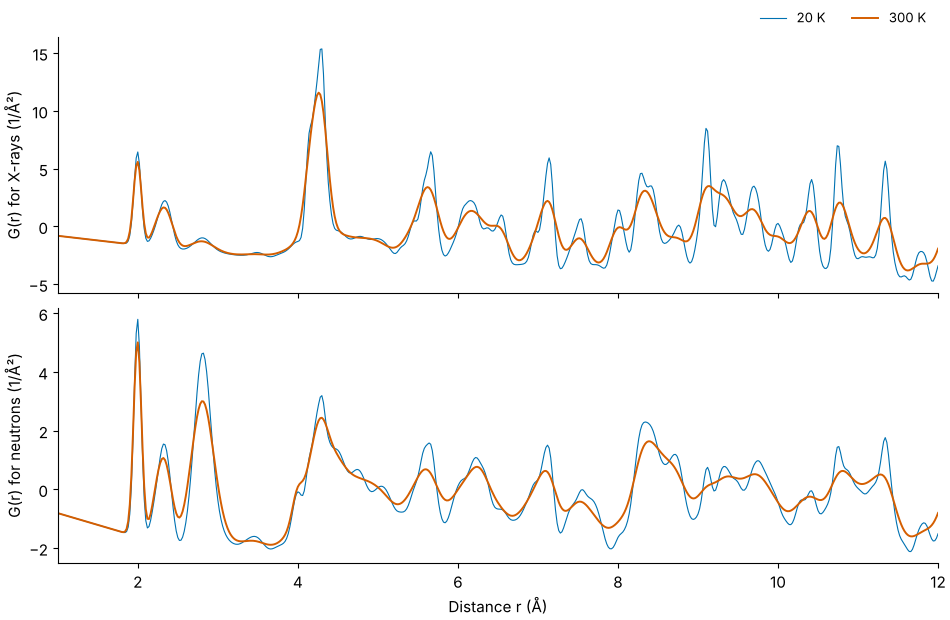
The reduced pair distribution function of ordering F1-2 at 20 and 300 K, weighted for X-rays and for neutrons. The peaks' widths come from harmonic vibration alone, with no instrument's blur.

#### Kinetic energies and isotopes

An atom's kinetic energy K is half of its share of every mode's energy, and its mean force constant is its mass times its mean square angular frequency. K exceeds the classical 3kT/2 by an amount that, when hot, goes as the force constant over the mass, so among one element's sites the stiffest draws the heavy isotopes most. Modes too soft to count elsewhere are given their classical energy here. For a nominal isotope one unit heavier than the element's mean mass m, whether or not it has one, ln β = (K/kT − 3/2)/(m + 1), to first order in the mass. For the first site below at 300 K that is (46.536/25.852 − 1.5)/(19.00 + 1) = 15.01×10⁻³. Between two phases at equilibrium the difference of their 1000 ln β is the vibrational part of the fractionation, per thousand. In the heaviest elements the nucleus's size matters more.

| Element | Atoms | Nearest neighbour (Å) | K at 20 K (meV) | K at 300 K | K at 600 K | Force constant (N/m) | 1000 ln β at 300 K | At 600 K |
| --- | --- | --- | --- | --- | --- | --- | --- | --- |
| F | 2 | 1.995 | 26.989 | 46.536 | 81.676 | 127 | 15.01 | 3.98 |
| F | 2 | 2.221 | 24.484 | 44.734 | 80.653 | 95 | 11.52 | 3.00 |
| F | 2 | 1.993 | 27.673 | 46.751 | 81.784 | 130 | 15.42 | 4.09 |
| F | 2 | 2.003 | 26.818 | 46.523 | 81.666 | 127 | 14.98 | 3.97 |
| F | 2 | 2.201 | 24.169 | 44.606 | 80.585 | 93 | 11.27 | 2.93 |
| F | 2 | 1.992 | 26.616 | 46.427 | 81.620 | 125 | 14.79 | 3.93 |
| F | 2 | 2.009 | 27.073 | 46.568 | 81.685 | 127 | 15.07 | 3.99 |
| F | 2 | 1.993 | 26.027 | 46.408 | 81.628 | 126 | 14.76 | 3.94 |
| F | 2 | 1.992 | 26.606 | 46.563 | 81.704 | 128 | 15.06 | 4.01 |
| F | 2 | 2.003 | 26.113 | 46.370 | 81.600 | 125 | 14.68 | 3.91 |
| F | 2 | 1.995 | 26.769 | 46.665 | 81.764 | 130 | 15.26 | 4.07 |
| F | 2 | 1.995 | 27.767 | 46.751 | 81.782 | 130 | 15.42 | 4.09 |
| F | 2 | 2.008 | 26.698 | 46.578 | 81.711 | 128 | 15.09 | 4.02 |
| F | 2 | 1.997 | 27.064 | 46.675 | 81.759 | 130 | 15.27 | 4.06 |
| Pr | 2 | 2.282 | 14.605 | 41.029 | 78.703 | 258 | 0.61 | 0.16 |
| Tb | 2 | 2.201 | 13.999 | 40.881 | 78.628 | 272 | 0.51 | 0.13 |
| Hf | 2 | 1.992 | 16.062 | 42.189 | 79.341 | 514 | 0.73 | 0.19 |
| Hf | 2 | 1.992 | 16.061 | 42.187 | 79.340 | 513 | 0.73 | 0.19 |

### Ordering F1-1

The phonons are the learned potential's, from a supercell of 396 atoms and a mesh of 12×8×6 wave vectors. Distances are those of its static structure, with no thermal expansion.

#### Near contacts

Each row is a set of contacts that symmetry makes equal, in the first shell of its two elements. Two elements are listed if their shortest distance is within 1.25 times the larger of their nearest-neighbour distances. A shell ends at the widest gap in their distances that begins within 1.35 times the shortest. σ² is in Å². The last column is the share of the two atoms' separate motion at 300 K that their moving together removes.

| Pair | Length (Å) | In the primitive cell | σ² at 20 K | σ² at 100 K | σ² at 200 K | σ² at 300 K | σ² at 450 K | σ² at 600 K | Correlation |
| --- | --- | --- | --- | --- | --- | --- | --- | --- | --- |
| Pr–F | 2.273 | 2 | 0.0028 | 0.0030 | 0.0036 | 0.0045 | 0.0062 | 0.0079 | 69% |
| Pr–F | 2.297 | 2 | 0.0030 | 0.0031 | 0.0039 | 0.0049 | 0.0068 | 0.0088 | 69% |
| Pr–F | 2.355 | 2 | 0.0026 | 0.0030 | 0.0038 | 0.0050 | 0.0068 | 0.0088 | 66% |
| Pr–F | 2.381 | 2 | 0.0026 | 0.0030 | 0.0040 | 0.0052 | 0.0072 | 0.0093 | 59% |
| Pr–F | 2.389 | 2 | 0.0030 | 0.0033 | 0.0044 | 0.0058 | 0.0081 | 0.0105 | 62% |
| Pr–F | 2.391 | 2 | 0.0029 | 0.0033 | 0.0044 | 0.0058 | 0.0081 | 0.0105 | 63% |
| Pr–F | 2.430 | 2 | 0.0033 | 0.0037 | 0.0051 | 0.0068 | 0.0095 | 0.0124 | 55% |
| Pr–F | 2.433 | 2 | 0.0031 | 0.0036 | 0.0050 | 0.0066 | 0.0093 | 0.0122 | 57% |
| Tb–F | 2.206 | 2 | 0.0027 | 0.0028 | 0.0034 | 0.0042 | 0.0057 | 0.0073 | 69% |
| Tb–F | 2.235 | 2 | 0.0028 | 0.0030 | 0.0037 | 0.0046 | 0.0064 | 0.0082 | 67% |
| Tb–F | 2.274 | 2 | 0.0025 | 0.0028 | 0.0037 | 0.0047 | 0.0065 | 0.0083 | 66% |
| Tb–F | 2.295 | 2 | 0.0028 | 0.0031 | 0.0041 | 0.0053 | 0.0074 | 0.0095 | 65% |
| Tb–F | 2.307 | 2 | 0.0027 | 0.0031 | 0.0041 | 0.0054 | 0.0076 | 0.0098 | 63% |
| Tb–F | 2.337 | 2 | 0.0027 | 0.0032 | 0.0043 | 0.0057 | 0.0080 | 0.0104 | 53% |
| Tb–F | 2.344 | 2 | 0.0032 | 0.0036 | 0.0049 | 0.0065 | 0.0091 | 0.0119 | 57% |
| Tb–F | 2.347 | 2 | 0.0030 | 0.0035 | 0.0048 | 0.0065 | 0.0091 | 0.0118 | 58% |
| Hf–F | 1.991 | 2 | 0.0019 | 0.0019 | 0.0021 | 0.0024 | 0.0030 | 0.0038 | 84% |
| Hf–F | 1.992 | 2 | 0.0019 | 0.0019 | 0.0021 | 0.0024 | 0.0030 | 0.0037 | 81% |
| Hf–F | 1.992 | 2 | 0.0019 | 0.0020 | 0.0021 | 0.0024 | 0.0031 | 0.0038 | 83% |
| Hf–F | 1.994 | 2 | 0.0020 | 0.0020 | 0.0021 | 0.0025 | 0.0031 | 0.0039 | 81% |
| Hf–F | 1.995 | 2 | 0.0019 | 0.0020 | 0.0021 | 0.0024 | 0.0031 | 0.0038 | 83% |
| Hf–F | 1.995 | 2 | 0.0020 | 0.0020 | 0.0021 | 0.0025 | 0.0031 | 0.0039 | 81% |
| Hf–F | 1.995 | 2 | 0.0019 | 0.0020 | 0.0021 | 0.0024 | 0.0031 | 0.0038 | 81% |
| Hf–F | 1.998 | 2 | 0.0019 | 0.0020 | 0.0021 | 0.0024 | 0.0031 | 0.0038 | 83% |
| Hf–F | 2.001 | 2 | 0.0020 | 0.0020 | 0.0021 | 0.0025 | 0.0031 | 0.0039 | 83% |
| Hf–F | 2.003 | 2 | 0.0020 | 0.0020 | 0.0022 | 0.0025 | 0.0032 | 0.0039 | 82% |
| Hf–F | 2.008 | 2 | 0.0020 | 0.0020 | 0.0022 | 0.0025 | 0.0032 | 0.0040 | 82% |
| Hf–F | 2.011 | 2 | 0.0020 | 0.0020 | 0.0022 | 0.0026 | 0.0033 | 0.0041 | 83% |

Where a shell is narrow, a measurement sees its thermal σ² and the static variance of its lengths added together. By kind, and split at any gap of over 0.2 Å, these are:

| Pair | Contacts in the primitive cell | Mean length (Å) | Static variance (Å²) | Thermal σ² at 20 K (Å²) | At 300 K | Range of lengths (Å) | Range of σ² at 300 K |
| --- | --- | --- | --- | --- | --- | --- | --- |
| Pr–F | 16 | 2.369 | 0.0029 | 0.0029 | 0.0056 | 2.273 to 2.433 | 0.0045 to 0.0068 |
| Tb–F | 16 | 2.293 | 0.0024 | 0.0028 | 0.0054 | 2.206 to 2.347 | 0.0042 to 0.0065 |
| Hf–F | 24 | 1.998 | 0.0000 | 0.0019 | 0.0025 | 1.991 to 2.011 | 0.0024 to 0.0026 |

#### Pair distribution

Every pair within 13.5 Å adds a Gaussian of variance σ² at its distance. With ρᵢⱼ(r) the pairs of two elements per Å and per atom, each counted from both of its atoms, ρ the atoms per Å³ and w an element's weight, G(r) = Σ wᵢ·wⱼ·ρᵢⱼ(r)/(⟨w⟩²·r) − 4πr·ρ. Here ρ = 1/15.565. For X-rays w is taken as the atomic number, and for neutrons it is the natural element's scattering length in pymatgen's table. At 300 K, in 1/Å²:

| r (Å) | X-rays | neutrons |
| --- | --- | --- |
| 1.20 | −0.97 | −0.97 |
| 1.30 | −1.05 | −1.05 |
| 1.40 | −1.13 | −1.13 |
| 1.50 | −1.21 | −1.21 |
| 1.60 | −1.29 | −1.29 |
| 1.70 | −1.37 | −1.37 |
| 1.80 | −1.45 | −1.45 |
| 1.90 | −0.42 | −0.51 |
| 2.00 | 5.59 | 5.00 |
| 2.10 | −0.63 | −0.71 |
| 2.20 | −0.05 | −0.21 |
| 2.30 | 1.62 | 1.12 |
| 2.40 | 0.73 | 0.23 |
| 2.50 | −1.16 | −0.93 |
| 2.60 | −1.68 | −0.20 |
| 2.70 | −1.45 | 1.76 |
| 2.80 | −1.29 | 2.99 |
| 2.90 | −1.51 | 2.12 |
| 3.00 | −1.94 | 0.20 |
| 3.10 | −2.25 | −1.16 |
| 3.20 | −2.39 | −1.69 |
| 3.30 | −2.42 | −1.79 |
| 3.40 | −2.40 | −1.76 |
| 3.50 | −2.40 | −1.78 |
| 3.60 | −2.43 | −1.86 |
| 3.70 | −2.39 | −1.89 |
| 3.80 | −2.17 | −1.72 |
| 3.90 | −1.65 | −1.01 |
| 4.00 | 0.02 | 0.26 |
| 4.10 | 3.95 | 0.59 |
| 4.20 | 9.95 | 1.78 |
| 4.30 | 10.81 | 2.44 |
| 4.40 | 3.95 | 1.73 |
| 4.50 | −0.22 | 1.07 |
| 4.60 | −0.76 | 0.71 |
| 4.70 | −0.91 | 0.47 |
| 4.80 | −0.95 | 0.39 |
| 4.90 | −1.01 | 0.33 |
| 5.00 | −1.29 | 0.10 |
| 5.10 | −1.79 | −0.28 |
| 5.20 | −2.06 | −0.55 |
| 5.30 | −1.27 | −0.42 |
| 5.40 | 0.57 | 0.09 |
| 5.50 | 1.99 | 0.52 |
| 5.60 | 2.91 | 0.62 |
| 5.70 | 2.41 | 0.30 |
| 5.80 | −0.12 | −0.27 |
| 5.90 | −1.18 | −0.40 |
| 6.00 | −0.22 | −0.05 |
| 6.10 | 0.96 | 0.46 |
| 6.20 | 1.25 | 0.78 |
| 6.30 | 0.62 | 0.57 |
| 6.40 | −0.01 | −0.04 |
| 6.50 | −0.08 | −0.50 |
| 6.60 | −0.96 | −0.76 |
| 6.70 | −2.46 | −0.87 |
| 6.80 | −2.68 | −0.66 |
| 6.90 | −1.36 | −0.14 |
| 7.00 | 0.71 | 0.43 |
| 7.10 | 1.51 | 0.49 |
| 7.20 | 0.24 | −0.03 |
| 7.30 | −1.30 | −0.49 |
| 7.40 | −1.62 | −0.55 |
| 7.50 | −1.15 | −0.47 |
| 7.60 | −1.78 | −0.66 |
| 7.70 | −2.86 | −0.99 |
| 7.80 | −2.85 | −1.22 |
| 7.90 | −1.08 | −1.17 |
| 8.00 | 0.13 | −0.98 |

#### Kinetic energies and isotopes

An atom's kinetic energy K is half of its share of every mode's energy, and its mean force constant is its mass times its mean square angular frequency. K exceeds the classical 3kT/2 by an amount that, when hot, goes as the force constant over the mass, so among one element's sites the stiffest draws the heavy isotopes most. Modes too soft to count elsewhere are given their classical energy here. For a nominal isotope one unit heavier than the element's mean mass m, whether or not it has one, ln β = (K/kT − 3/2)/(m + 1), to first order in the mass. For the first site below at 300 K that is (46.613/25.852 − 1.5)/(19.00 + 1) = 15.15×10⁻³. Between two phases at equilibrium the difference of their 1000 ln β is the vibrational part of the fractionation, per thousand. In the heaviest elements the nucleus's size matters more.

| Element | Atoms | Nearest neighbour (Å) | K at 20 K (meV) | K at 300 K | K at 600 K | Force constant (N/m) | 1000 ln β at 300 K | At 600 K |
| --- | --- | --- | --- | --- | --- | --- | --- | --- |
| F | 2 | 1.995 | 27.187 | 46.613 | 81.717 | 128 | 15.15 | 4.02 |
| F | 2 | 2.206 | 25.073 | 45.009 | 80.800 | 99 | 12.05 | 3.14 |
| F | 2 | 1.994 | 28.099 | 46.893 | 81.858 | 132 | 15.70 | 4.16 |
| F | 2 | 2.011 | 27.151 | 46.599 | 81.701 | 128 | 15.13 | 4.01 |
| F | 2 | 2.273 | 23.613 | 44.345 | 80.446 | 88 | 10.77 | 2.79 |
| F | 2 | 1.992 | 26.092 | 46.503 | 81.684 | 127 | 14.94 | 3.99 |
| F | 2 | 1.995 | 27.397 | 46.639 | 81.724 | 128 | 15.20 | 4.03 |
| F | 2 | 1.991 | 26.757 | 46.592 | 81.717 | 128 | 15.11 | 4.02 |
| F | 2 | 1.998 | 26.954 | 46.661 | 81.754 | 129 | 15.25 | 4.06 |
| F | 2 | 2.003 | 26.147 | 46.387 | 81.610 | 125 | 14.72 | 3.92 |
| F | 2 | 2.008 | 26.721 | 46.590 | 81.718 | 128 | 15.11 | 4.02 |
| F | 2 | 2.001 | 26.821 | 46.540 | 81.677 | 127 | 15.01 | 3.99 |
| F | 2 | 1.992 | 26.472 | 46.376 | 81.593 | 124 | 14.70 | 3.90 |
| F | 2 | 1.995 | 26.679 | 46.568 | 81.707 | 128 | 15.07 | 4.01 |
| Pr | 2 | 2.273 | 14.564 | 41.042 | 78.711 | 260 | 0.62 | 0.16 |
| Tb | 2 | 2.206 | 14.029 | 40.869 | 78.621 | 270 | 0.51 | 0.13 |
| Hf | 2 | 1.992 | 16.111 | 42.193 | 79.343 | 514 | 0.74 | 0.19 |
| Hf | 2 | 1.991 | 16.032 | 42.188 | 79.341 | 514 | 0.73 | 0.19 |

### Ordering S4

The phonons are the learned potential's, from a supercell of 396 atoms and a mesh of 12×8×6 wave vectors. Distances are those of its static structure, with no thermal expansion.

#### Near contacts

Each row is a set of contacts that symmetry makes equal, in the first shell of its two elements. Two elements are listed if their shortest distance is within 1.25 times the larger of their nearest-neighbour distances. A shell ends at the widest gap in their distances that begins within 1.35 times the shortest. σ² is in Å². The last column is the share of the two atoms' separate motion at 300 K that their moving together removes.

| Pair | Length (Å) | In the primitive cell | σ² at 20 K | σ² at 100 K | σ² at 200 K | σ² at 300 K | σ² at 450 K | σ² at 600 K | Correlation |
| --- | --- | --- | --- | --- | --- | --- | --- | --- | --- |
| Pr–F | 2.278 | 2 | 0.0028 | 0.0029 | 0.0036 | 0.0045 | 0.0062 | 0.0079 | 69% |
| Pr–F | 2.309 | 2 | 0.0030 | 0.0031 | 0.0039 | 0.0050 | 0.0069 | 0.0089 | 68% |
| Pr–F | 2.352 | 2 | 0.0026 | 0.0030 | 0.0038 | 0.0050 | 0.0068 | 0.0088 | 67% |
| Pr–F | 2.371 | 2 | 0.0029 | 0.0032 | 0.0042 | 0.0054 | 0.0075 | 0.0098 | 65% |
| Pr–F | 2.383 | 2 | 0.0029 | 0.0032 | 0.0043 | 0.0056 | 0.0078 | 0.0101 | 64% |
| Pr–F | 2.391 | 2 | 0.0026 | 0.0030 | 0.0040 | 0.0053 | 0.0073 | 0.0095 | 57% |
| Pr–F | 2.406 | 2 | 0.0032 | 0.0035 | 0.0047 | 0.0062 | 0.0086 | 0.0112 | 58% |
| Pr–F | 2.411 | 2 | 0.0030 | 0.0035 | 0.0047 | 0.0062 | 0.0087 | 0.0114 | 61% |
| Tb–F | 2.203 | 2 | 0.0027 | 0.0028 | 0.0034 | 0.0042 | 0.0057 | 0.0074 | 70% |
| Tb–F | 2.222 | 2 | 0.0028 | 0.0029 | 0.0036 | 0.0045 | 0.0062 | 0.0079 | 69% |
| Tb–F | 2.277 | 2 | 0.0026 | 0.0029 | 0.0037 | 0.0048 | 0.0066 | 0.0085 | 65% |
| Tb–F | 2.315 | 2 | 0.0029 | 0.0033 | 0.0044 | 0.0058 | 0.0081 | 0.0105 | 61% |
| Tb–F | 2.315 | 2 | 0.0028 | 0.0032 | 0.0043 | 0.0056 | 0.0079 | 0.0102 | 62% |
| Tb–F | 2.319 | 2 | 0.0026 | 0.0031 | 0.0042 | 0.0055 | 0.0076 | 0.0099 | 57% |
| Tb–F | 2.378 | 2 | 0.0034 | 0.0040 | 0.0056 | 0.0076 | 0.0107 | 0.0140 | 50% |
| Tb–F | 2.378 | 2 | 0.0031 | 0.0038 | 0.0054 | 0.0072 | 0.0103 | 0.0134 | 52% |
| Hf–F | 1.986 | 2 | 0.0019 | 0.0019 | 0.0020 | 0.0023 | 0.0029 | 0.0036 | 81% |
| Hf–F | 1.989 | 2 | 0.0019 | 0.0019 | 0.0021 | 0.0024 | 0.0030 | 0.0037 | 84% |
| Hf–F | 1.990 | 2 | 0.0019 | 0.0019 | 0.0021 | 0.0024 | 0.0030 | 0.0037 | 81% |
| Hf–F | 1.990 | 2 | 0.0019 | 0.0019 | 0.0021 | 0.0024 | 0.0030 | 0.0037 | 84% |
| Hf–F | 1.998 | 2 | 0.0020 | 0.0020 | 0.0022 | 0.0025 | 0.0032 | 0.0040 | 81% |
| Hf–F | 1.998 | 2 | 0.0020 | 0.0020 | 0.0022 | 0.0025 | 0.0032 | 0.0040 | 82% |
| Hf–F | 1.998 | 2 | 0.0019 | 0.0020 | 0.0021 | 0.0024 | 0.0031 | 0.0038 | 83% |
| Hf–F | 1.999 | 2 | 0.0020 | 0.0020 | 0.0021 | 0.0025 | 0.0031 | 0.0039 | 83% |
| Hf–F | 2.001 | 2 | 0.0020 | 0.0020 | 0.0021 | 0.0025 | 0.0031 | 0.0039 | 84% |
| Hf–F | 2.003 | 2 | 0.0020 | 0.0020 | 0.0022 | 0.0025 | 0.0032 | 0.0040 | 81% |
| Hf–F | 2.011 | 2 | 0.0020 | 0.0021 | 0.0022 | 0.0026 | 0.0033 | 0.0041 | 82% |
| Hf–F | 2.014 | 2 | 0.0020 | 0.0020 | 0.0022 | 0.0026 | 0.0033 | 0.0041 | 81% |

Where a shell is narrow, a measurement sees its thermal σ² and the static variance of its lengths added together. By kind, and split at any gap of over 0.2 Å, these are:

| Pair | Contacts in the primitive cell | Mean length (Å) | Static variance (Å²) | Thermal σ² at 20 K (Å²) | At 300 K | Range of lengths (Å) | Range of σ² at 300 K |
| --- | --- | --- | --- | --- | --- | --- | --- |
| Pr–F | 16 | 2.363 | 0.0020 | 0.0029 | 0.0054 | 2.278 to 2.411 | 0.0045 to 0.0062 |
| Tb–F | 16 | 2.301 | 0.0036 | 0.0029 | 0.0056 | 2.203 to 2.378 | 0.0042 to 0.0076 |
| Hf–F | 24 | 1.998 | 0.0001 | 0.0020 | 0.0025 | 1.986 to 2.014 | 0.0023 to 0.0026 |

#### Pair distribution

Every pair within 13.5 Å adds a Gaussian of variance σ² at its distance. With ρᵢⱼ(r) the pairs of two elements per Å and per atom, each counted from both of its atoms, ρ the atoms per Å³ and w an element's weight, G(r) = Σ wᵢ·wⱼ·ρᵢⱼ(r)/(⟨w⟩²·r) − 4πr·ρ. Here ρ = 1/15.564. For X-rays w is taken as the atomic number, and for neutrons it is the natural element's scattering length in pymatgen's table. At 300 K, in 1/Å²:

| r (Å) | X-rays | neutrons |
| --- | --- | --- |
| 1.20 | −0.97 | −0.97 |
| 1.30 | −1.05 | −1.05 |
| 1.40 | −1.13 | −1.13 |
| 1.50 | −1.21 | −1.21 |
| 1.60 | −1.29 | −1.29 |
| 1.70 | −1.37 | −1.37 |
| 1.80 | −1.45 | −1.45 |
| 1.90 | −0.42 | −0.51 |
| 2.00 | 5.53 | 4.96 |
| 2.10 | −0.58 | −0.66 |
| 2.20 | −0.13 | −0.29 |
| 2.30 | 1.56 | 1.02 |
| 2.40 | 0.88 | 0.36 |
| 2.50 | −1.18 | −0.93 |
| 2.60 | −1.71 | −0.27 |
| 2.70 | −1.45 | 1.73 |
| 2.80 | −1.28 | 3.05 |
| 2.90 | −1.50 | 2.18 |
| 3.00 | −1.94 | 0.19 |
| 3.10 | −2.25 | −1.16 |
| 3.20 | −2.40 | −1.68 |
| 3.30 | −2.43 | −1.78 |
| 3.40 | −2.41 | −1.76 |
| 3.50 | −2.41 | −1.79 |
| 3.60 | −2.44 | −1.88 |
| 3.70 | −2.38 | −1.89 |
| 3.80 | −2.15 | −1.69 |
| 3.90 | −1.72 | −1.03 |
| 4.00 | −0.45 | 0.09 |
| 4.10 | 4.02 | 0.47 |
| 4.20 | 10.31 | 1.75 |
| 4.30 | 11.14 | 2.51 |
| 4.40 | 3.73 | 1.86 |
| 4.50 | −0.20 | 1.20 |
| 4.60 | −0.72 | 0.75 |
| 4.70 | −0.91 | 0.46 |
| 4.80 | −1.06 | 0.28 |
| 4.90 | −1.15 | 0.16 |
| 5.00 | −1.32 | 0.02 |
| 5.10 | −1.69 | −0.22 |
| 5.20 | −1.97 | −0.45 |
| 5.30 | −1.38 | −0.41 |
| 5.40 | 0.16 | 0.01 |
| 5.50 | 2.12 | 0.54 |
| 5.60 | 3.45 | 0.74 |
| 5.70 | 2.28 | 0.31 |
| 5.80 | −0.30 | −0.30 |
| 5.90 | −1.35 | −0.44 |
| 6.00 | −0.32 | −0.08 |
| 6.10 | 1.46 | 0.44 |
| 6.20 | 1.56 | 0.78 |
| 6.30 | 0.45 | 0.67 |
| 6.40 | 0.03 | 0.13 |
| 6.50 | −0.02 | −0.48 |
| 6.60 | −1.12 | −0.84 |
| 6.70 | −2.61 | −0.93 |
| 6.80 | −2.81 | −0.70 |
| 6.90 | −1.66 | −0.22 |
| 7.00 | 0.34 | 0.36 |
| 7.10 | 2.16 | 0.67 |
| 7.20 | 0.91 | 0.09 |
| 7.30 | −1.69 | −0.66 |
| 7.40 | −1.81 | −0.64 |
| 7.50 | −1.00 | −0.42 |
| 7.60 | −1.69 | −0.58 |
| 7.70 | −2.96 | −0.93 |
| 7.80 | −2.97 | −1.19 |
| 7.90 | −1.30 | −1.23 |
| 8.00 | 0.08 | −1.05 |

#### Kinetic energies and isotopes

An atom's kinetic energy K is half of its share of every mode's energy, and its mean force constant is its mass times its mean square angular frequency. K exceeds the classical 3kT/2 by an amount that, when hot, goes as the force constant over the mass, so among one element's sites the stiffest draws the heavy isotopes most. Modes too soft to count elsewhere are given their classical energy here. For a nominal isotope one unit heavier than the element's mean mass m, whether or not it has one, ln β = (K/kT − 3/2)/(m + 1), to first order in the mass. For the first site below at 300 K that is (46.630/25.852 − 1.5)/(19.00 + 1) = 15.19×10⁻³. Between two phases at equilibrium the difference of their 1000 ln β is the vibrational part of the fractionation, per thousand. In the heaviest elements the nucleus's size matters more.

| Element | Atoms | Nearest neighbour (Å) | K at 20 K (meV) | K at 300 K | K at 600 K | Force constant (N/m) | 1000 ln β at 300 K | At 600 K |
| --- | --- | --- | --- | --- | --- | --- | --- | --- |
| F | 2 | 1.989 | 26.926 | 46.630 | 81.737 | 129 | 15.19 | 4.04 |
| F | 2 | 2.203 | 24.229 | 44.627 | 80.596 | 93 | 11.31 | 2.94 |
| F | 2 | 1.998 | 27.571 | 46.601 | 81.694 | 127 | 15.13 | 4.00 |
| F | 2 | 2.011 | 26.940 | 46.457 | 81.621 | 125 | 14.85 | 3.93 |
| F | 2 | 1.998 | 26.671 | 46.310 | 81.546 | 123 | 14.57 | 3.86 |
| F | 2 | 2.001 | 26.983 | 46.630 | 81.727 | 128 | 15.19 | 4.03 |
| F | 2 | 1.986 | 26.236 | 46.611 | 81.747 | 129 | 15.15 | 4.05 |
| F | 2 | 1.990 | 27.834 | 46.888 | 81.864 | 133 | 15.69 | 4.17 |
| F | 2 | 1.990 | 26.831 | 46.685 | 81.773 | 130 | 15.29 | 4.08 |
| F | 2 | 1.999 | 26.880 | 46.547 | 81.686 | 127 | 15.03 | 3.99 |
| F | 2 | 1.998 | 26.341 | 46.556 | 81.707 | 128 | 15.04 | 4.01 |
| F | 2 | 2.014 | 26.464 | 46.378 | 81.595 | 124 | 14.70 | 3.91 |
| F | 2 | 2.003 | 26.499 | 46.443 | 81.634 | 126 | 14.83 | 3.94 |
| F | 2 | 2.222 | 24.461 | 44.733 | 80.653 | 95 | 11.52 | 3.00 |
| Pr | 2 | 2.278 | 14.743 | 41.088 | 78.734 | 265 | 0.63 | 0.16 |
| Tb | 2 | 2.203 | 13.807 | 40.821 | 78.597 | 264 | 0.49 | 0.13 |
| Hf | 2 | 1.986 | 16.046 | 42.164 | 79.327 | 509 | 0.73 | 0.19 |
| Hf | 2 | 1.989 | 16.033 | 42.207 | 79.351 | 517 | 0.74 | 0.19 |

### Limits

The motion is harmonic, so the peaks are symmetric. These values have no error bar of their own. With the force constants interpolated between the supercell's own wave vectors, ordering F1-2 has imaginary modes down to 0.09i THz, which are left out of any sum that meets them. At q = (−1/18, −1/18, 1/9) in the conventional cell's reciprocal axes, interpolation gives 0.08i THz, and a supercell that holds that wave vector gives 0.31 THz. So that mode is an artefact of the interpolation. With the force constants interpolated between the supercell's own wave vectors, ordering F1-1 has imaginary modes down to 0.09i THz, which are left out of any sum that meets them. At q = (−1/18, 1/18, −1/9) in the conventional cell's reciprocal axes, interpolation gives 0.09i THz, and a supercell that holds that wave vector gives 0.31 THz. So that mode is an artefact of the interpolation. With the force constants interpolated between the supercell's own wave vectors, ordering S4 has imaginary modes down to 0.13i THz, which are left out of any sum that meets them. At q = (1/19, 1/19, −3/19) in the conventional cell's reciprocal axes, interpolation gives 0.13i THz, and a supercell that holds that wave vector gives 0.29 THz. So that mode is an artefact of the interpolation. No separate long-range electric term is added to the phonons, so the splitting of longitudinal from transverse optical modes is missing at Γ and rough near it.
